# Simulated properties of Mg5Zn4O2F14, polymorph F1 (part 1 of 2)

The nominal charges in Mg5Zn4O2F14 are Mg +2, Zn +2, O -2 and F -1. A structure search gave the polymorphs and their orderings their names. “The learned potential” is the interatomic potential of that search. PET-MAD and PET-OMat are open learned potentials, and are named wherever they're used. Our DFT code, like VASP, is a plane-wave DFT code. These logs supplement a report on the compound, whose other calculations supply the inputs that aren't derived here.

F1-1, one ordering of polymorph F1, as relaxed in r²SCAN+rVV10 with no U, in fractional coordinates:
Cm; a 38.689, b 3.091, c 4.659, α 90.0, β 90.2, γ 90.0
Mg 2a 0.047 0.500 0.239
Mg 2a 0.430 0.000 0.237
Mg 2a 0.105 0.000 0.743
Mg 2a 0.488 0.500 0.738
Mg 2a 0.372 0.500 0.732
Zn 2a 0.165 0.500 0.237
Zn 2a 0.250 0.500 0.178
Zn 2a 0.302 0.000 0.745
Zn 2a 0.218 0.000 0.674
O 2a 0.257 0.000 0.939
O 2a 0.211 0.500 0.437
F 2a 0.286 0.500 0.479
F 2a 0.183 0.000 0.981
F 2a 0.126 0.500 0.951
F 2a 0.011 0.500 0.939
F 2a 0.466 0.000 0.537
F 2a 0.393 0.000 0.943
F 2a 0.143 0.000 0.458
F 2a 0.069 0.000 0.038
F 2a 0.452 0.500 0.036
F 2a 0.327 0.500 0.950
F 2a 0.349 0.000 0.538
F 2a 0.083 0.500 0.536
F 2a 0.024 0.000 0.440
F 2a 0.408 0.500 0.439
Mg has 6 F at 1.96–2.01 Å; Zn has 4 or 6 O/F at 1.92–2.08 Å.
By those neighbours, the Mg polyhedra share corners and edges with one another and form sheets; the Zn polyhedra share corners and edges with one another and form sheets. All the bonds between cations and anions together form a three-dimensional network.

A calculation below may use another cell or other axes, or relax the structure again.

## Elastic constants of Mg5Zn4O2F14, polymorph F1

The elastic tensor says how hard the crystal is to deform in each way, and so whether it is mechanically stable, how stiff a polycrystal or a film of it would be, and how fast sound travels in it. It is found here by straining the cell a little, relaxing the atoms and reading the stress.

The values are for this polymorph's structure F1-1.

### The set-up

The calculations are in VASP, with the projector augmented-wave method, plane waves up to 600 eV and r²SCAN+rVV10. The cell has 25 atoms, and its k-mesh is 6×4×1, centred on Γ. There is no spin polarisation or spin–orbit coupling. Every distorted cell keeps that mesh and the same Fourier grids, of which the finer is 64×96×400, so that the errors of the grids cancel between cells. VASP calculates one fixed geometry at a time, which is called a point, and a quasi-Newton optimiser outside it moves the atoms between points, with a first guess at the curvatures that it corrects as it goes. The first point of a run starts from rough orbitals in PBE.

These settings move the minimum a little, so the cell was relaxed again, from where an earlier relaxation had ended, and then the atoms alone. The points' volumes were 278.57, 278.63, 278.50, 278.50, 278.50, 278.50, 278.50, 278.50, 278.50, 278.50, 278.50, 278.50 and 278.50 Å³. A soft crystal's stress depends strongly on where its atoms sit, so the limit on forces is 3 meV/Å, or 6 after eight points. VASP's input for the last of these points was:

```
ENCUT = 600
PREC = Normal
LASPH = True
GGA_COMPAT = False
LMAXMIX = 6
LREAL = False
ISIF = 2
ALGO = Normal
EDIFF = 1.25e-06
NELM = 100
NELMIN = 14
NBANDS = 107
ISMEAR = 0
SIGMA = 0.03
NGXF = 64
NGYF = 96
NGZF = 400
NGX = 20
NGY = 30
NGZ = 120
AMIX = 0.4
AMIX_MAG = 0.6
BMIX_MAG = 0.3
AMIN = 0.1
METAGGA = R2SCAN
LUSE_VDW = True
IVDW_NL = 2
BPARAM = 11.95
CPARAM = 0.0093
```

At the first point the electrons settled in these cycles, whose columns are the step, the energy in eV, its change, the change of the band energy, the number of evaluations, and the residuals of the orbitals and of the density:

```
DAV:   1    -0.184949099702E+03   -0.18495E+03   -0.35450E+00  4648   0.182E+01    0.123E+00
DAV:   2    -0.184943697418E+03    0.54023E-02   -0.20276E-01  5552   0.751E+00    0.718E-01
DAV:   3    -0.184938808475E+03    0.48889E-02   -0.49088E-02  5152   0.595E+00    0.320E-01
DAV:   4    -0.184938104487E+03    0.70399E-03   -0.96290E-03  5256   0.260E+00    0.202E-01
DAV:   5    -0.184937540024E+03    0.56446E-03   -0.34562E-03  5288   0.841E-01    0.512E-02
DAV:   6    -0.184937425162E+03    0.11486E-03   -0.51851E-04  5336   0.798E-01    0.316E-02
DAV:   7    -0.184937404311E+03    0.20851E-04   -0.13626E-04  5808   0.364E-01    0.123E-02
DAV:   8    -0.184937393390E+03    0.10921E-04   -0.36192E-05  5912   0.400E-01    0.907E-03
DAV:   9    -0.184937390486E+03    0.29036E-05   -0.65067E-05  5576   0.162E-01    0.125E-02
DAV:  10    -0.184937389823E+03    0.66307E-06   -0.24822E-05  5232   0.621E-02    0.675E-03
DAV:  11    -0.184937389998E+03   -0.17541E-06   -0.38688E-06  3312   0.455E-02
```

For each point the next listing has VASP's last cycle, its energy in eV and its stress, and then the largest force. The stress is in kbar, in the order xx, yy, zz, xy, yz, zx, and is positive in compression. Below, stresses are multiplied by −0.1, to be in GPa and positive in tension, and are put in the order xx, yy, zz, yz, xz, xy.

```
point 1
DAV:  11    -0.184937389998E+03   -0.17541E-06   -0.38688E-06  3312   0.455E-02
   1 F= -.18493739E+03 E0= -.18493739E+03  d E =-.830835E-26
  in kB      -3.48810    -3.51178    -4.12263     0.00000    -0.00000     0.02086
  largest force 26.6 meV/Å
point 2
DAV:  14    -0.184936355834E+03    0.29833E-06   -0.62345E-07  1920   0.108E-02
   1 F= -.18493636E+03 E0= -.18493636E+03  d E =-.211797E-32
  in kB      -2.99087    -3.48968    -2.74214     0.00000    -0.00000     0.01051
  largest force 19.8 meV/Å
point 3
DAV:  11    -0.184938092723E+03    0.66468E-06   -0.47973E-07  2000   0.140E-02
   1 F= -.18493809E+03 E0= -.18493809E+03  d E =-.136378E-28
  in kB      -2.89520    -2.88630    -2.92638     0.00000    -0.00000     0.01143
  largest force 6.3 meV/Å
point 4
DAV:   5    -0.184938092685E+03   -0.32152E-07   -0.31640E-07  1920   0.868E-03
   1 F= -.18493809E+03 E0= -.18493809E+03  d E =-.410866E-28
  in kB      -2.97840    -2.96582    -3.00306     0.00000    -0.00000     0.01006
  largest force 6.2 meV/Å
point 5
DAV:  10    -0.184937963843E+03   -0.71774E-06   -0.22452E-06  2224   0.195E-02
   1 F= -.18493796E+03 E0= -.18493796E+03  d E =-.179251E-29
  in kB      -2.99252    -3.05169    -3.30671    -0.00000    -0.00000    -0.23990
  largest force 9.1 meV/Å
point 6
DAV:   9    -0.184938093714E+03   -0.13403E-06   -0.19894E-06  2120   0.228E-02
   1 F= -.18493809E+03 E0= -.18493809E+03  d E =-.142512E-29
  in kB      -3.19636    -3.22769    -3.30905    -0.00000    -0.00000    -0.11850
  largest force 4.8 meV/Å
point 7
DAV:   7    -0.184937956753E+03   -0.75250E-06   -0.30057E-06  2640   0.323E-02
   1 F= -.18493796E+03 E0= -.18493796E+03  d E =-.900112E-33
  in kB      -3.79244    -3.85968    -4.10962    -0.00000    -0.00000    -0.27416
  largest force 17.9 meV/Å
point 8
DAV:  14    -0.184938039170E+03    0.33851E-07   -0.58272E-08  1776   0.103E-02
   1 F= -.18493804E+03 E0= -.18493804E+03  d E =-.319960E-31
  in kB      -3.15214    -3.19375    -3.36605    -0.00000    -0.00000    -0.21468
  largest force 8.0 meV/Å
point 9
DAV:  14    -0.184938069815E+03    0.55523E-07   -0.80460E-08  1720   0.629E-03
   1 F= -.18493807E+03 E0= -.18493807E+03  d E =-.146481E-30
  in kB      -3.05239    -3.08817    -3.27104    -0.00000    -0.00000    -0.06672
  largest force 6.0 meV/Å
point 10
DAV:  14    -0.184938070252E+03   -0.22355E-06   -0.20841E-07  1904   0.177E-02
   1 F= -.18493807E+03 E0= -.18493807E+03  d E =-.123554E-26
  in kB      -2.98370    -2.97021    -2.94397    -0.00000    -0.00000    -0.27809
  largest force 8.2 meV/Å
point 11
DAV:  14    -0.184938097271E+03   -0.23134E-07   -0.26259E-07  1848   0.138E-02
   1 F= -.18493810E+03 E0= -.18493810E+03  d E =-.571888E-29
  in kB      -3.02896    -3.02091    -3.09092    -0.00000    -0.00000    -0.16196
  largest force 3.6 meV/Å
point 12
DAV:  14    -0.184938076170E+03    0.10621E-06   -0.10550E-07  1752   0.542E-03
   1 F= -.18493808E+03 E0= -.18493808E+03  d E =-.899258E-30
  in kB      -3.07944    -3.04041    -3.11274    -0.00000    -0.00000    -0.17547
  largest force 2.9 meV/Å
point 13
DAV:  14    -0.184938075980E+03   -0.13262E-06   -0.33612E-09  1632   0.381E-03
   1 F= -.18493808E+03 E0= -.18493808E+03  d E =-.906238E-30
  in kB      -3.05022    -3.01207    -3.08443    -0.00000    -0.00000    -0.17547
  largest force 2.6 meV/Å
```

The last point's cell, and its atoms' positions in Å and forces in eV/Å, follow. The atoms are in the order 2 O, 14 F, 5 Mg and 4 Zn.

```
  volume of cell :      278.50
      direct lattice vectors                 reciprocal lattice vectors
     0.000000000  3.091331132  0.000000000     0.025853696  0.323485242  0.000099024
    -0.017842402  0.000000000  4.658388611    -0.000078821 -0.000000000  0.214666203
    19.339567558 -1.545665566  0.007101050     0.051707392 -0.000000000  0.000198048

 POSITION                                       TOTAL-FORCE (eV/Angst)
 -----------------------------------------------------------------------------------
      9.92994     -0.00000      4.37299        -0.001156     -0.000000     -0.001052
      8.14431      1.54567      2.03565         0.000877     -0.000000     -0.001018
     11.06413      1.54567      2.23257        -0.000572     -0.000000     -0.002466
      7.05646      0.00000      4.57395         0.000150     -0.000000     -0.002262
      4.85259      1.54567      4.42401         0.001302      0.000000      0.001037
      0.39856      1.54567      4.36653         0.001134      0.000000      0.000596
     17.99683     -0.00000      2.51890        -0.000821      0.000000      0.001011
     15.19019      0.00000      4.39662        -0.001127      0.000000      0.000295
      5.51542      0.00000      2.13126         0.002417      0.000000      0.000148
      2.65546      0.00000      0.18697         0.001352     -0.000000     -0.000246
     17.49257      1.54567      0.18387        -0.000095      0.000000      0.001221
     12.63177      1.54567      4.42673        -0.002363     -0.000000     -0.000495
     13.48846      0.00000      2.51492        -0.001712      0.000000      0.000185
      3.19291      1.54567      2.50957         0.001779      0.000000      0.000383
      0.91678     -0.00000      2.04226         0.000846      0.000000      0.000497
     15.76303      1.54567      2.04778        -0.001712      0.000000      0.001149
      1.79345      1.54567      1.11645        -0.001686     -0.000000     -0.000362
     16.61630      0.00000      1.11307         0.001491     -0.000000     -0.000256
      4.04021      0.00000      3.46457        -0.002475      0.000000      0.000022
     18.86620      1.54567      3.44675        -0.000062     -0.000000     -0.000241
     14.36833      1.54567      3.41712         0.002487     -0.000000     -0.000214
      6.37632      1.54567      1.10735        -0.002365     -0.000000     -0.000282
      9.68007      1.54567      0.82609         0.000045      0.000000      0.000407
     11.68884      0.00000      3.46972         0.002229      0.000000      0.001328
      8.41845      0.00000      3.14032         0.000037      0.000000      0.000615
 -----------------------------------------------------------------------------------
    total drift:                               -0.000953      0.000427     -0.006397
```

This is the unstrained structure of polymorph F1. Reduced by its symmetry, with the conventional cell in Å and degrees and one atom of each site, it is:

```
Cm; a 38.679, b 3.091, c 4.658, α 90.0, β 90.2, γ 90.0
Mg 2a 0.454 0.000 0.760
Mg 2a 0.070 0.500 0.762
Mg 2a 0.395 0.500 0.257
Mg 2a 0.012 0.000 0.262
Mg 2a 0.128 0.000 0.268
Zn 2a 0.335 0.000 0.763
Zn 2a 0.250 0.000 0.823
Zn 2a 0.197 0.500 0.256
Zn 2a 0.282 0.500 0.327
O 2a 0.243 0.500 0.062
O 2a 0.289 0.000 0.564
F 2a 0.214 0.000 0.522
F 2a 0.317 0.500 0.019
F 2a 0.374 0.000 0.051
F 2a 0.489 0.000 0.063
F 2a 0.034 0.500 0.461
F 2a 0.107 0.500 0.057
F 2a 0.357 0.500 0.543
F 2a 0.431 0.500 0.960
F 2a 0.048 0.000 0.962
F 2a 0.173 0.000 0.051
F 2a 0.151 0.500 0.461
F 2a 0.417 0.000 0.462
F 2a 0.476 0.500 0.562
F 2a 0.092 0.000 0.562
Mg has 6 F at 1.95–2.01 Å; Zn has 4 or 6 O/F at 1.92–2.08 Å.
```

Tensors and directions refer to the frame that has x along a, y along b and z along c. In it the conventional cell's vectors, in Å, are:

```
a = -38.6791 0.0000 -0.0142
b = 0.0000 3.0913 0.0000
c = 0.0178 0.0000 -4.6584
```

### The strained cells

Hooke's law in Voigt's notation is σ = C ε, where the indices 1 to 6 stand for xx, yy, zz, yz, xz and xy, and a shear is the engineering strain, twice the tensor's entry. The symmetry of this cell leaves 13 independent constants. Each strain gives six stresses, and 4 strains fix them all. Each is taken with both signs, and half the difference of the two stresses is used, which cancels the stress at rest and the term of second order. In each run the first point has the atoms carried along by the strain, and the later ones relax them at a fixed cell. The last geometry is calculated again, from its own orbitals, since the stress settles later than the energy. The forces' change between such repeats is their noise, and can take them a little over the limit.

Strain 1 is ε₁ = 1%.

```
point 1
DAV:  12    -0.184921973540E+03   -0.31833E-06   -0.35573E-07  2184   0.105E-02
   1 F= -.18492197E+03 E0= -.18492197E+03  d E =-.151164E-21
  in kB     -20.21188    -9.94050   -12.82815     0.00000     0.00000     0.00163
  largest force 84.2 meV/Å
point 2
DAV:  20    -0.184924076442E+03    0.74581E-06   -0.30039E-07  1800   0.590E-03
   1 F= -.18492408E+03 E0= -.18492408E+03  d E =-.766563E-21
  in kB     -18.29539   -10.16039   -11.62199     0.00000    -0.00000     0.33856
  largest force 12.6 meV/Å
point 3
DAV:   7    -0.184924100423E+03   -0.95798E-06   -0.87391E-07  2104   0.152E-02
   1 F= -.18492410E+03 E0= -.18492410E+03  d E =-.711698E-21
  in kB     -18.45545   -10.38632   -11.78247     0.00000    -0.00000     0.16584
  largest force 5.6 meV/Å
point 4
DAV:  14    -0.184917108362E+03    0.55617E-06   -0.45428E-06  3112   0.209E-02
   1 F= -.18491711E+03 E0= -.18491711E+03  d E =-.100074E-19
  in kB     -18.93550   -10.89580   -11.67033     0.00000     0.00000    -2.26375
  largest force 107.6 meV/Å
point 5
DAV:  15    -0.184924043189E+03   -0.69663E-06   -0.26270E-07  2088   0.423E-02
   1 F= -.18492404E+03 E0= -.18492404E+03  d E =-.301029E-21
  in kB     -18.30569   -10.21420   -11.61716     0.00000     0.00000    -0.05302
  largest force 10.1 meV/Å
point 6
DAV:  14    -0.184924083798E+03   -0.20567E-06   -0.15473E-07  1712   0.547E-03
   1 F= -.18492408E+03 E0= -.18492408E+03  d E =-.383162E-21
  in kB     -18.33205   -10.23572   -11.67221     0.00000    -0.00000     0.09192
  largest force 3.9 meV/Å
point 7
DAV:  14    -0.184924085009E+03   -0.20017E-06   -0.70535E-08  1676   0.718E-03
   1 F= -.18492409E+03 E0= -.18492409E+03  d E =-.822875E-21
  in kB     -18.51526   -10.40975   -11.86695     0.00000    -0.00000     0.04240
  largest force 4.3 meV/Å
point 8
DAV:  14    -0.184924095256E+03   -0.75772E-07   -0.17280E-07  1656   0.338E-03
   1 F= -.18492410E+03 E0= -.18492410E+03  d E =-.818988E-21
  in kB     -18.36916   -10.24984   -11.66629     0.00000    -0.00000     0.11201
  largest force 1.9 meV/Å
point 9
DAV:  14    -0.184924095539E+03    0.12697E-08   -0.42539E-09  1596   0.151E-03
   1 F= -.18492410E+03 E0= -.18492410E+03  d E =-.820248E-21
  in kB     -18.31261   -10.19546   -11.61027     0.00000    -0.00000     0.11239
  largest force 2.1 meV/Å
```

The last point's cell, positions and forces are:

```
  volume of cell :      281.29
      direct lattice vectors                 reciprocal lattice vectors
     0.000000004  3.091331100  0.000000000     0.025597719  0.323485246  0.000099024
    -0.018020800 -0.000000000  4.658388600    -0.000078041 -0.000000000  0.214666203
    19.532963298 -1.545665575  0.007101100     0.051195437 -0.000000000  0.000198048

 POSITION                                       TOTAL-FORCE (eV/Angst)
 -----------------------------------------------------------------------------------
     10.02729     -0.00000      4.36962         0.000311     -0.000000     -0.000252
      8.22794      1.54567      2.03303         0.000319     -0.000000     -0.000426
     11.16588      1.54567      2.23044         0.000565     -0.000000     -0.000606
      7.13405     -0.00000      4.57234        -0.000302      0.000000     -0.000245
      4.91026      1.54567      4.42110        -0.000709      0.000000     -0.000054
      0.40316      1.54567      4.36852        -0.001175      0.000000      0.001081
     18.17596     -0.00000      2.52078         0.001261     -0.000000     -0.000387
     15.33962     -0.00000      4.39864        -0.000205      0.000000      0.000553
      5.57483     -0.00000      2.12659        -0.000606      0.000000     -0.000136
      2.68627     -0.00000      0.18777        -0.000774      0.000000      0.000162
     17.66646      1.54567      0.18604        -0.000500      0.000000     -0.000488
     12.74900      1.54567      4.41754         0.000052     -0.000000      0.000969
     13.61824     -0.00000      2.52258         0.001351     -0.000000     -0.000325
      3.22787      1.54567      2.51072         0.000564     -0.000000     -0.000523
      0.92771     -0.00000      2.04381         0.000706     -0.000000      0.000914
     15.91683      1.54567      2.04991         0.000717     -0.000000      0.000374
      1.81378      1.54567      1.11750         0.000406     -0.000000     -0.000089
     16.78086     -0.00000      1.11477        -0.000418      0.000000      0.000446
      4.08574     -0.00000      3.46472         0.000227     -0.000000      0.000360
     19.05508      1.54567      3.44843        -0.000205      0.000000      0.000083
     14.50585      1.54567      3.41742         0.000203     -0.000000      0.000025
      6.44855      1.54567      1.10597        -0.000109      0.000000      0.000217
      9.77132      1.54567      0.82698        -0.000025      0.000000      0.000515
     11.79996     -0.00000      3.46863        -0.001104      0.000000     -0.001749
      8.50646     -0.00000      3.14218        -0.000552      0.000000     -0.000420
 -----------------------------------------------------------------------------------
    total drift:                                0.005097      0.000408     -0.013102
```

Strain 1 reversed is ε₁ = −1%.

```
point 1
DAV:  12    -0.184922867948E+03   -0.37425E-06   -0.14731E-06  2624   0.955E-02
   1 F= -.18492287E+03 E0= -.18492287E+03  d E =-.605509E-22
  in kB      15.15524     4.41834     7.49629    -0.00000     0.00000    -0.44234
  largest force 93.4 meV/Å
point 2
DAV:  10    -0.184924487520E+03    0.11513E-05   -0.65304E-06  3560   0.526E-02
   1 F= -.18492449E+03 E0= -.18492449E+03  d E =-.124407E-15
  in kB      15.76407     7.35080     8.82108    -0.00000     0.00000    -0.50095
  largest force 7.6 meV/Å
point 3
DAV:   7    -0.184924506014E+03   -0.13823E-06   -0.46151E-06  2896   0.276E-02
   1 F= -.18492451E+03 E0= -.18492451E+03  d E =-.328274E-15
  in kB      12.40889     4.27696     5.71721    -0.00000     0.00000    -0.42032
  largest force 5.0 meV/Å
point 4
DAV:  12    -0.184922782448E+03    0.11803E-05   -0.61216E-07  2080   0.239E-02
   1 F= -.18492278E+03 E0= -.18492278E+03  d E =-.654478E-19
  in kB      13.04635     5.56286     7.15170    -0.00000     0.00000    -0.12402
  largest force 37.0 meV/Å
point 5
DAV:  16    -0.184924440418E+03   -0.24358E-06   -0.15301E-06  1984   0.171E-02
   1 F= -.18492444E+03 E0= -.18492444E+03  d E =-.571246E-16
  in kB      13.05520     4.92851     6.36484    -0.00000     0.00000    -0.40088
  largest force 12.5 meV/Å
point 6
DAV:  14    -0.184924490543E+03   -0.93321E-07   -0.39250E-08  1736   0.491E-03
   1 F= -.18492449E+03 E0= -.18492449E+03  d E =-.116697E-15
  in kB      12.82869     4.67143     6.08291    -0.00000     0.00000    -0.44781
  largest force 4.0 meV/Å
point 7
DAV:  14    -0.184924508774E+03   -0.23288E-06   -0.79044E-08  1768   0.801E-03
   1 F= -.18492451E+03 E0= -.18492451E+03  d E =-.579788E-15
  in kB      12.85293     4.67567     6.13718    -0.00000     0.00000    -0.41920
  largest force 2.1 meV/Å
point 8
DAV:  14    -0.184924509212E+03   -0.16604E-07   -0.37313E-09  1644   0.110E-03
   1 F= -.18492451E+03 E0= -.18492451E+03  d E =-.564118E-15
  in kB      12.87575     4.69931     6.16120    -0.00000     0.00000    -0.41921
  largest force 1.9 meV/Å
```

The last point's cell, positions and forces are:

```
  volume of cell :      275.72
      direct lattice vectors                 reciprocal lattice vectors
     0.000000004  3.091331100  0.000000000     0.026114845  0.323485246  0.000099024
    -0.017664000 -0.000000000  4.658388600    -0.000079617 -0.000000000  0.214666203
    19.146171898 -1.545665575  0.007101100     0.052229688 -0.000000000  0.000198048

 POSITION                                       TOTAL-FORCE (eV/Angst)
 -----------------------------------------------------------------------------------
      9.83130     -0.00000      4.37295        -0.000232      0.000000     -0.000249
      8.06114      1.54567      2.03544        -0.000752      0.000000     -0.000132
     10.96234      1.54567      2.23149         0.000458     -0.000000      0.000499
      6.97797     -0.00000      4.57268        -0.000899      0.000000      0.000342
      4.79589      1.54567      4.42573        -0.001353      0.000000      0.001260
      0.39628      1.54567      4.36401        -0.000885      0.000000      0.000460
     17.81481     -0.00000      2.52273         0.000862     -0.000000     -0.000884
     15.04099     -0.00000      4.39615        -0.000063      0.000000     -0.000061
      5.45762     -0.00000      2.13482         0.000102     -0.000000      0.000741
      2.62663     -0.00000      0.18895        -0.000602      0.000000     -0.000534
     17.32080      1.54567      0.18698        -0.000453      0.000000     -0.000950
     12.51238      1.54567      4.43500         0.000701     -0.000000      0.000369
     13.35999     -0.00000      2.50793         0.000217     -0.000000     -0.000541
      3.15726      1.54567      2.51051         0.001053     -0.000000     -0.001061
      0.90394     -0.00000      2.04026         0.000907     -0.000000      0.000132
     15.60818      1.54567      2.04672         0.000836     -0.000000     -0.000216
      1.77318      1.54567      1.11658         0.000597     -0.000000     -0.000249
     16.45174     -0.00000      1.11397        -0.000953      0.000000      0.000053
      3.99517     -0.00000      3.46461         0.000802     -0.000000      0.000039
     18.67735      1.54567      3.44731        -0.000329      0.000000     -0.000107
     14.23126      1.54567      3.41848        -0.001084      0.000000     -0.000650
      6.30531      1.54567      1.10647         0.000896     -0.000000     -0.000430
      9.58843      1.54567      0.82171         0.000577     -0.000000     -0.000195
     11.57802     -0.00000      3.46864        -0.000528      0.000000      0.001625
      8.32821     -0.00000      3.13589         0.000128     -0.000000      0.000737
 -----------------------------------------------------------------------------------
    total drift:                                0.001847      0.000307     -0.005588
```

Strain 2 is ε₂ = 1%.

```
point 1
DAV:  11    -0.184918225131E+03   -0.56767E-07   -0.12069E-06  2336   0.198E-02
   1 F= -.18491823E+03 E0= -.18491823E+03  d E =-.129295E-21
  in kB     -10.12307   -25.24455   -11.62582    -0.00000    -0.00000    -0.30773
  largest force 120.9 meV/Å
point 2
DAV:  14    -0.184921023834E+03    0.10483E-05   -0.91963E-07  2040   0.162E-02
   1 F= -.18492102E+03 E0= -.18492102E+03  d E =-.163399E-11
  in kB     -10.23579   -22.16658    -9.85251    -0.00000     0.00000     0.08834
  largest force 7.7 meV/Å
point 3
DAV:  10    -0.184920876096E+03   -0.60381E-06   -0.11615E-06  2144   0.281E-02
   1 F= -.18492088E+03 E0= -.18492088E+03  d E =-.858628E-12
  in kB     -10.66691   -22.45893   -10.68998    -0.00000     0.00000     0.22366
  largest force 7.1 meV/Å
point 4
DAV:  11    -0.184921076049E+03   -0.40595E-06   -0.12991E-06  1920   0.154E-02
   1 F= -.18492108E+03 E0= -.18492108E+03  d E =-.905047E-12
  in kB     -10.38188   -22.29494   -10.16410    -0.00000     0.00000     0.05371
  largest force 5.1 meV/Å
point 5
DAV:  14    -0.184921002020E+03    0.13999E-06   -0.19876E-07  1776   0.991E-03
   1 F= -.18492100E+03 E0= -.18492100E+03  d E =-.104058E-12
  in kB     -10.40686   -22.28881   -10.39569    -0.00000     0.00000     0.09684
  largest force 8.9 meV/Å
point 6
DAV:  14    -0.184921046815E+03   -0.52623E-07   -0.72331E-08  1688   0.316E-03
   1 F= -.18492105E+03 E0= -.18492105E+03  d E =-.402065E-12
  in kB     -10.33531   -22.24174   -10.24283    -0.00000     0.00000     0.06089
  largest force 2.3 meV/Å
point 7
DAV:  14    -0.184921079307E+03    0.14617E-07   -0.10468E-07  1720   0.507E-03
   1 F= -.18492108E+03 E0= -.18492108E+03  d E =-.149389E-11
  in kB     -10.22285   -22.13146   -10.03450    -0.00000     0.00000     0.08864
  largest force 1.6 meV/Å
point 8
DAV:  14    -0.184921079704E+03   -0.13206E-07   -0.40909E-09  1656   0.362E-03
   1 F= -.18492108E+03 E0= -.18492108E+03  d E =-.146054E-11
  in kB     -10.27442   -22.18101   -10.08471    -0.00000     0.00000     0.08842
  largest force 1.6 meV/Å
```

The last point's cell, positions and forces are:

```
  volume of cell :      281.29
      direct lattice vectors                 reciprocal lattice vectors
    -0.000000000  3.122244400 -0.000000000     0.025853696  0.320282422  0.000099024
    -0.017842400 -0.000000000  4.658388600    -0.000078821  0.000000000  0.214666203
    19.339567600 -1.561122200  0.007101100     0.051707392  0.000000000  0.000198048

 POSITION                                       TOTAL-FORCE (eV/Angst)
 -----------------------------------------------------------------------------------
      9.92436      0.00000      4.37711         0.000856      0.000000      0.000187
      8.14554      1.56112      2.04102        -0.001280     -0.000000     -0.000061
     11.05697      1.56112      2.23677         0.001147      0.000000      0.000412
      7.05743      0.00000      4.58018        -0.001099     -0.000000      0.000216
      4.85753      1.56112      4.41915        -0.001274     -0.000000     -0.000139
      0.40159      1.56112      4.36402        -0.001397     -0.000000     -0.000257
     17.99728      0.00000      2.52389         0.001010      0.000000      0.000037
     15.19093      0.00000      4.39418         0.000883      0.000000      0.000342
      5.51916      0.00000      2.12608        -0.001427     -0.000000     -0.000529
      2.66012     -0.00000      0.19121        -0.001521     -0.000000      0.000482
     17.49437      1.56112      0.18887         0.000046     -0.000000     -0.000203
     12.62220      1.56112      4.41665         0.001439      0.000000      0.000395
     13.48721      0.00000      2.52236         0.001232      0.000000     -0.000193
      3.19622      1.56112      2.51333        -0.000935     -0.000000     -0.000590
      0.91936      0.00000      2.03995        -0.000191     -0.000000     -0.000242
     15.76154      1.56112      2.04493         0.001436      0.000000     -0.000513
      1.79678      1.56112      1.11694         0.000778      0.000000      0.000053
     16.61680     -0.00000      1.11440        -0.000690     -0.000000     -0.000043
      4.04446      0.00000      3.46453         0.000911      0.000000     -0.000048
     18.86810      1.56112      3.44778        -0.000184      0.000000      0.000145
     14.36623      1.56112      3.41799        -0.001308     -0.000000     -0.000424
      6.37801      1.56112      1.10658         0.001180      0.000000     -0.000446
      9.68024      1.56112      0.81784         0.000608      0.000000     -0.001277
     11.68320      0.00000      3.46624        -0.000268     -0.000000      0.001436
      8.41197      0.00000      3.13400         0.000047      0.000000      0.001261
 -----------------------------------------------------------------------------------
    total drift:                               -0.003466      0.000425     -0.000420
```

Strain 2 reversed is ε₂ = −1%.

```
point 1
DAV:  10    -0.184918131535E+03    0.40243E-06   -0.61806E-06  3344   0.456E-02
   1 F= -.18491813E+03 E0= -.18491813E+03  d E =-.439785E-28
  in kB       4.37582    20.75764     6.11509    -0.00000     0.00000    -0.00474
  largest force 135.8 meV/Å
point 2
DAV:  11    -0.184921052071E+03    0.49213E-06   -0.97511E-07  2072   0.305E-02
   1 F= -.18492105E+03 E0= -.18492105E+03  d E =-.120257E-24
  in kB       4.79926    17.10339     4.03933    -0.00000     0.00000    -0.22497
  largest force 11.2 meV/Å
point 3
DAV:  11    -0.184920462546E+03   -0.74477E-07   -0.16958E-06  2160   0.368E-02
   1 F= -.18492046E+03 E0= -.18492046E+03  d E =-.107977E-24
  in kB       4.65412    16.44663     4.62673    -0.00000     0.00000    -0.21408
  largest force 25.4 meV/Å
point 4
DAV:  10    -0.184921248819E+03   -0.76867E-06   -0.64962E-06  3184   0.437E-02
   1 F= -.18492125E+03 E0= -.18492125E+03  d E =-.290766E-24
  in kB       4.27474    16.57711     3.82746    -0.00000     0.00000    -0.22716
  largest force 1.6 meV/Å
point 5
DAV:  14    -0.184921248312E+03    0.19579E-06   -0.16311E-08  1668   0.231E-03
   1 F= -.18492125E+03 E0= -.18492125E+03  d E =-.408363E-24
  in kB       4.58667    16.88685     4.14025    -0.00000     0.00000    -0.22853
  largest force 2.0 meV/Å
point 6
DAV:  14    -0.184921247958E+03    0.29795E-08   -0.24180E-09  1668   0.526E-04
   1 F= -.18492125E+03 E0= -.18492125E+03  d E =-.403200E-24
  in kB       4.60338    16.90349     4.15671    -0.00000     0.00000    -0.22859
  largest force 1.9 meV/Å
```

The last point's cell, positions and forces are:

```
  volume of cell :      275.72
      direct lattice vectors                 reciprocal lattice vectors
     0.000000000  3.060417800 -0.000000000     0.025853696  0.326752772  0.000099024
    -0.017842400  0.000000000  4.658388600    -0.000078821  0.000000000  0.214666203
    19.339567600 -1.530208900  0.007101100     0.051707392  0.000000000  0.000198048

 POSITION                                       TOTAL-FORCE (eV/Angst)
 -----------------------------------------------------------------------------------
      9.93404     -0.00000      4.36476         0.000225     -0.000000     -0.000208
      8.14348      1.53021      2.02659        -0.000440      0.000000     -0.000238
     11.07152      1.53021      2.22375         0.000407     -0.000000     -0.001141
      7.05414     -0.00000      4.56422        -0.000007      0.000000     -0.001141
      4.84764      1.53021      4.43071        -0.000194      0.000000      0.000356
      0.39514      1.53021      4.37270         0.001264     -0.000000     -0.000480
     17.99720     -0.00000      2.51493        -0.000855      0.000000      0.000762
     15.18679      0.00000      4.40323         0.000685     -0.000000      0.000030
      5.51525     -0.00000      2.13840        -0.000155      0.000000      0.000226
      2.65125      0.00000      0.18167         0.000372     -0.000000      0.000488
     17.48944      1.53021      0.17992         0.001605     -0.000000      0.001100
     12.63803      1.53021      4.43552        -0.000019     -0.000000      0.001130
     13.48929     -0.00000      2.50837         0.000119     -0.000000     -0.000435
      3.19356      1.53021      2.50422        -0.001300      0.000000      0.000461
      0.91730     -0.00000      2.04851        -0.001408      0.000000     -0.000594
     15.76424      1.53021      2.05456         0.000073     -0.000000      0.000262
      1.79164      1.53021      1.11710        -0.000570      0.000000      0.000187
     16.61506      0.00000      1.11410        -0.000063     -0.000000     -0.000032
      4.03763     -0.00000      3.46474        -0.000989      0.000000     -0.000126
     18.86474      1.53021      3.44774        -0.000058     -0.000000      0.000097
     14.36906      1.53021      3.41867         0.000405     -0.000000      0.000174
      6.37528      1.53021      1.10661        -0.000954      0.000000     -0.000567
      9.68023      1.53021      0.83093        -0.000043     -0.000000      0.000492
     11.69293      0.00000      3.47031         0.001444     -0.000000     -0.000617
      8.42269     -0.00000      3.14374         0.000458     -0.000000     -0.000185
 -----------------------------------------------------------------------------------
    total drift:                                0.000747      0.000184     -0.005393
```

Strain 3 is ε₃ = 1%, ε₄ = 1.5%.

```
point 1
DAV:  10    -0.184909610561E+03   -0.40868E-06   -0.69726E-06  3096   0.326E-02
   1 F= -.18490961E+03 E0= -.18490961E+03  d E =-.523122E-22
  in kB     -12.37153   -10.83421   -18.10240    -0.21506   -10.84337    -0.27488
  largest force 174.8 meV/Å
point 2
DAV:  11    -0.184917266657E+03   -0.23776E-06   -0.11013E-05  4416   0.324E-02
   1 F= -.18491727E+03 E0= -.18491727E+03  d E =-.317158E-24
  in kB     -11.65691    -9.67306   -14.54714     0.12336    -6.32909    -0.25983
  largest force 21.5 meV/Å
point 3
DAV:  13    -0.184916755880E+03   -0.41604E-06   -0.14862E-06  2056   0.182E-02
   1 F= -.18491676E+03 E0= -.18491676E+03  d E =-.224241E-20
  in kB     -11.37161   -10.05487   -15.85768     0.09252    -5.10347     0.01671
  largest force 41.0 meV/Å
point 4
DAV:  14    -0.184918464997E+03    0.42956E-06   -0.39218E-07  1968   0.144E-02
   1 F= -.18491846E+03 E0= -.18491846E+03  d E =-.235382E-22
  in kB     -11.62671   -10.09727   -15.19019     0.08103    -6.33756    -0.24805
  largest force 5.5 meV/Å
point 5
DAV:  14    -0.184918611486E+03    0.30137E-06   -0.12501E-07  1808   0.701E-03
   1 F= -.18491861E+03 E0= -.18491861E+03  d E =-.687941E-23
  in kB     -11.72726   -10.24207   -15.46272     0.06263    -6.30145    -0.26839
  largest force 6.2 meV/Å
point 6
DAV:  14    -0.184918531841E+03    0.77893E-07   -0.53985E-07  1896   0.829E-03
   1 F= -.18491853E+03 E0= -.18491853E+03  d E =-.280801E-22
  in kB     -11.56344   -10.19930   -15.80170     0.10579    -6.17451    -0.08087
  largest force 9.7 meV/Å
point 7
DAV:  14    -0.184918709050E+03    0.37262E-06   -0.26042E-07  1800   0.790E-03
   1 F= -.18491871E+03 E0= -.18491871E+03  d E =-.284501E-22
  in kB     -11.63466   -10.19476   -15.50824     0.05810    -6.26872    -0.23314
  largest force 4.0 meV/Å
point 8
DAV:  14    -0.184918727696E+03    0.64640E-07   -0.17093E-07  1820   0.566E-03
   1 F= -.18491873E+03 E0= -.18491873E+03  d E =-.540680E-22
  in kB     -11.60173   -10.21929   -15.67792     0.07185    -6.23319    -0.14870
  largest force 3.0 meV/Å
point 9
DAV:  14    -0.184918747109E+03    0.16421E-06   -0.66808E-08  1668   0.413E-03
   1 F= -.18491875E+03 E0= -.18491875E+03  d E =-.339252E-22
  in kB     -11.63525   -10.24071   -15.64850     0.05861    -6.25701    -0.18086
  largest force 1.1 meV/Å
point 10
DAV:  14    -0.184918746625E+03    0.60001E-07   -0.26008E-09  1596   0.340E-03
   1 F= -.18491875E+03 E0= -.18491875E+03  d E =-.343943E-22
  in kB     -11.64844   -10.25397   -15.66160     0.05859    -6.25710    -0.18138
  largest force 0.8 meV/Å
```

The last point's cell, positions and forces are:

```
  volume of cell :      281.27
      direct lattice vectors                 reciprocal lattice vectors
    -0.000000000  3.091331100  0.023185000     0.025853696  0.323502527 -0.002304202
    -0.017842400  0.034937900  4.704972500    -0.000078821 -0.001594146  0.212552632
    19.339567600 -1.545612300 -0.004420400     0.051707392 -0.000001471  0.000196098

 POSITION                                       TOTAL-FORCE (eV/Angst)
 -----------------------------------------------------------------------------------
      9.92268      0.02973      4.42140        -0.000621     -0.000172     -0.000155
      8.14432      1.55494      2.07262        -0.000411      0.000248     -0.000191
     11.05090      1.58419      2.27132        -0.000115      0.000114     -0.000203
      7.06401      0.04562      4.62676         0.000021      0.000001      0.000112
      4.86163      1.57228      4.46942         0.000301     -0.000070      0.000094
      0.40811      1.57433      4.41319         0.000085     -0.000050     -0.000123
     17.99174      0.02612      2.55154        -0.000416     -0.000016      0.000258
     15.19976      0.02954      4.43408         0.000150      0.000009     -0.000015
      5.51215      0.00817      2.14521         0.000681     -0.000152      0.000304
      2.66450      0.00755      0.19681         0.000006      0.000008      0.000022
     17.50263      1.55481      0.20438        -0.000137      0.000025      0.000303
     12.62604      1.56978      4.46880        -0.000341     -0.000238     -0.000459
     13.48667      0.03517      2.55355        -0.000161      0.000154      0.000141
      3.18702      1.57072      2.55330         0.000336     -0.000036      0.000075
      0.91111      0.01084      2.05418         0.000063     -0.000101     -0.000215
     15.75913      1.55823      2.07118        -0.000155     -0.000051     -0.000066
      1.79490      1.55474      1.13845        -0.000040     -0.000023      0.000125
     16.61930      0.01112      1.12362         0.000131     -0.000012      0.000028
      4.04125      0.02634      3.49912        -0.000150     -0.000039     -0.000059
     18.86846      1.57306      3.49212         0.000044     -0.000026     -0.000013
     14.37259      1.57701      3.46060         0.000132      0.000003      0.000133
      6.37797      1.55451      1.12847         0.000144     -0.000441     -0.000160
      9.67589      1.52991      0.84877         0.000107      0.000237     -0.000126
     11.67849      0.03134      3.50353         0.000382      0.000240     -0.000125
      8.41631     -0.00090      3.17499        -0.000036      0.000390      0.000316
 -----------------------------------------------------------------------------------
    total drift:                                0.007461      0.001801      0.005400
```

Strain 3 reversed is ε₃ = −1%, ε₄ = −1.5%.

```
point 1
DAV:  11    -0.184909163990E+03   -0.37333E-07   -0.29949E-06  2696   0.593E-02
   1 F= -.18490916E+03 E0= -.18490916E+03  d E =-.182647E-31
  in kB       7.57601     6.41049    13.24606     0.23143    11.82636    -0.05172
  largest force 189.5 meV/Å
point 2
DAV:  14    -0.184916686222E+03   -0.68208E-06   -0.56887E-07  1936   0.130E-02
   1 F= -.18491669E+03 E0= -.18491669E+03  d E =-.300692E-13
  in kB       5.88955     3.67063     8.43217     0.31927     6.40929    -0.03665
  largest force 30.2 meV/Å
point 3
DAV:  14    -0.184915757541E+03   -0.41399E-06   -0.17309E-06  2288   0.238E-02
   1 F= -.18491576E+03 E0= -.18491576E+03  d E =-.111567E-14
  in kB       5.66445     3.97284    10.00672     0.02056     4.59119    -0.03228
  largest force 80.4 meV/Å
point 4
DAV:  14    -0.184918678084E+03   -0.52569E-07   -0.15615E-06  2080   0.165E-02
   1 F= -.18491868E+03 E0= -.18491868E+03  d E =-.606851E-13
  in kB       6.03615     3.77745     9.19391     0.19485     6.38763     0.00204
  largest force 7.3 meV/Å
point 5
DAV:  14    -0.184919054293E+03    0.67113E-07   -0.16243E-07  1760   0.567E-03
   1 F= -.18491905E+03 E0= -.18491905E+03  d E =-.182700E-12
  in kB       6.18790     4.00715     9.61026     0.17298     6.28309     0.01034
  largest force 6.0 meV/Å
point 6
DAV:  14    -0.184919135068E+03    0.97632E-07   -0.18537E-07  1904   0.113E-02
   1 F= -.18491914E+03 E0= -.18491914E+03  d E =-.266578E-13
  in kB       6.08710     3.97531     9.74258     0.11866     6.32218    -0.05316
  largest force 3.1 meV/Å
point 7
DAV:  14    -0.184919116270E+03   -0.18349E-06   -0.85994E-08  1668   0.472E-03
   1 F= -.18491912E+03 E0= -.18491912E+03  d E =-.353236E-13
  in kB       6.09175     3.99052     9.74457     0.15676     6.31734    -0.00582
  largest force 2.8 meV/Å
point 8
DAV:  14    -0.184919116773E+03    0.13668E-07   -0.21592E-09  1656   0.921E-04
   1 F= -.18491912E+03 E0= -.18491912E+03  d E =-.351381E-13
  in kB       6.08910     3.98930     9.74269     0.15651     6.31519    -0.00590
  largest force 2.0 meV/Å
```

The last point's cell, positions and forces are:

```
  volume of cell :      275.70
      direct lattice vectors                 reciprocal lattice vectors
     0.000000000  3.091331100 -0.023185000     0.025853697  0.323504377  0.002550814
    -0.017842400 -0.034937900  4.611804700    -0.000078821  0.001626353  0.216846870
    19.339567600 -1.545718900  0.018622600     0.051707392  0.000001500  0.000200060

 POSITION                                       TOTAL-FORCE (eV/Angst)
 -----------------------------------------------------------------------------------
      9.93723     -0.02654      4.32217         0.000028     -0.000845      0.000204
      8.14598      1.53582      1.99707         0.000047     -0.000381      0.000130
     11.07868      1.51300      2.19011        -0.000468     -0.000213     -0.000005
      7.04761     -0.05151      4.51945         0.001015      0.000670     -0.000230
      4.84153      1.51506      4.38148         0.001944      0.000543     -0.000009
      0.38594      1.51573      4.32349         0.000277      0.000165     -0.000115
     18.00427     -0.02757      2.48481        -0.001165      0.000347      0.000196
     15.17725     -0.02576      4.36281        -0.001257     -0.000127     -0.000368
      5.52117     -0.01197      2.11935         0.001051      0.000540     -0.000620
      2.64348     -0.01140      0.17475         0.001621      0.000418      0.000378
     17.47963      1.53645      0.16190        -0.000955      0.000135      0.000419
     12.63506      1.52772      4.38223        -0.000416     -0.000459      0.000182
     13.49159     -0.03069      2.47590        -0.001137      0.000160     -0.000094
      3.20187      1.51602      2.46374         0.001124      0.000435      0.000375
      0.92533     -0.01304      2.03393         0.000244      0.000283     -0.000171
     15.76912      1.53523      2.02794        -0.001744      0.000127     -0.000154
      1.79187      1.53354      1.09505        -0.000230      0.000141      0.000038
     16.61302     -0.01005      1.10331        -0.000003      0.000142     -0.000156
      4.03928     -0.03060      3.43057        -0.000352      0.000098     -0.000033
     18.86378      1.51689      3.40221        -0.000039      0.000148      0.000015
     14.36393      1.51829      3.37445         0.000193      0.000128      0.000018
      6.37522      1.53144      1.08730        -0.000079      0.000681     -0.000153
      9.68592      1.56478      0.80182        -0.000426     -0.001557     -0.000001
     11.69890     -0.02379      3.43308         0.000526     -0.000881     -0.000169
      8.41993      0.00109      3.10575         0.000199     -0.000700      0.000322
 -----------------------------------------------------------------------------------
    total drift:                                0.005587      0.005662     -0.003270
```

Strain 4 is ε₅ = 1.5%, ε₆ = 1.5%.

```
point 1
DAV:  12    -0.184907350668E+03   -0.22279E-07   -0.41786E-07  2176   0.871E-03
   1 F= -.18490735E+03 E0= -.18490735E+03  d E =-.328881E-30
  in kB      -1.86356    -2.62784    -2.41633    -8.30119    -0.03819   -15.08148
  largest force 172.0 meV/Å
point 2
DAV:  14    -0.184919900093E+03   -0.14747E-06   -0.13984E-06  2088   0.171E-02
   1 F= -.18491990E+03 E0= -.18491990E+03  d E =-.101619E-27
  in kB      -3.15626    -3.27291    -3.11168    -5.85541    -0.12660    -5.39912
  largest force 33.6 meV/Å
point 3
DAV:  12    -0.184920614217E+03   -0.69849E-06   -0.70409E-07  1976   0.239E-02
   1 F= -.18492061E+03 E0= -.18492061E+03  d E =-.366787E-29
  in kB      -2.80083    -2.88518    -2.57199    -5.63995    -0.04825    -6.56906
  largest force 11.6 meV/Å
point 4
DAV:  12    -0.184920315058E+03    0.19484E-06   -0.77661E-07  1920   0.286E-02
   1 F= -.18492032E+03 E0= -.18492032E+03  d E =-.949204E-29
  in kB      -2.80537    -3.04488    -2.81113    -5.72603    -0.01974    -8.27859
  largest force 21.4 meV/Å
point 5
DAV:  14    -0.184920778170E+03    0.38929E-06   -0.25643E-07  1824   0.769E-03
   1 F= -.18492078E+03 E0= -.18492078E+03  d E =-.164041E-28
  in kB      -2.89228    -3.09129    -2.80263    -5.72176    -0.03362    -7.17711
  largest force 8.9 meV/Å
point 6
DAV:  14    -0.184920746493E+03    0.16916E-06   -0.20207E-07  1808   0.944E-03
   1 F= -.18492075E+03 E0= -.18492075E+03  d E =-.130964E-28
  in kB      -2.95835    -3.31594    -3.18699    -5.84688    -0.02956    -7.28940
  largest force 7.6 meV/Å
point 7
DAV:  14    -0.184920827523E+03   -0.31388E-07   -0.16384E-07  1760   0.573E-03
   1 F= -.18492083E+03 E0= -.18492083E+03  d E =-.266596E-28
  in kB      -2.86303    -3.14098    -2.84296    -5.76839    -0.03630    -7.12076
  largest force 2.8 meV/Å
point 8
DAV:  14    -0.184920816372E+03    0.23429E-08   -0.10609E-07  1716   0.401E-03
   1 F= -.18492082E+03 E0= -.18492082E+03  d E =-.267144E-28
  in kB      -2.86398    -3.14474    -2.89109    -5.79487    -0.04119    -7.03153
  largest force 4.5 meV/Å
point 9
DAV:  14    -0.184920836270E+03   -0.51456E-07   -0.60633E-08  1676   0.366E-03
   1 F= -.18492084E+03 E0= -.18492084E+03  d E =-.299314E-28
  in kB      -2.84116    -3.13880    -2.85950    -5.80388    -0.04022    -7.13840
  largest force 2.1 meV/Å
point 10
DAV:  14    -0.184920836435E+03   -0.18848E-07   -0.32454E-09  1608   0.120E-03
   1 F= -.18492084E+03 E0= -.18492084E+03  d E =-.300052E-28
  in kB      -2.82937    -3.12717    -2.84784    -5.80389    -0.04022    -7.13802
  largest force 0.9 meV/Å
```

The last point's cell, positions and forces are:

```
  volume of cell :      278.47
      direct lattice vectors                 reciprocal lattice vectors
     0.023185000  3.091331100  0.000000000     0.023429450  0.323309525 -0.000076698
     0.017095500 -0.000133800  4.658254800    -0.001689008  0.000012668  0.214678870
    19.328028400 -1.400618800  0.152147900     0.051711724 -0.000387838 -0.000189790

 POSITION                                       TOTAL-FORCE (eV/Angst)
 -----------------------------------------------------------------------------------
      9.95373      0.09409      4.39780         0.000003      0.000048      0.000170
      8.17000      1.58721      2.06191        -0.000166     -0.000388      0.000264
     11.10074      1.67374      2.26134        -0.000028      0.000248     -0.000112
      7.08708      0.00588      4.59882        -0.000143     -0.000396      0.000110
      4.89660      1.54720      4.44479        -0.000703     -0.000097      0.000393
      0.43889      1.53977      4.39272         0.000319      0.000065     -0.000235
     18.02388      0.14313      2.68006        -0.000144      0.000040      0.000190
     15.20501      0.13253      4.58077         0.000293      0.000054     -0.000458
      5.53464      0.01142      2.15394         0.000452     -0.000299      0.000687
      2.65368     -0.00206      0.20434        -0.000040      0.000054     -0.000270
     17.49547      1.68119      0.34303         0.000339      0.000036      0.000238
     12.63029      1.67435      4.50618        -0.000180      0.000277      0.000214
     13.54623      0.13422      2.64283         0.000219      0.000138      0.000009
      3.22620      1.55119      2.52750         0.000158     -0.000007     -0.000332
      0.93723      0.00207      2.06671         0.000174      0.000028     -0.000224
     15.80742      1.68540      2.23122        -0.000717      0.000053     -0.000614
      1.81467      1.54574      1.13736         0.000005      0.000037      0.000007
     16.62520      0.13749      1.28355         0.000021      0.000026     -0.000083
      4.06726      0.00365      3.48486        -0.000062      0.000008     -0.000051
     18.90492      1.68678      3.61307         0.000050      0.000032     -0.000017
     14.40730      1.67819      3.58894         0.000218      0.000059     -0.000049
      6.39677      1.55307      1.13031        -0.000119     -0.000018     -0.000207
      9.70590      1.64078      0.85623         0.000138      0.000177      0.000428
     11.71092      0.13187      3.49968        -0.000012     -0.000003     -0.000422
      8.44376      0.04078      3.16409        -0.000074     -0.000172      0.000364
 -----------------------------------------------------------------------------------
    total drift:                               -0.005744      0.001634      0.016021
```

Strain 4 reversed is ε₅ = −1.5%, ε₆ = −1.5%.

```
point 1
DAV:  10    -0.184908068147E+03    0.25647E-06   -0.11960E-05  4136   0.392E-02
   1 F= -.18490807E+03 E0= -.18490807E+03  d E =-.112738E-17
  in kB      -2.47801    -2.12586    -2.05248     8.36277     0.40231    14.74489
  largest force 169.8 meV/Å
point 2
DAV:  12    -0.184922118353E+03    0.29332E-06   -0.12590E-06  2512   0.447E-02
   1 F= -.18492212E+03 E0= -.18492212E+03  d E =-.268631E-30
  in kB      -3.92137    -3.63835    -2.89088     6.15439     0.05592     5.39627
  largest force 41.1 meV/Å
point 3
DAV:  13    -0.184922317301E+03    0.83736E-06   -0.81207E-07  1920   0.272E-02
   1 F= -.18492232E+03 E0= -.18492232E+03  d E =-.309366E-26
  in kB      -3.72013    -3.68996    -3.36786     5.61354    -0.01603     6.24883
  largest force 21.0 meV/Å
point 4
DAV:  11    -0.184922665516E+03    0.89910E-06   -0.14512E-06  2080   0.177E-02
   1 F= -.18492267E+03 E0= -.18492267E+03  d E =-.107083E-26
  in kB      -3.69597    -3.46755    -2.83617     5.68063     0.02219     6.81331
  largest force 12.3 meV/Å
point 5
DAV:  14    -0.184922792772E+03   -0.75242E-06   -0.56040E-07  1872   0.124E-02
   1 F= -.18492279E+03 E0= -.18492279E+03  d E =-.242137E-28
  in kB      -3.75327    -3.43039    -2.72565     5.92502     0.07167     6.34453
  largest force 14.9 meV/Å
point 6
DAV:  14    -0.184922830810E+03   -0.11094E-06   -0.55141E-07  1800   0.922E-03
   1 F= -.18492283E+03 E0= -.18492283E+03  d E =-.958489E-28
  in kB      -3.96672    -3.60494    -3.02206     5.80676     0.03572     5.82865
  largest force 7.4 meV/Å
point 7
DAV:  14    -0.184922889816E+03   -0.20732E-06   -0.18945E-07  1824   0.101E-02
   1 F= -.18492289E+03 E0= -.18492289E+03  d E =-.495623E-27
  in kB      -3.87402    -3.58996    -3.01927     5.79013     0.02680     5.98286
  largest force 5.5 meV/Å
point 8
DAV:  14    -0.184922898428E+03   -0.13562E-07   -0.88679E-08  1704   0.312E-03
   1 F= -.18492290E+03 E0= -.18492290E+03  d E =-.418749E-27
  in kB      -3.91262    -3.55664    -2.93151     5.79499     0.02825     5.98022
  largest force 2.6 meV/Å
point 9
DAV:  14    -0.184922903301E+03   -0.73414E-08   -0.71518E-08  1668   0.255E-03
   1 F= -.18492290E+03 E0= -.18492290E+03  d E =-.185404E-27
  in kB      -3.87518    -3.54481    -2.96800     5.80315     0.03762     6.09451
  largest force 2.3 meV/Å
point 10
DAV:  14    -0.184922903327E+03    0.55734E-08   -0.22606E-09  1596   0.880E-04
   1 F= -.18492290E+03 E0= -.18492290E+03  d E =-.181986E-27
  in kB      -3.84639    -3.51717    -2.94006     5.80316     0.03754     6.09462
  largest force 2.1 meV/Å
```

The last point's cell, positions and forces are:

```
  volume of cell :      278.47
      direct lattice vectors                 reciprocal lattice vectors
    -0.023185000  3.091331100  0.000000000     0.028283761  0.323697374  0.000311153
    -0.052780300  0.000133800  4.658522400     0.001531348  0.000011485  0.214677689
    19.351106800 -1.690712400 -0.137945700     0.051714695  0.000387860  0.000585908

 POSITION                                       TOTAL-FORCE (eV/Angst)
 -----------------------------------------------------------------------------------
      9.90840     -0.09052      4.35273         0.000405      0.000169     -0.000751
      8.12020      1.50507      2.01423         0.001573     -0.000074     -0.001346
     11.02381      1.42067      2.21005         0.000476     -0.000122     -0.000327
      7.02849     -0.00836      4.55290         0.000683     -0.000005     -0.000801
      4.80989      1.54168      4.40664         0.000754      0.000098     -0.000826
      0.35820      1.54971      4.33771         0.000235      0.000167     -0.000227
     17.96584     -0.14489      2.35662         0.000043     -0.000092      0.000007
     15.17777     -0.13040      4.20119        -0.001189     -0.000001      0.001057
      5.49730     -0.01340      2.11272        -0.000282     -0.000155     -0.000388
      2.65707     -0.00065      0.17040         0.000381      0.000082      0.000349
     17.49034      1.40952      0.02316        -0.000355      0.000131      0.000476
     12.63828      1.42128      4.34344         0.000515     -0.000015      0.000187
     13.42560     -0.13172      2.38415        -0.000240      0.000028      0.000031
      3.15994      1.53737      2.49284        -0.000985     -0.000152      0.001108
      0.89488     -0.00451      2.01618        -0.000561     -0.000187      0.000172
     15.71424      1.40583      1.85507        -0.000047     -0.000083      0.000556
      1.77150      1.54300      1.09510        -0.000119      0.000072     -0.000042
     16.60610     -0.13789      0.93734         0.000158      0.000056      0.000012
      4.01360     -0.00625      3.44705        -0.000165     -0.000028      0.000162
     18.82609      1.40269      3.27804         0.000332      0.000018      0.000355
     14.32733      1.41586      3.23745         0.001373      0.000196     -0.000705
      6.35713      1.53600      1.09124        -0.000644     -0.000335     -0.000069
      9.65332      1.45423      0.79973        -0.000932      0.000056      0.000118
     11.66912     -0.12704      3.44264        -0.000435     -0.000587      0.000753
      8.39696     -0.03966      3.12138        -0.000975      0.000763      0.000140
 -----------------------------------------------------------------------------------
    total drift:                                0.015317      0.007796     -0.011647
```

### From the stresses to their changes

With a finite basis, VASP's normal stresses carry an offset, which its energies don't, and which falls as one over the volume. It can be read from any strain that changes the volume, provided that both its cells settled and stayed in the same state. Between the two signs, Simpson's rule gives the work per volume as (σ₊ + 4σ₀ + σ₋)·ε/3, and the excess of that over the rise in energy per volume, divided by the change in relative volume, is the offset.

| strain | work (MPa) | rise in energy (MPa) | change in relative volume | offset (GPa) |
| --- | --- | --- | --- | --- |
| 1 | 5.88 | 0.24 | 0.020 | 0.282 |
| 2 | 5.78 | 0.10 | 0.020 | 0.284 |
| 3 | 6.06 | 0.21 | 0.020 | 0.292 |

Their median, 0.284 GPa, times the unstrained volume over the cell's own, is taken off every normal stress from here on. The values span 0.010 GPa. That leaves the unstrained cell with a stress of 0.021 0.017 0.025 0.000 0.018 0.000 GPa.

Strain 1. Less the offset, the relaxed stress is 1.550 0.738 0.880 0.000 -0.011 0.000 GPa, and the opposite strain's -1.574 -0.757 -0.903 0.000 0.042 0.000. Half their difference is 1.562 0.748 0.891 0.000 -0.027 0.000 GPa. From the first points, with the atoms clamped, it is 1.771 0.721 1.019 0.000 -0.022 0.000 GPa. The atoms relaxed away from where the strain put them. Taking half the difference between the two signs, the root mean square and the largest shift of each element are, in mÅ: O 2.2 and 2.3; F 6.2 and 11.8; Mg 3.8 and 6.4; Zn 6.5 and 7.9.

Strain 2. Less the offset, the relaxed stress is 0.746 1.937 0.727 0.000 -0.009 0.000 GPa, and the opposite strain's -0.747 -1.977 -0.702 0.000 0.023 0.000. Half their difference is 0.747 1.957 0.715 0.000 -0.016 0.000 GPa. From the first points, with the atoms clamped, it is 0.728 2.303 0.890 0.000 0.015 0.000 GPa. The atoms relaxed away from where the strain put them. Taking half the difference between the two signs, the root mean square and the largest shift of each element are, in mÅ: O 7.6 and 7.8; F 6.9 and 12.3; Mg 2.2 and 3.4; Zn 5.6 and 7.2.

Strain 3. Less the offset, the relaxed stress is 0.884 0.744 1.285 0.626 0.018 -0.006 GPa, and the opposite strain's -0.896 -0.686 -1.261 -0.632 0.001 -0.016. Half their difference is 0.890 0.715 1.273 0.629 0.009 0.005 GPa. From the first points, with the atoms clamped, it is 1.000 0.865 1.570 1.133 0.011 0.022 GPa. The atoms relaxed away from where the strain put them. Taking half the difference between the two signs, the root mean square and the largest shift of each element are, in mÅ: O 9.4 and 10.5; F 16.2 and 24.3; Mg 4.1 and 6.3; Zn 18.3 and 24.8.

Strain 4. Less the offset, the relaxed stress is -0.001 0.029 0.001 0.004 0.714 0.580 GPa, and the opposite strain's 0.101 0.068 0.010 -0.004 -0.609 -0.580. Half their difference is -0.051 -0.020 -0.005 0.004 0.662 0.580 GPa. From the first points, with the atoms clamped, it is -0.031 0.025 0.018 0.022 1.491 0.833 GPa. The atoms relaxed away from where the strain put them. Taking half the difference between the two signs, the root mean square and the largest shift of each element are, in mÅ: O 49.5 and 55.8; F 49.3 and 80.2; Mg 43.3 and 72.0; Zn 55.6 and 72.6.

### Checks

The energies give a second estimate of each strain's stiffness, ε·Cε/|ε|², which owes nothing to the stresses. It can be much noisier, since the number of plane waves changes in steps with the cell, and so is only a check against gross errors. The sag is the work done on a cell, by the trapezoid rule, less its rise in energy, as a mean over the two signs. It is near zero if the response is linear, and large if the atoms or electrons fell into another state.

| strain | stiffness from the stresses (GPa) | from the energies (GPa) | mean sag (meV/atom) | largest shift of an atom (mÅ) | largest stress that the fit misses (GPa) |
| --- | --- | --- | --- | --- | --- |
| 1 | 156.2 | 158.5 | -0.008 | 12.9 | 0.005 |
| 2 | 195.7 | 194.6 | 0.004 | 13.9 | 0.002 |
| 3 | 68.2 | 67.8 | 0.005 | 26.4 | 0.008 |
| 4 | 41.4 | 41.4 | -0.001 | 85.7 | 0.005 |

To test the k-mesh, strain 1's relaxed cells were calculated again on a 8×5×2 mesh, without relaxing further. Less the offset, the stress came out, in GPa, as:

```
strain 1          1.5430 0.7339 0.8736 0.0000 -0.0116 0.0000
strain 1 reversed -1.5685 -0.7493 -0.8967 0.0000 0.0419 0.0000
```

Divided by the strain's smallest component, 1%, the change in half their difference moves a constant by at most 0.65 GPa.

To test the strain's size, strain 4 was repeated at half of it.

For ε₅ = 0.75%, ε₆ = 0.75%, the points were:

```
point 1
DAV:  12    -0.184930155098E+03   -0.15680E-06   -0.12129E-06  2584   0.741E-02
   1 F= -.18493016E+03 E0= -.18493016E+03  d E =-.217891E-31
  in kB      -2.87944    -3.20168    -3.17603    -4.16054    -0.05907    -7.62994
  largest force 84.6 meV/Å
point 2
DAV:  11    -0.184933237899E+03   -0.63041E-06   -0.10361E-05  4072   0.227E-02
   1 F= -.18493324E+03 E0= -.18493324E+03  d E =-.167711E-11
  in kB      -2.71641    -2.93128    -2.86995    -2.82121    -0.03850    -2.68123
  largest force 16.9 meV/Å
point 3
DAV:  12    -0.184933692374E+03   -0.61875E-07   -0.31346E-06  2408   0.192E-02
   1 F= -.18493369E+03 E0= -.18493369E+03  d E =-.124060E-30
  in kB      -2.79335    -3.03994    -2.91983    -2.99618    -0.01022    -3.31553
  largest force 8.3 meV/Å
point 4
DAV:  10    -0.184933675212E+03   -0.49319E-06   -0.17336E-06  1960   0.162E-02
   1 F= -.18493368E+03 E0= -.18493368E+03  d E =-.151608E-30
  in kB      -3.01490    -3.36459    -3.40081    -3.10583    -0.00385    -3.30419
  largest force 5.4 meV/Å
point 5
DAV:  14    -0.184933703807E+03    0.16806E-06   -0.14353E-07  1760   0.623E-03
   1 F= -.18493370E+03 E0= -.18493370E+03  d E =-.201436E-29
  in kB      -2.79557    -3.06599    -2.92827    -3.03618    -0.00455    -3.35010
  largest force 5.0 meV/Å
point 6
DAV:  17    -0.184933733919E+03    0.97400E-06   -0.35873E-06  2580   0.105E-01
   1 F= -.18493373E+03 E0= -.18493373E+03  d E =-.391504E-29
  in kB      -2.69127    -2.94212    -2.90608    -3.08572    -0.01029    -3.47571
  largest force 2.4 meV/Å
point 7
DAV:  14    -0.184933733988E+03   -0.15447E-07   -0.66490E-09  1656   0.103E-03
   1 F= -.18493373E+03 E0= -.18493373E+03  d E =-.432373E-29
  in kB      -2.79971    -3.05880    -3.01846    -3.08472    -0.00844    -3.47495
  largest force 2.2 meV/Å
point 8
DAV:  14    -0.184933734005E+03   -0.59299E-09   -0.92132E-10  1632   0.622E-04
   1 F= -.18493373E+03 E0= -.18493373E+03  d E =-.428181E-29
  in kB      -2.80237    -3.06163    -3.02140    -3.08469    -0.00842    -3.47486
  largest force 2.2 meV/Å
```

For ε₅ = −0.75%, ε₆ = −0.75%, the points were:

```
point 1
DAV:  12    -0.184930662063E+03   -0.85818E-06   -0.10456E-06  2144   0.149E-02
   1 F= -.18493066E+03 E0= -.18493066E+03  d E =-.867133E-14
  in kB      -2.80595    -2.55129    -2.60071     4.16774     0.16328     7.28070
  largest force 84.9 meV/Å
point 2
DAV:  14    -0.184933848705E+03   -0.10790E-06   -0.14372E-06  1976   0.119E-02
   1 F= -.18493385E+03 E0= -.18493385E+03  d E =-.101590E-29
  in kB      -3.27948    -3.21089    -2.96675     3.19489     0.04526     2.69332
  largest force 15.2 meV/Å
point 3
DAV:  10    -0.184933967235E+03   -0.11470E-05   -0.37497E-06  2584   0.286E-02
   1 F= -.18493397E+03 E0= -.18493397E+03  d E =-.221204E-28
  in kB      -3.53783    -3.58010    -3.37391     3.06574    -0.01405     2.32352
  largest force 8.0 meV/Å
point 4
DAV:   7    -0.184934000007E+03   -0.11815E-05   -0.60990E-07  2128   0.186E-02
   1 F= -.18493400E+03 E0= -.18493400E+03  d E =-.267623E-28
  in kB      -3.63638    -3.64612    -3.32346     3.03635    -0.03510     2.35539
  largest force 4.2 meV/Å
point 5
DAV:  16    -0.184918786974E+03    0.90603E-06   -0.55754E-07  1992   0.156E-02
   1 F= -.18491879E+03 E0= -.18491879E+03  d E =-.673596E-31
  in kB      -4.52123    -3.33910    -1.14715     2.38610    -0.31946     2.14508
  largest force 106.8 meV/Å
point 6
DAV:  14    -0.184933986478E+03    0.94099E-06   -0.49785E-06  3272   0.231E-02
   1 F= -.18493399E+03 E0= -.18493399E+03  d E =-.530575E-29
  in kB      -3.39547    -3.36009    -2.98247     2.99757    -0.04411     2.38562
  largest force 8.3 meV/Å
point 7
DAV:  14    -0.184934007248E+03   -0.11907E-06   -0.17468E-07  1760   0.369E-03
   1 F= -.18493401E+03 E0= -.18493401E+03  d E =-.132598E-28
  in kB      -3.38672    -3.38226    -3.05508     3.00376    -0.04334     2.43694
  largest force 3.4 meV/Å
point 8
DAV:  14    -0.184934009299E+03   -0.21414E-06   -0.16311E-07  1692   0.464E-03
   1 F= -.18493401E+03 E0= -.18493401E+03  d E =-.264407E-28
  in kB      -3.36282    -3.39325    -3.08321     2.94970    -0.05048     2.26347
  largest force 3.0 meV/Å
point 9
DAV:  14    -0.184934014729E+03   -0.35543E-06   -0.44123E-08  1656   0.717E-03
   1 F= -.18493401E+03 E0= -.18493401E+03  d E =-.159924E-28
  in kB      -3.35385    -3.37981    -3.04761     2.97056    -0.04399     2.38549
  largest force 1.6 meV/Å
point 10
DAV:  14    -0.184934014740E+03   -0.10914E-08   -0.43243E-09  1628   0.110E-03
   1 F= -.18493401E+03 E0= -.18493401E+03  d E =-.153206E-28
  in kB      -3.35691    -3.38055    -3.04912     2.97055    -0.04399     2.38530
  largest force 1.1 meV/Å
```

Less the offset, the relaxed stress is -0.004 0.022 0.018 0.001 0.347 0.308 GPa, and the opposite strain's 0.052 0.054 0.021 0.004 -0.239 -0.297. Half their difference is -0.028 -0.016 -0.001 -0.002 0.293 0.303 GPa. Doubled, that is -0.055 -0.032 -0.003 -0.004 0.586 0.606 GPa, against the whole strain's -0.051 -0.020 -0.005 0.004 0.662 0.580. The difference has a part of 0.0051 GPa that is common to the three normal stresses, and at most 0.0756 GPa besides. The first is read as noise in the pressure, which any strain would have, and over a normal strain of 1% it is 0.51 GPa in a constant. The second holds noise as well as any curvature, and over the whole strain's smallest component, 1.5%, it is 5.04 GPa.

### The tensor

A least-squares fit of a tensor with the crystal's symmetry to all these stresses has 7 to spare. It leaves at most 0.82 GPa unexplained in a constant, and a standard deviation of 0.41 GPa. With the atoms relaxed it is, in GPa:

```
   156.2     74.7     89.1      0.0     -3.2      0.0
    74.7    195.7     71.5      0.0     -1.4      0.0
    89.1     71.5    127.3      0.0      0.1      0.0
     0.0      0.0      0.0     41.9      0.0      0.3
    -3.2     -1.4      0.1      0.0     44.1      0.0
     0.0      0.0      0.0      0.3      0.0     38.7
```

With the atoms clamped it is:

```
   177.1     72.4    101.0      0.0     -2.1      0.0
    72.4    230.3     87.7      0.0      1.6      0.0
   101.0     87.7    157.0      0.0      1.2      0.0
     0.0      0.0      0.0     75.6      0.0      1.5
    -2.1      1.6      1.2      0.0     99.4      0.0
     0.0      0.0      0.0      1.5      0.0     55.5
```

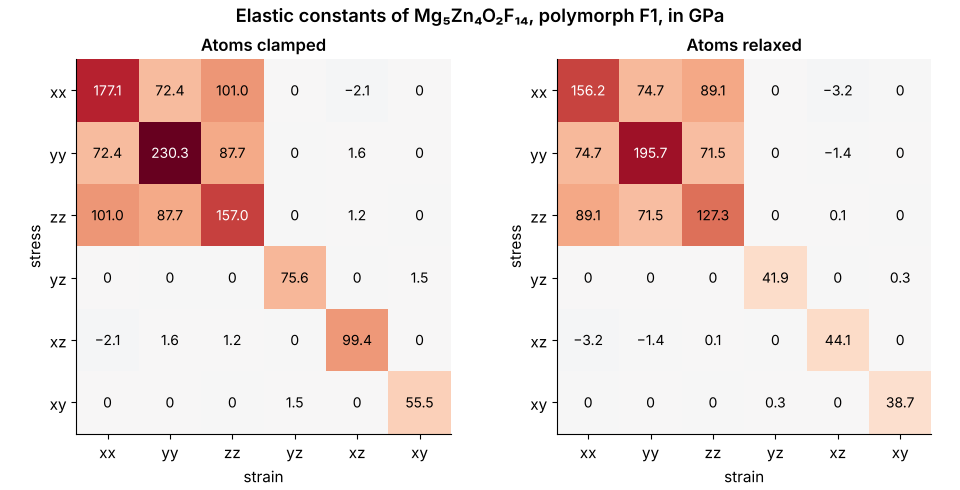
The elastic constants of polymorph F1 in GPa, with the atoms carried along by the strain (left) and after they relax (right). The atoms' own relaxation lowers the six diagonal constants by 12 to 56%.

The error bar of a constant is taken as the root of the summed squares of the fit's scatter, the change with the mesh and the change with the size of the strain, which is √(0.41² + 0.65² + 5.04²) = 5.10 GPa. A constant with an index of 1, 2 or 3 also has the noise in the pressure, which makes √(5.10² + 0.51²) = 5.12 GPa. It covers those alone, as far as the runs here test them. It leaves out the cutoff, the Fourier grids, the limit on forces, the stress left in the unstrained cell, the functional's error and the effect of temperature.

A crystal is mechanically stable if every strain costs energy, which needs all six eigenvalues to be positive in Kelvin's form, where each shear's row and column is multiplied by √2. They are 50.9, 77.3, 83.9, 88.4, 109.4 and 318.8 GPa. It is mechanically stable, since the tensor's least eigenvalue is 50.9 GPa, for a strain in the proportions ε₁ = −0.79, ε₂ = −0.09, ε₃ = 1, ε₅ = −0.14. This tests uniform strains only. The atoms relax within each strained cell's own size and symmetry, so an unstable vibration need not show.

### A polycrystal's moduli

The compliance is the tensor's inverse. In 1/TPa it is:

```
   11.14    -1.76    -6.80     0.00     0.75     0.00
   -1.76     6.71    -2.54     0.00     0.09     0.00
   -6.80    -2.54    14.04     0.00    -0.59     0.00
    0.00     0.00     0.00    23.86     0.00    -0.18
    0.75     0.09    -0.59     0.00    22.73     0.00
    0.00     0.00     0.00    -0.18     0.00    25.85
```

Voigt's bound gives every grain the same strain. With A = C₁₁ + C₂₂ + C₃₃ = 479.2, B = C₁₂ + C₁₃ + C₂₃ = 235.3 and D = C₄₄ + C₅₅ + C₆₆ = 124.7 GPa, the bulk modulus is (A + 2B)/9 = 105.5 GPa and the shear modulus (A − B + 3D)/15 = 41.2 GPa. Reuss's bound gives every grain the same stress. The same sums of the compliance are A′ = 31.88, B′ = -11.10 and D′ = 72.44 per TPa, so the bulk modulus is 1/(A′ + 2B′) = 103.2 GPa and the shear modulus 15/(4A′ − 4B′ + 3D′) = 38.5 GPa.

Hill's means of the two bounds are K = 104.4 GPa and G = 39.9 GPa. Young's modulus is then 9KG/(3K + G) = 106.1 GPa, and Poisson's ratio (3K − 2G)/(6K + 2G) = 0.331. The universal index of anisotropy comes from the ratios of the bounds, as 5 × 41.206/38.537 + 105.530/103.247 − 6 = 0.37, where an isotropic solid has 0.

Pugh's ratio K/G is 2.62. The larger it is, the more easily the crystal shears for its resistance to compression.

### How it depends on direction

Written with four indices, C_ijkl is the entry of Voigt's matrix, and S_ijkl is that of the compliance above, halved for each of its two pairs of indices that is a shear. Along a unit vector n, Young's modulus is 1/(S_ijkl n_i n_j n_k n_l), and the linear compressibility, by which a pressure shortens that direction, is S_ijkk n_i n_j. The shear modulus and Poisson's ratio also depend on a second direction at right angles, so the table has their ranges. The squares of the three sound speeds are the eigenvalues of C_ijkl n_j n_l over the density. The directions are those of the conventional cell.

| direction | Young's modulus (GPa) | linear compressibility (1/TPa) | shear modulus (GPa) | Poisson's ratio | sound speeds (km/s) |
| --- | --- | --- | --- | --- | --- |
| [1 0 0] | 89.8 | 2.57 | 38.7 to 44.0 | 0.16 to 0.61 | 3.09, 3.29, 6.20 |
| [0 1 0] | 149.1 | 2.41 | 38.7 to 41.9 | 0.26 to 0.38 | 3.09, 3.21, 6.94 |
| [0 0 1] | 71.2 | 4.70 | 41.9 to 44.0 | 0.18 to 0.48 | 3.21, 3.30, 5.60 |
| [1 1 0] | 89.8 | 2.57 | 38.9 to 44.0 | 0.16 to 0.61 | 3.10, 3.29, 6.20 |
| [1 0 1] | 89.9 | 2.63 | 38.8 to 43.4 | 0.16 to 0.60 | 3.09, 3.29, 6.19 |
| [1 0 −1] | 92.8 | 2.57 | 38.7 to 41.2 | 0.17 to 0.60 | 3.09, 3.22, 6.25 |
| [0 1 1] | 87.8 | 4.00 | 39.0 to 42.4 | 0.19 to 0.46 | 3.22, 3.25, 6.03 |
| [1 1 1] | 89.9 | 2.63 | 39.0 to 43.4 | 0.16 to 0.60 | 3.10, 3.29, 6.18 |
| [1 1 −1] | 92.7 | 2.57 | 38.8 to 41.3 | 0.17 to 0.59 | 3.10, 3.22, 6.25 |

Over all directions, given as Cartesian unit vectors, Young's modulus runs from 71.1 GPa along (-0.03, 0.00, 1.00) to 149.1 GPa along (0.00, 1.00, 0.00), and the linear compressibility runs from 2.41 per TPa along (0.00, 1.00, 0.00) to 4.71 per TPa along (0.06, 0.00, 1.00). The shear modulus runs from 25.7 to 52.4 GPa, and Poisson's ratio from 0.16 to 0.61.

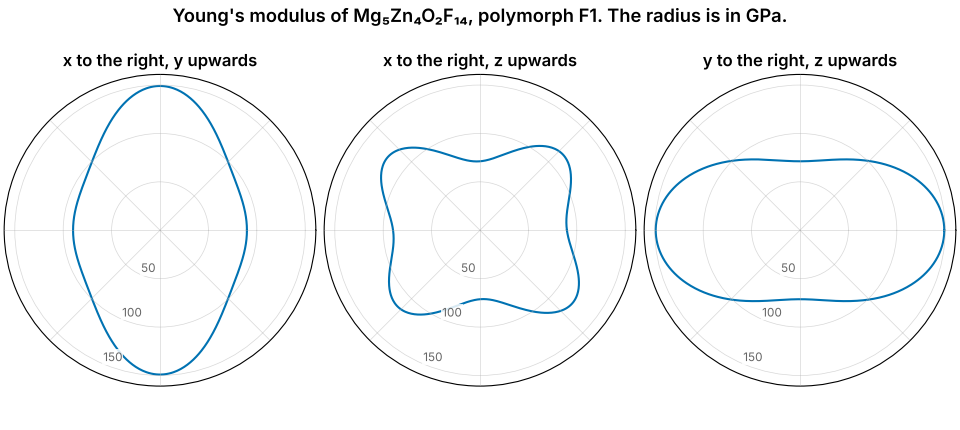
Young's modulus of polymorph F1 along each direction in the three Cartesian planes. An isotropic solid would give three equal circles. Over all directions, in these planes or not, it runs from 71.1 to 149.1 GPa.

### Sound and the Debye temperature

With the standard atomic masses, the cell's 681.02 u in 278.50 Å³ make a density ρ of 4.061 g/cm³. In a polycrystal the longitudinal speed is √((K + 4G/3)/ρ) = 6.229 km/s and the transverse √(G/ρ) = 3.134 km/s. With these as v_l and v_t, Debye's mean speed is v = [(2/v_t³ + 1/v_l³)/3]^(−1/3) = 3.514 km/s. Averaging the single crystal's own 1/v³ over directions gives 3.493 km/s instead. With 25 atoms in the cell, Debye's wave number is k_D = (6π² N/V)^(1/3) = 1.7452 per Å, and the Debye temperature is ħ k_D v/k_B = 468 K. It governs the lattice's heat capacity at low temperatures, and ignores the optical branches.

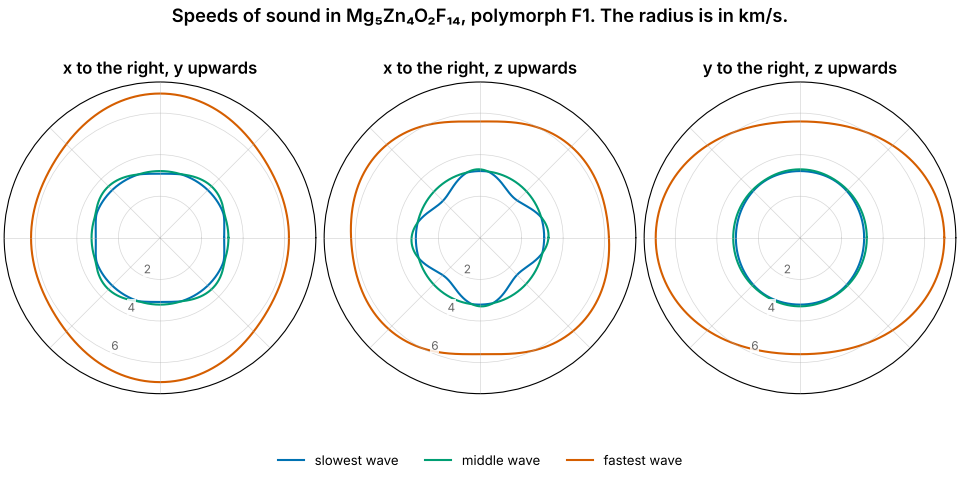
The phase speeds of the three sound waves of polymorph F1 along each direction in the three Cartesian planes. In these planes the slowest falls to 2.52 km/s, and the fastest reaches 6.94 km/s.

For error bars, the working above was repeated on 1,000 tensors. In each, every independent constant was shifted by a Gaussian draw with a standard deviation of 5.10 GPa. The noise in the pressure, 0.51 GPa, was drawn once for all the constants whose indices are both at most 3, and separately for each that has one such index. Half the range that holds the middle 68% of the results gives K = 104.4 ± 2.2 GPa, G = 39.9 ± 2.1 GPa, a Young's modulus of 106.1 ± 4.9 GPa, a Poisson's ratio of 0.331 ± 0.009, a longitudinal speed of 6.23 ± 0.07 km/s, a transverse speed of 3.13 ± 0.08 km/s and a Debye temperature of 468 ± 12 K. These leave out the uncertainty of Hill's mean itself, which the bounds put within ±1.1 GPa for K and ±1.3 GPa for G.

### Films

A film that is held to a substrate has an equal strain e in its plane and no stress on its faces. Its energy per volume is M e², where M is the plane's biaxial modulus, and its strain along the normal is proportional to e. The tensor gives these for the low-index planes:

| plane | biaxial modulus (GPa) | normal strain over e | energy at a misfit of 2% (meV/atom) |
| --- | --- | --- | --- |
| (1 0 0) | 147.1 | -1.05 | 4.1 |
| (0 1 0) | 176.2 | -0.75 | 4.9 |
| (0 0 1) | 149.2 | -1.26 | 4.1 |
| (1 1 0) | 175.4 | -0.75 | 4.9 |
| (1 0 1) | 152.3 | -1.25 | 4.2 |
| (1 0 −1) | 149.3 | -1.25 | 4.2 |
| (0 1 1) | 166.8 | -0.91 | 4.6 |
| (1 1 1) | 167.2 | -0.90 | 4.7 |
| (1 1 −1) | 166.1 | -0.91 | 4.6 |

### How far to trust it

These are the constants of a perfect crystal at 0 K without vibrations. Warming usually softens a crystal, and pores soften a polycrystal much more. No error bar here covers the functional's own error. The cell has no centre of inversion, so a strain may polarise it. These constants are at zero electric field, and the sound speeds leave out the stiffening that such a polarisation would bring.

## Compression and biaxial strain of Mg5Zn4O2F14, polymorph F1

The elastic constants hold for small strains. These calculations go further, to see how the crystal stiffens under pressure, which of its bonds give way, and what it would cost to hold it to a substrate. They also follow its gap.

The values are for this polymorph's structure F1-1.

### The set-up

The settings and the unstrained structure are those of the elastic constants: VASP with plane waves up to 600 eV and r²SCAN+rVV10, in a cell of 25 atoms with a 6×4×1 k-mesh. There is no spin polarisation or spin–orbit coupling. Normal stresses first have the finite basis's offset taken off, which the strained cells put at 0.284 GPa, with tension positive, times the unstrained volume over the cell's own. The unstrained cell keeps a stress of 0.021 0.017 0.025 0.000 0.018 0.000 GPa, with tension positive and in the order xx, yy, zz, yz, xz, xy. All pressures, stresses and energies here are counted from the unstrained cell's. A gap is the least over the k-mesh and the two k-points at which an earlier k-mesh had its band edges, so an edge that moved elsewhere, or to another k-point that was equivalent before the strain, would be missed. The k-points are in the calculated cell's reciprocal vectors. A relaxation starts from a guess in the open learned potential PET-OMat, as far as that stays near the start, and DFT takes it to forces under 10 meV/Å, or 20 after eight points. One that doesn't get there may end by repeating its best geometry. For each point the listings have VASP's last cycle, its energy in eV and its stress, and then the largest force. The stress is in kbar, in the order xx, yy, zz, xy, yz, zx, and is positive in compression, so a tenth of the mean of the first three is a pressure in GPa. The unstrained cell's last point was:

```
DAV:  14    -0.184938075980E+03   -0.13262E-06   -0.33612E-09  1632   0.381E-03
   1 F= -.18493808E+03 E0= -.18493808E+03  d E =-.906238E-30
  in kB      -3.05022    -3.01207    -3.08443    -0.00000    -0.00000    -0.17547
```

The levels, in eV, are:

```
on the mesh  k = 0.0000 0.0000 0.0000  highest filled 1.6098  lowest empty 4.1514
at an edge   k = 0.0000 0.0000 0.0000  highest filled 1.6107  lowest empty 4.1521
```

The gap is 4.1514 − 1.6107 = 2.5407 eV.

### Under pressure

At each pressure the cell and the atoms relax to the least enthalpy, E + PV. The cell keeps its atoms and whatever symmetry it has, so a transition that needs a larger or less symmetric one would not show. Space groups are those found within 0.01 Å.

At a target of -2.00 GPa the points were:

```
point 1
DAV:  12    -0.184907291665E+03   -0.95256E-06   -0.16671E-06  2552   0.731E-02
   1 F= -.18490729E+03 E0= -.18490729E+03  d E =-.101009E-14
  in kB     -21.03020   -21.22243   -21.01765    -0.00000     0.00000    -0.29289
  largest force 18.5 meV/Å
point 2
DAV:  15    -0.184901980040E+03   -0.29497E-07   -0.17352E-06  2080   0.135E-02
   1 F= -.18490198E+03 E0= -.18490198E+03  d E =-.991112E-21
  in kB     -22.55922   -22.68848   -22.68479    -0.00000     0.00000    -0.12829
  largest force 9.8 meV/Å
```

The last point's cell, positions and forces are:

```
  volume of cell :      284.10
      direct lattice vectors                 reciprocal lattice vectors
     0.000000004  3.106708993  0.000000000     0.025706352  0.321884027  0.000094356
    -0.017257248  0.000000000  4.701543202    -0.000109650 -0.000000000  0.212695718
    19.450409089 -1.553354521  0.010027179     0.051412703 -0.000000000  0.000188713

 POSITION                                       TOTAL-FORCE (eV/Angst)
 -----------------------------------------------------------------------------------
      9.97662     -0.00000      4.42088         0.000230     -0.000000      0.000437
      8.19251      1.55335      2.06300         0.000189     -0.000000     -0.000399
     11.10524      1.55335      2.26222         0.003400     -0.000000     -0.000500
      7.11036     -0.00000      4.62730        -0.001128      0.000000     -0.001014
      4.89981      1.55335      4.45012        -0.004482      0.000000     -0.000680
      0.40700      1.55335      4.40415         0.002645     -0.000000     -0.005235
     18.10181     -0.00000      2.54712        -0.003484      0.000000      0.004306
     15.27837     -0.00000      4.43810         0.002581     -0.000000     -0.001933
      5.54825     -0.00000      2.13710         0.005835     -0.000000      0.005004
      2.68534     -0.00000      0.19782        -0.008836      0.000000     -0.004321
     17.59457      1.55335      0.19073        -0.001498      0.000000      0.001270
     12.68767      1.55335      4.44738         0.001516     -0.000000     -0.000949
     13.56020     -0.00000      2.56016         0.003363     -0.000000      0.000147
      3.21422      1.55335      2.53999        -0.003922      0.000000      0.001552
      0.92513     -0.00000      2.05686         0.002299     -0.000000      0.000649
     15.85026      1.55335      2.06543        -0.002139      0.000000     -0.001910
      1.81043      1.55335      1.12710        -0.000382      0.000000      0.003857
     16.71202     -0.00000      1.12593         0.001418     -0.000000     -0.001661
      4.07238     -0.00000      3.49637        -0.000357      0.000000     -0.002702
     18.97779      1.55335      3.48111         0.001605     -0.000000     -0.000837
     14.44840      1.55335      3.44993        -0.000398      0.000000      0.004492
      6.42115      1.55335      1.11599         0.001058     -0.000000     -0.000110
      9.72747      1.55335      0.83518        -0.000855      0.000000     -0.000639
     11.74017     -0.00000      3.50130         0.002184     -0.000000      0.000794
      8.46501     -0.00000      3.17205        -0.000842      0.000000      0.000382
 -----------------------------------------------------------------------------------
    total drift:                                0.019039      0.000481      0.009783
```

The levels, in eV, are:

```
on the mesh  k = 0.0000 0.0000 0.0000  highest filled 1.4340  lowest empty 3.9398
at an edge   k = 0.0000 0.0000 0.0000  highest filled 1.4332  lowest empty 3.9391
```

The gap is 3.9391 − 1.4340 = 2.5051 eV.

At a target of 2.00 GPa the points were:

```
point 1
DAV:  12    -0.184905756211E+03   -0.11248E-05   -0.97727E-07  2520   0.904E-02
   1 F= -.18490576E+03 E0= -.18490576E+03  d E =-.186374E-17
  in kB      14.59227    15.20598    14.57670     0.00000     0.00000    -0.22521
  largest force 22.6 meV/Å
point 2
DAV:  12    -0.184903188176E+03   -0.79222E-06   -0.11783E-06  1968   0.232E-02
   1 F= -.18490319E+03 E0= -.18490319E+03  d E =-.137864E-14
  in kB      16.82174    17.65449    17.23279     0.00000     0.00000    -0.23358
  largest force 20.7 meV/Å
point 3
DAV:   7    -0.184903765546E+03   -0.14457E-06   -0.11554E-05  4208   0.395E-02
   1 F= -.18490377E+03 E0= -.18490377E+03  d E =-.204056E-14
  in kB      15.94514    16.38056    16.23395     0.00000     0.00000    -0.10040
  largest force 28.0 meV/Å
point 4
DAV:  17    -0.184869001127E+03    0.78919E-06   -0.89251E-06  4376   0.226E-02
   1 F= -.18486900E+03 E0= -.18486900E+03  d E =-.544530E-21
  in kB      21.54220    22.26100    22.90431     0.00000    -0.00000     1.13852
  largest force 84.9 meV/Å
point 5
DAV:  14    -0.184902367066E+03   -0.53423E-06   -0.11192E-05  4096   0.888E-02
   1 F= -.18490237E+03 E0= -.18490237E+03  d E =-.464456E-16
  in kB      17.83892    18.13737    18.07435     0.00000     0.00000    -0.13972
  largest force 22.3 meV/Å
point 6
DAV:  11    -0.184904360295E+03   -0.11959E-05   -0.89884E-06  3512   0.304E-02
   1 F= -.18490436E+03 E0= -.18490436E+03  d E =-.324614E-15
  in kB      17.71373    18.01197    17.87219     0.00000     0.00000    -0.19114
  largest force 7.8 meV/Å
point 7
DAV:  12    -0.184906951163E+03   -0.18942E-06   -0.12080E-06  1888   0.220E-02
   1 F= -.18490695E+03 E0= -.18490695E+03  d E =-.592846E-15
  in kB      16.91518    17.13351    17.03432     0.00000     0.00000    -0.21467
  largest force 8.9 meV/Å
```

The last point's cell, positions and forces are:

```
  volume of cell :      273.36
      direct lattice vectors                 reciprocal lattice vectors
     0.000000004  3.076554592  0.000000000     0.025969381  0.325038926  0.000096457
    -0.017140904  0.000000000  4.614887241    -0.000106994 -0.000000000  0.216689621
    19.253408377 -1.538277321  0.009506704     0.051938760 -0.000000000  0.000192914

 POSITION                                       TOTAL-FORCE (eV/Angst)
 -----------------------------------------------------------------------------------
      9.89633     -0.00000      4.32091        -0.000558      0.000000      0.002422
      8.10843      1.53828      2.00620        -0.001603      0.000000      0.001676
     11.03700      1.53828      2.19752        -0.000853      0.000000      0.004581
      7.01243     -0.00000      4.51807         0.001031     -0.000000      0.003368
      4.81606      1.53828      4.39787        -0.000368      0.000000      0.001366
      0.38412      1.53828      4.34071         0.001927     -0.000000     -0.001234
     17.92363     -0.00000      2.49057        -0.000705      0.000000     -0.001687
     15.11047     -0.00000      4.37191        -0.001156      0.000000     -0.001859
      5.49221     -0.00000      2.12296         0.005256     -0.000000      0.002923
      2.63036     -0.00000      0.17702        -0.001176      0.000000     -0.003712
     17.40225      1.53828      0.17744        -0.000775      0.000000     -0.002275
     12.58459      1.53828      4.40370        -0.000671      0.000000     -0.000780
     13.43759     -0.00000      2.47324        -0.003399      0.000000      0.002259
      3.18440      1.53828      2.47791         0.000361     -0.000000     -0.000116
      0.91899     -0.00000      2.03779         0.001409     -0.000000      0.000010
     15.70189      1.53828      2.04682        -0.000262      0.000000     -0.000356
      1.78177      1.53828      1.10935         0.000596     -0.000000      0.000560
     16.53964     -0.00000      1.10858         0.000235     -0.000000     -0.000055
      4.01787     -0.00000      3.43378        -0.000538      0.000000     -0.000898
     18.77933      1.53828      3.42056        -0.000385      0.000000      0.000278
     14.30469      1.53828      3.39266        -0.001014      0.000000      0.000948
      6.34272      1.53828      1.09890        -0.000896      0.000000      0.000533
      9.64409      1.53828      0.81355         0.001660     -0.000000      0.002385
     11.65197     -0.00000      3.43320         0.002160     -0.000000     -0.001424
      8.38263     -0.00000      3.10834        -0.000276      0.000000     -0.008911
 -----------------------------------------------------------------------------------
    total drift:                                0.001173      0.000127     -0.009266
```

The levels, in eV, are:

```
on the mesh  k = 0.0000 0.0000 0.0000  highest filled 1.7841  lowest empty 4.3589
at an edge   k = 0.0000 0.0000 0.0000  highest filled 1.7846  lowest empty 4.3594
```

The gap is 4.3589 − 1.7846 = 2.5743 eV.

At a target of 5.00 GPa the points were:

```
point 1
DAV:  11    -0.184778599020E+03    0.19647E-06   -0.68204E-06  3448   0.379E-02
   1 F= -.18477860E+03 E0= -.18477860E+03  d E =-.395061E-25
  in kB      42.57780    42.50647    41.97180     0.00000     0.00000    -0.24549
  largest force 27.0 meV/Å
point 2
DAV:  11    -0.184754298652E+03   -0.23535E-06   -0.12448E-06  2008   0.192E-02
   1 F= -.18475430E+03 E0= -.18475430E+03  d E =-.213516E-26
  in kB      46.62216    46.76982    46.47326     0.00000     0.00000    -0.21082
  largest force 6.2 meV/Å
```

The last point's cell, positions and forces are:

```
  volume of cell :      266.28
      direct lattice vectors                 reciprocal lattice vectors
    -0.000000000  3.055885599 -0.000000000     0.026109591  0.327237381  0.000095330
    -0.016613598  0.000000000  4.550232499    -0.000128625  0.000000000  0.219768520
    19.150009948 -1.527942799  0.011208027     0.052219182  0.000000000  0.000190660

 POSITION                                       TOTAL-FORCE (eV/Angst)
 -----------------------------------------------------------------------------------
      9.85601     -0.00000      4.24973        -0.001412     -0.000000      0.000279
      8.06579      1.52794      1.96756        -0.003993      0.000000     -0.000134
     11.00865      1.52794      2.15225         0.002726      0.000000      0.000535
      6.95521      0.00000      4.44131        -0.001394      0.000000     -0.001185
      4.76156      1.52794      4.36583        -0.005726     -0.000000      0.002021
      0.34872      1.52794      4.31113         0.003240     -0.000000     -0.001949
     17.85444      0.00000      2.42433        -0.003659      0.000000      0.002108
     14.99950      0.00000      4.33853         0.002573      0.000000     -0.000153
      5.47584     -0.00000      2.11884         0.003458      0.000000      0.004144
      2.58401      0.00000      0.14391        -0.001625     -0.000000     -0.003207
     17.27428      1.52794      0.14480         0.001659     -0.000000      0.001408
     12.52613      1.52794      4.36775         0.002965     -0.000000      0.003199
     13.37623     -0.00000      2.41214         0.001559     -0.000000     -0.000930
      3.19204      1.52794      2.41520        -0.002066      0.000000      0.000459
      0.94197      0.00000      2.04115        -0.001810      0.000000     -0.002435
     15.63924      1.52794      2.04890        -0.001205     -0.000000      0.000420
      1.76917      1.52794      1.09452         0.002694      0.000000      0.001577
     16.44587      0.00000      1.09386        -0.001581     -0.000000     -0.000450
      3.99204      0.00000      3.38556         0.000266     -0.000000     -0.002257
     18.67504      1.52794      3.37400        -0.000991     -0.000000      0.000140
     14.22481      1.52794      3.35251         0.000089     -0.000000      0.000151
      6.30285      1.52794      1.08960        -0.003706     -0.000000     -0.005003
      9.60322      1.52794      0.80264         0.002890      0.000000      0.002921
     11.60711      0.00000      3.38396         0.004113      0.000000     -0.003606
      8.33865      0.00000      3.06479         0.000935     -0.000000      0.001945
 -----------------------------------------------------------------------------------
    total drift:                               -0.019028     -0.000147      0.000941
```

The levels, in eV, are:

```
on the mesh  k = 0.0000 0.0000 0.0000  highest filled 2.0366  lowest empty 4.6579
at an edge   k = 0.0000 0.0000 0.0000  highest filled 2.0376  lowest empty 4.6587
```

The gap is 4.6579 − 2.0376 = 2.6203 eV.

At a target of 10.00 GPa the points were:

```
point 1
DAV:  11    -0.184324838481E+03    0.23558E-06   -0.17817E-06  2448   0.444E-02
   1 F= -.18432484E+03 E0= -.18432484E+03  d E =-.879814E-28
  in kB      87.11414    88.09922    87.11094     0.00000     0.00000    -0.35395
  largest force 57.6 meV/Å
point 2
DAV:  13    -0.184279525472E+03   -0.86809E-06   -0.53767E-06  3392   0.451E-02
   1 F= -.18427953E+03 E0= -.18427953E+03  d E =-.234467E-22
  in kB      96.61890    96.62245    96.21276     0.00000     0.00000    -0.86803
  largest force 23.5 meV/Å
point 3
DAV:  12    -0.184262751496E+03   -0.60967E-06   -0.27534E-06  2352   0.305E-02
   1 F= -.18426275E+03 E0= -.18426275E+03  d E =-.227363E-13
  in kB      96.85703    96.81836    96.50153    -0.00000     0.00000    -0.23493
  largest force 6.8 meV/Å
```

The last point's cell, positions and forces are:

```
  volume of cell :      255.68
      direct lattice vectors                 reciprocal lattice vectors
     0.000000004  3.023007569  0.000000000     0.026278674  0.330796393  0.000082778
    -0.014002619  0.000000000  4.445283289    -0.000235176  0.000000000  0.224956801
    19.026772964 -1.511503809  0.019891104     0.052557347 -0.000000000  0.000165555

 POSITION                                       TOTAL-FORCE (eV/Angst)
 -----------------------------------------------------------------------------------
      9.81817     -0.00000      4.13204        -0.001084      0.000000      0.001885
      8.01533      1.51150      1.89976         0.000125     -0.000000      0.001508
     10.99322      1.51150      2.08292         0.000420     -0.000000      0.001784
      6.87842     -0.00000      4.31139         0.000392     -0.000000     -0.000522
      4.68056      1.51150      4.30626         0.003835     -0.000000      0.004097
      0.28165      1.51150      4.27175         0.001197     -0.000000      0.001057
     17.78939     -0.00000      2.32395        -0.001782      0.000000     -0.002890
     14.85579     -0.00000      4.30290        -0.001038      0.000000     -0.003552
      5.45703     -0.00000      2.10199         0.003912     -0.000000      0.000936
      2.50331     -0.00000      0.08522         0.001081     -0.000000     -0.003185
     17.10158      1.51150      0.09854         0.001024     -0.000000     -0.004633
     12.46401      1.51150      4.31331         0.000457     -0.000000      0.004894
     13.32073     -0.00000      2.32629        -0.005058      0.000000     -0.004537
      3.20834      1.51150      2.30891         0.000896     -0.000000     -0.000827
      0.98183     -0.00000      2.05163        -0.001820      0.000000      0.001711
     15.58475      1.51150      2.06776        -0.001601      0.000000      0.002661
      1.74748      1.51150      1.07057        -0.001260      0.000000      0.000265
     16.33572     -0.00000      1.08131         0.002715     -0.000000     -0.000756
      3.95462     -0.00000      3.30270        -0.003091      0.000000      0.000803
     18.54831      1.51150      3.30797         0.000551     -0.000000      0.000609
     14.13688      1.51150      3.29882         0.000335     -0.000000     -0.000421
      6.25207      1.51150      1.06571        -0.002921      0.000000     -0.001701
      9.56588      1.51150      0.78786        -0.000162      0.000000      0.000519
     11.57074     -0.00000      3.31146         0.003108     -0.000000      0.000441
      8.29049     -0.00000      2.99436        -0.000228      0.000000     -0.000146
 -----------------------------------------------------------------------------------
    total drift:                                0.011274     -0.000276      0.008170
```

The levels, in eV, are:

```
on the mesh  k = 0.0000 0.0000 0.0000  highest filled 2.4381  lowest empty 5.1135
at an edge   k = 0.0000 0.0000 0.0000  highest filled 2.4367  lowest empty 5.1124
```

The gap is 5.1124 − 2.4381 = 2.6743 eV.

At a target of 15.00 GPa the points were:

```
point 1
DAV:  13    -0.183698033926E+03    0.60400E-06   -0.15052E-06  2224   0.215E-02
   1 F= -.18369803E+03 E0= -.18369803E+03  d E =-.328370E-30
  in kB     133.05532   133.47588   133.49059     0.00000     0.00000    -0.04203
  largest force 66.8 meV/Å
point 2
DAV:  12    -0.183575436294E+03    0.11349E-05   -0.28869E-06  2568   0.834E-02
   1 F= -.18357544E+03 E0= -.18357544E+03  d E =-.239373E-29
  in kB     147.04095   146.65389   146.52760     0.00000     0.00000    -0.60319
  largest force 19.8 meV/Å
point 3
DAV:  12    -0.183572281456E+03    0.97117E-06   -0.14420E-06  2184   0.357E-02
   1 F= -.18357228E+03 E0= -.18357228E+03  d E =-.507582E-29
  in kB     146.84538   146.78037   146.70015     0.00000     0.00000    -0.29635
  largest force 5.7 meV/Å
```

The last point's cell, positions and forces are:

```
  volume of cell :      246.79
      direct lattice vectors                 reciprocal lattice vectors
     0.000000000  2.992655036 -0.000000000     0.026384268  0.334151443  0.000129212
    -0.021310710  0.000000000  4.351512627     0.000133697  0.000000000  0.229805802
    18.950740629 -1.496327518 -0.011025220     0.052768537  0.000000000  0.000258424

 POSITION                                       TOTAL-FORCE (eV/Angst)
 -----------------------------------------------------------------------------------
      9.79862     -0.00000      4.03725        -0.000774     -0.000000      0.002436
      7.97520      1.49633      1.84861         0.002654     -0.000000      0.001141
     10.98714      1.49633      2.02841        -0.002243     -0.000000      0.003043
      6.82001     -0.00000      4.20312         0.002415     -0.000000      0.002471
      4.61818      1.49633      4.24162        -0.000285     -0.000000      0.001934
      0.23014      1.49633      4.20913        -0.001222     -0.000000      0.000546
     17.74379      0.00000      2.19327         0.000001      0.000000     -0.003970
     14.76447     -0.00000      4.19057        -0.002588      0.000000     -0.002818
      5.43194     -0.00000      2.07869         0.004791      0.000000      0.003159
      2.44994     -0.00000      0.04256        -0.001551     -0.000000     -0.002533
     16.99591      1.49633      0.01323        -0.001029      0.000000     -0.002036
     12.44748      1.49633      4.24543        -0.000997     -0.000000     -0.003670
     13.26522      0.00000      2.20854        -0.001758      0.000000      0.004519
      3.20917      1.49633      2.22277         0.002213      0.000000     -0.002046
      1.00046      0.00000      2.03748         0.001696      0.000000     -0.000065
     15.54218      1.49633      2.00485         0.000569      0.000000     -0.000292
      1.72810      1.49633      1.04141        -0.000752      0.000000      0.000214
     16.26661      0.00000      1.00963         0.001452     -0.000000     -0.000582
      3.91902      0.00000      3.22882        -0.003879     -0.000000      0.000126
     18.46243      1.49633      3.19567         0.000388      0.000000      0.000142
     14.07372      1.49633      3.18122        -0.000191     -0.000000      0.000479
      6.21275      1.49633      1.04863        -0.002824     -0.000000     -0.000484
      9.53822      1.49633      0.78554         0.001374      0.000000     -0.003440
     11.55442      0.00000      3.25724         0.004085     -0.000000     -0.003662
      8.26044     -0.00000      2.94252        -0.001545     -0.000000      0.005387
 -----------------------------------------------------------------------------------
    total drift:                               -0.002881     -0.000160     -0.002197
```

The levels, in eV, are:

```
on the mesh  k = 0.0000 0.0000 0.0000  highest filled 2.7840  lowest empty 5.4958
at an edge   k = 0.0000 0.0000 0.0000  highest filled 2.7816  lowest empty 5.4937
```

The gap is 5.4937 − 2.7840 = 2.7097 eV.

Together, the points are:

| pressure (GPa) | volume (Å³/atom) | energy (meV/atom) | a, b, c (Å) | space group | gap (eV) | Mg–F (Å) | Zn–F (Å) | Zn–O (Å) |
| --- | --- | --- | --- | --- | --- | --- | --- | --- |
| -1.965 | 11.364 | 1.44 | 38.9008, 3.1067, 4.7016 | Cm | 2.505 | 2.0048 | 2.0496 | 1.9552 |
| 0.000 | 11.140 | 0.00 | 38.6791, 3.0913, 4.6584 | Cm | 2.541 | 1.9919 | 2.0406 | 1.9454 |
| 2.013 | 10.934 | 1.24 | 38.5068, 3.0766, 4.6149 | Cm | 2.574 | 1.9804 | 2.0318 | 1.9362 |
| 4.980 | 10.651 | 7.35 | 38.3000, 3.0559, 4.5503 | Cm | 2.620 | 1.9655 | 2.0190 | 1.9233 |
| 10.003 | 10.227 | 27.01 | 38.0536, 3.0230, 4.4453 | Cm | 2.674 | 1.9442 | 2.0003 | 1.9061 |
| 15.019 | 9.871 | 54.63 | 37.9015, 2.9927, 4.3516 | Cm | 2.710 | 1.9257 | 1.9844 | 1.8928 |

By 15.02 GPa the crystal's lengths have changed by -3.95% on average, and its mean bond lengths by -3.32% for Mg–F, -2.75% for Zn–F and -2.71% for Zn–O. The columns of bonds follow the same pairs of atoms at every pressure, those that at rest are within 1.2 times an atom's nearest distance and under 1 Å longer than the sum of the covalent radii, or else under 1.1 times that sum, counting only a cation's distances to anions.

The Birch–Murnaghan equation of third order is P = (3K/2)(x⁷ − x⁵)[1 + (3/4)(K′ − 4)(x² − 1)], with x = (V₀/V)^(1/3). With V₀ held at 11.140 Å³/atom, a fit to 6 points gives K = 102.8 ± 0.8 GPa and K′ = 3.18 ± 0.14, where the error bars are the standard errors of the fit. It returns the pressures -1.981 0.000 1.973 4.949 10.045 15.004 GPa, and misses none by more than 0.042. The same equation fitted to the energies, with V₀ free, gives V₀ = 11.139 Å³/atom, K = 103.9 GPa and K′ = 2.94. A single crystal under pressure has the same stress everywhere, so K should equal Reuss's bound from the elastic tensor, which is 103.2 GPa.

The parabola through the three points nearest to zero pressure gives the gap a slope of +17.4 ± 0.4 meV/GPa. Against the logarithm of the volume the slope, which is the gap's deformation potential, is -1.80 ± 0.08 eV. The error bar is the largest change as further points join the fit.

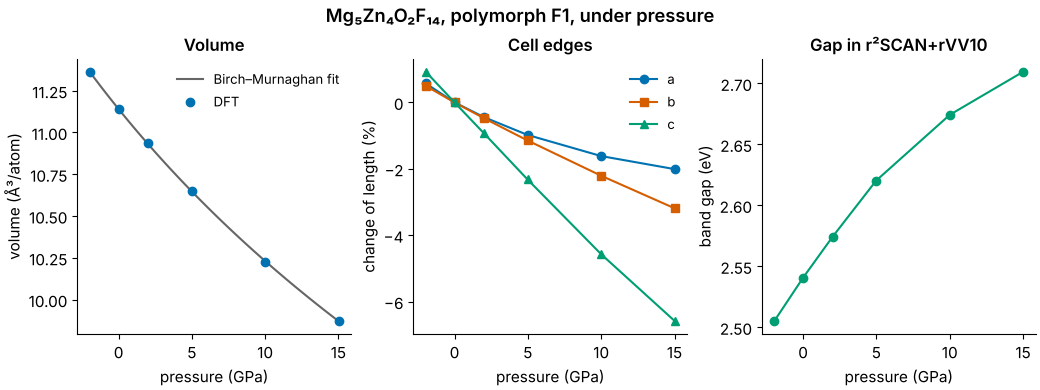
The volume of polymorph F1 against pressure (left), and the change in its cell's edges (middle) and its gap in DFT (right). That is the conventional Cm cell of these runs, whose a, b and c at rest are 38.68, 3.09 and 4.66 Å. At 15.02 GPa the volume is 11.4% smaller than at rest.

### As a strained film

The (1 0 0) planes are the lattice's most widely spaced, with the normal (1.00, 0.00, 0.00), and are the one orientation tried for a film. That plane is stretched or squeezed equally in all directions, as a substrate would hold it, with a positive misfit for a stretch, while the atoms, the thickness and the tilt of the cell's third axis relax. The cell is bulk crystal, with no surface or interface.

At a misfit of -3.0% the points were:

```
point 1
DAV:  12    -0.184702055488E+03   -0.33983E-06   -0.32430E-07  2232   0.686E-03
   1 F= -.18470206E+03 E0= -.18470206E+03  d E =-.543844E-20
  in kB      -7.58250    52.09502    23.38342    -0.00000     0.00000    -0.60771
  largest force 50.3 meV/Å
point 2
DAV:  13    -0.184705553997E+03   -0.38593E-06   -0.45081E-06  2864   0.217E-02
   1 F= -.18470555E+03 E0= -.18470555E+03  d E =-.466259E-15
  in kB      -3.58611    55.73754    27.31530    -0.00000     0.00000    -0.43625
  largest force 18.2 meV/Å
point 3
DAV:   9    -0.184705582391E+03    0.10399E-05   -0.67641E-07  1992   0.155E-02
   1 F= -.18470558E+03 E0= -.18470558E+03  d E =-.461065E-14
  in kB      -2.89746    56.38117    27.83710    -0.00000     0.00000    -0.30850
  largest force 6.7 meV/Å
```

The last point's cell, positions and forces are:

```
  volume of cell :      270.28
      direct lattice vectors                 reciprocal lattice vectors
    -0.000000000  2.998591200  0.000000000     0.025065295  0.333489940  0.000089472
    -0.016129434  0.000000000  4.518627239    -0.000171856 -0.000000000  0.221305537
    19.947844996 -1.499295600  0.015490599     0.050130589 -0.000000000  0.000178943

 POSITION                                       TOTAL-FORCE (eV/Angst)
 -----------------------------------------------------------------------------------
     10.27834      0.00000      4.20549         0.002553     -0.000000     -0.006014
      8.40416      1.49930      1.93709        -0.000376     -0.000000     -0.005379
     11.45864      1.49930      2.12382         0.000141     -0.000000     -0.005954
      7.26307      0.00000      4.38885        -0.000137     -0.000000     -0.002478
      4.98753      1.49930      4.33718         0.001604      0.000000      0.003496
      0.36782      1.49930      4.28884        -0.000515      0.000000      0.001976
     18.58760     -0.00000      2.40370         0.000250     -0.000000     -0.000326
     15.62131     -0.00000      4.32022        -0.000092      0.000000      0.001668
      5.70358     -0.00000      2.10091         0.003264      0.000000      0.002043
      2.70324     -0.00000      0.13506        -0.001051     -0.000000     -0.000921
     17.99327      1.49930      0.14085        -0.000249      0.000000      0.000147
     13.04606      1.49930      4.33767        -0.003145     -0.000000     -0.003336
     13.91106     -0.00000      2.40731        -0.001124      0.000000      0.002164
      3.32283      1.49930      2.39226         0.001167     -0.000000     -0.001587
      0.97515     -0.00000      2.03360        -0.000702      0.000000      0.001711
     16.27233      1.49930      2.04740        -0.000865      0.000000      0.001974
      1.84479      1.49930      1.08682         0.001373      0.000000      0.000520
     17.12354     -0.00000      1.08975        -0.000005      0.000000      0.000211
      4.16784      0.00000      3.36279         0.000484      0.000000      0.000294
     19.45033      1.49930      3.35467         0.000687      0.000000      0.000503
     14.79714      1.49930      3.32918        -0.002073      0.000000      0.000793
      6.58905      1.49930      1.08459         0.003736      0.000000      0.005590
      9.98812      1.49930      0.83093        -0.001699      0.000000      0.000489
     12.08689     -0.00000      3.37649        -0.002827     -0.000000     -0.000162
      8.71610      0.00000      3.07449        -0.000399      0.000000      0.002580
 -----------------------------------------------------------------------------------
    total drift:                                0.000370      0.000205     -0.004585
```

The levels, in eV, are:

```
on the mesh  k = 0.0000 0.0000 0.0000  highest filled 1.8808  lowest empty 4.3093
at an edge   k = 0.0000 0.0000 0.0000  highest filled 1.8811  lowest empty 4.3097
```

The gap is 4.3093 − 1.8811 = 2.4282 eV.

At a misfit of -1.5% the points were:

```
point 1
DAV:  14    -0.184879483572E+03   -0.88640E-06   -0.10934E-06  2072   0.223E-02
   1 F= -.18487948E+03 E0= -.18487948E+03  d E =-.331903E-22
  in kB      -5.53359    23.65852    10.00253     0.00000     0.00000    -0.54967
  largest force 24.5 meV/Å
point 2
DAV:  11    -0.184880372733E+03   -0.77066E-06   -0.23969E-06  2384   0.162E-02
   1 F= -.18488037E+03 E0= -.18488037E+03  d E =-.136440E-20
  in kB      -2.98107    25.81835    12.21456     0.00000     0.00000    -0.23585
  largest force 10.7 meV/Å
point 3
DAV:   7    -0.184880426974E+03   -0.73795E-06   -0.20680E-06  2272   0.199E-02
   1 F= -.18488043E+03 E0= -.18488043E+03  d E =-.284408E-20
  in kB      -3.13309    25.67769    12.11272     0.00000     0.00000    -0.22326
  largest force 6.5 meV/Å
```

The last point's cell, positions and forces are:

```
  volume of cell :      274.46
      direct lattice vectors                 reciprocal lattice vectors
     0.000000004  3.044961100  0.000000000     0.025453014  0.328411420  0.000080070
    -0.014434587  0.000000000  4.588523039    -0.000248619 -0.000000000  0.217934268
    19.643968474 -1.522480575  0.022409836     0.050906028 -0.000000000  0.000160140

 POSITION                                       TOTAL-FORCE (eV/Angst)
 -----------------------------------------------------------------------------------
     10.10481     -0.00000      4.28344        -0.000011      0.000000     -0.002169
      8.27693      1.52248      1.98300        -0.001127      0.000000     -0.002040
     11.26259      1.52248      2.17185        -0.001284      0.000000     -0.000566
      7.16303     -0.00000      4.48062         0.000200     -0.000000      0.000052
      4.92174      1.52248      4.38539         0.001080     -0.000000      0.001572
      0.38308      1.52248      4.33567         0.003511     -0.000000     -0.002458
     18.29691     -0.00000      2.47631        -0.002875      0.000000      0.002692
     15.40221     -0.00000      4.37997         0.004003     -0.000000     -0.001727
      5.61526     -0.00000      2.11978         0.002852     -0.000000      0.002066
      2.67832     -0.00000      0.16301        -0.000137      0.000000      0.000107
     17.73922      1.52248      0.17737         0.005697     -0.000000      0.003028
     12.83171      1.52248      4.38326        -0.002680      0.000000     -0.000288
     13.70739     -0.00000      2.47078        -0.001479      0.000000      0.000033
      3.26375      1.52248      2.45272        -0.002151      0.000000      0.001121
      0.95141     -0.00000      2.04576        -0.005233      0.000000     -0.002902
     16.02253      1.52248      2.06923         0.000426     -0.000000     -0.000724
      1.82094      1.52248      1.10644         0.001015     -0.000000     -0.000752
     16.86986     -0.00000      1.11931        -0.000526      0.000000      0.000445
      4.10771     -0.00000      3.41651         0.000835     -0.000000      0.000755
     19.16058      1.52248      3.41763         0.000161     -0.000000      0.000398
     14.58365      1.52248      3.39121        -0.000795      0.000000     -0.000078
      6.48517      1.52248      1.09664         0.000716     -0.000000      0.000208
      9.83340      1.52248      0.82155        -0.000872      0.000000      0.000059
     11.88795     -0.00000      3.41486        -0.001069      0.000000      0.000449
      8.56790     -0.00000      3.10287        -0.000258      0.000000      0.000720
 -----------------------------------------------------------------------------------
    total drift:                                0.000488     -0.000199     -0.009084
```

The levels, in eV, are:

```
on the mesh  k = 0.0000 0.0000 0.0000  highest filled 1.7501  lowest empty 4.2433
at an edge   k = 0.0000 0.0000 0.0000  highest filled 1.7496  lowest empty 4.2429
```

The gap is 4.2429 − 1.7501 = 2.4928 eV.

At a misfit of +1.5% the points were:

```
point 1
DAV:  10    -0.184861883663E+03   -0.49055E-06   -0.94075E-06  3696   0.328E-02
   1 F= -.18486188E+03 E0= -.18486188E+03  d E =-.440211E-20
  in kB      -0.96734   -29.37737   -16.23521    -0.00000    -0.00000     0.14129
  largest force 56.7 meV/Å
point 2
DAV:  12    -0.184869912943E+03   -0.81481E-06   -0.38603E-07  2168   0.221E-02
   1 F= -.18486991E+03 E0= -.18486991E+03  d E =-.133778E-18
  in kB      -2.65082   -30.72428   -18.08419    -0.00000    -0.00000     0.58179
  largest force 89.1 meV/Å
point 3
DAV:  13    -0.184876811655E+03   -0.10146E-05   -0.22317E-06  2488   0.309E-02
   1 F= -.18487681E+03 E0= -.18487681E+03  d E =-.212073E-19
  in kB      -3.81546   -31.66981   -19.29755    -0.00000    -0.00000     0.51041
  largest force 92.5 meV/Å
point 4
DAV:  13    -0.184880194793E+03   -0.89349E-06   -0.64764E-06  3792   0.429E-02
   1 F= -.18488019E+03 E0= -.18488019E+03  d E =-.286048E-19
  in kB      -4.16128   -31.50091   -19.83065    -0.00000    -0.00000     0.13412
  largest force 49.2 meV/Å
point 5
DAV:   8    -0.184880935785E+03    0.10944E-05   -0.93287E-07  2280   0.421E-02
   1 F= -.18488094E+03 E0= -.18488094E+03  d E =-.594488E-18
  in kB      -4.72974   -32.13064   -20.59857    -0.00000    -0.00000    -0.12605
  largest force 40.6 meV/Å
point 6
DAV:  15    -0.184844708427E+03    0.10891E-05   -0.10362E-06  2240   0.300E-02
   1 F= -.18484471E+03 E0= -.18484471E+03  d E =-.706799E-30
  in kB       5.83216   -23.68158   -11.54679    -0.00000     0.00000    -2.45393
  largest force 358.7 meV/Å
point 7
DAV:  12    -0.184878828396E+03   -0.13549E-06   -0.82980E-07  2496   0.719E-02
   1 F= -.18487883E+03 E0= -.18487883E+03  d E =-.247960E-15
  in kB      -0.88857   -28.96272   -16.83402    -0.00000     0.00000    -0.59117
  largest force 68.1 meV/Å
point 8
DAV:  10    -0.184880068415E+03    0.12211E-05   -0.53733E-06  3400   0.277E-02
   1 F= -.18488007E+03 E0= -.18488007E+03  d E =-.731673E-16
  in kB      -2.12369   -29.87174   -17.81720    -0.00000     0.00000    -0.40238
  largest force 40.7 meV/Å
point 9
DAV:  12    -0.184880712873E+03    0.51592E-06   -0.86308E-07  1928   0.225E-02
   1 F= -.18488071E+03 E0= -.18488071E+03  d E =-.159042E-17
  in kB      -3.19545   -30.84274   -18.88438    -0.00000    -0.00000     0.01730
  largest force 33.4 meV/Å
point 10
DAV:   7    -0.184880817714E+03   -0.10719E-05   -0.48298E-06  3232   0.311E-02
   1 F= -.18488082E+03 E0= -.18488082E+03  d E =-.259089E-17
  in kB      -3.19219   -30.69232   -18.85470    -0.00000    -0.00000    -0.10153
  largest force 23.3 meV/Å
point 11
DAV:  14    -0.184830564656E+03    0.19956E-06   -0.14590E-06  2344   0.427E-02
   1 F= -.18483056E+03 E0= -.18483056E+03  d E =-.231741E-33
  in kB      -0.94901   -26.83312   -16.74386    -0.00000     0.00000    -3.14091
  largest force 484.1 meV/Å
point 12
DAV:  12    -0.184880207368E+03    0.54996E-06   -0.45692E-06  3368   0.556E-02
   1 F= -.18488021E+03 E0= -.18488021E+03  d E =-.238154E-16
  in kB      -2.49123   -30.02952   -18.13023    -0.00000     0.00000    -0.40719
  largest force 42.3 meV/Å
point 13
DAV:  11    -0.184880780426E+03   -0.55581E-06   -0.42394E-06  3136   0.275E-02
   1 F= -.18488078E+03 E0= -.18488078E+03  d E =-.853680E-17
  in kB      -3.28132   -30.78330   -18.90655    -0.00000     0.00000    -0.25619
  largest force 11.4 meV/Å
```

The last point's cell, positions and forces are:

```
  volume of cell :      282.46
      direct lattice vectors                 reciprocal lattice vectors
     0.000000004  3.137701100  0.000000000     0.026260600  0.318704672  0.000123448
    -0.022225779 -0.000000000  4.727986805     0.000154682 -0.000000000  0.211507240
    19.039996411 -1.568850575 -0.013924563     0.052521199 -0.000000000  0.000246897

 POSITION                                       TOTAL-FORCE (eV/Angst)
 -----------------------------------------------------------------------------------
      9.75577     -0.00000      4.46182        -0.001267      0.000000     -0.005167
      8.01098      1.56885      2.08995         0.000668     -0.000000     -0.002699
     10.87028      1.56885      2.28786        -0.002099      0.000000     -0.011235
      6.94267     -0.00000      4.66696         0.000725     -0.000000     -0.002388
      4.78010      1.56885      4.46985         0.000058     -0.000000      0.000777
      0.40971      1.56885      4.40187        -0.000736      0.000000      0.002696
     17.70826     -0.00000      2.54421         0.000245     -0.000000      0.002988
     14.97819     -0.00000      4.40695         0.002378     -0.000000      0.007225
      5.42165     -0.00000      2.15184        -0.000450      0.000000     -0.002610
      2.62986     -0.00000      0.20507        -0.000605      0.000000     -0.001203
     17.24545      1.56885      0.17346         0.002014     -0.000000      0.002127
     12.43556      1.56885      4.46062        -0.003255      0.000000      0.006234
     13.27095     -0.00000      2.55062         0.008582     -0.000000     -0.002892
      3.13067      1.56885      2.55954        -0.000157      0.000000     -0.000122
      0.89126     -0.00000      2.04524        -0.001394      0.000000      0.003503
     15.51119      1.56885      2.02059        -0.003633      0.000000      0.002142
      1.76795      1.56885      1.12588         0.001099     -0.000000     -0.000273
     16.36701     -0.00000      1.09637         0.000746     -0.000000     -0.002383
      3.97375     -0.00000      3.51405         0.000580     -0.000000      0.000309
     18.57735      1.56885      3.46718         0.000210     -0.000000     -0.001393
     14.15602      1.56885      3.43217         0.002091     -0.000000     -0.002348
      6.26773      1.56885      1.12313         0.000374     -0.000000      0.000823
      9.52646      1.56885      0.83360        -0.001991      0.000000     -0.003071
     11.49028     -0.00000      3.52034        -0.006856      0.000000      0.001325
      8.26371     -0.00000      3.18343         0.002672     -0.000000      0.007635
 -----------------------------------------------------------------------------------
    total drift:                               -0.021434     -0.000107      0.011698
```

The levels, in eV, are:

```
on the mesh  k = 0.0000 0.0000 0.0000  highest filled 1.4634  lowest empty 4.0424
at an edge   k = 0.0000 0.0000 0.0000  highest filled 1.4628  lowest empty 4.0420
```

The gap is 4.0420 − 1.4634 = 2.5786 eV.

At a misfit of +3.0% the points were:

```
point 1
DAV:  10    -0.184692742466E+03    0.77419E-06   -0.63334E-06  3176   0.300E-02
   1 F= -.18469274E+03 E0= -.18469274E+03  d E =-.180609E-31
  in kB       1.93390   -54.23397   -30.68659    -0.00000     0.00000     0.20177
  largest force 54.7 meV/Å
point 2
DAV:  14    -0.184702660652E+03   -0.22294E-06   -0.61625E-07  1920   0.155E-02
   1 F= -.18470266E+03 E0= -.18470266E+03  d E =-.162676E-19
  in kB      -3.28905   -57.33898   -35.05324    -0.00000     0.00000     0.56171
  largest force 99.3 meV/Å
point 3
DAV:  15    -0.184707393617E+03    0.15921E-06   -0.55806E-07  1936   0.216E-02
   1 F= -.18470739E+03 E0= -.18470739E+03  d E =-.214520E-16
  in kB      -4.27013   -57.98709   -35.77207    -0.00000     0.00000     0.44928
  largest force 93.6 meV/Å
point 4
DAV:  15    -0.184705998500E+03    0.77591E-07   -0.97544E-07  2048   0.141E-02
   1 F= -.18470600E+03 E0= -.18470600E+03  d E =-.170196E-17
  in kB      -5.55952   -58.02525   -36.59959    -0.00000     0.00000     0.10904
  largest force 79.7 meV/Å
point 5
DAV:  11    -0.184711247040E+03   -0.49661E-06   -0.62922E-06  3512   0.289E-02
   1 F= -.18471125E+03 E0= -.18471125E+03  d E =-.872158E-16
  in kB      -2.81345   -56.41740   -35.09569     0.00000     0.00000    -0.27468
  largest force 37.4 meV/Å
point 6
DAV:  11    -0.184711405300E+03   -0.12203E-05   -0.23618E-06  2472   0.312E-02
   1 F= -.18471141E+03 E0= -.18471141E+03  d E =-.755784E-15
  in kB      -3.34813   -56.70793   -35.22234     0.00000     0.00000    -0.12760
  largest force 11.3 meV/Å
point 7
DAV:   7    -0.184711403591E+03   -0.29497E-07   -0.56001E-06  3320   0.289E-02
   1 F= -.18471140E+03 E0= -.18471140E+03  d E =-.324646E-15
  in kB      -2.73187   -56.24273   -34.86507     0.00000     0.00000    -0.19635
  largest force 13.8 meV/Å
point 8
DAV:  14    -0.184696303922E+03   -0.20915E-06   -0.45240E-06  3440   0.459E-02
   1 F= -.18469630E+03 E0= -.18469630E+03  d E =-.805649E-22
  in kB      -2.68335   -55.70842   -36.47684     0.00000     0.00000    -0.51210
  largest force 112.9 meV/Å
point 9
DAV:  14    -0.184710525797E+03   -0.11289E-05   -0.54653E-06  3600   0.325E-02
   1 F= -.18471053E+03 E0= -.18471053E+03  d E =-.350621E-16
  in kB      -2.44387   -56.04777   -35.09736     0.00000     0.00000    -0.24402
  largest force 17.8 meV/Å
```

The last point's cell, positions and forces are:

```
  volume of cell :      286.21
      direct lattice vectors                 reciprocal lattice vectors
    -0.000000000  3.184071000 -0.000000000     0.026688242  0.314063348  0.000059675
    -0.010728050 -0.000000000  4.797868268    -0.000313690  0.000000000  0.208425196
    18.734778955 -1.592035500  0.028196767     0.053376484  0.000000000  0.000119350

 POSITION                                       TOTAL-FORCE (eV/Angst)
 -----------------------------------------------------------------------------------
      9.58777     -0.00000      4.51980        -0.002626     -0.000000      0.002411
      7.88427      1.59204      2.11818         0.007062     -0.000000      0.003796
     10.69768      1.59204      2.31034         0.012813      0.000000     -0.002356
      6.82745     -0.00000      4.73669         0.002647     -0.000000      0.009524
      4.70983      1.59204      4.52774         0.000400     -0.000000      0.001214
      0.41947      1.59204      4.48521         0.000754      0.000000     -0.007944
     17.44207     -0.00000      2.65419        -0.005263      0.000000     -0.000565
     14.74868     -0.00000      4.55190         0.004599      0.000000     -0.008173
      5.33784     -0.00000      2.17540         0.000793     -0.000000      0.004846
      2.59333     -0.00000      0.22735        -0.001680     -0.000000      0.000510
     16.97673      1.59204      0.24694        -0.000813      0.000000     -0.000562
     12.20801      1.59204      4.51674         0.007906     -0.000000      0.007535
     13.09856      0.00000      2.65006         0.010391     -0.000000      0.002254
      3.08797      1.59204      2.61258        -0.005157      0.000000     -0.000243
      0.88966     -0.00000      2.09208        -0.007857      0.000000     -0.008357
     15.29119      1.59204      2.12609        -0.013645      0.000000     -0.011470
      1.74785      1.59204      1.15791         0.000993      0.000000     -0.000597
     16.11792     -0.00000      1.18507         0.002096      0.000000     -0.000460
      3.91864     -0.00000      3.57151        -0.001776      0.000000     -0.001657
     18.29629      1.59204      3.58354         0.003603      0.000000     -0.001492
     13.95471      1.59204      3.55533         0.002528     -0.000000      0.002164
      6.15895      1.59204      1.13032        -0.001482      0.000000     -0.013905
      9.38312      1.59204      0.81604        -0.005629     -0.000000      0.006108
     11.29754     -0.00000      3.54529        -0.007575     -0.000000      0.009044
      8.10783      0.00000      3.20527        -0.003081     -0.000000      0.008375
 -----------------------------------------------------------------------------------
    total drift:                               -0.027280     -0.000184      0.022703
```

The levels, in eV, are:

```
on the mesh  k = 0.0000 0.0000 0.0000  highest filled 1.3229  lowest empty 3.9329
at an edge   k = 0.0000 0.0000 0.0000  highest filled 1.3222  lowest empty 3.9324
```

The gap is 3.9324 − 1.3229 = 2.6095 eV.

The stress that the unstrained cell keeps does work on any strain, which would favour one sign. So the strain energy is the energy less V₀ σ₀:ε, where ε is the whole strain of the relaxed cell. Together, the points are:

| misfit (%) | energy (meV/atom) | strain energy (meV/atom) | from the elastic tensor (meV/atom) | mean tension in the plane (GPa) | strain along the normal (%) | space group | gap (eV) |
| --- | --- | --- | --- | --- | --- | --- | --- |
| -3.0 | 9.30 | 9.34 | 9.21 | -4.524 | 3.15 | Cm | 2.428 |
| -1.5 | 2.31 | 2.32 | 2.30 | -2.199 | 1.57 | Cm | 2.493 |
| 0.0 | 0.00 | 0.00 | 0.00 | 0.000 | 0.00 | Cm | 2.541 |
| 1.5 | 2.29 | 2.27 | 2.30 | 2.184 | -1.56 | Cm | 2.579 |
| 3.0 | 9.10 | 9.06 | 9.21 | 4.260 | -3.13 | Cm | 2.610 |

The elastic tensor gives this plane a biaxial modulus M of 147.1 GPa, an energy of M e² per volume, and a strain along the normal of -1.05 e. The strain energies depart from that as the response stops being linear.

A strain can split a band edge or change which band it is, so the gap's slope is given for each side, from the unstrained point and the nearest other. For each 1% by which the misfit rises it is +32 ± 6 meV when squeezed and +25 ± 2 meV when stretched. The error bar is the change when the further point is used instead.

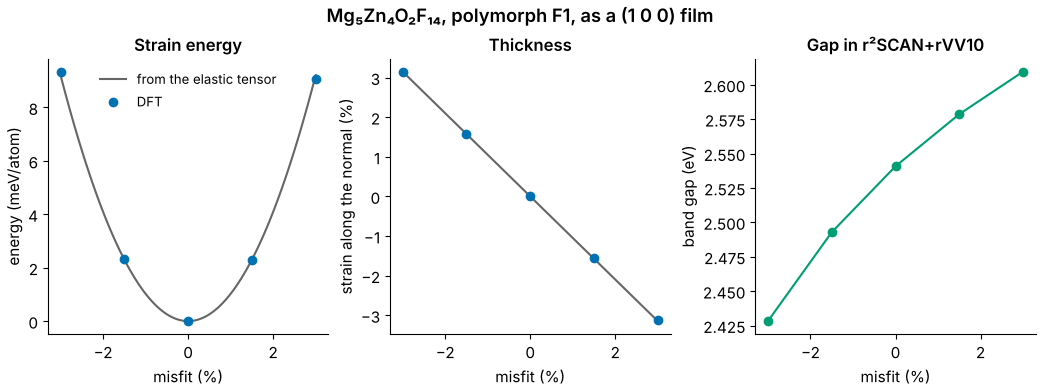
The strain energy of polymorph F1 when its (1 0 0) plane is stretched or squeezed equally in all directions (left), and its strain along the normal (middle) and its gap in DFT (right). The grey lines are what the elastic tensor predicts.

### How far to trust it

The error bars are those of the fits, and leave out the functional's error and the effect of temperature. These runs follow this polymorph alone, in its own cell and symmetry, so they would miss most transitions. These gaps are those of r²SCAN+rVV10, which are usually too small, so their changes mean more than their sizes.

## Ideal strength of Mg5Zn4O2F14, polymorph F1

The ideal strength is the highest stress that a perfect crystal bears before it gives way. A real one fails at its flaws far sooner, but the ideal strength sets the limit, and shows which bonds go first and whether shear or tension is the easier way to fail.

The values are for this polymorph's structure F1-1.

The settings and the unstrained structure are those of the elastic constants: VASP with plane waves up to 600 eV and r²SCAN+rVV10, in a cell of 25 atoms with a 6×4×1 k-mesh. There is no spin polarisation or spin–orbit coupling. A load is applied in steps, each to the last one's relaxed cell. One strain is imposed, and the other five and the atoms relax until those stresses match the unstrained cell's, to forces under 10 meV/Å, or 20 after eight points. A relaxation starts from a guess in the open learned potential PET-OMat, where that stays near the start. That guess could break a bond too soon, so where the stress falls by over 3% straight after its highest, the step is done again without it. A load ends once its stress has fallen by about 2% from its highest, or after twelve steps, or at a step that doesn't settle. So only the first peak is found, which may be a slip or a change of structure rather than a fracture. The first pull is across the most widely spaced planes. The shear slides the most widely spaced planes along their shortest repeat, in one sense only. The cell keeps whatever symmetry the load leaves it, so a weaker way of failing that breaks that symmetry, or needs a larger cell, would be missed. The numbers of k-points and of points in the Fourier grids stay as they were, so along a stretch the k-mesh gets finer and the grids coarser.

For each point the listings have VASP's last cycle, its energy in eV and its stress, and then the largest force. The stress is in kbar, in the order xx, yy, zz, xy, yz, zx, and is positive in compression. In the tables it is multiplied by −0.1 and resolved on the load. It is the true stress, and the strain is the engineering one. Normal stresses first have the finite basis's offset taken off, which is 0.284 GPa, with tension positive, times the unstrained volume over the cell's own. The unstrained cell keeps a stress of 0.021 0.017 0.025 0.000 0.018 0.000 GPa, with tension positive and in the order xx, yy, zz, yz, xz, xy. Indices are the conventional cell's, and Cartesian directions refer to the frame that has x along a, y along b and z along c. The unstrained cell's last point was:

```
DAV:  14    -0.184938075980E+03   -0.13262E-06   -0.33612E-09  1632   0.381E-03
   1 F= -.18493808E+03 E0= -.18493808E+03  d E =-.906238E-30
  in kB      -3.05022    -3.01207    -3.08443    -0.00000    -0.00000    -0.17547
```

Gaps are followed on the k-mesh alone, whose points are in the calculated cell's reciprocal vectors, so the true one may be smaller.

The levels, in eV, are:

```
on the mesh  k = 0.0000 0.0000 0.0000  highest filled 1.6098  lowest empty 4.1514
```

The gap is 4.1514 − 1.6098 = 2.5416 eV.

### The pull across (1 0 0)

In Cartesian axes the pull is along (1.00, 0.00, 0.00). Each step adds a strain of 3% to the last cell. At step 5 the stress fell when the relaxation started from the guess, so that run is set aside, and from that step on the listings are of runs without one.

Step 1:

```
point 1
DAV:  11    -0.184867453064E+03   -0.64664E-06   -0.17094E-06  2384   0.622E-02
   1 F= -.18486745E+03 E0= -.18486745E+03  d E =-.253866E-17
  in kB     -28.32929    -2.79461    -1.21726     0.00000     0.00000    -0.65384
  largest force 31.7 meV/Å
point 2
DAV:  10    -0.184868238161E+03   -0.59922E-06   -0.26368E-06  2656   0.941E-02
   1 F= -.18486824E+03 E0= -.18486824E+03  d E =-.432674E-30
  in kB     -29.62650    -2.86805    -2.94516     0.00000     0.00000    -0.33015
  largest force 7.0 meV/Å
```

The last point's cell, positions and forces are:

```
  volume of cell :      280.26
      direct lattice vectors                 reciprocal lattice vectors
     0.000000004  3.077323756  0.000000000     0.025100777  0.324957684  0.000077597
    -0.014133837  0.000000000  4.571946033    -0.000272708 -0.000000000  0.218724398
    19.919625359 -1.538661903  0.024836022     0.050201554 -0.000000000  0.000155194

 POSITION                                       TOTAL-FORCE (eV/Angst)
 -----------------------------------------------------------------------------------
     10.24207     -0.00000      4.27871         0.001416     -0.000000      0.000821
      8.39613      1.53866      1.98738        -0.003041      0.000000      0.000611
     11.40330      1.53866      2.17624         0.001515     -0.000000      0.004149
      7.27546     -0.00000      4.47631         0.000269     -0.000000      0.003682
      5.01042      1.53866      4.35743        -0.001313      0.000000     -0.000916
      0.39339      1.53866      4.31429         0.003325     -0.000000     -0.002569
     18.55240     -0.00000      2.47179        -0.003106      0.000000      0.003746
     15.61694     -0.00000      4.35802        -0.000546      0.000000     -0.004464
      5.69953     -0.00000      2.10005         0.002359     -0.000000     -0.000763
      2.72811     -0.00000      0.16828        -0.000191      0.000000     -0.000315
     17.98853      1.53866      0.18149         0.001213     -0.000000      0.003300
     12.99616      1.53866      4.35404        -0.001987      0.000000     -0.000629
     13.88910     -0.00000      2.47497        -0.000473      0.000000      0.001924
      3.31475      1.53866      2.44888         0.001679     -0.000000      0.003493
      0.96803     -0.00000      2.03277        -0.000858      0.000000     -0.004640
     16.23849      1.53866      2.05556        -0.002493      0.000000      0.000014
      1.85241      1.53866      1.10132         0.004262     -0.000000      0.001033
     17.10411     -0.00000      1.11510        -0.003924      0.000000     -0.000707
      4.17575     -0.00000      3.40364         0.006988     -0.000000      0.000602
     19.43127      1.53866      3.40583        -0.000293      0.000000      0.000603
     14.77693      1.53866      3.37639        -0.005231      0.000000     -0.000788
      6.58575      1.53866      1.09550         0.005490     -0.000000     -0.001443
      9.96394      1.53866      0.82231        -0.001005      0.000000     -0.003638
     12.04541     -0.00000      3.40725        -0.005936      0.000000     -0.000500
      8.69185     -0.00000      3.09676         0.001882     -0.000000     -0.002605
 -----------------------------------------------------------------------------------
    total drift:                               -0.002721     -0.000097     -0.006051
```

The levels, in eV, are:

```
on the mesh  k = 0.0000 0.0000 0.0000  highest filled 1.5427  lowest empty 3.9967
```

The gap is 3.9967 − 1.5427 = 2.4540 eV.

Step 2:

```
point 1
DAV:  11    -0.184656394481E+03   -0.35936E-07   -0.21718E-06  2672   0.727E-02
   1 F= -.18465639E+03 E0= -.18465639E+03  d E =-.234525E-26
  in kB     -55.53183    -3.40890    -0.73954    -0.00000    -0.00000    -0.64887
  largest force 36.2 meV/Å
point 2
DAV:  11    -0.184657462948E+03    0.11427E-05   -0.88636E-06  3880   0.212E-02
   1 F= -.18465746E+03 E0= -.18465746E+03  d E =-.988094E-15
  in kB     -56.66502    -2.76323    -2.84963    -0.00000    -0.00000    -0.39604
  largest force 17.9 meV/Å
point 3
DAV:  13    -0.184657520724E+03   -0.42295E-06   -0.10617E-06  1960   0.995E-03
   1 F= -.18465752E+03 E0= -.18465752E+03  d E =-.398324E-15
  in kB     -57.37156    -2.80141    -3.43296    -0.00000    -0.00000    -0.34733
  largest force 8.9 meV/Å
```

The last point's cell, positions and forces are:

```
  volume of cell :      282.15
      direct lattice vectors                 reciprocal lattice vectors
    -0.000000004  3.064241271 -0.000000000     0.024369718  0.326345060  0.000069703
    -0.012836290 -0.000000000  4.487864780    -0.000345967  0.000000000  0.222822123
    20.517175521 -1.532120610  0.031856152     0.048739436  0.000000000  0.000139406

 POSITION                                       TOTAL-FORCE (eV/Angst)
 -----------------------------------------------------------------------------------
     10.55897      0.00000      4.18779         0.008301      0.000000     -0.000998
      8.65814      1.53212      1.93728        -0.005538     -0.000000     -0.000619
     11.75951      1.53212      2.12607         0.003531      0.000000      0.000007
      7.49186      0.00000      4.37646        -0.002428     -0.000000      0.000646
      5.16491      1.53212      4.28420        -0.003399     -0.000000     -0.000136
      0.39664      1.53212      4.24614        -0.003957     -0.000000      0.003522
     19.10921      0.00000      2.42963         0.004086      0.000000     -0.005120
     16.07076      0.00000      4.29813         0.003427      0.000000      0.000066
      5.88167      0.00000      2.06000        -0.002091     -0.000000      0.001454
      2.80316      0.00000      0.15560        -0.006181     -0.000000     -0.004200
     18.51593      1.53212      0.18212        -0.002813     -0.000000     -0.004802
     13.37718      1.53212      4.28283         0.003342      0.000000     -0.005295
     14.30409      0.00000      2.43153         0.002937      0.000000      0.004969
      3.42201      1.53212      2.39553        -0.002731     -0.000000     -0.002730
      1.00038      0.00000      2.00529         0.002914      0.000000      0.003118
     16.72368      1.53212      2.04063         0.003226      0.000000      0.001301
      1.90699      1.53212      1.08249         0.002268      0.000000     -0.000991
     17.60993      0.00000      1.10576         0.000150      0.000000      0.000260
      4.30622      0.00000      3.34164         0.005100      0.000000      0.003137
     20.01061      1.53212      3.35392         0.000895      0.000000     -0.000515
     15.20487      1.53212      3.32190        -0.005568     -0.000000      0.000158
      6.79908      1.53212      1.07764         0.002938      0.000000      0.005488
     10.26833      1.53212      0.82335        -0.008854     -0.000000     -0.000715
     12.41384      0.00000      3.35470        -0.002734     -0.000000      0.002610
      8.96638      0.00000      3.05535         0.003178      0.000000     -0.000616
 -----------------------------------------------------------------------------------
    total drift:                                0.025459      0.000146     -0.008577
```

The levels, in eV, are:

```
on the mesh  k = 0.0000 0.0000 0.0000  highest filled 1.4583  lowest empty 3.8030
```

The gap is 3.8030 − 1.4583 = 2.3447 eV.

Step 3:

```
point 1
DAV:  11    -0.184304091617E+03   -0.34922E-06   -0.30057E-06  2880   0.562E-02
   1 F= -.18430409E+03 E0= -.18430409E+03  d E =-.100232E-15
  in kB     -82.23822    -2.28479    -1.75633    -0.00000    -0.00000    -0.60288
  largest force 28.2 meV/Å
point 2
DAV:  10    -0.184304985515E+03   -0.84901E-06   -0.58607E-07  2192   0.235E-02
   1 F= -.18430499E+03 E0= -.18430499E+03  d E =-.496633E-27
  in kB     -82.97097    -2.89773    -2.75514    -0.00000    -0.00000    -0.49991
  largest force 9.6 meV/Å
```

The last point's cell, positions and forces are:

```
  volume of cell :      283.67
      direct lattice vectors                 reciprocal lattice vectors
     0.000000000  3.053395581  0.000000000     0.023659940  0.327504240  0.000063511
    -0.011800938  0.000000000  4.396218407    -0.000406573 -0.000000000  0.227467134
    21.132665979 -1.526697790  0.037772396     0.047319879 -0.000000000  0.000127023

 POSITION                                       TOTAL-FORCE (eV/Angst)
 -----------------------------------------------------------------------------------
     10.87981      0.00000      4.09629        -0.000906      0.000000      0.000495
      8.92265      1.52670      1.89321        -0.002527     -0.000000     -0.000498
     12.12054      1.52670      2.07161         0.005587      0.000000      0.001155
      7.71039      0.00000      4.27689        -0.002395     -0.000000     -0.000863
      5.31845      1.52670      4.20652        -0.004356      0.000000      0.000079
      0.39122      1.52670      4.17897         0.001749      0.000000      0.000194
     19.70082      0.00000      2.36408         0.002167      0.000000      0.000976
     16.53294      0.00000      4.23300         0.001603     -0.000000     -0.000275
      6.07372     -0.00000      2.02436        -0.002918     -0.000000     -0.001418
      2.87412     -0.00000      0.13365        -0.002233      0.000000      0.000349
     19.05026      1.52670      0.16372        -0.000015     -0.000000     -0.000202
     13.76386      1.52670      4.19746        -0.001686     -0.000000     -0.000392
     14.73883     -0.00000      2.37945         0.005159     -0.000000     -0.000203
      3.54391      1.52670      2.32896        -0.002260      0.000000      0.000059
      1.05073      0.00000      1.98389         0.002192     -0.000000     -0.000306
     17.23682      1.52670      2.02403         0.002272     -0.000000     -0.001113
      1.96607      1.52670      1.06050        -0.000617     -0.000000     -0.000556
     18.13447      0.00000      1.08784         0.000187      0.000000      0.001081
      4.44012      0.00000      3.27439         0.000292      0.000000      0.001515
     20.61095      1.52670      3.29079        -0.000743     -0.000000     -0.000329
     15.64987      1.52670      3.25728        -0.000194     -0.000000     -0.001219
      7.01217      1.52670      1.06443         0.003589      0.000000      0.001890
     10.56944      1.52670      0.82864        -0.001998     -0.000000     -0.002015
     12.78883      0.00000      3.29362        -0.009215      0.000000      0.002718
      9.24487      0.00000      3.01730         0.007268     -0.000000     -0.001124
 -----------------------------------------------------------------------------------
    total drift:                                0.042460      0.000314     -0.010272
```

The levels, in eV, are:

```
on the mesh  k = 0.0000 0.0000 0.0000  highest filled 1.4035  lowest empty 3.6325
```

The gap is 3.6325 − 1.4035 = 2.2290 eV.

Step 4:

```
point 1
DAV:  13    -0.183814363564E+03   -0.90545E-06   -0.75780E-07  2152   0.185E-02
   1 F= -.18381436E+03 E0= -.18381436E+03  d E =-.542555E-21
  in kB    -106.30178    -2.21785    -1.25499     0.00000    -0.00000    -0.63877
  largest force 41.1 meV/Å
point 2
DAV:   9    -0.183815572979E+03   -0.30915E-06   -0.18688E-06  2592   0.294E-02
   1 F= -.18381557E+03 E0= -.18381557E+03  d E =-.341921E-11
  in kB    -106.53176    -2.87833    -2.69754     0.00000    -0.00000    -0.63572
  largest force 9.0 meV/Å
```

The last point's cell, positions and forces are:

```
  volume of cell :      285.54
      direct lattice vectors                 reciprocal lattice vectors
    -0.000000000  3.042245290  0.000000000     0.022970839  0.328704593  0.000056647
    -0.010633462 -0.000000000  4.311988242    -0.000474572 -0.000000000  0.231910408
    21.766617517 -1.521122645  0.044542315     0.045941679 -0.000000000  0.000113293

 POSITION                                       TOTAL-FORCE (eV/Angst)
 -----------------------------------------------------------------------------------
     11.20098     -0.00000      4.01537         0.006141     -0.000000      0.000744
      9.19766      1.52112      1.85304        -0.003438     -0.000000      0.003324
     12.49409      1.52112      2.02588         0.005001     -0.000000     -0.001374
      7.92732      0.00000      4.18470        -0.004066     -0.000000      0.000270
      5.46320      1.52112      4.13051        -0.001398      0.000000     -0.001378
      0.38901      1.52112      4.11211         0.000241     -0.000000      0.000412
     20.31168     -0.00000      2.30926         0.003597     -0.000000      0.000055
     17.02318     -0.00000      4.17406         0.007118      0.000000     -0.001366
      6.26630     -0.00000      1.98806        -0.002128      0.000000     -0.002473
      2.94147      0.00000      0.11464        -0.004986     -0.000000      0.000756
     19.61088      1.52112      0.15178         0.001564      0.000000     -0.001363
     14.15611      1.52112      4.11708        -0.005664     -0.000000     -0.001115
     15.20750      0.00000      2.33609         0.003529      0.000000     -0.000645
      3.65836      1.52112      2.26823        -0.004068     -0.000000     -0.000031
      1.09632      0.00000      1.95889        -0.001043      0.000000      0.000385
     17.77830      1.52112      2.00814        -0.003739      0.000000     -0.003090
      2.02135      1.52112      1.03858         0.000365     -0.000000     -0.001145
     18.68463      0.00000      1.07272        -0.002060      0.000000      0.001026
      4.56670      0.00000      3.21107         0.000950     -0.000000      0.001814
     21.23135      1.52112      3.23362        -0.000873     -0.000000     -0.000322
     16.12686      1.52112      3.19631        -0.000088      0.000000     -0.001895
      7.22150      1.52112      1.04901         0.008957      0.000000      0.001187
     10.88644      1.52112      0.84138        -0.003724     -0.000000     -0.001329
     13.17104     -0.00000      3.24400        -0.000575     -0.000000      0.007278
      9.52463     -0.00000      2.98681         0.000388     -0.000000      0.000275
 -----------------------------------------------------------------------------------
    total drift:                                0.077870     -0.000102     -0.005873
```

The levels, in eV, are:

```
on the mesh  k = 0.0000 0.0000 0.0000  highest filled 1.3770  lowest empty 3.4690
```

The gap is 3.4690 − 1.3770 = 2.0920 eV.

Step 5:

```
point 1
DAV:  13    -0.183142711375E+03    0.39489E-06   -0.62347E-07  2152   0.194E-02
   1 F= -.18314271E+03 E0= -.18314271E+03  d E =-.405144E-12
  in kB    -144.78912   -21.24798   -25.25248    -0.00000    -0.00000    -1.92345
  largest force 272.6 meV/Å
point 2
DAV:  13    -0.183219081561E+03    0.45534E-06   -0.17957E-06  2200   0.196E-02
   1 F= -.18321908E+03 E0= -.18321908E+03  d E =-.455307E-20
  in kB    -121.97137    -3.19717    -2.52399    -0.00000    -0.00000    -0.79143
  largest force 86.0 meV/Å
point 3
DAV:  14    -0.183237176649E+03   -0.11059E-05   -0.99565E-06  3944   0.293E-02
   1 F= -.18323718E+03 E0= -.18323718E+03  d E =-.111875E-27
  in kB    -115.44237    -0.32383    -0.19812    -0.00000    -0.00000    -0.50795
  largest force 121.8 meV/Å
point 4
DAV:  15    -0.183254760809E+03    0.11343E-05   -0.31960E-07  2096   0.125E-02
   1 F= -.18325476E+03 E0= -.18325476E+03  d E =-.798897E-22
  in kB     -98.26704     4.91666     3.97901    -0.00000    -0.00000    -0.03715
  largest force 247.5 meV/Å
point 5
DAV:  12    -0.183291198372E+03   -0.76030E-06   -0.92964E-06  4320   0.550E-02
   1 F= -.18329120E+03 E0= -.18329120E+03  d E =-.541405E-21
  in kB     -81.73955     8.44269     6.66376    -0.00000     0.00000     0.02493
  largest force 359.8 meV/Å
point 6
DAV:  14    -0.183353979134E+03   -0.25044E-07   -0.96665E-06  4120   0.631E-02
   1 F= -.18335398E+03 E0= -.18335398E+03  d E =-.143971E-20
  in kB     -75.07483    -1.51245     1.04807    -0.00000    -0.00000    -1.44884
  largest force 463.5 meV/Å
point 7
DAV:  13    -0.183426297009E+03    0.47857E-06   -0.21282E-06  2784   0.432E-02
   1 F= -.18342630E+03 E0= -.18342630E+03  d E =-.490105E-15
  in kB     -71.18032    -0.91128     0.63537    -0.00000     0.00000     0.00585
  largest force 327.7 meV/Å
point 8
DAV:  15    -0.183486732525E+03   -0.19375E-06   -0.34055E-06  2760   0.231E-02
   1 F= -.18348673E+03 E0= -.18348673E+03  d E =-.107353E-22
  in kB     -63.90116     1.13576     0.13044    -0.00000     0.00000     1.40955
  largest force 440.9 meV/Å
point 9
DAV:  16    -0.183572068263E+03    0.73432E-06   -0.72900E-07  2096   0.145E-02
   1 F= -.18357207E+03 E0= -.18357207E+03  d E =-.627155E-24
  in kB     -51.99466     3.29406     0.76374    -0.00000     0.00000     1.37475
  largest force 308.9 meV/Å
point 10
DAV:  13    -0.183641308844E+03   -0.47538E-06   -0.81975E-06  4120   0.331E-02
   1 F= -.18364131E+03 E0= -.18364131E+03  d E =-.729773E-31
  in kB     -45.61280    -2.99882    -4.07159    -0.00000    -0.00000    -0.03490
  largest force 243.7 meV/Å
point 11
DAV:  19    -0.183710392213E+03    0.12286E-05   -0.45260E-07  2000   0.106E-02
   1 F= -.18371039E+03 E0= -.18371039E+03  d E =-.318491E-18
  in kB     -27.23284     0.60190     0.02547    -0.00000     0.00000     0.53895
  largest force 251.9 meV/Å
point 12
DAV:  15    -0.183745319946E+03    0.11698E-05   -0.75718E-07  2248   0.155E-02
   1 F= -.18374532E+03 E0= -.18374532E+03  d E =-.489629E-18
  in kB     -21.11466    -4.22850    -1.22214    -0.00000     0.00000     0.15745
  largest force 243.8 meV/Å
point 13
DAV:  15    -0.183770769100E+03    0.86244E-06   -0.87808E-06  4104   0.268E-02
   1 F= -.18377077E+03 E0= -.18377077E+03  d E =-.218618E-13
  in kB     -15.36237    -1.06275    -2.36165    -0.00000     0.00000     0.03120
  largest force 218.6 meV/Å
point 14
DAV:  17    -0.183778534467E+03   -0.12316E-05   -0.63979E-07  2368   0.122E-02
   1 F= -.18377853E+03 E0= -.18377853E+03  d E =-.290999E-25
  in kB     -14.38635    -4.22973    -5.50469    -0.00000    -0.00000    -0.36210
  largest force 150.7 meV/Å
point 15
DAV:  19    -0.183782391741E+03    0.95727E-06   -0.20129E-07  2128   0.108E-02
   1 F= -.18378239E+03 E0= -.18378239E+03  d E =-.486625E-11
  in kB      -8.21243     0.41069    -1.27097    -0.00000     0.00000     0.04726
  largest force 188.0 meV/Å
point 16
DAV:  18    -0.183786099127E+03   -0.51732E-07   -0.37944E-07  2144   0.116E-02
   1 F= -.18378610E+03 E0= -.18378610E+03  d E =-.212556E-19
  in kB     -12.68872    -3.30771    -2.96181    -0.00000    -0.00000    -0.01106
  largest force 99.1 meV/Å
point 17
DAV:  11    -0.183788505771E+03    0.89713E-07   -0.28670E-06  2976   0.331E-02
   1 F= -.18378851E+03 E0= -.18378851E+03  d E =-.150311E-17
  in kB      -9.96462    -1.51347    -1.79401    -0.00000     0.00000     0.39832
  largest force 64.0 meV/Å
point 18
DAV:  15    -0.183790369499E+03    0.73267E-06   -0.53669E-07  2216   0.289E-02
   1 F= -.18379037E+03 E0= -.18379037E+03  d E =-.495957E-28
  in kB     -12.99873    -1.72671    -2.21899    -0.00000    -0.00000    -0.02859
  largest force 65.8 meV/Å
point 19
DAV:  14    -0.183788500124E+03    0.77769E-06   -0.32393E-07  2160   0.183E-02
   1 F= -.18378850E+03 E0= -.18378850E+03  d E =-.150589E-17
  in kB     -10.08010    -1.61596    -1.90387    -0.00000     0.00000     0.40192
  largest force 62.7 meV/Å
```

The last point's cell, positions and forces are:

```
  volume of cell :      316.71
      direct lattice vectors                 reciprocal lattice vectors
    -0.000000003  3.049954523 -0.000000000     0.022301641  0.327873741  0.000117105
    -0.024320664 -0.000000000  4.631672233     0.000207530  0.000000000  0.215905832
    22.419988136 -1.524977237 -0.021550246     0.044603282  0.000000000  0.000234209

 POSITION                                       TOTAL-FORCE (eV/Angst)
 -----------------------------------------------------------------------------------
     10.57889      0.00000      4.33443         0.030955      0.000000     -0.018305
      8.77549      1.52498      2.00900         0.041902      0.000000      0.021962
     11.82039      1.52498      2.15477         0.006335      0.000000     -0.020793
      7.65291      0.00000      4.53087        -0.038931     -0.000000      0.009862
      5.40734      1.52498      4.41492         0.011794      0.000000      0.007856
      0.85352      1.52498      4.35551        -0.005688     -0.000000     -0.003721
     21.51091      0.00000      2.45139        -0.026183     -0.000000     -0.004539
     18.64509      0.00000      4.36323        -0.051541     -0.000000     -0.005585
      6.10856      0.00000      2.13106         0.007560      0.000000      0.013577
      3.16701      0.00000      0.16406         0.017339      0.000000      0.004130
     20.97464      1.52498      0.11494         0.025737      0.000000      0.024292
     13.35190      1.52498      4.17907         0.019519      0.000000      0.038208
     16.81837      0.00000      2.71599        -0.057376     -0.000000     -0.025336
      3.73442      1.52498      2.47717         0.028793      0.000000      0.017062
      1.42814      0.00000      2.05327        -0.004294     -0.000000     -0.019336
     19.23112      1.52498      1.99558        -0.014897     -0.000000     -0.012246
      2.30263      1.52498      1.10560        -0.012938     -0.000000     -0.000524
     20.10452      0.00000      1.05649         0.051907      0.000000      0.006994
      4.58983      0.00000      3.44588         0.002698      0.000000     -0.032543
     22.39664      1.52498      3.38847         0.007133      0.000000      0.011647
     17.79054      1.52498      3.29966        -0.008971     -0.000000      0.029862
      6.98617      1.52498      1.10493        -0.040592     -0.000000     -0.013825
     10.33927      1.52498      0.84433         0.019294      0.000000      0.014786
     12.39731      0.00000      3.50363        -0.036939     -0.000000     -0.027352
      9.05118      0.00000      3.14021         0.027383      0.000000     -0.016133
 -----------------------------------------------------------------------------------
    total drift:                                0.171964      0.000307     -0.002378
```

The levels, in eV, are:

```
on the mesh  k = 0.0000 0.0000 0.0000  highest filled 0.5418  lowest empty 2.9378
```

The gap is 2.9378 − 0.5418 = 2.3960 eV.

The table follows the longest of each kind of bond that the unstrained crystal has, which are the contacts within 1.2 times an atom's nearest distance and under 1 Å longer than the sum of the covalent radii, or else under 1.1 times that sum, counting only a cation's distances to anions. Together, the steps are:

| strain (%) | stress (GPa) | energy (meV/atom) | volume (Å³/atom) | space group | gap on the mesh (eV) | longest Mg–F (Å) | longest Zn–F (Å) | longest Zn–O (Å) |
| --- | --- | --- | --- | --- | --- | --- | --- | --- |
| 0.00 | 0.021 | 0.00 | 11.140 | Cm | 2.542 | 2.009 | 2.076 | 1.997 |
| 3.00 | 2.681 | 2.79 | 11.210 | Cm | 2.454 | 2.031 | 2.072 | 2.018 |
| 6.09 | 5.457 | 11.22 | 11.286 | Cm | 2.345 | 2.065 | 2.104 | 2.048 |
| 9.27 | 8.019 | 25.32 | 11.347 | Cm | 2.229 | 2.107 | 2.154 | 2.083 |
| 12.55 | 10.377 | 44.90 | 11.422 | Cm | 2.092 | 2.175 | 2.230 | 2.133 |
| 15.93 | 0.758 | 45.98 | 12.668 | Cm | 2.396 | 4.525 | 4.491 | 2.005 |

At step 5 the atoms were still moving when the relaxation stopped, with a force of 63 meV/Å, so that row is no relaxed state. In the relaxed steps the other five stresses stay within 0.038 GPa of the unstrained cell's. The first step's rise in stress over its strain is 88.7 GPa, where the elastic tensor, calculated separately, gives 89.8 for a very small one. The work of a step is the mean of stress times volume at its two ends, times its logarithmic strain, summed over the components. Up to step 4 that comes to 44.5 meV per atom, against a rise in energy of 44.9.

The stress was at its highest in the last relaxed step, and the next step did not settle, so that stress, 10.38 GPa at a strain of 12.6%, is only a lower bound on this path's strength.

### The pull along [0 0 −1]

In Cartesian axes the pull is along (0.00, 0.00, 1.00). Each step adds a strain of 3% to the last cell. Step 8, where the stress falls, started without a guess.

Step 1:

```
point 1
DAV:  11    -0.184865269290E+03   -0.53871E-06   -0.73644E-06  3336   0.328E-02
   1 F= -.18486527E+03 E0= -.18486527E+03  d E =-.401889E-16
  in kB      -0.92831    -2.05545   -22.04090    -0.00000     0.00000    -0.13700
  largest force 55.6 meV/Å
point 2
DAV:  13    -0.184872670728E+03   -0.55052E-06   -0.92374E-07  2208   0.345E-02
   1 F= -.18487267E+03 E0= -.18487267E+03  d E =-.321941E-21
  in kB      -3.19344    -3.20464   -24.22481    -0.00000    -0.00000     0.75930
  largest force 77.4 meV/Å
point 3
DAV:  12    -0.184877616564E+03    0.51884E-06   -0.70120E-07  2248   0.355E-02
   1 F= -.18487762E+03 E0= -.18487762E+03  d E =-.204906E-20
  in kB      -4.43078    -3.77358   -25.28061     0.00000    -0.00000     1.13294
  largest force 86.3 meV/Å
point 4
DAV:  13    -0.184880968207E+03    0.13349E-06   -0.81199E-07  2088   0.302E-02
   1 F= -.18488097E+03 E0= -.18488097E+03  d E =-.153314E-20
  in kB      -3.83301    -3.47325   -25.13565     0.00000    -0.00000     0.45291
  largest force 34.3 meV/Å
point 5
DAV:  12    -0.184881695878E+03    0.16243E-06   -0.45749E-06  3128   0.532E-02
   1 F= -.18488170E+03 E0= -.18488170E+03  d E =-.865463E-16
  in kB      -3.42670    -3.19265   -25.09122     0.00000     0.00000    -0.28105
  largest force 32.1 meV/Å
point 6
DAV:  12    -0.184881961906E+03   -0.60509E-06   -0.26888E-07  1992   0.336E-02
   1 F= -.18488196E+03 E0= -.18488196E+03  d E =-.211882E-16
  in kB      -3.10954    -3.07761   -24.79196     0.00000     0.00000    -0.20861
  largest force 7.4 meV/Å
```

The last point's cell, positions and forces are:

```
  volume of cell :      281.23
      direct lattice vectors                 reciprocal lattice vectors
     0.000000004  3.074744786  0.000000000     0.026227774  0.325230245  0.000138442
    -0.025325129 -0.000000000  4.797849947     0.000281189 -0.000000000  0.208428178
    19.063896554 -1.537372418 -0.025718982     0.052455547 -0.000000000  0.000276883

 POSITION                                       TOTAL-FORCE (eV/Angst)
 -----------------------------------------------------------------------------------
      9.76431     -0.00000      4.51904         0.001026     -0.000000     -0.002223
      8.01654      1.53737      2.11211        -0.000820      0.000000     -0.001850
     10.87134      1.53737      2.31435         0.002060     -0.000000     -0.002324
      6.96203     -0.00000      4.73355        -0.002638      0.000000     -0.002754
      4.79224      1.53737      4.52668        -0.005065      0.000000     -0.001814
      0.42275      1.53737      4.45456        -0.002872      0.000000      0.000719
     17.71349     -0.00000      2.57900         0.002086     -0.000000      0.001082
     15.01399     -0.00000      4.44907        -0.000921      0.000000      0.004963
      5.41306     -0.00000      2.18079        -0.003835      0.000000     -0.000895
      2.64329     -0.00000      0.21632        -0.001124      0.000000      0.001490
     17.28728      1.53737      0.17331        -0.000646      0.000000     -0.001647
     12.46131      1.53737      4.51680         0.004139     -0.000000      0.001833
     13.28100     -0.00000      2.58369         0.006886     -0.000000      0.001861
      3.11496      1.53737      2.60425        -0.002138      0.000000     -0.000646
      0.87366     -0.00000      2.06434        -0.001683      0.000000     -0.000045
     15.51928      1.53737      2.02429         0.002912     -0.000000      0.005378
      1.76565      1.53737      1.14099         0.003868     -0.000000     -0.001252
     16.39085     -0.00000      1.09723        -0.003238      0.000000     -0.001301
      3.97011     -0.00000      3.56630         0.003909     -0.000000      0.000827
     18.59844      1.53737      3.50459         0.002602     -0.000000      0.000602
     14.18146      1.53737      3.46333        -0.005043      0.000000     -0.001149
      6.27401      1.53737      1.13786         0.005400     -0.000000     -0.001698
      9.52622      1.53737      0.85823        -0.001701      0.000000     -0.001414
     11.49687     -0.00000      3.57325        -0.006196      0.000000      0.003964
      8.27938     -0.00000      3.24276         0.003033     -0.000000     -0.001706
 -----------------------------------------------------------------------------------
    total drift:                               -0.021866     -0.000087      0.018696
```

The levels, in eV, are:

```
on the mesh  k = 0.0000 0.0000 0.0000  highest filled 1.5755  lowest empty 4.0938
```

The gap is 4.0938 − 1.5755 = 2.5183 eV.

Step 2:

```
point 1
DAV:  10    -0.184692958574E+03    0.21547E-06   -0.95696E-06  3656   0.367E-02
   1 F= -.18469296E+03 E0= -.18469296E+03  d E =-.954478E-32
  in kB      -0.62286    -2.67895   -46.64701    -0.00000     0.00000     0.13248
  largest force 58.3 meV/Å
point 2
DAV:  11    -0.184700988157E+03   -0.12184E-05   -0.68989E-06  3296   0.844E-02
   1 F= -.18470099E+03 E0= -.18470099E+03  d E =-.120200E-31
  in kB      -2.76223    -3.59067   -48.80902    -0.00000    -0.00000     0.83777
  largest force 77.8 meV/Å
point 3
DAV:  11    -0.184703389375E+03    0.52400E-06   -0.91673E-06  4016   0.281E-02
   1 F= -.18470339E+03 E0= -.18470339E+03  d E =-.373074E-29
  in kB      -3.78021    -3.85814   -49.79297    -0.00000     0.00000     0.49296
  largest force 67.3 meV/Å
point 4
DAV:  12    -0.184704464105E+03    0.11175E-05   -0.36458E-06  2912   0.499E-02
   1 F= -.18470446E+03 E0= -.18470446E+03  d E =-.106373E-26
  in kB      -3.32992    -2.96745   -49.35233     0.00000     0.00000    -0.10201
  largest force 23.2 meV/Å
point 5
DAV:  11    -0.184704571324E+03   -0.64194E-06   -0.51949E-06  2896   0.405E-02
   1 F= -.18470457E+03 E0= -.18470457E+03  d E =-.115395E-25
  in kB      -3.02276    -2.96000   -49.22703     0.00000     0.00000    -0.31438
  largest force 25.4 meV/Å
point 6
DAV:  12    -0.184704735125E+03    0.29981E-06   -0.33268E-06  2648   0.159E-02
   1 F= -.18470474E+03 E0= -.18470474E+03  d E =-.479306E-26
  in kB      -3.03293    -3.01475   -49.16116     0.00000     0.00000    -0.15431
  largest force 10.9 meV/Å
point 7
DAV:  13    -0.184704731847E+03   -0.79964E-06   -0.19380E-06  2008   0.179E-02
   1 F= -.18470473E+03 E0= -.18470473E+03  d E =-.232111E-26
  in kB      -3.06867    -3.04358   -49.20332     0.00000     0.00000    -0.10774
  largest force 10.9 meV/Å
point 8
DAV:   7    -0.184704770023E+03   -0.53991E-06   -0.15220E-06  2248   0.208E-02
   1 F= -.18470477E+03 E0= -.18470477E+03  d E =-.294532E-26
  in kB      -2.84877    -2.70943   -48.98391     0.00000     0.00000    -0.12294
  largest force 16.8 meV/Å
point 9
DAV:  14    -0.184692419199E+03   -0.80927E-07   -0.23319E-06  2400   0.257E-02
   1 F= -.18469242E+03 E0= -.18469242E+03  d E =-.153394E-20
  in kB      -2.68896    -2.36350   -48.39177     0.00000     0.00000    -0.99110
  largest force 91.8 meV/Å
point 10
DAV:  13    -0.184704246085E+03   -0.12027E-05   -0.39759E-06  3168   0.336E-02
   1 F= -.18470425E+03 E0= -.18470425E+03  d E =-.137877E-24
  in kB      -2.70981    -2.74805   -48.75655    -0.00000     0.00000    -0.21553
  largest force 24.6 meV/Å
point 11
DAV:   8    -0.184704394802E+03    0.85383E-07   -0.37766E-07  2176   0.286E-02
   1 F= -.18470439E+03 E0= -.18470439E+03  d E =-.123227E-25
  in kB      -3.84155    -4.00695   -49.99181    -0.00000     0.00000    -0.25332
  largest force 27.8 meV/Å
point 12
DAV:  13    -0.184698799930E+03    0.55856E-06   -0.18104E-06  2616   0.447E-02
   1 F= -.18469880E+03 E0= -.18469880E+03  d E =-.266083E-11
  in kB      -3.18831    -2.66958   -49.94614     0.00000     0.00000     0.42675
  largest force 104.2 meV/Å
point 13
DAV:  11    -0.184704390933E+03   -0.10677E-06   -0.72444E-07  2208   0.250E-02
   1 F= -.18470439E+03 E0= -.18470439E+03  d E =-.269814E-28
  in kB      -2.62729    -2.54340   -49.08720     0.00000     0.00000     0.05885
  largest force 35.9 meV/Å
point 14
DAV:   9    -0.184704567316E+03   -0.11998E-05   -0.35996E-06  2600   0.255E-02
   1 F= -.18470457E+03 E0= -.18470457E+03  d E =-.216565E-27
  in kB      -3.70861    -3.61943   -49.61864     0.00000     0.00000    -0.14604
  largest force 27.2 meV/Å
point 15
DAV:  11    -0.184704734378E+03   -0.62061E-06   -0.15616E-06  1896   0.199E-02
   1 F= -.18470473E+03 E0= -.18470473E+03  d E =-.135566E-26
  in kB      -3.39913    -3.30792   -49.38429     0.00000     0.00000    -0.15585
  largest force 12.2 meV/Å
```

The last point's cell, positions and forces are:

```
  volume of cell :      283.98
      direct lattice vectors                 reciprocal lattice vectors
     0.000000004  3.056949518  0.000000000     0.026597197  0.327123492  0.000137878
    -0.025616752 -0.000000000  4.941566044     0.000331929 -0.000000000  0.202366718
    18.799133746 -1.528474784 -0.030835006     0.053194393 -0.000000000  0.000275756

 POSITION                                       TOTAL-FORCE (eV/Angst)
 -----------------------------------------------------------------------------------
      9.61345     -0.00000      4.65944        -0.000185      0.000000     -0.002617
      7.89734      1.52847      2.18132         0.000792     -0.000000     -0.004885
     10.70014      1.52847      2.38779         0.001636     -0.000000     -0.001877
      6.87456     -0.00000      4.88888         0.000531     -0.000000     -0.002981
      4.73637      1.52847      4.62913         0.000612     -0.000000     -0.003679
      0.44528      1.52847      4.56488        -0.000494      0.000000      0.003879
     17.44950     -0.00000      2.68084         0.001746     -0.000000      0.003154
     14.84261     -0.00000      4.56418        -0.000356      0.000000      0.004240
      5.31054     -0.00000      2.22370        -0.001263      0.000000     -0.006487
      2.62773     -0.00000      0.25121        -0.000365      0.000000      0.000526
     17.08269      1.52847      0.20018        -0.000563      0.000000      0.003076
     12.29315      1.52847      4.62206        -0.005396      0.000000     -0.006948
     13.10711     -0.00000      2.68463        -0.002577      0.000000      0.010235
      3.03928      1.52847      2.70543         0.000187     -0.000000     -0.000468
      0.83571     -0.00000      2.10313         0.000570     -0.000000      0.002580
     15.29880      1.52847      2.05832         0.005703     -0.000000      0.008242
      1.73832      1.52847      1.17595        -0.000618      0.000000      0.000237
     16.17583     -0.00000      1.12867        -0.000116      0.000000      0.000578
      3.90361     -0.00000      3.67183        -0.000525      0.000000      0.001028
     18.34547      1.52847      3.60779        -0.000600      0.000000      0.000396
     14.01364      1.52847      3.56038        -0.008172      0.000000      0.000292
      6.17480      1.52847      1.16056         0.000836     -0.000000     -0.002554
      9.38610      1.52847      0.88625         0.001718     -0.000000     -0.000395
     11.32072     -0.00000      3.67106         0.009347     -0.000000     -0.007819
      8.15305     -0.00000      3.34155        -0.002448      0.000000      0.002248
 -----------------------------------------------------------------------------------
    total drift:                               -0.016069      0.000349     -0.031482
```

The levels, in eV, are:

```
on the mesh  k = 0.0000 0.0000 0.0000  highest filled 1.5243  lowest empty 3.9965
```

The gap is 3.9965 − 1.5243 = 2.4722 eV.

Step 3:

```
point 1
DAV:  11    -0.184389323841E+03   -0.10886E-05   -0.73630E-06  3328   0.292E-02
   1 F= -.18438932E+03 E0= -.18438932E+03  d E =-.222815E-21
  in kB      -1.40486    -2.52293   -73.91991    -0.00000     0.00000    -0.42838
  largest force 52.4 meV/Å
point 2
DAV:  14    -0.184391301574E+03    0.78412E-06   -0.48283E-07  2008   0.186E-02
   1 F= -.18439130E+03 E0= -.18439130E+03  d E =-.130465E-28
  in kB      -3.18305    -3.10704   -76.20034     0.00000     0.00000     0.26643
  largest force 30.8 meV/Å
point 3
DAV:  12    -0.184392014094E+03   -0.23294E-06   -0.50344E-07  1992   0.185E-02
   1 F= -.18439201E+03 E0= -.18439201E+03  d E =-.377115E-23
  in kB      -2.98828    -2.99281   -75.46797    -0.00000     0.00000     0.07297
  largest force 6.8 meV/Å
```

The last point's cell, positions and forces are:

```
  volume of cell :      286.61
      direct lattice vectors                 reciprocal lattice vectors
     0.000000004  3.038338371  0.000000000     0.026978361  0.329127266  0.000183091
    -0.034542364  0.000000000  5.089794407     0.000699989 -0.000000000  0.196476341
    18.533820116 -1.519169210 -0.066030664     0.053956722 -0.000000000  0.000366182

 POSITION                                       TOTAL-FORCE (eV/Angst)
 -----------------------------------------------------------------------------------
      9.45834     -0.00000      4.81614        -0.000650      0.000000      0.001726
      7.77074      1.51917      2.26562         0.001256     -0.000000      0.001140
     10.51639      1.51917      2.47705         0.000938     -0.000000      0.000630
      6.78073     -0.00000      5.06528         0.001762     -0.000000      0.000410
      4.67716      1.51917      4.72855         0.000606     -0.000000      0.000087
      0.45940      1.51917      4.66640         0.001031     -0.000000     -0.000143
     17.18270     -0.00000      2.73713        -0.001869      0.000000      0.000068
     14.66720     -0.00000      4.62756        -0.001246      0.000000     -0.001364
      5.20038     -0.00000      2.26641         0.001167     -0.000000      0.000324
      2.61183     -0.00000      0.27956         0.002255     -0.000000      0.000604
     16.87697      1.51917      0.18037        -0.000478      0.000000      0.001086
     12.13625      1.51917      4.70902        -0.000780      0.000000      0.001247
     12.91178     -0.00000      2.75306        -0.001313      0.000000      0.001406
      2.96023      1.51917      2.80240         0.000526     -0.000000      0.000032
      0.79712     -0.00000      2.13231        -0.000401      0.000000      0.000692
     15.07203      1.51917      2.04267        -0.002189      0.000000     -0.000064
      1.70917      1.51917      1.20280        -0.001404      0.000000      0.000423
     15.95742     -0.00000      1.11015         0.001953     -0.000000      0.000240
      3.82977     -0.00000      3.77718        -0.001836      0.000000      0.000108
     18.08576      1.51917      3.66915         0.000316     -0.000000      0.000113
     13.83766      1.51917      3.60724         0.002334     -0.000000      0.000802
      6.07223      1.51917      1.19439        -0.000384      0.000000     -0.002730
      9.23819      1.51917      0.92602         0.000088     -0.000000     -0.003001
     11.14019     -0.00000      3.78142        -0.000959      0.000000     -0.006678
      8.01929     -0.00000      3.45684        -0.000724      0.000000      0.002842
 -----------------------------------------------------------------------------------
    total drift:                               -0.010498      0.000311     -0.023626
```

The levels, in eV, are:

```
on the mesh  k = 0.0000 0.0000 0.0000  highest filled 1.4719  lowest empty 3.8784
```

The gap is 3.8784 − 1.4719 = 2.4065 eV.

Step 4:

```
point 1
DAV:  10    -0.183923089274E+03    0.77498E-06   -0.81860E-06  3328   0.926E-02
   1 F= -.18392309E+03 E0= -.18392309E+03  d E =-.319299E-24
  in kB      -0.97501    -1.66446  -101.16353    -0.00000     0.00000     0.32822
  largest force 38.2 meV/Å
point 2
DAV:  13    -0.183928451512E+03   -0.89854E-06   -0.84291E-07  2072   0.246E-02
   1 F= -.18392845E+03 E0= -.18392845E+03  d E =-.287995E-24
  in kB      -2.75851    -3.37962  -103.62110    -0.00000     0.00000     0.56250
  largest force 60.4 meV/Å
point 3
DAV:  16    -0.183929914755E+03    0.20515E-06   -0.43784E-07  1840   0.774E-03
   1 F= -.18392991E+03 E0= -.18392991E+03  d E =-.429390E-20
  in kB      -3.21311    -3.28936  -103.35699    -0.00000     0.00000     0.26662
  largest force 27.9 meV/Å
point 4
DAV:  13    -0.183930165829E+03    0.19735E-06   -0.10832E-06  2112   0.171E-02
   1 F= -.18393017E+03 E0= -.18393017E+03  d E =-.322551E-19
  in kB      -3.16136    -3.00473  -103.09000    -0.00000     0.00000    -0.04721
  largest force 17.6 meV/Å
point 5
DAV:  11    -0.183930207221E+03    0.58392E-06   -0.21138E-06  2120   0.220E-02
   1 F= -.18393021E+03 E0= -.18393021E+03  d E =-.304371E-19
  in kB      -2.92782    -2.85324  -103.09320    -0.00000     0.00000     0.01807
  largest force 4.9 meV/Å
```

The last point's cell, positions and forces are:

```
  volume of cell :      289.59
      direct lattice vectors                 reciprocal lattice vectors
    -0.000000000  3.020079203 -0.000000000     0.027336456  0.331117144  0.000196972
    -0.037774062 -0.000000000  5.242412795     0.000854653  0.000000000  0.190758020
    18.291183698 -1.510039602 -0.081949969     0.054672912  0.000000000  0.000393944

 POSITION                                       TOTAL-FORCE (eV/Angst)
 -----------------------------------------------------------------------------------
      9.32136     -0.00000      4.97596         0.001983     -0.000000      0.001701
      7.65949      1.51004      2.35130         0.000420     -0.000000      0.000797
     10.35827      1.51004      2.56721         0.001774     -0.000000      0.003349
      6.73407      0.00000      0.00711         0.000458     -0.000000      0.000307
      4.62256      1.51004      4.83244         0.000407      0.000000     -0.003677
      0.47295      1.51004      4.77869        -0.001521      0.000000     -0.000552
     16.94199     -0.00000      2.82146        -0.000682     -0.000000      0.000012
     14.50796      0.00000      4.72403        -0.001472     -0.000000      0.002093
      5.10355     -0.00000      2.31279        -0.003408      0.000000     -0.003497
      2.59330      0.00000      0.30992        -0.000600      0.000000     -0.001220
     16.68490      1.51004      0.18500        -0.001409     -0.000000     -0.000166
     11.99174      1.51004      4.80967         0.002629     -0.000000      0.003723
     12.74439      0.00000      2.84280         0.002298     -0.000000      0.000468
      2.89187      1.51004      2.90175        -0.002915      0.000000     -0.001329
      0.76571     -0.00000      2.17048        -0.001502      0.000000     -0.001633
     14.86848      1.51004      2.05609         0.000184     -0.000000      0.002109
      1.68263      1.51004      1.23499         0.002102     -0.000000      0.000380
     15.75663      0.00000      1.11699         0.000889      0.000000      0.000069
      3.76335     -0.00000      3.88688         0.002403      0.000000     -0.000125
     17.85111      1.51004      3.75875         0.001477      0.000000     -0.000158
     13.68415      1.51004      3.68304        -0.000581     -0.000000     -0.000257
      5.97789      1.51004      1.23028         0.000982      0.000000     -0.001699
      9.10974      1.51004      0.96877        -0.001470     -0.000000      0.001258
     10.97861     -0.00000      3.89706        -0.002119      0.000000     -0.000464
      7.90336     -0.00000      3.57420        -0.000328      0.000000     -0.001487
 -----------------------------------------------------------------------------------
    total drift:                               -0.010791     -0.000358      0.000361
```

The levels, in eV, are:

```
on the mesh  k = 0.0000 0.0000 0.0000  highest filled 1.4049  lowest empty 3.7148
```

The gap is 3.7148 − 1.4049 = 2.3099 eV.

Step 5:

```
point 1
DAV:  14    -0.183306327819E+03    0.54660E-06   -0.20298E-07  2040   0.170E-02
   1 F= -.18330633E+03 E0= -.18330633E+03  d E =-.376489E-15
  in kB      -1.11079    -1.45061  -128.93285     0.00000     0.00000     0.31928
  largest force 67.1 meV/Å
point 2
DAV:  11    -0.183310537674E+03    0.11059E-06   -0.60564E-06  3424   0.223E-02
   1 F= -.18331054E+03 E0= -.18331054E+03  d E =-.141864E-18
  in kB      -2.56301    -2.72421  -129.88796     0.00000     0.00000     0.85000
  largest force 36.5 meV/Å
point 3
DAV:  11    -0.183311374434E+03   -0.18781E-06   -0.16975E-06  2200   0.163E-02
   1 F= -.18331137E+03 E0= -.18331137E+03  d E =-.842362E-18
  in kB      -3.62111    -3.31856  -130.36091     0.00000     0.00000     0.67650
  largest force 31.2 meV/Å
point 4
DAV:  12    -0.183311597958E+03   -0.75423E-06   -0.71954E-07  2016   0.236E-02
   1 F= -.18331160E+03 E0= -.18331160E+03  d E =-.160501E-16
  in kB      -3.60375    -3.27821  -130.47029     0.00000     0.00000     0.14850
  largest force 60.5 meV/Å
point 5
DAV:  13    -0.183311733522E+03    0.67299E-06   -0.45713E-07  1896   0.157E-02
   1 F= -.18331173E+03 E0= -.18331173E+03  d E =-.178802E-16
  in kB      -3.02194    -2.93843  -130.20043     0.00000     0.00000     0.15797
  largest force 12.0 meV/Å
point 6
DAV:  13    -0.183312063671E+03    0.31750E-06   -0.59244E-07  1904   0.282E-02
   1 F= -.18331206E+03 E0= -.18331206E+03  d E =-.262822E-16
  in kB      -2.77739    -2.75098  -130.13760     0.00000     0.00000    -0.06478
  largest force 13.6 meV/Å
point 7
DAV:  11    -0.183312021124E+03    0.21661E-06   -0.81684E-07  1712   0.136E-02
   1 F= -.18331202E+03 E0= -.18331202E+03  d E =-.168130E-16
  in kB      -2.95281    -2.93749  -130.22783     0.00000     0.00000     0.00436
  largest force 7.3 meV/Å
```

The last point's cell, positions and forces are:

```
  volume of cell :      292.91
      direct lattice vectors                 reciprocal lattice vectors
    -0.000000000  3.002733440 -0.000000000     0.027676892  0.333029894  0.000171709
    -0.033499505 -0.000000000  5.399607560     0.000744450  0.000000000  0.185203263
    18.066062747 -1.501366720 -0.072619059     0.055353784  0.000000000  0.000343418

 POSITION                                       TOTAL-FORCE (eV/Angst)
 -----------------------------------------------------------------------------------
      9.19981     -0.00000      5.13573        -0.000586      0.000000     -0.003347
      7.56244      1.50137      2.43986         0.000786     -0.000000     -0.002057
     10.22342      1.50137      2.65534         0.003757     -0.000000     -0.006212
      6.65443     -0.00000      0.04618         0.001485     -0.000000     -0.001156
      4.58006      1.50137      4.93069         0.001248     -0.000000      0.001776
      0.49085      1.50137      4.90188        -0.000930      0.000000      0.002278
     16.72307     -0.00000      2.94935        -0.000256      0.000000      0.000468
     14.36140     -0.00000      4.86337        -0.000990      0.000000      0.000859
      5.01371      0.00000      2.35227         0.001156     -0.000000      0.002686
      2.57730     -0.00000      0.34984         0.000625     -0.000000      0.001700
     16.50262      1.50137      0.22493        -0.001860      0.000000      0.000793
     11.85187      1.50137      4.93016        -0.002261      0.000000     -0.003417
     12.60510     -0.00000      2.96312        -0.001545      0.000000     -0.000867
      2.82923      1.50137      3.01091        -0.000994      0.000000      0.001964
      0.73893     -0.00000      2.21501        -0.000912      0.000000      0.001708
     14.68627      1.50137      2.10887         0.001846     -0.000000      0.003974
      1.66090      1.50137      1.27618         0.000319     -0.000000     -0.000027
     15.56977      0.00000      1.15927         0.000449     -0.000000     -0.000049
      3.70591     -0.00000      4.00076         0.000077     -0.000000      0.000085
     17.63965      1.50137      3.88629         0.000337     -0.000000     -0.000158
     13.54988      1.50137      3.80024        -0.000426      0.000000      0.000317
      5.89597      1.50137      1.26859        -0.000499      0.000000      0.001522
      8.99395      1.50137      1.00916        -0.000734      0.000000     -0.003162
     10.83415      0.00000      4.01084         0.000330     -0.000000     -0.000488
      7.80069      0.00000      3.69306        -0.000420     -0.000000      0.000811
 -----------------------------------------------------------------------------------
    total drift:                               -0.002006     -0.000466     -0.010898
```

The levels, in eV, are:

```
on the mesh  k = 0.0000 0.0000 0.0000  highest filled 1.3078  lowest empty 3.4912
```

The gap is 3.4912 − 1.3078 = 2.1834 eV.

Step 6:

```
point 1
DAV:  13    -0.182535998129E+03   -0.49443E-06   -0.13089E-06  2112   0.334E-02
   1 F= -.18253600E+03 E0= -.18253600E+03  d E =-.265645E-21
  in kB      -1.39719    -1.36919  -152.69936     0.00000     0.00000    -0.19780
  largest force 101.4 meV/Å
point 2
DAV:  12    -0.182538570095E+03    0.48753E-06   -0.58494E-07  2024   0.375E-02
   1 F= -.18253857E+03 E0= -.18253857E+03  d E =-.543839E-14
  in kB      -2.41026    -2.28598  -152.79265     0.00000     0.00000     1.00775
  largest force 49.9 meV/Å
point 3
DAV:  10    -0.182538643943E+03    0.50594E-06   -0.30581E-06  2456   0.401E-02
   1 F= -.18253864E+03 E0= -.18253864E+03  d E =-.902612E-14
  in kB      -3.09396    -2.97121  -152.62788     0.00000    -0.00000     1.20325
  largest force 28.4 meV/Å
point 4
DAV:  11    -0.182539417055E+03   -0.10620E-05   -0.39557E-06  2504   0.135E-02
   1 F= -.18253942E+03 E0= -.18253942E+03  d E =-.509164E-14
  in kB      -3.46102    -3.45429  -152.83059    -0.00000     0.00000     0.94575
  largest force 20.6 meV/Å
point 5
DAV:  12    -0.182537698986E+03   -0.11279E-05   -0.12934E-06  2120   0.409E-02
   1 F= -.18253770E+03 E0= -.18253770E+03  d E =-.346302E-15
  in kB      -2.53237    -2.65294  -151.79457    -0.00000     0.00000    -0.13089
  largest force 61.0 meV/Å
point 6
DAV:  11    -0.182539223750E+03   -0.83163E-06   -0.13671E-06  2016   0.234E-02
   1 F= -.18253922E+03 E0= -.18253922E+03  d E =-.151208E-15
  in kB      -2.84098    -2.93527  -152.13049    -0.00000     0.00000     0.25050
  largest force 18.5 meV/Å
point 7
DAV:  13    -0.182539153903E+03   -0.62787E-06   -0.38098E-07  2016   0.163E-02
   1 F= -.18253915E+03 E0= -.18253915E+03  d E =-.528308E-16
  in kB      -3.17239    -2.98594  -152.37061     0.00000     0.00000     0.41053
  largest force 31.9 meV/Å
point 8
DAV:  12    -0.182539088835E+03    0.63913E-06   -0.62573E-07  1880   0.182E-02
   1 F= -.18253909E+03 E0= -.18253909E+03  d E =-.221323E-15
  in kB      -3.03009    -3.05472  -152.21009    -0.00000     0.00000     0.30022
  largest force 7.0 meV/Å
```

The last point's cell, positions and forces are:

```
  volume of cell :      296.69
      direct lattice vectors                 reciprocal lattice vectors
     0.000000004  2.986395967  0.000000000     0.027990668  0.334851778  0.000168658
    -0.033511469 -0.000000000  5.561584686     0.000769754 -0.000000000  0.179809506
    17.863557198 -1.493198009 -0.076472858     0.055981336 -0.000000000  0.000337317

 POSITION                                       TOTAL-FORCE (eV/Angst)
 -----------------------------------------------------------------------------------
      9.09181     -0.00000      5.32289        -0.000229      0.000000     -0.000208
      7.47546      1.49320      2.55445         0.000106     -0.000000     -0.001050
     10.09887      1.49320      2.77313         0.001094     -0.000000     -0.002703
      6.58028     -0.00000      0.12119        -0.000907      0.000000     -0.000677
      4.53933      1.49320      5.00986         0.001728     -0.000000     -0.006770
      0.50253      1.49320      5.00902         0.000174     -0.000000     -0.000068
     16.51856     -0.00000      3.05980         0.000687     -0.000000      0.002380
     14.23435     -0.00000      4.96214         0.000481     -0.000000      0.003318
      4.92095     -0.00000      2.38455        -0.002060      0.000000     -0.004117
      2.56070     -0.00000      0.38489        -0.001182      0.000000      0.000175
     16.33703      1.49320      0.23770         0.001223     -0.000000      0.001521
     11.74331      1.49320      5.05461        -0.002165      0.000000      0.000293
     12.46826     -0.00000      3.07340         0.002830     -0.000000      0.001474
      2.76532      1.49320      3.11336        -0.002068      0.000000     -0.000185
      0.71018     -0.00000      2.24610        -0.001406      0.000000      0.000334
     14.51208      1.49320      2.11753         0.002207     -0.000000      0.002546
      1.64048      1.49320      1.31048        -0.000324      0.000000     -0.001415
     15.39482     -0.00000      1.16005        -0.000076      0.000000      0.001699
      3.64525     -0.00000      4.11015         0.000893     -0.000000     -0.001299
     17.44661      1.49320      3.98756         0.000148     -0.000000     -0.000172
     13.43211      1.49320      3.88454        -0.002272      0.000000      0.000069
      5.82082      1.49320      1.33057         0.001730     -0.000000     -0.002432
      8.88442      1.49320      1.07298         0.001073     -0.000000      0.003776
     10.70833     -0.00000      4.15471         0.000330     -0.000000      0.000187
      7.72313     -0.00000      3.83091        -0.002016      0.000000      0.003323
 -----------------------------------------------------------------------------------
    total drift:                               -0.023335     -0.000682      0.044392
```

The levels, in eV, are:

```
on the mesh  k = 0.0000 0.0000 0.0000  highest filled 1.1661  lowest empty 3.1956
```

The gap is 3.1956 − 1.1661 = 2.0295 eV.

Step 7:

```
point 1
DAV:  13    -0.181655000676E+03   -0.73070E-06   -0.83525E-07  2064   0.187E-02
   1 F= -.18165500E+03 E0= -.18165500E+03  d E =-.325803E-29
  in kB      -0.83835    -2.31095  -163.08298    -0.00000     0.00000    -0.22388
  largest force 85.1 meV/Å
point 2
DAV:  16    -0.181663624621E+03   -0.75418E-06   -0.12577E-06  2016   0.174E-02
   1 F= -.18166362E+03 E0= -.18166362E+03  d E =-.120298E-29
  in kB      -2.95007    -2.88865  -159.70494    -0.00000    -0.00000     0.43137
  largest force 59.3 meV/Å
point 3
DAV:  16    -0.181668741172E+03   -0.46341E-07   -0.21722E-07  1920   0.149E-02
   1 F= -.18166874E+03 E0= -.18166874E+03  d E =-.140917E-16
  in kB      -3.33869    -3.23428  -159.62547    -0.00000    -0.00000     0.87628
  largest force 66.0 meV/Å
point 4
DAV:  15    -0.181670607401E+03   -0.15561E-06   -0.40931E-07  1840   0.105E-02
   1 F= -.18167061E+03 E0= -.18167061E+03  d E =-.291076E-20
  in kB      -2.39596    -2.80661  -158.87180    -0.00000     0.00000     0.89832
  largest force 36.2 meV/Å
point 5
DAV:  11    -0.181670494571E+03   -0.45680E-06   -0.17259E-06  2408   0.151E-02
   1 F= -.18167049E+03 E0= -.18167049E+03  d E =-.222403E-18
  in kB      -2.44705    -2.74124  -159.20672    -0.00000     0.00000     0.87026
  largest force 19.3 meV/Å
point 6
DAV:  12    -0.181670381356E+03    0.36518E-06   -0.86163E-07  1920   0.199E-02
   1 F= -.18167038E+03 E0= -.18167038E+03  d E =-.404867E-16
  in kB      -2.74442    -2.73240  -158.98583    -0.00000    -0.00000     0.93597
  largest force 12.8 meV/Å
point 7
DAV:  15    -0.181669720876E+03   -0.46902E-06   -0.45425E-07  1752   0.894E-03
   1 F= -.18166972E+03 E0= -.18166972E+03  d E =-.154730E-15
  in kB      -2.93982    -2.85440  -158.92861    -0.00000     0.00000     1.01840
  largest force 11.7 meV/Å
point 8
DAV:  14    -0.181669596882E+03    0.36422E-06   -0.86894E-07  1872   0.125E-02
   1 F= -.18166960E+03 E0= -.18166960E+03  d E =-.306600E-14
  in kB      -2.81765    -2.80173  -158.38229    -0.00000    -0.00000     1.26164
  largest force 53.4 meV/Å
point 9
DAV:  15    -0.181670133722E+03   -0.11249E-05   -0.40230E-07  1800   0.105E-02
   1 F= -.18167013E+03 E0= -.18167013E+03  d E =-.538826E-16
  in kB      -2.92478    -2.95898  -158.51415    -0.00000    -0.00000     1.07885
  largest force 10.7 meV/Å
```

The last point's cell, positions and forces are:

```
  volume of cell :      301.78
      direct lattice vectors                 reciprocal lattice vectors
     0.000000000  2.975599352  0.000000000     0.028240005  0.336066749  0.000208456
    -0.042282347  0.000000000  5.728097258     0.001042489 -0.000000000  0.174585737
    17.706159995 -1.487799676 -0.105727273     0.056480009 -0.000000000  0.000416911

 POSITION                                       TOTAL-FORCE (eV/Angst)
 -----------------------------------------------------------------------------------
      8.97553      0.00000      5.41105         0.001417      0.000000     -0.004628
      7.42170      1.48780      2.59254         0.000264      0.000000     -0.001976
      9.99446      1.48780      2.84085         0.003885      0.000000     -0.002110
      6.50496     -0.00000      0.29001        -0.001350     -0.000000     -0.004058
      4.48583      1.48780      5.12768        -0.003286     -0.000000      0.003592
      0.50749      1.48780      5.15214         0.003101      0.000000     -0.001220
     16.36450      0.00000      3.18008        -0.000046     -0.000000      0.008509
     14.11598      0.00000      5.07192         0.003449      0.000000     -0.003263
      4.84675     -0.00000      2.50226        -0.001139     -0.000000     -0.000884
      2.54965      0.00000      0.46473        -0.000912     -0.000000      0.001830
     16.20291      1.48780      0.23972         0.002675      0.000000     -0.000437
     11.63972      1.48780      5.11583        -0.002197     -0.000000     -0.003978
     12.39066     -0.00000      3.14620         0.002090      0.000000     -0.003992
      2.70823      1.48780      3.23708        -0.002616     -0.000000      0.001308
      0.68230      0.00000      2.30897        -0.001485     -0.000000      0.000460
     14.39459      1.48780      2.12690         0.000989      0.000000      0.000586
      1.62352      1.48780      1.38246         0.000292      0.000000     -0.000479
     15.25320      0.00000      1.14509        -0.000685     -0.000000     -0.000330
      3.59525      0.00000      4.23844        -0.000067      0.000000     -0.000516
     17.29951      1.48780      4.09325        -0.000688     -0.000000      0.000489
     13.35244      1.48780      3.95729         0.000683      0.000000     -0.000872
      5.71099      1.48780      1.41126        -0.000775     -0.000000      0.001692
      8.71296      1.48780      1.01303        -0.005415     -0.000000     -0.002433
     10.61743     -0.00000      4.21651        -0.000607     -0.000000      0.002249
      7.74885      0.00000      3.83253         0.002421      0.000000      0.010459
 -----------------------------------------------------------------------------------
    total drift:                                0.005137      0.000410     -0.029415
```

The levels, in eV, are:

```
on the mesh  k = 0.0000 0.0000 0.0000  highest filled 0.9455  lowest empty 2.8513
```

The gap is 2.8513 − 0.9455 = 1.9058 eV.

Step 8:

```
point 1
DAV:  11    -0.180681637265E+03   -0.40321E-06   -0.54769E-06  3344   0.986E-02
   1 F= -.18068164E+03 E0= -.18068164E+03  d E =-.569434E-18
  in kB     -18.16852   -21.65283  -191.71803     0.00000    -0.00000     0.89795
  largest force 376.8 meV/Å
point 2
DAV:  13    -0.180842282228E+03   -0.91477E-07   -0.66637E-06  3696   0.125E-01
   1 F= -.18084228E+03 E0= -.18084228E+03  d E =-.756293E-18
  in kB      -3.33152    -3.46952  -154.11969     0.00000    -0.00000     2.21556
  largest force 228.4 meV/Å
point 3
DAV:  16    -0.180947155167E+03    0.91358E-06   -0.74776E-07  2120   0.104E-02
   1 F= -.18094716E+03 E0= -.18094716E+03  d E =-.169730E-23
  in kB       3.38474     5.73862  -130.55767     0.00000    -0.00000     2.82364
  largest force 398.0 meV/Å
point 4
DAV:  17    -0.181017221540E+03   -0.58923E-06   -0.49938E-07  1944   0.131E-02
   1 F= -.18101722E+03 E0= -.18101722E+03  d E =-.668846E-32
  in kB       8.43872    13.81169  -112.02135     0.00000    -0.00000     2.41801
  largest force 597.0 meV/Å
point 5
DAV:  14    -0.181067765043E+03   -0.79829E-06   -0.43016E-06  2976   0.273E-02
   1 F= -.18106777E+03 E0= -.18106777E+03  d E =-.938196E-13
  in kB       7.80001    11.57943  -106.27177    -0.00000    -0.00000    -0.27484
  largest force 471.6 meV/Å
point 6
DAV:  15    -0.181081762127E+03   -0.90682E-06   -0.84743E-07  2016   0.131E-02
   1 F= -.18108176E+03 E0= -.18108176E+03  d E =-.835184E-20
  in kB       5.62613    10.78713   -97.15152     0.00000    -0.00000    -0.06660
  largest force 690.9 meV/Å
point 7
DAV:  14    -0.181138935425E+03    0.36114E-06   -0.62089E-06  3472   0.356E-02
   1 F= -.18113894E+03 E0= -.18113894E+03  d E =-.148910E-17
  in kB      -4.11205    -4.34676  -107.57556     0.00000    -0.00000     2.94133
  largest force 389.6 meV/Å
point 8
DAV:  17    -0.181181997863E+03   -0.73991E-06   -0.32888E-07  2016   0.103E-02
   1 F= -.18118200E+03 E0= -.18118200E+03  d E =-.538832E-20
  in kB      -3.08579    -1.74475  -106.39265    -0.00000    -0.00000    -1.67127
  largest force 315.3 meV/Å
point 9
DAV:  16    -0.181203886820E+03   -0.18793E-06   -0.58195E-07  2008   0.111E-02
   1 F= -.18120389E+03 E0= -.18120389E+03  d E =-.204928E-22
  in kB      -1.32515    -1.60705  -101.86957     0.00000    -0.00000     0.32245
  largest force 282.8 meV/Å
point 10
DAV:  18    -0.181229856470E+03   -0.50355E-06   -0.49903E-07  1880   0.960E-03
   1 F= -.18122986E+03 E0= -.18122986E+03  d E =-.134508E-21
  in kB      -1.46007    -1.09159   -98.20531    -0.00000    -0.00000    -1.50406
  largest force 272.2 meV/Å
point 11
DAV:  13    -0.181226388892E+03    0.11087E-05   -0.49188E-07  2200   0.194E-02
   1 F= -.18122639E+03 E0= -.18122639E+03  d E =-.570001E-19
  in kB      -2.87365    -1.84716  -101.13054    -0.00000    -0.00000    -0.07396
  largest force 222.0 meV/Å
point 12
DAV:  17    -0.181230783432E+03    0.12456E-05   -0.38462E-07  1864   0.886E-03
   1 F= -.18123078E+03 E0= -.18123078E+03  d E =-.837573E-22
  in kB      -2.88656    -2.82520  -101.19059    -0.00000    -0.00000    -0.33255
  largest force 71.2 meV/Å
point 13
DAV:  19    -0.181238733604E+03   -0.62991E-06   -0.12253E-07  1680   0.523E-03
   1 F= -.18123873E+03 E0= -.18123873E+03  d E =-.103854E-19
  in kB      -2.84796    -3.03855   -99.72195    -0.00000    -0.00000    -0.80693
  largest force 124.1 meV/Å
point 14
DAV:  15    -0.181247843716E+03   -0.34507E-06   -0.42417E-07  2040   0.201E-02
   1 F= -.18124784E+03 E0= -.18124784E+03  d E =-.832602E-13
  in kB      -2.42214    -2.19183   -94.67635    -0.00000    -0.00000    -1.60795
  largest force 212.0 meV/Å
point 15
DAV:  13    -0.181254387354E+03   -0.38593E-06   -0.11926E-06  2008   0.210E-02
   1 F= -.18125439E+03 E0= -.18125439E+03  d E =-.135001E-28
  in kB      -3.31278    -1.68800   -92.76358    -0.00000    -0.00000    -1.20453
  largest force 157.1 meV/Å
point 16
DAV:  16    -0.181238961787E+03   -0.68573E-06   -0.15871E-06  2128   0.200E-02
   1 F= -.18123896E+03 E0= -.18123896E+03  d E =-.276398E-16
  in kB      -2.47141    -0.81774   -89.92871    -0.00000    -0.00000    -0.02281
  largest force 501.3 meV/Å
point 17
DAV:  15    -0.181267323407E+03   -0.23949E-06   -0.28483E-07  2128   0.227E-02
   1 F= -.18126732E+03 E0= -.18126732E+03  d E =-.478561E-16
  in kB      -2.57809    -2.57135   -91.00472    -0.00000    -0.00000    -0.71191
  largest force 73.2 meV/Å
point 18
DAV:  13    -0.181267402638E+03   -0.71770E-06   -0.17322E-06  2408   0.216E-02
   1 F= -.18126740E+03 E0= -.18126740E+03  d E =-.117617E-12
  in kB      -2.47537    -2.83938   -90.79172    -0.00000    -0.00000    -0.99679
  largest force 35.1 meV/Å
```

The last point's cell, positions and forces are:

```
  volume of cell :      310.28
      direct lattice vectors                 reciprocal lattice vectors
     0.000000000  2.990011051  0.000000000     0.028427547  0.334446924 -0.000323002
     0.067037275  0.000000000  5.899985082    -0.002103446 -0.000000000  0.169515854
    17.591053402 -1.495005525  0.218279429     0.056855095  0.000000000 -0.000646003

 POSITION                                       TOTAL-FORCE (eV/Angst)
 -----------------------------------------------------------------------------------
      8.79035      0.00000      5.17078         0.000195     -0.000000     -0.003521
      7.61068      1.49501      2.22748         0.003874     -0.000000     -0.016652
     10.09282      1.49501      3.26611        -0.027872      0.000000      0.021409
      6.26526      0.00000      0.44011        -0.001781     -0.000000     -0.023939
      4.41476      1.49501      5.36057        -0.006286     -0.000000     -0.010492
      0.67896      1.49501      5.36242        -0.006563     -0.000000     -0.010412
     16.26114     -0.00000      3.93649         0.007866      0.000000      0.027087
     14.11100      0.00000      5.70996         0.001002     -0.000000     -0.008552
      4.92403      0.00000      2.79368         0.005477      0.000000      0.008976
      2.51657      0.00000      0.77380        -0.009438      0.000000      0.027891
     16.13609      1.49501      0.70292         0.001108     -0.000000     -0.001591
     11.63569      1.49501      5.60444         0.008283      0.000000      0.008186
     12.53242      0.00000      3.68087        -0.003005      0.000000      0.003026
      2.75839      1.49501      3.40111         0.005350      0.000000      0.013242
      0.65289      0.00000      2.57812         0.014691     -0.000000     -0.029239
     14.41764      1.49501      2.60112        -0.008398     -0.000000     -0.031727
      1.63228      1.49501      1.65936         0.007142      0.000000      0.007263
     15.15171      0.00000      1.54962        -0.006318     -0.000000     -0.001281
      3.61757      0.00000      4.45652         0.013247      0.000000      0.015416
     17.28654      1.49501      4.71128        -0.007955      0.000000      0.001217
     13.45804      1.49501      4.52033         0.005765      0.000000      0.001631
      5.62763      1.49501      1.64452        -0.000067      0.000000      0.000499
      8.11007      1.49501      0.34341        -0.010849      0.000000      0.008656
     10.71721      0.00000      4.61589         0.006413      0.000000      0.002322
      8.31982      0.00000      3.24343         0.008116     -0.000000     -0.009414
 -----------------------------------------------------------------------------------
    total drift:                               -0.064374      0.000492     -0.039715
```

The levels, in eV, are:

```
on the mesh  k = 0.0000 0.0000 0.0000  highest filled 0.8828  lowest empty 3.1743
```

The gap is 3.1743 − 0.8828 = 2.2915 eV.

The table follows the longest of each kind of bond that the unstrained crystal has, which are the contacts within 1.2 times an atom's nearest distance and under 1 Å longer than the sum of the covalent radii, or else under 1.1 times that sum, counting only a cation's distances to anions. Together, the steps are:

| strain (%) | stress (GPa) | energy (meV/atom) | volume (Å³/atom) | space group | gap on the mesh (eV) | longest Mg–F (Å) | longest Zn–F (Å) | longest Zn–O (Å) |
| --- | --- | --- | --- | --- | --- | --- | --- | --- |
| 0.00 | 0.024 | 0.00 | 11.140 | Cm | 2.542 | 2.009 | 2.076 | 1.997 |
| 2.99 | 2.198 | 2.24 | 11.249 | Cm | 2.518 | 2.017 | 2.083 | 1.996 |
| 6.08 | 4.660 | 9.33 | 11.359 | Cm | 2.472 | 2.022 | 2.090 | 2.002 |
| 9.26 | 7.271 | 21.84 | 11.464 | Cm | 2.406 | 2.040 | 2.097 | 2.008 |
| 12.54 | 10.036 | 40.31 | 11.583 | Cm | 2.310 | 2.076 | 2.106 | 2.021 |
| 15.91 | 12.753 | 65.04 | 11.716 | Cm | 2.183 | 2.129 | 2.160 | 2.037 |
| 19.39 | 14.955 | 95.96 | 11.868 | Cm | 2.030 | 2.207 | 2.258 | 2.058 |
| 22.96 | 15.590 | 130.72 | 12.071 | Cm | 1.906 | 2.319 | 2.536 | 2.079 |
| 26.65 | 8.823 | 146.83 | 12.411 | Cm | 2.292 | 2.632 | 3.680 | 2.067 |

In the relaxed steps the other five stresses stay within 0.116 GPa of the unstrained cell's. The first step's rise in stress over its strain is 72.6 GPa, where the elastic tensor, calculated separately, gives 71.2 for a very small one. The work of a step is the mean of stress times volume at its two ends, times its logarithmic strain, summed over the components. Up to step 7 that comes to 128.5 meV per atom, against a rise in energy of 130.7.

The highest stress is 15.59 GPa, at step 7, so the peak lies at a strain between 19.4 and 26.6%. If the curve bends downwards, no step rises by more than the one before it, so the peak is at most 2 × 14.955 − 12.753 = 17.16 GPa. The strength is then 15.59 to 17.16 GPa. At step 8 the bond that has stretched most in proportion, which need not be the longest, is Zn–F, from 1.98 Å at rest to 3.68.

### The pull along [0 1 0]

In Cartesian axes the pull is along (0.00, 1.00, 0.00). Each step adds a strain of 3% to the last cell.

Step 1:

```
point 1
DAV:  12    -0.184824988653E+03   -0.47045E-06   -0.60452E-07  2112   0.120E-02
   1 F= -.18482499E+03 E0= -.18482499E+03  d E =-.101781E-17
  in kB      -1.84843   -43.75806    -1.00382    -0.00000    -0.00000    -0.09586
  largest force 47.0 meV/Å
point 2
DAV:  13    -0.184825871407E+03   -0.10350E-05   -0.43015E-07  2000   0.300E-02
   1 F= -.18482587E+03 E0= -.18482587E+03  d E =-.855717E-11
  in kB      -3.08442   -45.61060    -3.15812    -0.00000    -0.00000    -0.18880
  largest force 7.3 meV/Å
```

The last point's cell, positions and forces are:

```
  volume of cell :      281.46
      direct lattice vectors                 reciprocal lattice vectors
    -0.000000000  3.184071000  0.000000000     0.026056441  0.314063348  0.000098265
    -0.017372314  0.000000000  4.606543956    -0.000094935 -0.000000000  0.217082125
    19.189081967 -1.592035500  0.008391800     0.052112881 -0.000000000  0.000196529

 POSITION                                       TOTAL-FORCE (eV/Angst)
 -----------------------------------------------------------------------------------
      9.84694      0.00000      4.34124        -0.000627     -0.000000     -0.000193
      8.08341      1.59204      2.03229        -0.004241     -0.000000     -0.000406
     10.97796      1.59204      2.22329         0.000302     -0.000000     -0.002841
      6.99165      0.00000      4.53986        -0.000535     -0.000000     -0.002332
      4.81296      1.59204      4.37550        -0.001413      0.000000      0.001389
      0.39133      1.59204      4.31658         0.000795     -0.000000     -0.000123
     17.86552      0.00000      2.49117         0.000134      0.000000      0.001390
     15.06537      0.00000      4.34292         0.003250     -0.000000     -0.000463
      5.48533      0.00000      2.10601        -0.005800      0.000000      0.000248
      2.63283      0.00000      0.18438         0.000938      0.000000      0.001264
     17.34935      1.59204      0.18228         0.001495      0.000000      0.000585
     12.52175      1.59204      4.37325         0.003859     -0.000000     -0.000496
     13.38351     -0.00000      2.48653         0.000645      0.000000      0.000762
      3.18321      1.59204      2.48114        -0.002686      0.000000      0.001034
      0.92255      0.00000      2.01897        -0.000376     -0.000000     -0.000154
     15.64314      1.59204      2.02136         0.000910     -0.000000     -0.000346
      1.78504      1.59204      1.10302         0.003582      0.000000      0.001802
     16.48615     -0.00000      1.10044        -0.002912     -0.000000     -0.000425
      4.01646      0.00000      3.42582         0.006679     -0.000000     -0.000971
     18.72191      1.59204      3.40861         0.000256     -0.000000     -0.000708
     14.25089      1.59204      3.38084        -0.006933      0.000000      0.002343
      6.32482      1.59204      1.09970         0.004378     -0.000000     -0.000970
      9.61495      1.59204      0.79599         0.002215      0.000000      0.000914
     11.59798      0.00000      3.42842        -0.003513     -0.000000     -0.001700
      8.33426     -0.00000      3.08802        -0.000403      0.000000      0.000397
 -----------------------------------------------------------------------------------
    total drift:                               -0.015985      0.000050      0.017579
```

The levels, in eV, are:

```
on the mesh  k = 0.0000 0.0000 0.0000  highest filled 1.4343  lowest empty 4.0652
```

The gap is 4.0652 − 1.4343 = 2.6309 eV.

Step 2:

```
point 1
DAV:  11    -0.184499143397E+03   -0.10730E-05   -0.80270E-06  3440   0.561E-02
   1 F= -.18449914E+03 E0= -.18449914E+03  d E =-.577485E-11
  in kB      -2.14015   -83.18927    -1.48085    -0.00000    -0.00000    -0.09265
  largest force 53.8 meV/Å
point 2
DAV:  15    -0.184500453874E+03    0.11249E-05   -0.21694E-06  2200   0.193E-02
   1 F= -.18450045E+03 E0= -.18450045E+03  d E =-.198146E-25
  in kB      -3.19178   -84.47030    -3.03807    -0.00000    -0.00000    -0.24083
  largest force 14.7 meV/Å
point 3
DAV:   7    -0.184500560533E+03   -0.50240E-06   -0.45237E-06  2984   0.251E-02
   1 F= -.18450056E+03 E0= -.18450056E+03  d E =-.104659E-25
  in kB      -3.10965   -84.62521    -3.17427    -0.00000    -0.00000    -0.19723
  largest force 12.5 meV/Å
point 4
DAV:  15    -0.184450551683E+03    0.12266E-06   -0.63802E-06  2856   0.435E-02
   1 F= -.18445055E+03 E0= -.18445055E+03  d E =-.671395E-16
  in kB      -2.56306   -86.15365    -5.74019    -0.00000    -0.00000     1.23319
  largest force 276.6 meV/Å
point 5
DAV:  15    -0.184500260210E+03   -0.79459E-06   -0.47831E-06  3008   0.294E-02
   1 F= -.18450026E+03 E0= -.18450026E+03  d E =-.775219E-27
  in kB      -2.86162   -84.49288    -2.97807    -0.00000    -0.00000    -0.10526
  largest force 19.6 meV/Å
point 6
DAV:  10    -0.184500486940E+03   -0.73684E-06   -0.25427E-06  2352   0.191E-02
   1 F= -.18450049E+03 E0= -.18450049E+03  d E =-.164757E-26
  in kB      -2.92438   -84.46701    -3.01592    -0.00000    -0.00000    -0.14580
  largest force 8.3 meV/Å
```

The last point's cell, positions and forces are:

```
  volume of cell :      284.28
      direct lattice vectors                 reciprocal lattice vectors
     0.000000004  3.279593100  0.000000000     0.026267884  0.304915875  0.000083143
    -0.014414188 -0.000000000  4.553941285    -0.000231503 -0.000000000  0.219589275
    19.034587838 -1.639796575  0.020067261     0.052535767 -0.000000000  0.000166287

 POSITION                                       TOTAL-FORCE (eV/Angst)
 -----------------------------------------------------------------------------------
      9.76517     -0.00000      4.30096        -0.000033      0.000000      0.000832
      8.02356      1.63980      2.01919         0.001061     -0.000000      0.000758
     10.89183      1.63980      2.20665        -0.000932      0.000000      0.001704
      6.93107     -0.00000      4.49318         0.001860     -0.000000      0.001775
      4.77865      1.63980      4.32693         0.001757     -0.000000      0.000007
      0.38810      1.63980      4.27304         0.001041     -0.000000     -0.002430
     17.72745     -0.00000      2.48286        -0.002537      0.000000      0.002065
     14.93925     -0.00000      4.30876         0.000234     -0.000000     -0.001569
      5.44749     -0.00000      2.07341         0.008231     -0.000000      0.001312
      2.61645     -0.00000      0.19259        -0.005686      0.000000     -0.003697
     17.20295      1.63980      0.19972         0.000824     -0.000000      0.001104
     12.40772      1.63980      4.32737        -0.003292      0.000000      0.000095
     13.27929     -0.00000      2.46895        -0.000418      0.000000     -0.000356
      3.16572      1.63980      2.46323         0.000181     -0.000000      0.000908
      0.92328     -0.00000      2.00014        -0.000873      0.000000     -0.000408
     15.51909      1.63980      2.01538        -0.001902      0.000000     -0.001428
      1.77699      1.63980      1.09618        -0.001211      0.000000      0.000139
     16.35157     -0.00000      1.10726         0.001995     -0.000000     -0.000671
      3.99521     -0.00000      3.39011        -0.003249      0.000000     -0.000316
     18.57460      1.63980      3.38808         0.001474     -0.000000      0.000529
     14.13187      1.63980      3.36465         0.002385     -0.000000      0.000776
      6.27632      1.63980      1.08640        -0.002090      0.000000      0.000612
      9.55432      1.63980      0.75661        -0.000286      0.000000      0.000138
     11.50540     -0.00000      3.38178         0.002348     -0.000000     -0.001920
      8.25340     -0.00000      3.02313        -0.000882      0.000000      0.000042
 -----------------------------------------------------------------------------------
    total drift:                                0.001250      0.000134      0.000475
```

The levels, in eV, are:

```
on the mesh  k = 0.0000 0.0000 0.0000  highest filled 1.2225  lowest empty 3.9512
```

The gap is 3.9512 − 1.2225 = 2.7287 eV.

Step 3:

```
point 1
DAV:  11    -0.183972270471E+03   -0.63176E-06   -0.20733E-06  2376   0.188E-02
   1 F= -.18397227E+03 E0= -.18397227E+03  d E =-.895014E-16
  in kB      -1.78598  -118.97527    -1.39505    -0.00000    -0.00000     0.03186
  largest force 49.5 meV/Å
point 2
DAV:  13    -0.183973826304E+03   -0.28846E-07   -0.60340E-07  2360   0.740E-02
   1 F= -.18397383E+03 E0= -.18397383E+03  d E =-.498437E-25
  in kB      -3.30257  -120.46183    -3.31098    -0.00000    -0.00000    -0.28599
  largest force 9.0 meV/Å
```

The last point's cell, positions and forces are:

```
  volume of cell :      287.31
      direct lattice vectors                 reciprocal lattice vectors
     0.000000004  3.377980900  0.000000000     0.026465793  0.296034830  0.000090134
    -0.015332462  0.000000000  4.502011747    -0.000182106 -0.000000000  0.222122301
    18.892258493 -1.688990475  0.015488700     0.052931586 -0.000000000  0.000180269

 POSITION                                       TOTAL-FORCE (eV/Angst)
 -----------------------------------------------------------------------------------
      9.68473     -0.00000      4.26995        -0.000650      0.000000      0.005257
      7.96496      1.68899      2.01327         0.001542     -0.000000      0.002649
     10.80324      1.68899      2.19924        -0.002142      0.000000      0.005077
      6.87217     -0.00000      4.45160         0.001384     -0.000000      0.003320
      4.74396      1.68899      4.28222         0.001529     -0.000000      0.001816
      0.38624      1.68899      4.21873        -0.002042      0.000000     -0.000576
     17.59475     -0.00000      2.45063        -0.001365      0.000000     -0.001339
     14.82534     -0.00000      4.24246         0.000317     -0.000000     -0.004161
      5.42570     -0.00000      2.05188        -0.006942      0.000000      0.000168
      2.59820     -0.00000      0.18369         0.002828     -0.000000      0.000667
     17.07325      1.68899      0.19415         0.000215     -0.000000      0.000389
     12.30721      1.68899      4.28277         0.002399     -0.000000      0.001528
     13.16354     -0.00000      2.43634        -0.003036      0.000000      0.004018
      3.15792      1.68899      2.42987        -0.001010      0.000000      0.001582
      0.92495     -0.00000      1.97359        -0.001853      0.000000     -0.000702
     15.39220      1.68899      1.97796        -0.000274      0.000000     -0.005562
      1.77085      1.68899      1.07982         0.005189     -0.000000     -0.002364
     16.22580     -0.00000      1.08744        -0.001713      0.000000     -0.001182
      3.97696     -0.00000      3.34929         0.006740     -0.000000      0.000658
     18.43798      1.68899      3.34274        -0.001790      0.000000      0.004798
     14.01498      1.68899      3.32337        -0.007108      0.000000      0.001314
      6.23347      1.68899      1.07402         0.007302     -0.000000      0.004790
      9.49468      1.68899      0.72616         0.002225     -0.000000     -0.008745
     11.41290     -0.00000      3.34698        -0.001735      0.000000     -0.008029
      8.17337     -0.00000      2.96642        -0.000010      0.000000     -0.005372
 -----------------------------------------------------------------------------------
    total drift:                               -0.013126     -0.000042     -0.013650
```

The levels, in eV, are:

```
on the mesh  k = 0.0000 0.0000 0.0000  highest filled 1.0051  lowest empty 3.8303
```

The gap is 3.8303 − 1.0051 = 2.8252 eV.

Step 4:

```
point 1
DAV:  11    -0.183263192013E+03   -0.85319E-06   -0.78405E-06  3200   0.537E-02
   1 F= -.18326319E+03 E0= -.18326319E+03  d E =-.512310E-21
  in kB      -2.03705  -150.41304    -1.88626    -0.00000    -0.00000    -0.09756
  largest force 39.9 meV/Å
point 2
DAV:  13    -0.183264084748E+03   -0.11260E-05   -0.13990E-06  1920   0.202E-02
   1 F= -.18326408E+03 E0= -.18326408E+03  d E =-.432268E-18
  in kB      -3.24844  -151.37168    -3.29343    -0.00000    -0.00000    -0.19685
  largest force 6.5 meV/Å
```

The last point's cell, positions and forces are:

```
  volume of cell :      290.32
      direct lattice vectors                 reciprocal lattice vectors
     0.000000005  3.479320300  0.000000000     0.026633791  0.287412458  0.000097979
    -0.016351018 -0.000000000  4.444742987    -0.000127283 -0.000000000  0.224984419
    18.773105743 -1.739660175  0.010620746     0.053267580 -0.000000000  0.000195957

 POSITION                                       TOTAL-FORCE (eV/Angst)
 -----------------------------------------------------------------------------------
      9.62090     -0.00000      4.22751        -0.000489      0.000000     -0.000742
      7.92018      1.73966      1.99569         0.002747     -0.000000      0.001715
     10.72698      1.73966      2.18533         0.000309     -0.000000      0.000191
      6.82856     -0.00000      4.39324        -0.001889      0.000000      0.001967
      4.72549      1.73966      4.22774        -0.004049      0.000000     -0.000128
      0.38624      1.73966      4.16311         0.003111     -0.000000     -0.002985
     17.47588     -0.00000      2.42099        -0.001266      0.000000      0.003956
     14.72670     -0.00000      4.17331         0.005359     -0.000000     -0.003712
      5.39823     -0.00000      2.01489        -0.005889      0.000000     -0.001017
      2.59546     -0.00000      0.18893        -0.000472      0.000000      0.002388
     16.96209      1.73966      0.19211         0.003026     -0.000000      0.001657
     12.22223      1.73966      4.23775         0.002703     -0.000000     -0.002593
     13.06058     -0.00000      2.39879         0.002170     -0.000000      0.000652
      3.14241      1.73966      2.40792        -0.004555      0.000000      0.003300
      0.91823     -0.00000      1.94462        -0.000322      0.000000     -0.001498
     15.27615      1.73966      1.93901         0.000038     -0.000000     -0.000740
      1.76805      1.73966      1.06632         0.000599     -0.000000      0.000200
     16.11578     -0.00000      1.06936         0.000311     -0.000000      0.000327
      3.96671     -0.00000      3.30860         0.001877     -0.000000     -0.000509
     18.32128      1.73966      3.29828         0.001017     -0.000000     -0.000490
     13.91279      1.73966      3.28280        -0.003305      0.000000      0.002276
      6.20455      1.73966      1.05668        -0.000492      0.000000     -0.003459
      9.45269      1.73966      0.68773         0.004326     -0.000000     -0.000048
     11.33576     -0.00000      3.30470        -0.000527      0.000000     -0.000755
      8.11226     -0.00000      2.89806        -0.004338      0.000000      0.000048
 -----------------------------------------------------------------------------------
    total drift:                               -0.005109     -0.000219     -0.002936
```

The levels, in eV, are:

```
on the mesh  k = 0.0000 0.0000 0.0000  highest filled 0.7923  lowest empty 3.6842
```

The gap is 3.6842 − 0.7923 = 2.8919 eV.

Step 5:

```
point 1
DAV:  13    -0.182388334969E+03   -0.49656E-06   -0.23949E-07  2016   0.176E-02
   1 F= -.18238833E+03 E0= -.18238833E+03  d E =-.855099E-27
  in kB      -1.54288  -176.55305    -1.25870    -0.00000    -0.00000     0.06805
  largest force 39.0 meV/Å
point 2
DAV:  10    -0.182389736800E+03   -0.11858E-05   -0.63645E-07  1992   0.154E-02
   1 F= -.18238974E+03 E0= -.18238974E+03  d E =-.157644E-21
  in kB      -2.80683  -177.27083    -2.64944    -0.00000    -0.00000    -0.11517
  largest force 7.1 meV/Å
```

The last point's cell, positions and forces are:

```
  volume of cell :      293.53
      direct lattice vectors                 reciprocal lattice vectors
     0.000000005  3.583699900  0.000000000     0.026747164  0.279041222  0.000129422
    -0.021201399 -0.000000000  4.381609503     0.000125340 -0.000000000  0.228227243
    18.693620334 -1.791849975 -0.010266333     0.053494328 -0.000000000  0.000258844

 POSITION                                       TOTAL-FORCE (eV/Angst)
 -----------------------------------------------------------------------------------
      9.57712     -0.00000      4.17679         0.000308     -0.000000      0.001504
      7.89060      1.79185      1.97449        -0.002711      0.000000      0.001102
     10.67032      1.79185      2.16638        -0.001524      0.000000      0.001246
      6.79761     -0.00000      4.32939         0.001785     -0.000000     -0.000067
      4.71431      1.79185      4.17299         0.002537     -0.000000     -0.002581
      0.39137      1.79185      4.09234         0.000458     -0.000000     -0.001248
     17.38446     -0.00000      2.37018        -0.000140      0.000000      0.000822
     14.66421     -0.00000      4.06328        -0.001611      0.000000     -0.001321
      5.37941     -0.00000      1.97977        -0.002275      0.000000     -0.002768
      2.60117     -0.00000      0.19509        -0.000196      0.000000     -0.001304
     16.89298      1.79185      0.17169         0.000908     -0.000000      0.000751
     12.17160      1.79185      4.18207         0.003162     -0.000000      0.002295
     12.97052     -0.00000      2.33686        -0.000814      0.000000      0.003444
      3.12815      1.79185      2.38498        -0.000770      0.000000      0.000640
      0.90726     -0.00000      1.90604         0.000259     -0.000000     -0.000075
     15.17704      1.79185      1.86307         0.005150     -0.000000      0.004761
      1.76886      1.79185      1.04911        -0.000805      0.000000      0.000170
     16.03683     -0.00000      1.02534        -0.001144      0.000000     -0.000800
      3.96252     -0.00000      3.26656         0.001118     -0.000000     -0.000218
     18.24187      1.79185      3.22898        -0.001800      0.000000      0.000852
     13.83548      1.79185      3.21343        -0.005991      0.000000     -0.003835
      6.18816      1.79185      1.04390        -0.001557      0.000000     -0.002320
      9.42791      1.79185      0.65147         0.001743     -0.000000      0.003906
     11.28065     -0.00000      3.25776        -0.000139      0.000000     -0.002739
      8.06726     -0.00000      2.82985         0.004049     -0.000000     -0.002217
 -----------------------------------------------------------------------------------
    total drift:                               -0.006574     -0.000476      0.014869
```

The levels, in eV, are:

```
on the mesh  k = 0.0000 0.0000 0.0000  highest filled 0.6700  lowest empty 3.5165
```

The gap is 3.5165 − 0.6700 = 2.8465 eV.

Step 6:

```
point 1
DAV:  12    -0.181344597698E+03   -0.70302E-06   -0.45057E-07  2016   0.119E-02
   1 F= -.18134460E+03 E0= -.18134460E+03  d E =-.188645E-21
  in kB     -20.57459  -205.87047   -19.97898    -0.00000    -0.00000     0.36479
  largest force 189.2 meV/Å
point 2
DAV:  12    -0.181381063005E+03   -0.36699E-06   -0.12969E-06  2304   0.252E-02
   1 F= -.18138106E+03 E0= -.18138106E+03  d E =-.354250E-19
  in kB      -2.88006  -197.31383    -3.61386    -0.00000    -0.00000    -0.19685
  largest force 16.7 meV/Å
point 3
DAV:  12    -0.181381515234E+03   -0.12989E-06   -0.26251E-06  2480   0.176E-02
   1 F= -.18138152E+03 E0= -.18138152E+03  d E =-.194795E-21
  in kB      -2.51419  -196.54194    -2.88535    -0.00000    -0.00000    -0.22620
  largest force 9.5 meV/Å
point 4
DAV:  11    -0.181381624168E+03    0.28253E-07   -0.48353E-07  1992   0.385E-02
   1 F= -.18138162E+03 E0= -.18138162E+03  d E =-.115068E-18
  in kB      -2.70209  -196.34689    -2.63897    -0.00000    -0.00000    -0.20377
  largest force 7.9 meV/Å
point 5
DAV:  12    -0.181381043157E+03    0.68814E-06   -0.17040E-06  2248   0.285E-02
   1 F= -.18138104E+03 E0= -.18138104E+03  d E =-.262052E-19
  in kB      -3.09349  -195.77337    -2.57102    -0.00000    -0.00000    -0.14028
  largest force 23.2 meV/Å
point 6
DAV:  12    -0.181381696466E+03    0.91200E-06   -0.85721E-07  1992   0.267E-02
   1 F= -.18138170E+03 E0= -.18138170E+03  d E =-.276679E-21
  in kB      -3.00680  -196.42127    -2.93678    -0.00000    -0.00000    -0.19740
  largest force 9.0 meV/Å
point 7
DAV:  12    -0.181381733221E+03   -0.92405E-09   -0.48458E-07  1784   0.137E-02
   1 F= -.18138173E+03 E0= -.18138173E+03  d E =-.260572E-21
  in kB      -2.74191  -196.33284    -2.70556    -0.00000    -0.00000    -0.17424
  largest force 2.7 meV/Å
```

The last point's cell, positions and forces are:

```
  volume of cell :      296.68
      direct lattice vectors                 reciprocal lattice vectors
     0.000000005  3.691210900  0.000000000     0.026730602  0.270913808  0.000172397
    -0.027712236  0.000000000  4.296861342     0.000470161 -0.000000000  0.232731045
    18.705396876 -1.845605475 -0.037788462     0.053461204 -0.000000000  0.000344793

 POSITION                                       TOTAL-FORCE (eV/Angst)
 -----------------------------------------------------------------------------------
      9.58115     -0.00000      4.10723        -0.000487      0.000000     -0.002609
      7.90292      1.84561      1.94140        -0.001053      0.000000     -0.002044
     10.65516      1.84561      2.14446        -0.000104      0.000000     -0.001125
      6.81539     -0.00000      4.24238        -0.001329      0.000000     -0.001584
      4.74511      1.84561      4.08474        -0.001286      0.000000      0.000780
      0.40603      1.84561      3.98928         0.001627     -0.000000      0.000943
     17.36185     -0.00000      2.30948         0.000490     -0.000000     -0.000480
     14.66953     -0.00000      3.91765         0.000795     -0.000000      0.000866
      5.38363     -0.00000      1.92443        -0.001330      0.000000      0.000124
      2.63391     -0.00000      0.20826         0.000811     -0.000000     -0.000563
     16.91202      1.84561      0.15324         0.000708     -0.000000     -0.000336
     12.18375      1.84561      4.11550        -0.000332      0.000000     -0.000738
     12.92579     -0.00000      2.25634         0.000665     -0.000000      0.001531
      3.12113      1.84561      2.35680        -0.000486      0.000000     -0.000300
      0.88765     -0.00000      1.84541        -0.000253      0.000000      0.000629
     15.13488      1.84561      1.76250        -0.000427      0.000000      0.001268
      1.77838      1.84561      1.02443         0.000236     -0.000000      0.000619
     16.02887     -0.00000      0.96807        -0.000369      0.000000     -0.000034
      3.98318     -0.00000      3.20742         0.000685     -0.000000      0.000639
     18.24771      1.84561      3.13652        -0.000176      0.000000      0.000259
     13.81339      1.84561      3.11870        -0.000601      0.000000     -0.000907
      6.21354      1.84561      1.02178         0.001163     -0.000000      0.000205
      9.44660      1.84561      0.61032         0.000329     -0.000000      0.000626
     11.27677     -0.00000      3.20231         0.000309     -0.000000     -0.000438
      8.07228     -0.00000      2.74358         0.000416     -0.000000      0.002668
 -----------------------------------------------------------------------------------
    total drift:                               -0.020721      0.000196     -0.001247
```

The levels, in eV, are:

```
on the mesh  k = 0.0000 0.0000 0.0000  highest filled 0.5254  lowest empty 3.3442
```

The gap is 3.3442 − 0.5254 = 2.8188 eV.

Step 7:

```
point 1
DAV:  10    -0.180236771542E+03    0.10855E-05   -0.44653E-06  3064   0.546E-02
   1 F= -.18023677E+03 E0= -.18023677E+03  d E =-.124146E-20
  in kB     -19.55753  -218.95611   -19.78625    -0.00000     0.00000     0.40986
  largest force 192.7 meV/Å
point 2
DAV:  12    -0.180274173338E+03   -0.54904E-06   -0.47934E-06  3000   0.274E-02
   1 F= -.18027417E+03 E0= -.18027417E+03  d E =-.151808E-17
  in kB      -3.08351  -211.26957    -5.85467     0.00000     0.00000    -0.34241
  largest force 23.7 meV/Å
point 3
DAV:  12    -0.180283698602E+03   -0.11098E-05   -0.38765E-06  3280   0.491E-02
   1 F= -.18028370E+03 E0= -.18028370E+03  d E =-.855542E-16
  in kB      -0.79062  -206.86289    -2.70643     0.00000     0.00000    -0.52105
  largest force 47.9 meV/Å
point 4
DAV:  14    -0.180292170621E+03    0.34811E-06   -0.10690E-06  2360   0.344E-02
   1 F= -.18029217E+03 E0= -.18029217E+03  d E =-.104438E-11
  in kB      -1.60821  -202.76707    -2.39159     0.00000     0.00000    -0.38120
  largest force 63.3 meV/Å
point 5
DAV:  14    -0.180301971433E+03    0.75571E-06   -0.76451E-07  2024   0.159E-02
   1 F= -.18030197E+03 E0= -.18030197E+03  d E =-.293695E-30
  in kB      -2.60239  -197.97003    -3.09651     0.00000     0.00000    -0.04301
  largest force 63.8 meV/Å
point 6
DAV:  13    -0.180315289403E+03    0.43084E-06   -0.20194E-06  2320   0.281E-02
   1 F= -.18031529E+03 E0= -.18031529E+03  d E =-.120643E-21
  in kB      -4.32509  -192.39374    -5.29498    -0.00000     0.00000     0.06897
  largest force 43.7 meV/Å
point 7
DAV:  13    -0.180331867647E+03   -0.99094E-06   -0.22588E-06  2448   0.294E-02
   1 F= -.18033187E+03 E0= -.18033187E+03  d E =-.222259E-16
  in kB      -4.69217  -185.29465    -6.64408    -0.00000     0.00000    -0.03087
  largest force 45.0 meV/Å
point 8
DAV:  11    -0.180354477390E+03   -0.11045E-05   -0.87109E-06  4008   0.410E-02
   1 F= -.18035448E+03 E0= -.18035448E+03  d E =-.187211E-12
  in kB      -3.70502  -177.03198    -6.80701    -0.00000     0.00000    -0.10483
  largest force 58.0 meV/Å
point 9
DAV:  11    -0.180390695885E+03    0.96575E-06   -0.63202E-06  3592   0.761E-02
   1 F= -.18039070E+03 E0= -.18039070E+03  d E =-.667102E-21
  in kB      -2.99972  -166.42502    -7.88402     0.00000     0.00000    -0.45310
  largest force 91.1 meV/Å
point 10
DAV:  12    -0.180436924551E+03    0.58148E-06   -0.42409E-06  2896   0.265E-02
   1 F= -.18043692E+03 E0= -.18043692E+03  d E =-.483842E-18
  in kB      -2.58736  -155.97848    -9.28361     0.00000     0.00000    -0.54673
  largest force 123.8 meV/Å
point 11
DAV:  12    -0.180500586178E+03    0.29911E-07   -0.19402E-06  2232   0.265E-02
   1 F= -.18050059E+03 E0= -.18050059E+03  d E =-.699459E-14
  in kB      -2.42865  -144.20180   -10.37089     0.00000     0.00000    -0.60557
  largest force 168.7 meV/Å
point 12
DAV:  14    -0.180592922151E+03   -0.11525E-07   -0.96713E-07  2096   0.151E-02
   1 F= -.18059292E+03 E0= -.18059292E+03  d E =-.863384E-11
  in kB      -2.67213  -130.27270   -11.71404     0.00000     0.00000    -0.47668
  largest force 240.6 meV/Å
point 13
DAV:  14    -0.180719766622E+03    0.33165E-06   -0.89513E-07  2072   0.193E-02
   1 F= -.18071977E+03 E0= -.18071977E+03  d E =-.110334E-15
  in kB      -2.27630  -114.10330   -11.31851    -0.00000     0.00000     0.20684
  largest force 327.6 meV/Å
point 14
DAV:  11    -0.180865254081E+03    0.47630E-06   -0.13085E-06  2368   0.627E-02
   1 F= -.18086525E+03 E0= -.18086525E+03  d E =-.509987E-17
  in kB      -1.00774   -97.49442    -7.99456    -0.00000     0.00000     1.83426
  largest force 459.9 meV/Å
point 15
DAV:  16    -0.181089845419E+03    0.27093E-06   -0.39927E-06  2776   0.224E-02
   1 F= -.18108985E+03 E0= -.18108985E+03  d E =-.193769E-15
  in kB       1.45064   -83.15085    -5.05845    -0.00000     0.00000     3.63357
  largest force 586.6 meV/Å
point 16
DAV:  15    -0.181363949538E+03   -0.10599E-06   -0.10911E-05  3728   0.795E-02
   1 F= -.18136395E+03 E0= -.18136395E+03  d E =-.259376E-22
  in kB       6.38280   -74.24250   -15.35949     0.00000     0.00000    -0.08411
  largest force 941.9 meV/Å
point 17
DAV:  16    -0.181569406585E+03   -0.21308E-07   -0.66572E-06  3256   0.242E-02
   1 F= -.18156941E+03 E0= -.18156941E+03  d E =-.418281E-33
  in kB      14.98233   -61.11905     6.00759     0.00000    -0.00000     1.35411
  largest force 725.4 meV/Å
point 18
DAV:  16    -0.181488801979E+03    0.63283E-06   -0.89113E-07  2144   0.197E-02
   1 F= -.18148880E+03 E0= -.18148880E+03  d E =-.480168E-31
  in kB      -1.33526   -59.74159   -11.35725     0.00000     0.00000   -10.93457
  largest force 1397.9 meV/Å
point 19
DAV:  18    -0.181569408610E+03   -0.26619E-06   -0.36649E-06  2816   0.315E-02
   1 F= -.18156941E+03 E0= -.18156941E+03  d E =-.406617E-33
  in kB      15.10104   -61.00265     6.12294     0.00000    -0.00000     1.35272
  largest force 725.1 meV/Å
```

The last point's cell, positions and forces are:

```
  volume of cell :      261.97
      direct lattice vectors                 reciprocal lattice vectors
     0.000000000  3.801947200  0.000000000     0.024459925  0.263023116  0.001369833
    -0.188772466 -0.000000000  3.370746194     0.010439614 -0.000000000  0.297254867
    20.481884603 -1.900973600 -0.719325348     0.048919849 -0.000000000  0.002739667

 POSITION                                       TOTAL-FORCE (eV/Angst)
 -----------------------------------------------------------------------------------
     10.57726      0.00000     -0.06706        -0.013843     -0.000000      0.124422
      8.68197      1.90097      1.53826        -0.079288      0.000000     -0.031536
     11.60826      1.90097      1.84191         0.035988     -0.000000      0.348568
      7.74014      0.00000     -0.06782        -0.140573     -0.000000      0.002167
      5.28249      1.90097      2.84817        -0.418135      0.000000     -0.336829
      0.25428      1.90097      2.60230        -0.321995      0.000000     -0.103749
     18.27342      0.00000      1.42266        -0.131716      0.000000     -0.288525
     15.71059      0.00000      1.76923        -0.102657      0.000000     -0.209550
      5.76619     -0.00000      1.23650         0.187003      0.000000     -0.127762
      3.34001     -0.00000      0.61180        -0.072546     -0.000000      0.327484
     18.92271      1.90097     -0.24960         0.057725      0.000000     -0.374211
     14.02946      1.90097     -0.41934         0.163175      0.000000     -0.193733
     13.32874     -0.00000      1.07535         0.168598     -0.000000      0.583793
      2.79698      1.90097      2.30281        -0.008516     -0.000000      0.151024
      0.88624     -0.00000      0.97695         0.478595      0.000000     -0.254125
     16.48138      1.90097      0.09335         0.357643      0.000000     -0.128092
      1.86369      1.90097      0.61909        -0.052871      0.000000     -0.067934
     17.39394      0.00000     -0.33023        -0.053873     -0.000000      0.513002
      4.27768     -0.00000      2.43193         0.209537     -0.000000      0.095528
     19.81936      1.90097      1.46334         0.170394     -0.000000      0.614745
     14.91408      1.90097      1.32231        -0.214957     -0.000000      0.178796
      6.86249      1.90097      0.78396         0.316713     -0.000000      0.252336
     10.31637      1.90097      0.31769        -0.174107      0.000000     -0.159154
     12.27779     -0.00000      2.73987        -0.131971      0.000000     -0.712996
      8.95822     -0.00000      1.89865        -0.228321      0.000000     -0.203673
 -----------------------------------------------------------------------------------
    total drift:                               -0.007515     -0.002268      0.010033
```

The levels, in eV, are:

```
on the mesh  k = 0.5000 0.5000 0.0000  highest filled 2.3040  lowest empty 9.1763
on the mesh  k = 0.0000 0.0000 0.0000  highest filled 2.0099  lowest empty 5.1325
```

The gap is 5.1325 − 2.3040 = 2.8285 eV.

The table follows the longest of each kind of bond that the unstrained crystal has, which are the contacts within 1.2 times an atom's nearest distance and under 1 Å longer than the sum of the covalent radii, or else under 1.1 times that sum, counting only a cation's distances to anions. Together, the steps are:

| strain (%) | stress (GPa) | energy (meV/atom) | volume (Å³/atom) | space group | gap on the mesh (eV) | longest Mg–F (Å) | longest Zn–F (Å) | longest Zn–O (Å) |
| --- | --- | --- | --- | --- | --- | --- | --- | --- |
| 0.00 | 0.017 | 0.00 | 11.140 | Cm | 2.542 | 2.009 | 2.076 | 1.997 |
| 3.00 | 4.280 | 4.49 | 11.258 | Cm | 2.631 | 2.031 | 2.091 | 1.991 |
| 6.09 | 8.169 | 17.50 | 11.371 | Cm | 2.729 | 2.058 | 2.110 | 1.984 |
| 9.27 | 11.771 | 38.57 | 11.492 | Cm | 2.825 | 2.090 | 2.132 | 1.999 |
| 12.55 | 14.865 | 66.96 | 11.613 | Cm | 2.892 | 2.129 | 2.164 | 2.015 |
| 15.93 | 17.458 | 101.93 | 11.741 | Cm | 2.846 | 2.174 | 2.204 | 2.028 |
| 19.41 | 19.367 | 142.25 | 11.867 | Cm | 2.819 | 2.222 | 2.250 | 2.038 |
| 22.99 | 5.798 | 134.75 | 10.479 | Cm | 2.829 | 2.488 | 2.470 | 2.040 |

At step 7 the atoms were still moving when the relaxation stopped, with a force of 725 meV/Å, so that row is no relaxed state. In the relaxed steps the other five stresses stay within 0.034 GPa of the unstrained cell's. The first step's rise in stress over its strain is 142.1 GPa, where the elastic tensor, calculated separately, gives 149.1 for a very small one. The work of a step is the mean of stress times volume at its two ends, times its logarithmic strain, summed over the components. Up to step 6 that comes to 141.6 meV per atom, against a rise in energy of 142.3.

The stress was at its highest in the last relaxed step, and the next step did not settle, so that stress, 19.37 GPa at a strain of 19.4%, is only a lower bound on this path's strength.

### The shear on (1 0 0) along [0 1 0]

In Cartesian axes the plane's normal is (-1.00, 0.00, 0.00), and the side that it faces slides along (0.00, 1.00, 0.00). Each step adds a strain of 4% to the last cell.

Step 1:

```
point 1
DAV:  10    -0.184877594420E+03   -0.17755E-06   -0.66578E-06  3128   0.326E-02
   1 F= -.18487759E+03 E0= -.18487759E+03  d E =-.110270E-23
  in kB      -2.75894    -2.71897    -3.01076    14.41818    -0.17024    -0.08915
  largest force 34.2 meV/Å
point 2
DAV:  15    -0.184879876744E+03   -0.61623E-06   -0.44196E-07  1944   0.150E-02
   1 F= -.18487988E+03 E0= -.18487988E+03  d E =-.899770E-21
  in kB      -3.32461    -4.07290    -3.75008    15.94904     0.07985     0.30843
  largest force 30.8 meV/Å
point 3
DAV:  13    -0.184881916554E+03   -0.23661E-06   -0.18240E-06  2104   0.339E-02
   1 F= -.18488192E+03 E0= -.18488192E+03  d E =-.176946E-22
  in kB      -3.34867    -3.24057    -3.11632    16.15922     0.12808     0.03869
  largest force 22.9 meV/Å
point 4
DAV:  16    -0.184882216519E+03    0.38149E-06   -0.10445E-06  1776   0.175E-02
   1 F= -.18488222E+03 E0= -.18488222E+03  d E =-.334084E-22
  in kB      -3.10112    -3.08387    -3.14895    15.78118     0.10096    -0.15829
  largest force 20.2 meV/Å
point 5
DAV:  10    -0.184882285624E+03   -0.57463E-06   -0.20532E-06  2128   0.147E-02
   1 F= -.18488229E+03 E0= -.18488229E+03  d E =-.140000E-22
  in kB      -3.13525    -3.12396    -3.21673    15.97004     0.07532    -0.18838
  largest force 4.6 meV/Å
```

The last point's cell, positions and forces are:

```
  volume of cell :      278.41
      direct lattice vectors                 reciprocal lattice vectors
    -0.000000119  3.088045537  0.000403283     0.038817137  0.323829410  0.000101876
    -0.017325495  0.000609287  4.664695946    -0.000100539 -0.000027996  0.214375875
    19.327626256 -2.316787733  0.008761829     0.051739321 -0.000000023  0.000192169

 POSITION                                       TOTAL-FORCE (eV/Angst)
 -----------------------------------------------------------------------------------
      9.92095     -0.43974      4.37752         0.001062     -0.000573     -0.000607
      8.14234      1.26594      2.03671         0.001564     -0.000806      0.000513
     11.05071      1.00088      2.23403         0.001346     -0.001828      0.001189
      7.06050     -0.17354      4.57711        -0.000131      0.000216      0.000627
      4.85714      1.43003      4.42658        -0.000458      0.000182      0.000144
      0.40263      1.54806      4.37207        -0.000008      0.000381     -0.000207
     17.98188     -0.74246      2.52966        -0.000867      0.000481     -0.001333
     15.18058     -0.64565      4.40584        -0.000795     -0.000046     -0.001300
      5.51250     -0.15637      2.12954        -0.000369     -0.000093      0.002225
      2.65962     -0.05664      0.19088        -0.000979      0.000253      0.000002
     17.48408      0.83627      0.19132        -0.000367      0.000369     -0.000338
     12.62003      0.96782      4.43337         0.000444     -0.001323      0.000543
     13.47615     -0.61315      2.52201         0.000688     -0.000001     -0.000629
      3.19011      1.45378      2.51628         0.000062      0.000308     -0.000022
      0.91398     -0.03095      2.04422         0.000288      0.000221     -0.000683
     15.74932      0.86188      2.05348         0.000137      0.000419     -0.001015
      1.79395      1.49985      1.11937        -0.000530      0.000198     -0.000819
     16.60476     -0.69422      1.11914         0.000421      0.000082     -0.001107
      4.04101     -0.10278      3.46907        -0.000734     -0.000059     -0.000354
     18.85492      0.78847      3.45560         0.000559      0.000010      0.000369
     14.35733      0.91712      3.42517         0.000696      0.000056      0.000118
      6.37782      1.37750      1.10669         0.001252      0.002771      0.001558
      9.67044      1.10612      0.82727        -0.000582      0.002431     -0.002744
     11.67603     -0.56152      3.47456         0.000424     -0.004296      0.000578
      8.41894     -0.28132      3.14345        -0.003122      0.000645      0.003292
 -----------------------------------------------------------------------------------
    total drift:                                0.009182      0.008389     -0.009142
```

The levels, in eV, are:

```
on the mesh  k = 0.0000 0.0000 0.0000  highest filled 1.6057  lowest empty 4.1668
```

The gap is 4.1668 − 1.6057 = 2.5611 eV.

Step 2:

```
point 1
DAV:  12    -0.184700967287E+03   -0.24396E-07   -0.41834E-07  2208   0.860E-03
   1 F= -.18470097E+03 E0= -.18470097E+03  d E =-.972891E-11
  in kB      -2.59673    -2.40104    -2.63935    29.68177    -0.02966    -0.17151
  largest force 60.2 meV/Å
point 2
DAV:  11    -0.184705724295E+03    0.47535E-06   -0.17685E-06  2528   0.167E-02
   1 F= -.18470572E+03 E0= -.18470572E+03  d E =-.206648E-12
  in kB      -2.96537    -3.07482    -3.76774    30.23240     0.15610     0.70254
  largest force 62.0 meV/Å
point 3
DAV:  13    -0.184711060987E+03   -0.33455E-06   -0.74106E-07  1992   0.224E-02
   1 F= -.18471106E+03 E0= -.18471106E+03  d E =-.315957E-13
  in kB      -3.11632    -3.60565    -4.46873    30.92672     0.26403     1.02687
  largest force 93.5 meV/Å
point 4
DAV:  15    -0.184715796653E+03    0.20384E-06   -0.26776E-06  2592   0.225E-02
   1 F= -.18471580E+03 E0= -.18471580E+03  d E =-.405367E-12
  in kB      -3.90015    -4.10974    -4.67981    31.35277     0.30658     0.51524
  largest force 74.1 meV/Å
point 5
DAV:  16    -0.184717622228E+03   -0.52360E-06   -0.20601E-06  2232   0.123E-02
   1 F= -.18471762E+03 E0= -.18471762E+03  d E =-.333779E-11
  in kB      -3.01678    -3.01570    -3.15106    31.37847     0.27579    -0.00092
  largest force 23.3 meV/Å
point 6
DAV:  10    -0.184717877443E+03    0.49502E-06   -0.41443E-06  2864   0.299E-02
   1 F= -.18471788E+03 E0= -.18471788E+03  d E =-.342759E-33
  in kB      -2.68307    -2.76473    -2.73908    31.27268     0.24964    -0.14944
  largest force 8.4 meV/Å
```

The last point's cell, positions and forces are:

```
  volume of cell :      278.38
      direct lattice vectors                 reciprocal lattice vectors
    -0.000008322  3.079225836  0.000554973     0.051877194  0.324757060  0.000183191
    -0.021717848  0.000825290  4.687154768     0.000111483 -0.000038452  0.213349570
    19.288235428 -3.081126510 -0.010634080     0.051845222  0.000000097  0.000240224

 POSITION                                       TOTAL-FORCE (eV/Angst)
 -----------------------------------------------------------------------------------
      9.88769     -0.87862      4.40107         0.000699      0.000195      0.001725
      8.12963      0.98335      2.05066         0.000093     -0.000287      0.003272
     10.99790      0.44865      2.24421         0.001741     -0.000677     -0.000450
      7.06788     -0.34619      4.60177        -0.000135      0.000390      0.000760
      4.86496      1.31427      4.43872         0.000617      0.000147     -0.000377
      0.41099      1.55108      4.38018        -0.000049      0.000262     -0.000777
     17.93325     -1.47890      2.52323        -0.001352     -0.000244      0.000374
     15.14974     -1.28873      4.39222         0.002629      0.000612     -0.004816
      5.50003     -0.31118      2.13181         0.000183      0.000053      0.000367
      2.67130     -0.10930      0.19878        -0.001020      0.000275     -0.000504
     17.45758      0.12999      0.17364         0.000913      0.000082     -0.000415
     12.59038      0.38318      4.43845        -0.000316      0.000677      0.006520
     13.42465     -1.22660      2.51802        -0.002157     -0.000121     -0.000540
      3.17790      1.36176      2.53524        -0.000815      0.000073      0.000212
      0.90386     -0.05864      2.04186        -0.000488     -0.000297     -0.000367
     15.70127      0.17925      2.02718         0.000663     -0.000243      0.001424
      1.79379      1.45496      1.12169         0.000975     -0.000012      0.000423
     16.56725     -1.38362      1.09690         0.001256     -0.000642      0.001448
      4.03762     -0.20288      3.48501         0.000211     -0.000219      0.000140
     18.81449      0.03520      3.44716         0.000617     -0.000082     -0.000088
     14.31804      0.28700      3.41045         0.003721     -0.000122     -0.000931
      6.37880      1.20773      1.11272         0.001343     -0.000026     -0.001588
      9.62886      0.66682      0.83484        -0.001347      0.000006     -0.000644
     11.63040     -1.12978      3.49218        -0.006705     -0.000387     -0.005028
      8.41158     -0.56369      3.16389        -0.001278      0.000588     -0.000142
 -----------------------------------------------------------------------------------
    total drift:                               -0.013229     -0.003110     -0.021665
```

The levels, in eV, are:

```
on the mesh  k = 0.0000 0.0000 0.0000  highest filled 1.5761  lowest empty 4.1933
```

The gap is 4.1933 − 1.5761 = 2.6172 eV.

Step 3:

```
point 1
DAV:  11    -0.184438760719E+03    0.23419E-06   -0.77217E-06  3192   0.540E-02
   1 F= -.18443876E+03 E0= -.18443876E+03  d E =-.282663E-24
  in kB      -3.07450    -3.67728    -3.00390    44.18690     0.08791    -0.20496
  largest force 41.5 meV/Å
point 2
DAV:  11    -0.184442108171E+03    0.81546E-06   -0.12531E-06  2112   0.192E-02
   1 F= -.18444211E+03 E0= -.18444211E+03  d E =-.147699E-28
  in kB      -2.88762    -2.80773    -3.53205    45.27478     0.11644     0.31964
  largest force 40.4 meV/Å
point 3
DAV:  12    -0.184444484071E+03   -0.99500E-06   -0.75723E-07  2048   0.274E-02
   1 F= -.18444448E+03 E0= -.18444448E+03  d E =-.580257E-27
  in kB      -3.14805    -2.56319    -4.21068    45.88143     0.22376     0.68182
  largest force 53.3 meV/Å
point 4
DAV:  15    -0.184446886184E+03    0.89558E-06   -0.60989E-07  1872   0.145E-02
   1 F= -.18444689E+03 E0= -.18444689E+03  d E =-.266079E-26
  in kB      -3.32964    -2.68568    -3.81841    45.76942     0.31418     0.35050
  largest force 32.4 meV/Å
point 5
DAV:  16    -0.184448088260E+03   -0.43117E-07   -0.24599E-06  2360   0.126E-02
   1 F= -.18444809E+03 E0= -.18444809E+03  d E =-.673000E-23
  in kB      -3.51785    -3.04809    -2.74244    46.42153     0.35044    -0.35402
  largest force 30.8 meV/Å
point 6
DAV:  13    -0.184448625404E+03    0.16594E-06   -0.25632E-06  2256   0.206E-02
   1 F= -.18444863E+03 E0= -.18444863E+03  d E =-.200390E-24
  in kB      -2.33018    -2.25273    -2.06726    46.23720     0.32362    -0.21737
  largest force 9.4 meV/Å
point 7
DAV:  14    -0.184448421499E+03    0.77890E-06   -0.10367E-06  1888   0.144E-02
   1 F= -.18444842E+03 E0= -.18444842E+03  d E =-.500658E-25
  in kB      -3.68372    -3.95453    -4.17675    46.13897     0.28502    -0.05467
  largest force 17.8 meV/Å
point 8
DAV:   9    -0.184448563677E+03    0.27456E-06   -0.31006E-07  1872   0.177E-02
   1 F= -.18444856E+03 E0= -.18444856E+03  d E =-.430903E-24
  in kB      -3.27622    -3.34360    -3.50367    46.20356     0.30251    -0.09971
  largest force 8.3 meV/Å
point 9
DAV:  12    -0.184446133345E+03    0.20542E-06   -0.57362E-07  2104   0.159E-02
   1 F= -.18444613E+03 E0= -.18444613E+03  d E =-.146066E-19
  in kB      -1.96946    -0.76054    -0.24732    46.58820     0.42023    -0.52597
  largest force 70.1 meV/Å
point 10
DAV:  12    -0.184448674578E+03   -0.50124E-07   -0.14704E-06  2152   0.343E-02
   1 F= -.18444867E+03 E0= -.18444867E+03  d E =-.147904E-23
  in kB      -2.90424    -2.81136    -2.85340    46.19599     0.31871    -0.19143
  largest force 5.9 meV/Å
```

The last point's cell, positions and forces are:

```
  volume of cell :      278.07
      direct lattice vectors                 reciprocal lattice vectors
    -0.000013586  3.064705756  0.000336689     0.065072122  0.326295842  0.000412236
    -0.033117787  0.000642770  4.718921047     0.000638318 -0.000023278  0.211917331
    19.228013206 -3.834506666 -0.058338085     0.052008599  0.000000190  0.000365001

 POSITION                                       TOTAL-FORCE (eV/Angst)
 -----------------------------------------------------------------------------------
      9.84268     -1.30099      4.44448         0.000898     -0.000504     -0.000819
      8.10722      0.69871      2.07548         0.000838     -0.000399     -0.000593
     10.91413     -0.08945      2.27201         0.002458     -0.000214     -0.001153
      7.07792     -0.52737      4.63917        -0.001172     -0.000974     -0.001486
      4.87145      1.18972      4.44791        -0.002117      0.000552      0.000546
      0.42003      1.54834      4.37719        -0.001629      0.000729      0.001193
     17.84675     -2.21075      2.48963        -0.000568      0.000440     -0.000251
     15.11029     -1.91957      4.32726         0.000363     -0.000313      0.002655
      5.46827     -0.47027      2.12626        -0.000492     -0.001070      0.001184
      2.68685     -0.16610      0.20714        -0.002093      0.001137      0.000006
     17.42163     -0.57117      0.12322        -0.001433      0.000253      0.001639
     12.56097     -0.19221      4.44499         0.003381      0.000190     -0.000561
     13.33191     -1.82775      2.49334         0.005796      0.000237      0.001279
      3.14749      1.26056      2.56037        -0.001164      0.000761     -0.001716
      0.87735     -0.09161      2.02497        -0.001543      0.000585      0.000207
     15.61692     -0.49865      1.94649         0.000685      0.000088      0.001758
      1.78808      1.40257      1.11713         0.001984     -0.000090     -0.000330
     16.50886     -2.06553      1.03164        -0.001140     -0.000198      0.000478
      4.02416     -0.30899      3.50343         0.002357     -0.000187     -0.000077
     18.74617     -0.71602      3.40481         0.001756      0.000051     -0.000335
     14.25691     -0.33329      3.35357        -0.003600     -0.000256     -0.000388
      6.37448      1.02904      1.12254         0.001012     -0.000461      0.001224
      9.57143      0.24473      0.85547        -0.001770     -0.000138      0.002333
     11.56607     -1.68512      3.53406        -0.002177     -0.000511     -0.004826
      8.40798     -0.84675      3.19842        -0.000630      0.000294     -0.001969
 -----------------------------------------------------------------------------------
    total drift:                                0.016703     -0.010121      0.002154
```

The levels, in eV, are:

```
on the mesh  k = 0.0000 0.0000 0.0000  highest filled 1.5502  lowest empty 4.2394
```

The gap is 4.2394 − 1.5502 = 2.6892 eV.

Step 4:

```
point 1
DAV:  10    -0.184073091665E+03   -0.67954E-06   -0.64595E-06  3216   0.344E-02
   1 F= -.18407309E+03 E0= -.18407309E+03  d E =-.555321E-20
  in kB      -2.79206    -4.16553    -1.96768    59.56807     0.25542    -0.05064
  largest force 41.6 meV/Å
point 2
DAV:  10    -0.184076670141E+03   -0.77835E-06   -0.15931E-06  2424   0.348E-02
   1 F= -.18407667E+03 E0= -.18407667E+03  d E =-.680850E-25
  in kB      -2.95888    -2.98350    -3.35162    60.02692     0.23265     0.22638
  largest force 28.9 meV/Å
point 3
DAV:  12    -0.184077606300E+03   -0.36084E-06   -0.42725E-07  1928   0.208E-02
   1 F= -.18407761E+03 E0= -.18407761E+03  d E =-.110910E-24
  in kB      -3.33647    -3.04525    -3.62341    60.12022     0.24909     0.11830
  largest force 22.3 meV/Å
point 4
DAV:  12    -0.184078128159E+03    0.72063E-06   -0.69854E-07  1992   0.200E-02
   1 F= -.18407813E+03 E0= -.18407813E+03  d E =-.185573E-23
  in kB      -3.11958    -2.91133    -3.28952    60.25293     0.34084    -0.11125
  largest force 14.9 meV/Å
point 5
DAV:  14    -0.184073153225E+03   -0.15414E-06   -0.71809E-06  3992   0.500E-02
   1 F= -.18407315E+03 E0= -.18407315E+03  d E =-.771338E-24
  in kB      -3.18790    -3.02418    -2.50660    60.96334     0.67128    -0.89468
  largest force 58.2 meV/Å
point 6
DAV:  13    -0.184078263333E+03    0.92775E-06   -0.74672E-06  4104   0.633E-02
   1 F= -.18407826E+03 E0= -.18407826E+03  d E =-.130682E-21
  in kB      -2.70857    -2.72343    -2.72564    60.54266     0.42069    -0.27003
  largest force 14.6 meV/Å
point 7
DAV:  11    -0.184078325217E+03   -0.33067E-06   -0.16245E-06  1944   0.154E-02
   1 F= -.18407833E+03 E0= -.18407833E+03  d E =-.127472E-22
  in kB      -3.28340    -3.26932    -3.32569    60.52713     0.39147    -0.20847
  largest force 4.4 meV/Å
```

The last point's cell, positions and forces are:

```
  volume of cell :      277.80
      direct lattice vectors                 reciprocal lattice vectors
    -0.000019649  3.046125230  0.000815324     0.078376648  0.328286270  0.000553376
    -0.041966299  0.001998343  4.758336767     0.001048718 -0.000056246  0.210166739
    19.166645539 -4.575774147 -0.096864900     0.052176347  0.000000213  0.000460171

 POSITION                                       TOTAL-FORCE (eV/Angst)
 -----------------------------------------------------------------------------------
      9.79244     -1.71315      4.48827        -0.001614     -0.000139     -0.003675
      8.08467      0.41163      2.09802         0.000143     -0.000844     -0.002992
     10.82074     -0.60546      2.29689        -0.000983      0.001476     -0.004019
      7.09818     -0.71353      4.67897         0.001299      0.001064     -0.002846
      4.88874      1.06186      4.46079         0.002184     -0.000522     -0.001365
      0.43533      1.54467      4.38712         0.001327     -0.000498      0.000913
     17.76385     -2.93321      2.47496        -0.000298     -0.000199      0.001863
     15.06539     -2.53691      4.29542         0.000462     -0.000671      0.003357
      5.43940     -0.63024      2.11862        -0.000636      0.001641     -0.003240
      2.70960     -0.22389      0.21921         0.000825     -0.000373      0.001752
     17.38452     -1.26393      0.08933        -0.000149     -0.000793      0.003313
     12.52059     -0.75600      4.45885        -0.001794     -0.000027      0.001413
     13.24079     -2.41461      2.48767         0.003122      0.000432      0.001587
      3.12157      1.15503      2.59210        -0.000848      0.000221      0.000690
      0.85540     -0.12684      2.01533        -0.000400      0.000084      0.000750
     15.53522     -1.16927      1.89385        -0.000949     -0.000360      0.001883
      1.78748      1.34651      1.11784        -0.000272      0.000114      0.001438
     16.44936     -2.73765      0.98689        -0.000532     -0.000158      0.000233
      4.01749     -0.41673      3.52725        -0.000675     -0.000059     -0.000257
     18.68127     -1.45895      3.38351         0.000588     -0.000024      0.000597
     14.19320     -0.94127      3.32149         0.001159     -0.000002      0.001618
      6.37743      0.84707      1.13030         0.000712     -0.000135     -0.003781
      9.50521     -0.17064      0.87485        -0.001297      0.000068      0.000350
     11.49143     -2.22355      3.57886         0.000029     -0.000631     -0.001584
      8.40486     -1.13224      3.23401        -0.001401      0.000334      0.002004
 -----------------------------------------------------------------------------------
    total drift:                               -0.005290     -0.000140     -0.002670
```

The levels, in eV, are:

```
on the mesh  k = 0.0000 0.0000 0.0000  highest filled 1.4976  lowest empty 4.2759
```

The gap is 4.2759 − 1.4976 = 2.7783 eV.

Step 5:

```
point 1
DAV:  12    -0.183609579321E+03   -0.65662E-06   -0.59600E-07  2232   0.404E-02
   1 F= -.18360958E+03 E0= -.18360958E+03  d E =-.356753E-20
  in kB      -3.54055    -4.27695    -2.51963    74.32943     0.06691    -0.11682
  largest force 27.6 meV/Å
point 2
DAV:  12    -0.183610915752E+03   -0.10770E-05   -0.35417E-07  1976   0.248E-02
   1 F= -.18361092E+03 E0= -.18361092E+03  d E =-.131878E-20
  in kB      -2.97654    -2.92996    -2.64010    74.46889     0.34457    -0.26243
  largest force 17.0 meV/Å
point 3
DAV:  13    -0.183611129386E+03   -0.14592E-06   -0.12379E-06  1944   0.172E-02
   1 F= -.18361113E+03 E0= -.18361113E+03  d E =-.963747E-23
  in kB      -3.21942    -2.97665    -3.56812    74.68093     0.38201    -0.15401
  largest force 10.2 meV/Å
point 4
DAV:  13    -0.183611193763E+03   -0.31181E-06   -0.70593E-07  1816   0.976E-03
   1 F= -.18361119E+03 E0= -.18361119E+03  d E =-.565253E-22
  in kB      -3.10185    -2.99003    -3.34157    74.58223     0.33717    -0.08675
  largest force 14.1 meV/Å
point 5
DAV:  11    -0.183611154933E+03   -0.61847E-06   -0.36812E-06  2472   0.428E-02
   1 F= -.18361115E+03 E0= -.18361115E+03  d E =-.871966E-21
  in kB      -2.37457    -2.48126    -2.19263    74.47526     0.27028    -0.18044
  largest force 7.3 meV/Å
point 6
DAV:  11    -0.183611269245E+03    0.92639E-06   -0.16279E-06  2000   0.144E-02
   1 F= -.18361127E+03 E0= -.18361127E+03  d E =-.775685E-22
  in kB      -3.17985    -3.09238    -3.28382    74.56792     0.32288    -0.17651
  largest force 4.0 meV/Å
point 7
DAV:   7    -0.183611251899E+03    0.42862E-06   -0.13493E-06  2152   0.185E-02
   1 F= -.18361125E+03 E0= -.18361125E+03  d E =-.102965E-21
  in kB      -3.22671    -3.13033    -3.15202    74.51717     0.32626    -0.23569
  largest force 4.9 meV/Å
```

The last point's cell, positions and forces are:

```
  volume of cell :      277.32
      direct lattice vectors                 reciprocal lattice vectors
    -0.000023786  3.022982832  0.001861088     0.091635374  0.330799407  0.000671655
    -0.051520922  0.004539792  4.793199451     0.001472768 -0.000128440  0.208644867
    19.140559530 -5.301881915 -0.138371890     0.052249155  0.000000065  0.000561613

 POSITION                                       TOTAL-FORCE (eV/Angst)
 -----------------------------------------------------------------------------------
      9.77089     -2.09215      4.52063        -0.000317     -0.000847      0.001104
      8.07260      0.11766      2.11500         0.000588      0.000384      0.000174
     10.75242     -1.07958      2.30999        -0.001805      0.002227      0.001836
      7.12699     -0.92105      4.71297         0.001605     -0.000143      0.000324
      4.90874      0.92124      4.47441        -0.000915     -0.001251     -0.003352
      0.45361      1.53549      4.39058         0.001902     -0.001161     -0.001823
     17.70654     -3.64622      2.46037         0.000474      0.000410      0.000636
     15.05698     -3.13342      4.24954         0.000509      0.000032     -0.000627
      5.41350     -0.79993      2.11336        -0.003436     -0.000048     -0.000752
      2.73507     -0.28886      0.23681         0.001238     -0.001056      0.001342
     17.38594     -1.94517      0.05797         0.000955     -0.000609      0.001135
     12.51318     -1.30038      4.46626        -0.001002      0.001222      0.001421
     13.17806     -2.97991      2.47348         0.000342      0.001509      0.002225
      3.09340      1.03690      2.62653        -0.001092      0.000077      0.001472
      0.82726     -0.16988      2.00229        -0.000621      0.000149     -0.001901
     15.47821     -1.82787      1.82862         0.000956      0.000685      0.000139
      1.78545      1.28090      1.12033         0.000759     -0.000731     -0.000173
     16.42147     -3.39589      0.93688        -0.002750      0.000026     -0.000385
      4.01124     -0.53458      3.55229         0.001281     -0.000991     -0.000629
     18.64854     -2.19468      3.35790         0.000366     -0.000163     -0.000941
     14.16017     -1.52982      3.27893        -0.000830      0.001042      0.000023
      6.38507      0.64976      1.14244         0.002312     -0.000144     -0.000949
      9.46128     -0.55394      0.89128        -0.001656      0.001471      0.002294
     11.44632     -2.73386      3.61788         0.000877     -0.001307     -0.004632
      8.41429     -1.42357      3.26906         0.000258     -0.000780      0.002040
 -----------------------------------------------------------------------------------
    total drift:                               -0.007285      0.020669      0.001970
```

The levels, in eV, are:

```
on the mesh  k = 0.0000 0.0000 0.0000  highest filled 1.4673  lowest empty 4.2890
```

The gap is 4.2890 − 1.4673 = 2.8217 eV.

Step 6:

```
point 1
DAV:  11    -0.183053048341E+03    0.11558E-07   -0.16028E-06  2176   0.251E-02
   1 F= -.18305305E+03 E0= -.18305305E+03  d E =-.971933E-22
  in kB      -3.36076    -3.32223    -2.68364    85.16437     0.28298    -0.72490
  largest force 60.0 meV/Å
point 2
DAV:  10    -0.183055652472E+03   -0.17007E-06   -0.35237E-06  2952   0.424E-02
   1 F= -.18305565E+03 E0= -.18305565E+03  d E =-.546646E-20
  in kB      -3.70052    -3.15277    -3.06433    85.63615     0.00688    -0.28113
  largest force 38.6 meV/Å
point 3
DAV:  13    -0.183056369213E+03   -0.63956E-06   -0.59724E-06  3136   0.171E-02
   1 F= -.18305637E+03 E0= -.18305637E+03  d E =-.295495E-19
  in kB      -2.63940    -2.43789    -2.56560    85.00461     0.24451    -0.20133
  largest force 14.1 meV/Å
point 4
DAV:  12    -0.183056495425E+03    0.64314E-06   -0.10790E-06  1968   0.191E-02
   1 F= -.18305650E+03 E0= -.18305650E+03  d E =-.535670E-22
  in kB      -3.57579    -3.68908    -3.74019    84.73111     0.35649    -0.18045
  largest force 11.3 meV/Å
point 5
DAV:  11    -0.183056531879E+03   -0.80864E-06   -0.96202E-07  1896   0.155E-02
   1 F= -.18305653E+03 E0= -.18305653E+03  d E =-.837484E-22
  in kB      -2.91655    -2.90465    -2.99391    84.80560     0.27278    -0.18487
  largest force 4.6 meV/Å
```

The last point's cell, positions and forces are:

```
  volume of cell :      276.98
      direct lattice vectors                 reciprocal lattice vectors
    -0.000035821  2.996950788  0.003497778     0.104783532  0.333672899  0.000713207
    -0.059554086  0.008388676  4.824985278     0.001810851 -0.000241894  0.207277290
    19.156443446 -6.015338522 -0.174377753     0.052207582 -0.000000128  0.000644391

 POSITION                                       TOTAL-FORCE (eV/Angst)
 -----------------------------------------------------------------------------------
      9.79656     -2.38596      4.54822         0.000292     -0.000496      0.002224
      8.06305     -0.16664      2.13044        -0.001645     -0.004143      0.001148
     10.70060     -1.49204      2.30797        -0.000732     -0.001936     -0.001581
      7.17282     -1.12504      4.73711         0.000908      0.003609     -0.002515
      4.93392      0.78882      4.47955         0.001581      0.003032     -0.002828
      0.46764      1.52059      4.39492        -0.000409     -0.000112      0.001284
     17.69477     -4.35787      2.44536         0.000588     -0.000842     -0.001125
     15.08370     -3.74491      4.21495        -0.002437     -0.001442      0.000563
      5.39340     -0.95755      2.09842        -0.000046      0.004173     -0.000223
      2.75897     -0.35099      0.24486         0.001262      0.001210     -0.000930
     17.42169     -2.63188      0.02934        -0.001974     -0.001047     -0.000596
     12.54255     -1.88135      4.49023        -0.002057     -0.002509     -0.000985
     13.15149     -3.56778      2.47889        -0.000236     -0.002089      0.000452
      3.07259      0.92274      2.65087         0.002647      0.001614      0.000231
      0.80537     -0.21524      1.99037         0.001859      0.000347      0.001125
     15.46331     -2.49861      1.77644        -0.000744     -0.001215      0.001708
      1.78543      1.21412      1.11873        -0.000709     -0.000232     -0.000288
     16.43169     -4.06185      0.89325         0.000138     -0.000252      0.000305
      4.01004     -0.64450      3.56826        -0.001358     -0.000186      0.000177
     18.65752     -2.92749      3.33499        -0.000199     -0.000207     -0.000019
     14.16414     -2.13802      3.24437         0.000692     -0.000492     -0.000003
      6.40100      0.46072      1.14581        -0.000293      0.001976     -0.000853
      9.44708     -0.84846      0.91246         0.001034     -0.000307      0.000327
     11.42925     -3.28103      3.69913         0.001789      0.001069      0.002525
      8.44051     -1.70818      3.29795         0.000050      0.000475     -0.000124
 -----------------------------------------------------------------------------------
    total drift:                               -0.009351      0.008605      0.009746
```

The levels, in eV, are:

```
on the mesh  k = 0.0000 0.0000 0.0000  highest filled 1.4768  lowest empty 4.2308
```

The gap is 4.2308 − 1.4768 = 2.7540 eV.

Step 7:

```
point 1
DAV:  11    -0.182392255378E+03    0.17615E-06   -0.19120E-06  2448   0.502E-02
   1 F= -.18239226E+03 E0= -.18239226E+03  d E =-.126169E-22
  in kB       7.75666    -6.04518     0.51987   107.09148     1.72636     0.60697
  largest force 225.5 meV/Å
point 2
DAV:  12    -0.182472857579E+03   -0.34683E-06   -0.46031E-07  2088   0.251E-02
   1 F= -.18247286E+03 E0= -.18247286E+03  d E =-.225122E-18
  in kB      -2.65769    -3.42472    -1.70040    91.20036     0.56197    -0.03058
  largest force 160.0 meV/Å
point 3
DAV:  12    -0.182547428997E+03    0.33983E-06   -0.44804E-07  2104   0.245E-02
   1 F= -.18254743E+03 E0= -.18254743E+03  d E =-.176615E-19
  in kB      -6.42673    -1.55438    -2.93907    78.77354    -0.08777    -0.11177
  largest force 231.2 meV/Å
point 4
DAV:  12    -0.182656529413E+03   -0.22451E-06   -0.38734E-07  2144   0.161E-02
   1 F= -.18265653E+03 E0= -.18265653E+03  d E =-.179230E-23
  in kB      -7.87626     0.79270    -3.93536    68.78197    -0.18579    -0.66042
  largest force 333.4 meV/Å
point 5
DAV:  12    -0.182825263703E+03   -0.58881E-06   -0.17257E-06  2560   0.392E-02
   1 F= -.18282526E+03 E0= -.18282526E+03  d E =-.181859E-17
  in kB      -5.45766     0.70843    -3.93991    65.04112     1.45233    -0.35331
  largest force 487.0 meV/Å
point 6
DAV:  14    -0.183028168385E+03   -0.70732E-06   -0.10880E-05  3960   0.454E-02
   1 F= -.18302817E+03 E0= -.18302817E+03  d E =-.839377E-32
  in kB      -0.88011     1.92791    -4.48639    63.74139     3.48497     1.40968
  largest force 440.1 meV/Å
point 7
DAV:  12    -0.183200195162E+03   -0.11034E-05   -0.21500E-06  2808   0.526E-02
   1 F= -.18320020E+03 E0= -.18320020E+03  d E =-.310574E-33
  in kB       2.76295     5.84143    -5.23809    61.69154     3.71452     1.24967
  largest force 371.7 meV/Å
point 8
DAV:  13    -0.183364629265E+03    0.79000E-06   -0.12412E-06  2408   0.696E-02
   1 F= -.18336463E+03 E0= -.18336463E+03  d E =-.123945E-20
  in kB       2.87812     9.17029    -3.80052    56.92788     1.06360     2.58324
  largest force 671.6 meV/Å
point 9
DAV:  14    -0.183552160492E+03   -0.12491E-05   -0.61357E-07  2248   0.248E-02
   1 F= -.18355216E+03 E0= -.18355216E+03  d E =-.418198E-29
  in kB      -2.36171    -2.13186    -6.94474    55.22920     1.14837     1.40393
  largest force 406.4 meV/Å
point 10
DAV:  13    -0.183729595175E+03   -0.49672E-06   -0.68342E-06  4200   0.433E-02
   1 F= -.18372960E+03 E0= -.18372960E+03  d E =-.433180E-22
  in kB      -1.91052    -6.55332    -7.24560    49.49035    -2.66653    -1.31425
  largest force 428.0 meV/Å
point 11
DAV:  14    -0.183853856128E+03   -0.52836E-06   -0.25378E-06  2504   0.342E-02
   1 F= -.18385386E+03 E0= -.18385386E+03  d E =-.620651E-21
  in kB      -7.70963    -5.97104    -7.08048    49.46759    -2.23382     0.49976
  largest force 717.1 meV/Å
point 12
DAV:  15    -0.183971915054E+03   -0.87293E-06   -0.55886E-06  3064   0.374E-02
   1 F= -.18397192E+03 E0= -.18397192E+03  d E =-.119258E-19
  in kB      -6.81441    -7.29182    -2.45231    46.99799    -2.47546     0.68020
  largest force 486.7 meV/Å
point 13
DAV:  13    -0.184009191556E+03   -0.16319E-06   -0.24529E-06  2888   0.433E-02
   1 F= -.18400919E+03 E0= -.18400919E+03  d E =-.326646E-21
  in kB      -8.04328    -7.83874    -7.78874    45.99889     0.34618    -1.69582
  largest force 639.2 meV/Å
point 14
DAV:  13    -0.184047188099E+03   -0.92645E-07   -0.43739E-06  3192   0.366E-02
   1 F= -.18404719E+03 E0= -.18404719E+03  d E =-.974664E-27
  in kB      -6.14701    -6.30282    -4.91619    44.71542    -0.10126    -1.72436
  largest force 425.2 meV/Å
point 15
DAV:  11    -0.184066201391E+03    0.46699E-06   -0.45623E-06  3088   0.363E-02
   1 F= -.18406620E+03 E0= -.18406620E+03  d E =-.491959E-26
  in kB      -4.25580    -1.93508    -2.20904    44.55904    -1.29587    -0.06649
  largest force 468.6 meV/Å
point 16
DAV:  13    -0.184110844258E+03    0.72228E-06   -0.49949E-06  3592   0.526E-02
   1 F= -.18411084E+03 E0= -.18411084E+03  d E =-.210623E-29
  in kB      -0.79676     3.25857    -2.48163    45.99365    -2.68971     0.85591
  largest force 751.3 meV/Å
point 17
DAV:  13    -0.184192404298E+03    0.13777E-06   -0.54403E-06  3792   0.725E-02
   1 F= -.18419240E+03 E0= -.18419240E+03  d E =-.109839E-26
  in kB      -0.05043     4.66976    -3.78466    46.15281    -3.09204     0.14058
  largest force 827.2 meV/Å
point 18
DAV:  14    -0.184320625492E+03    0.65407E-06   -0.14898E-06  2384   0.194E-02
   1 F= -.18432063E+03 E0= -.18432063E+03  d E =-.322627E-13
  in kB      -2.20721    -0.38312    -6.51731    43.62810    -1.99943    -0.76639
  largest force 504.2 meV/Å
```

The last point's cell, positions and forces are:

```
  volume of cell :      277.73
      direct lattice vectors                 reciprocal lattice vectors
     0.000032304  3.051009149 -0.011026177     0.118633474  0.327766186  0.001946795
    -0.042102690 -0.013111072  4.773051366     0.001059216  0.000757186  0.209521006
    19.072354013 -6.902726914 -0.071472995     0.052434050  0.000001116  0.000462519

 POSITION                                       TOTAL-FORCE (eV/Angst)
 -----------------------------------------------------------------------------------
      9.73564     -1.61320      4.48456         0.065893      0.192329     -0.082885
      8.06468     -2.56676      2.09819        -0.062533     -0.025459      0.022449
     10.82580     -3.71924      2.21938        -0.073334      0.445985      0.223387
      7.02259     -0.72314      4.68881         0.026934     -0.065679     -0.058649
      4.81504      0.96764      4.50780         0.035587      0.008866     -0.057851
      0.40961      1.22977      4.41194         0.005744      0.023067     -0.006925
     17.67085     -5.61350      2.51469         0.020590     -0.004149     -0.010430
     14.99289     -5.37137      4.34426        -0.025525      0.112361     -0.035331
      5.43652     -0.66582      2.15905         0.039601     -0.040536     -0.054096
      2.66286     -0.42137      0.20361         0.017913      0.018059     -0.000500
     17.29260     -4.00579      0.11235        -0.022659      0.057212      0.015157
     12.44789     -3.59036      4.49029         0.069753      0.000843      0.066730
     13.18186     -2.22041      2.53842         0.034222      0.054699     -0.149115
      3.11648      1.02846      2.58092         0.023170     -0.044340      0.016495
      0.85034      2.69115      2.02589         0.034247     -0.037923     -0.022355
     15.46116     -3.93106      1.92461         0.004588     -0.036626     -0.038529
      1.77388      1.13128      1.11645        -0.025892      0.016093      0.016616
     16.37192     -5.49655      1.01761         0.026066      0.033350      0.011590
      3.99604     -0.52761      3.53846        -0.075907     -0.030546      0.009207
     18.58521     -4.11895      3.41862         0.006096      0.005603     -0.009330
     14.13192     -3.77260      3.34904         0.026640     -0.063722      0.127301
      6.34052     -2.22691      1.11833        -0.014458      0.033249      0.179944
      9.51175     -3.06589      0.88137         0.050041     -0.299371      0.141851
     11.45096     -2.04043      3.61578        -0.161699     -0.323621     -0.254632
      8.35152     -1.04518      3.23244        -0.025077     -0.029744     -0.050100
 -----------------------------------------------------------------------------------
    total drift:                               -0.001561      0.004225      0.024606
```

The levels, in eV, are:

```
on the mesh  k = 0.0000 0.0000 0.0000  highest filled 1.5438  lowest empty 4.2948
```

The gap is 4.2948 − 1.5438 = 2.7510 eV.

The table follows the longest of each kind of bond that the unstrained crystal has, which are the contacts within 1.2 times an atom's nearest distance and under 1 Å longer than the sum of the covalent radii, or else under 1.1 times that sum, counting only a cation's distances to anions. Together, the steps are:

| strain (%) | stress (GPa) | energy (meV/atom) | volume (Å³/atom) | space group | gap on the mesh (eV) | longest Mg–F (Å) | longest Zn–F (Å) | longest Zn–O (Å) |
| --- | --- | --- | --- | --- | --- | --- | --- | --- |
| 0.00 | 0.000 | 0.00 | 11.140 | Cm | 2.542 | 2.009 | 2.076 | 1.997 |
| 4.00 | 1.597 | 2.23 | 11.136 | P1 | 2.561 | 2.020 | 2.091 | 1.998 |
| 7.97 | 3.127 | 8.81 | 11.135 | P1 | 2.617 | 2.034 | 2.109 | 1.999 |
| 11.90 | 4.620 | 19.58 | 11.123 | P1 | 2.689 | 2.048 | 2.136 | 2.005 |
| 15.78 | 6.053 | 34.39 | 11.112 | P1 | 2.778 | 2.063 | 2.171 | 2.010 |
| 19.60 | 7.452 | 53.07 | 11.093 | P1 | 2.822 | 2.078 | 2.220 | 2.019 |
| 23.36 | 8.481 | 75.26 | 11.079 | P1 | 2.754 | 2.090 | 2.380 | 2.046 |
| 27.81 | 4.362 | 24.70 | 11.109 | P1 | 2.751 | 2.071 | 4.687 | 3.972 |

At step 7 the atoms were still moving when the relaxation stopped, with a force of 504 meV/Å, so that row is no relaxed state. In the relaxed steps the other five stresses stay within 0.037 GPa of the unstrained cell's. The first step's rise in stress over its strain is 40.0 GPa, where the elastic tensor, calculated separately, gives 38.7 for a very small one. The work of a step is the mean of stress times volume at its two ends, times its logarithmic strain, summed over the components. Up to step 6 that comes to 74.9 meV per atom, against a rise in energy of 75.3.

The stress was at its highest in the last relaxed step, and the next step did not settle, so that stress, 8.48 GPa at a strain of 23.4%, is only a lower bound on this path's strength.

### All the loads

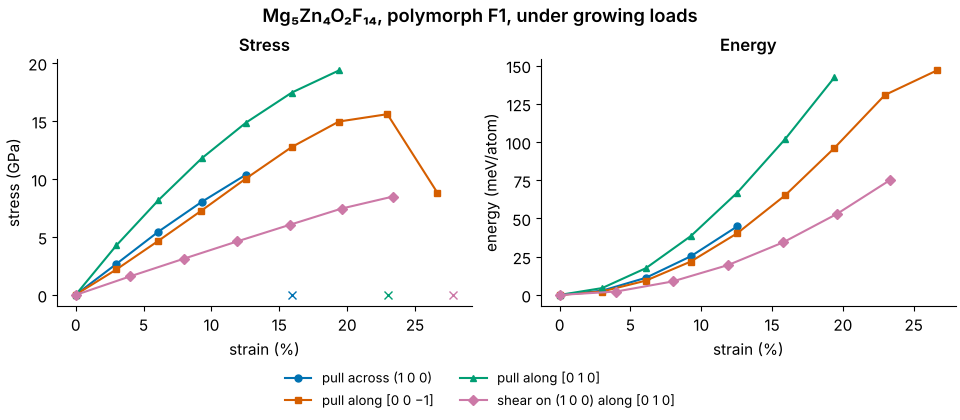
The stress (left) and the energy (right) of polymorph F1 along each load, with the other strains and the atoms relaxed at every step. A curve's peak, which lies near its highest point, is its ideal strength. A curve that ends without a peak gives only a lower bound on its strength. A cross at zero stress marks the strain of a further step, which isn't drawn since its atoms didn't settle.

In the pull across (1 0 0), the atoms were still moving when the last step stopped, with a force of 63 meV/Å. By then the volume had changed by +10.9% in that step, so the structure may have been changing into another. In the pull along [0 0 −1], step 8 stopped short of the limits, with a force of 35 meV/Å. In the pull along [0 1 0], the atoms were still moving when the last step stopped, with a force of 725 meV/Å. By then the volume had changed by -11.7% in that step and one Zn–F contact had come from 4.11 Å at rest to a bond's 1.91, so the structure may have been changing into another. In the shear on (1 0 0) along [0 1 0], the atoms were still moving when the last step stopped, with a force of 504 meV/Å. By then one Zn–O contact had come from 3.67 Å at rest to a bond's 1.97, so the structure may have been changing into another. These strengths are for a perfect crystal at 0 K, with its symmetry kept, and along these loads alone. The weakest direction may be another, and vibrations and flaws would lower them all. Their ranges come from the steps' size alone, and leave out the k-mesh and the functional's error.

## Vibrations at the zone centre, in DFT: polymorph F1 of Mg5Zn4O2F14

The state of this polymorph that was run is F1-1.

### The relaxed cell

Frequencies are curvatures of the energy at its minimum, and a low one moves a lot with a small error in the structure. So the cell and the atoms were relaxed again with the settings that give the forces: r²SCAN+rVV10 in our DFT code, with projector-augmented waves up to 500 eV and a mesh of 8×5×2 k-points through Γ. All the runs here are without spin polarisation or spin–orbit coupling. Our DFT code's steps follow, between which the energy can also shift slightly as the basis follows the cell. The aim was forces under 0.004 eV/Å and stresses under 0.01 GPa.

| Step | Energy above the lowest (meV/atom) | Largest force component (eV/Å) | Pressure (GPa) |
| --- | --- | --- | --- |
| 1 | 0.144 | 0.0655 | 0.293 |
| 2 | 0.026 | 0.0147 | 0.199 |
| 3 | 0.003 | 0.0100 | -0.005 |
| 4 | 0.000 | 0.0030 | -0.002 |
| 5 | 0.000 | 0.0016 | 0.000 |

The volume went from 11.143 to 11.181 Å³ per atom. The total energy at rest is -1417.1891 eV per atom, which compares only with runs of the same build and settings. The space group is Cm and the point group m. The gap on this mesh is 2.56 eV. The primitive cell that it returned, averaged over that symmetry, has these vectors, as rows in Å. They fix the Cartesian axes x, y and z of every tensor below:

```
 0.0000   3.0968   0.0000
-0.0181   0.0000   4.6621
19.3616  -1.5484   0.0061
```

The conventional cell, to whose axes a, b and c the modes' labels refer, is:

```
38.7231   0.0000   0.0123
 0.0000   3.0968   0.0000
-0.0181   0.0000   4.6621
```

| Atom | Fractional coordinates in the primitive cell |
| --- | --- |
| O1 | 0.25697 0.93785 0.51394 |
| O2 | 0.71090 0.43652 0.42180 |
| F1 | 0.78598 0.47801 0.57197 |
| F2 | 0.18309 0.98145 0.36618 |
| F3 | 0.62629 0.95068 0.25258 |
| F4 | 0.51079 0.93809 0.02158 |
| F5 | 0.46553 0.53905 0.93107 |
| F6 | 0.39283 0.94331 0.78565 |
| F7 | 0.14331 0.45691 0.28663 |
| F8 | 0.06891 0.03947 0.13782 |
| F9 | 0.95213 0.03784 0.90427 |
| F10 | 0.82643 0.94812 0.65286 |
| F11 | 0.34854 0.53881 0.69708 |
| F12 | 0.58320 0.53820 0.16640 |
| F13 | 0.02411 0.43911 0.04823 |
| F14 | 0.90753 0.43906 0.81506 |
| Mg1 | 0.54671 0.23971 0.09342 |
| Mg2 | 0.42955 0.23779 0.85909 |
| Mg3 | 0.10522 0.74366 0.21044 |
| Mg4 | 0.98814 0.73863 0.97628 |
| Mg5 | 0.87145 0.73258 0.74289 |
| Zn1 | 0.66531 0.23726 0.33062 |
| Zn2 | 0.75031 0.17554 0.50061 |
| Zn3 | 0.30217 0.74288 0.60433 |
| Zn4 | 0.21788 0.67285 0.43577 |

### Displaced cells and force constants

Each atom that symmetry doesn't relate to an earlier one was moved by 0.015 Å, in as many directions as its site's symmetry needs, and in both senses unless symmetry turns one into the other. That takes 100 cells, where there would be 150 without symmetry. Our DFT code returned these energies in eV (at zero smearing) and forces along x, y and z in eV/Å, with the shifts in Å:

```
at rest; energy -35429.726791
O1 0.00040 0.00000 -0.00029
O2 0.00043 0.00000 -0.00012
F1 0.00011 0.00000 0.00067
F2 0.00065 0.00000 -0.00038
F3 0.00035 0.00001 0.00068
F4 -0.00020 0.00000 -0.00019
F5 0.00003 0.00000 -0.00013
F6 -0.00028 0.00000 -0.00081
F7 0.00004 0.00000 -0.00017
F8 -0.00009 0.00000 0.00013
F9 -0.00007 0.00000 0.00010
F10 0.00019 0.00000 -0.00022
F11 -0.00068 0.00000 -0.00025
F12 -0.00006 0.00000 0.00023
F13 -0.00009 0.00000 0.00000
F14 -0.00022 0.00000 0.00000
Mg1 0.00019 0.00000 0.00006
Mg2 0.00020 0.00001 -0.00016
Mg3 0.00004 0.00000 -0.00078
Mg4 0.00024 0.00000 0.00019
Mg5 -0.00037 0.00000 0.00162
Zn1 -0.00126 0.00000 0.00041
Zn2 -0.00117 0.00000 0.00006
Zn3 0.00152 0.00000 0.00003
Zn4 0.00010 0.00000 -0.00069

O1 moved by 0.01495 -0.00120 0.00000; energy -35429.724986
O1 -0.24115 0.01466 0.01419
O2 0.00048 -0.00153 0.00176
F1 -0.01614 -0.00141 -0.01695
F2 0.02039 0.00010 -0.00711
F3 0.00680 0.00001 0.00258
F4 0.00560 0.00000 0.00101
F5 0.00581 0.00000 0.00105
F6 0.00582 0.00000 0.00035
F7 0.00449 -0.00002 -0.00167
F8 0.00575 0.00000 -0.00105
F9 0.00576 0.00000 -0.00102
F10 0.01823 -0.00048 -0.00022
F11 0.00093 0.00001 -0.00094
F12 0.00566 0.00000 0.00155
F13 0.00571 0.00000 -0.00116
F14 0.00531 0.00000 -0.00114
Mg1 -0.01142 0.00000 -0.00015
Mg2 -0.01136 0.00001 -0.00061
Mg3 -0.01146 0.00000 -0.00112
Mg4 -0.01138 0.00000 0.00037
Mg5 -0.01314 -0.00001 0.00416
Zn1 -0.00934 -0.00003 0.00383
Zn2 0.05074 -0.01161 -0.02016
Zn3 0.09789 0.00004 -0.03229
Zn4 0.07998 0.00029 0.05476

O1 moved by -0.01495 0.00120 0.00000; energy -35429.724988
O1 0.23927 -0.01502 -0.00508
O2 0.00043 0.00159 -0.00215
F1 0.01616 0.00138 0.01806
F2 -0.01978 -0.00011 0.00650
F3 -0.00613 0.00000 -0.00122
F4 -0.00601 0.00000 -0.00139
F5 -0.00575 0.00000 -0.00132
F6 -0.00638 0.00001 -0.00198
F7 -0.00439 0.00002 0.00135
F8 -0.00594 0.00000 0.00132
F9 -0.00592 0.00000 0.00123
F10 -0.01743 0.00045 -0.00020
F11 -0.00244 -0.00001 0.00047
F12 -0.00580 0.00000 -0.00109
F13 -0.00590 0.00000 0.00115
F14 -0.00576 0.00000 0.00114
Mg1 0.01182 0.00000 0.00027
Mg2 0.01178 0.00001 0.00029
Mg3 0.01156 0.00000 -0.00042
Mg4 0.01187 0.00000 0.00001
Mg5 0.01241 0.00001 -0.00087
Zn1 0.00678 0.00003 -0.00312
Zn2 -0.05219 0.01202 0.01938
Zn3 -0.08832 0.00009 0.02837
Zn4 -0.08392 -0.00043 -0.06071

O1 moved by -0.00006 0.00000 0.01500; energy -35429.725179
O1 0.01257 0.00000 -0.21454
O2 -0.00170 0.00000 0.03511
F1 0.00694 0.00000 0.04552
F2 0.00080 0.00000 -0.00183
F3 0.00031 0.00001 0.00071
F4 -0.00027 0.00000 -0.00020
F5 -0.00003 0.00000 -0.00014
F6 -0.00039 0.00000 -0.00081
F7 -0.00002 0.00000 -0.00048
F8 -0.00015 0.00000 0.00014
F9 -0.00014 0.00000 0.00011
F10 -0.00192 0.00000 -0.00315
F11 0.00048 0.00000 -0.00085
F12 -0.00013 0.00000 0.00022
F13 -0.00015 0.00000 0.00001
F14 -0.00025 0.00000 0.00001
Mg1 0.00032 0.00000 0.00006
Mg2 0.00033 0.00001 -0.00013
Mg3 0.00019 0.00000 -0.00079
Mg4 0.00036 0.00000 0.00019
Mg5 0.00002 0.00000 0.00141
Zn1 -0.00078 0.00000 0.00067
Zn2 -0.02150 0.00000 0.07384
Zn3 -0.03374 0.00000 0.02242
Zn4 0.03886 0.00000 0.04251

O1 moved by 0.00006 0.00000 -0.01500; energy -35429.725186
O1 -0.00874 0.00000 0.21441
O2 0.00208 0.00000 -0.03527
F1 -0.00627 0.00000 -0.04416
F2 0.00058 0.00000 0.00098
F3 0.00039 0.00001 0.00065
F4 -0.00014 0.00000 -0.00018
F5 0.00009 0.00000 -0.00012
F6 -0.00018 0.00000 -0.00081
F7 0.00009 0.00000 0.00014
F8 -0.00003 0.00000 0.00012
F9 -0.00001 0.00000 0.00009
F10 0.00220 0.00000 0.00272
F11 -0.00181 0.00000 0.00038
F12 0.00000 0.00000 0.00024
F13 -0.00003 0.00000 -0.00002
F14 -0.00018 0.00000 -0.00001
Mg1 0.00007 0.00000 0.00006
Mg2 0.00009 0.00001 -0.00018
Mg3 -0.00010 0.00000 -0.00077
Mg4 0.00012 0.00000 0.00020
Mg5 -0.00073 0.00000 0.00180
Zn1 -0.00173 0.00000 0.00020
Zn2 0.01822 0.00000 -0.07197
Zn3 0.03834 0.00000 -0.02271
Zn4 -0.04230 0.00000 -0.04581

O2 moved by 0.01495 -0.00120 0.00000; energy -35429.725072
O1 0.00040 -0.00159 -0.00224
O2 -0.22884 0.01554 -0.00507
F1 0.01893 0.00010 0.00746
F2 -0.01667 -0.00146 0.01802
F3 0.00118 0.00001 -0.00059
F4 0.00560 0.00000 0.00100
F5 0.00587 0.00000 0.00107
F6 0.00547 0.00000 0.00063
F7 0.01782 -0.00048 -0.00497
F8 0.00541 0.00000 -0.00090
F9 0.00577 0.00000 -0.00106
F10 0.00504 -0.00002 0.00025
F11 0.00635 0.00000 -0.00048
F12 0.00621 -0.00001 0.00105
F13 0.00579 0.00000 -0.00113
F14 0.00564 0.00000 -0.00124
Mg1 -0.01149 0.00000 -0.00047
Mg2 -0.01145 0.00001 -0.00036
Mg3 -0.01116 0.00000 0.00264
Mg4 -0.01145 0.00000 0.00038
Mg5 -0.01236 0.00000 0.00127
Zn1 0.08052 -0.00015 0.02642
Zn2 0.08276 0.00039 -0.05757
Zn3 -0.00684 -0.00003 -0.00377
Zn4 0.05150 -0.01230 0.01965

O2 moved by -0.01495 0.00120 0.00000; energy -35429.725049
O1 0.00035 0.00153 0.00151
O2 0.23184 -0.01517 0.01416
F1 -0.01808 -0.00009 -0.00597
F2 0.01821 0.00149 -0.01903
F3 -0.00035 0.00000 0.00208
F4 -0.00600 0.00000 -0.00138
F5 -0.00580 0.00000 -0.00133
F6 -0.00602 0.00000 -0.00225
F7 -0.01820 0.00052 0.00471
F8 -0.00557 0.00000 0.00115
F9 -0.00590 0.00000 0.00126
F10 -0.00467 0.00002 -0.00067
F11 -0.00769 -0.00001 -0.00002
F12 -0.00634 0.00001 -0.00058
F13 -0.00596 0.00000 0.00112
F14 -0.00606 0.00000 0.00123
Mg1 0.01185 0.00000 0.00060
Mg2 0.01184 0.00001 0.00005
Mg3 0.01123 0.00001 -0.00426
Mg4 0.01191 0.00000 0.00001
Mg5 0.01160 0.00000 0.00196
Zn1 -0.08903 0.00004 -0.02934
Zn2 -0.08084 -0.00025 0.05320
Zn3 0.00990 0.00003 0.00371
Zn4 -0.05222 0.01189 -0.02191

O2 moved by -0.00006 0.00000 0.01500; energy -35429.725196
O1 0.00259 0.00000 0.03497
O2 -0.00976 0.00001 -0.21252
F1 -0.00037 0.00000 -0.00051
F2 -0.00558 0.00000 0.04558
F3 -0.00008 0.00001 0.00008
F4 -0.00014 0.00000 -0.00018
F5 0.00009 0.00000 -0.00012
F6 -0.00021 0.00000 -0.00080
F7 0.00122 0.00000 -0.00406
F8 -0.00003 0.00000 0.00012
F9 -0.00001 0.00000 0.00009
F10 0.00025 0.00000 -0.00050
F11 -0.00063 0.00000 -0.00028
F12 -0.00001 0.00000 0.00024
F13 -0.00003 0.00000 -0.00002
F14 -0.00016 0.00000 -0.00001
Mg1 0.00006 0.00000 0.00006
Mg2 0.00008 0.00001 -0.00016
Mg3 0.00021 0.00000 -0.00087
Mg4 0.00011 0.00000 0.00020
Mg5 -0.00049 0.00000 0.00163
Zn1 0.02924 0.00000 0.02258
Zn2 -0.03846 0.00000 0.04056
Zn3 0.00085 0.00000 0.00036
Zn4 0.02124 0.00001 0.07358

O2 moved by 0.00006 0.00000 -0.01500; energy -35429.725197
O1 -0.00131 0.00000 -0.03545
O2 0.00759 0.00000 0.21275
F1 0.00052 0.00000 0.00178
F2 0.00641 0.00000 -0.04637
F3 0.00071 0.00001 0.00128
F4 -0.00026 0.00000 -0.00020
F5 -0.00002 0.00000 -0.00014
F6 -0.00034 0.00000 -0.00082
F7 -0.00103 0.00000 0.00367
F8 -0.00015 0.00000 0.00015
F9 -0.00013 0.00000 0.00011
F10 0.00015 0.00000 0.00006
F11 -0.00073 0.00000 -0.00023
F12 -0.00011 0.00000 0.00022
F13 -0.00015 0.00000 0.00001
F14 -0.00027 0.00000 0.00001
Mg1 0.00031 0.00000 0.00006
Mg2 0.00031 0.00001 -0.00016
Mg3 -0.00012 0.00000 -0.00064
Mg4 0.00035 0.00000 0.00019
Mg5 -0.00027 0.00000 0.00162
Zn1 -0.03323 0.00000 -0.02212
Zn2 0.03966 0.00000 -0.04222
Zn3 0.00215 0.00000 -0.00026
Zn4 -0.02006 0.00000 -0.07328

F1 moved by 0.01495 -0.00120 0.00000; energy -35429.725971
O1 -0.01561 -0.00138 0.00618
O2 0.01866 0.00009 -0.00050
F1 -0.10902 0.00433 -0.06921
F2 0.00129 0.00001 -0.00007
F3 0.00449 0.00001 0.00184
F4 0.00424 0.00000 0.00073
F5 0.00452 0.00000 0.00080
F6 0.00359 0.00001 0.00069
F7 0.00492 0.00000 -0.00140
F8 0.00433 0.00000 -0.00075
F9 0.00434 0.00000 -0.00083
F10 -0.00003 0.00068 0.00966
F11 0.01664 -0.00047 0.00244
F12 0.00442 0.00000 0.00116
F13 0.00437 0.00000 -0.00089
F14 0.00462 0.00000 -0.00109
Mg1 -0.00872 0.00000 -0.00015
Mg2 -0.00871 0.00001 0.00002
Mg3 -0.00868 0.00000 -0.00041
Mg4 -0.00868 0.00000 0.00029
Mg5 -0.00798 0.00001 -0.00205
Zn1 -0.00917 0.00001 -0.00230
Zn2 0.05303 0.00022 0.04548
Zn3 0.04046 -0.00354 0.00585
Zn4 0.00266 0.00004 0.00448

F1 moved by -0.01495 0.00120 0.00000; energy -35429.725956
O1 0.01671 0.00142 -0.00689
O2 -0.01835 -0.00010 0.00024
F1 0.11175 -0.00397 0.07365
F2 0.00006 -0.00001 -0.00072
F3 -0.00379 0.00001 -0.00047
F4 -0.00465 0.00000 -0.00111
F5 -0.00445 0.00000 -0.00107
F6 -0.00415 0.00000 -0.00231
F7 -0.00485 0.00000 0.00107
F8 -0.00451 0.00000 0.00101
F9 -0.00449 0.00000 0.00103
F10 0.00046 -0.00064 -0.00986
F11 -0.01768 0.00043 -0.00285
F12 -0.00455 0.00000 -0.00070
F13 -0.00455 0.00000 0.00088
F14 -0.00505 0.00001 0.00108
Mg1 0.00910 0.00000 0.00027
Mg2 0.00912 0.00001 -0.00034
Mg3 0.00877 0.00000 -0.00116
Mg4 0.00915 0.00000 0.00009
Mg5 0.00727 -0.00001 0.00525
Zn1 0.00664 -0.00001 0.00318
Zn2 -0.05763 -0.00033 -0.04889
Zn3 -0.03764 0.00326 -0.00547
Zn4 -0.00267 -0.00003 -0.00593

F1 moved by -0.00006 0.00000 0.01500; energy -35429.725865
O1 -0.01733 0.00000 0.04441
O2 0.00712 0.00000 -0.00122
F1 -0.06994 0.00000 -0.12427
F2 0.00050 0.00000 -0.00042
F3 0.00188 0.00001 0.00111
F4 0.00145 0.00000 0.00015
F5 0.00170 0.00000 0.00021
F6 0.00127 0.00000 -0.00041
F7 0.00187 0.00000 -0.00061
F8 0.00155 0.00000 -0.00020
F9 0.00158 0.00000 -0.00024
F10 0.00786 0.00000 0.02115
F11 0.00733 0.00000 -0.00374
F12 0.00161 0.00000 0.00058
F13 0.00157 0.00000 -0.00033
F14 0.00154 0.00000 -0.00039
Mg1 -0.00313 0.00000 -0.00002
Mg2 -0.00311 0.00001 -0.00016
Mg3 -0.00320 0.00000 -0.00063
Mg4 -0.00308 0.00000 0.00024
Mg5 -0.00367 0.00000 0.00166
Zn1 -0.00425 0.00000 -0.00063
Zn2 0.03554 0.00000 0.03124
Zn3 0.03107 0.00000 0.03030
Zn4 0.00227 0.00000 0.00222

F1 moved by 0.00006 0.00000 -0.01500; energy -35429.725841
O1 0.01770 0.00000 -0.04508
O2 -0.00621 0.00000 0.00101
F1 0.07247 0.00000 0.12651
F2 0.00077 0.00000 -0.00033
F3 -0.00119 0.00001 0.00025
F4 -0.00186 0.00000 -0.00053
F5 -0.00163 0.00000 -0.00048
F6 -0.00182 0.00000 -0.00123
F7 -0.00178 0.00000 0.00028
F8 -0.00174 0.00000 0.00046
F9 -0.00172 0.00000 0.00044
F10 -0.00686 0.00000 -0.02132
F11 -0.00880 0.00000 0.00316
F12 -0.00174 0.00000 -0.00012
F13 -0.00175 0.00000 0.00032
F14 -0.00198 0.00000 0.00039
Mg1 0.00351 0.00000 0.00014
Mg2 0.00352 0.00001 -0.00017
Mg3 0.00329 0.00000 -0.00093
Mg4 0.00356 0.00000 0.00015
Mg5 0.00290 0.00000 0.00167
Zn1 0.00172 0.00000 0.00144
Zn2 -0.04151 0.00000 -0.03386
Zn3 -0.02680 0.00000 -0.02866
Zn4 -0.00207 0.00000 -0.00352

F2 moved by 0.01495 -0.00120 0.00000; energy -35429.725912
O1 0.02079 0.00011 -0.00011
O2 -0.01716 -0.00150 -0.00622
F1 0.00070 0.00001 0.00052
F2 -0.11822 0.00470 0.06860
F3 0.02575 -0.00093 0.00707
F4 0.00439 0.00000 0.00077
F5 0.00458 0.00000 0.00081
F6 0.00427 0.00000 0.00027
F7 -0.00119 0.00060 -0.00670
F8 0.00510 -0.00001 -0.00110
F9 0.00449 0.00000 -0.00080
F10 0.00547 0.00001 -0.00028
F11 0.00418 0.00000 -0.00070
F12 0.00368 0.00001 0.00207
F13 0.00440 0.00000 -0.00098
F14 0.00430 0.00000 -0.00095
Mg1 -0.00891 0.00000 0.00038
Mg2 -0.00888 0.00001 -0.00035
Mg3 -0.00812 0.00001 -0.00628
Mg4 -0.00888 0.00000 0.00028
Mg5 -0.00980 0.00000 0.00181
Zn1 0.04141 -0.00340 -0.00799
Zn2 0.00170 0.00004 -0.00545
Zn3 -0.00689 0.00001 0.00279
Zn4 0.05284 0.00036 -0.04748

F2 moved by -0.01495 0.00120 0.00000; energy -35429.725902
O1 -0.01937 -0.00010 -0.00048
O2 0.01771 0.00145 0.00584
F1 -0.00053 -0.00001 0.00079
F2 0.11757 -0.00514 -0.06645
F3 -0.02570 0.00102 -0.00578
F4 -0.00480 0.00000 -0.00115
F5 -0.00451 0.00000 -0.00108
F6 -0.00482 0.00000 -0.00189
F7 0.00124 -0.00063 0.00656
F8 -0.00529 0.00001 0.00137
F9 -0.00464 0.00000 0.00100
F10 -0.00507 0.00000 -0.00015
F11 -0.00554 0.00000 0.00020
F12 -0.00380 -0.00001 -0.00162
F13 -0.00458 0.00000 0.00097
F14 -0.00474 0.00000 0.00095
Mg1 0.00929 0.00000 -0.00027
Mg2 0.00928 0.00001 0.00003
Mg3 0.00818 -0.00001 0.00479
Mg4 0.00935 0.00000 0.00010
Mg5 0.00906 0.00000 0.00144
Zn1 -0.04379 0.00372 0.00927
Zn2 -0.00382 -0.00004 0.00548
Zn3 0.00993 -0.00001 -0.00268
Zn4 -0.05061 -0.00025 0.04278

F2 moved by -0.00006 0.00000 0.01500; energy -35429.725866
O1 -0.00653 0.00000 -0.00170
O2 0.01930 0.00000 0.04591
F1 0.00045 0.00000 0.00063
F2 0.06768 0.00000 -0.12248
F3 -0.00382 0.00001 -0.00850
F4 -0.00164 0.00000 -0.00049
F5 -0.00141 0.00000 -0.00043
F6 -0.00173 0.00000 -0.00115
F7 -0.00625 0.00000 0.02353
F8 -0.00142 0.00000 0.00044
F9 -0.00152 0.00000 0.00039
F10 -0.00152 0.00000 -0.00017
F11 -0.00221 0.00000 -0.00010
F12 -0.00176 0.00000 -0.00034
F13 -0.00155 0.00000 0.00027
F14 -0.00165 0.00000 0.00030
Mg1 0.00307 0.00000 0.00019
Mg2 0.00309 0.00001 -0.00010
Mg3 -0.00006 0.00000 -0.00153
Mg4 0.00313 0.00000 0.00015
Mg5 0.00263 0.00000 0.00155
Zn1 -0.03052 0.00000 0.03023
Zn2 -0.00376 0.00000 0.00307
Zn3 0.00423 0.00000 -0.00101
Zn4 -0.03622 0.00000 0.03133

F2 moved by 0.00006 0.00000 -0.01500; energy -35429.725872
O1 0.00728 0.00000 0.00117
O2 -0.01798 0.00000 -0.04623
F1 -0.00020 0.00000 0.00073
F2 -0.06883 0.00000 0.12296
F3 0.00475 0.00001 0.00992
F4 0.00124 0.00000 0.00011
F5 0.00148 0.00000 0.00017
F6 0.00117 0.00000 -0.00047
F7 0.00573 0.00000 -0.02360
F8 0.00125 0.00000 -0.00018
F9 0.00138 0.00000 -0.00019
F10 0.00190 0.00000 -0.00026
F11 0.00086 0.00000 -0.00041
F12 0.00162 0.00000 0.00082
F13 0.00137 0.00000 -0.00029
F14 0.00122 0.00000 -0.00030
Mg1 -0.00269 0.00000 -0.00006
Mg2 -0.00269 0.00001 -0.00022
Mg3 0.00016 0.00000 -0.00015
Mg4 -0.00267 0.00000 0.00024
Mg5 -0.00338 0.00000 0.00170
Zn1 0.02673 0.00000 -0.02799
Zn2 0.00143 0.00000 -0.00288
Zn3 -0.00120 0.00000 0.00105
Zn4 0.04007 0.00000 -0.03563

F3 moved by 0.01495 -0.00120 0.00000; energy -35429.725735
O1 0.00687 0.00000 -0.00030
O2 0.00114 0.00001 -0.00052
F1 0.00424 0.00000 0.00222
F2 0.02676 -0.00102 -0.00459
F3 -0.14137 0.00766 -0.07119
F4 0.00580 0.00000 0.00122
F5 0.00555 0.00000 0.00106
F6 0.00525 0.00000 0.00053
F7 -0.02015 -0.00105 0.01059
F8 0.01932 -0.00076 -0.00528
F9 0.00553 0.00000 -0.00102
F10 0.00588 0.00000 -0.00017
F11 0.00555 0.00000 -0.00068
F12 0.00704 0.00022 0.01972
F13 0.00493 0.00000 -0.00175
F14 0.00533 0.00000 -0.00117
Mg1 -0.00990 -0.00001 0.00422
Mg2 -0.01090 0.00001 -0.00035
Mg3 0.06076 -0.00500 0.01373
Mg4 -0.01088 0.00000 -0.00001
Mg5 -0.01185 0.00000 0.00164
Zn1 0.05766 -0.00003 0.02937
Zn2 -0.00742 0.00000 -0.00053
Zn3 -0.00861 0.00000 0.00051
Zn4 -0.00655 -0.00001 0.00274

F3 moved by -0.01495 0.00120 0.00000; energy -35429.725735
O1 -0.00606 -0.00001 -0.00027
O2 -0.00038 0.00000 0.00027
F1 -0.00404 0.00000 -0.00088
F2 -0.02470 0.00094 0.00376
F3 0.13989 -0.00821 0.07076
F4 -0.00621 0.00001 -0.00160
F5 -0.00548 0.00000 -0.00133
F6 -0.00581 0.00000 -0.00215
F7 0.01997 0.00103 -0.01074
F8 -0.02002 0.00083 0.00568
F9 -0.00567 0.00000 0.00122
F10 -0.00551 0.00000 -0.00026
F11 -0.00691 0.00000 0.00018
F12 -0.00731 -0.00023 -0.01974
F13 -0.00510 -0.00001 0.00175
F14 -0.00576 0.00000 0.00117
Mg1 0.01024 0.00000 -0.00415
Mg2 0.01130 0.00001 0.00004
Mg3 -0.06096 0.00555 -0.01623
Mg4 0.01135 0.00000 0.00040
Mg5 0.01111 0.00000 0.00160
Zn1 -0.05742 0.00010 -0.02560
Zn2 0.00509 0.00000 0.00063
Zn3 0.01166 0.00000 -0.00045
Zn4 0.00673 0.00001 -0.00405

F3 moved by -0.00006 0.00000 0.01500; energy -35429.725992
O1 0.00228 0.00000 -0.00025
O2 -0.00092 0.00000 -0.00075
F1 0.00125 0.00000 0.00110
F2 0.00693 0.00000 -0.00961
F3 -0.07070 0.00001 -0.10759
F4 0.00098 0.00000 -0.00002
F5 0.00164 0.00000 0.00015
F6 0.00128 0.00000 -0.00043
F7 -0.01219 0.00000 0.04001
F8 -0.00486 0.00000 -0.00290
F9 0.00147 0.00000 -0.00020
F10 0.00180 0.00000 -0.00021
F11 0.00108 0.00000 -0.00038
F12 0.01908 0.00000 0.02515
F13 0.00199 0.00000 0.00002
F14 0.00135 0.00000 -0.00033
Mg1 -0.00075 0.00000 -0.00318
Mg2 -0.00293 0.00001 -0.00025
Mg3 0.02768 0.00000 0.03203
Mg4 -0.00289 0.00000 0.00054
Mg5 -0.00361 0.00000 0.00163
Zn1 0.03536 0.00000 0.02524
Zn2 -0.00296 0.00000 -0.00017
Zn3 -0.00134 0.00000 0.00018
Zn4 -0.00102 0.00000 0.00021

F3 moved by 0.00006 0.00000 -0.01500; energy -35429.725973
O1 -0.00148 0.00000 -0.00032
O2 0.00177 0.00000 0.00046
F1 -0.00103 0.00000 0.00025
F2 -0.00577 0.00000 0.00873
F3 0.07053 0.00000 0.10857
F4 -0.00137 0.00000 -0.00035
F5 -0.00156 0.00000 -0.00041
F6 -0.00182 0.00000 -0.00119
F7 0.01245 0.00000 -0.04022
F8 0.00489 0.00000 0.00304
F9 -0.00160 0.00000 0.00039
F10 -0.00141 0.00000 -0.00023
F11 -0.00242 0.00000 -0.00013
F12 -0.01996 0.00000 -0.02511
F13 -0.00217 0.00000 -0.00005
F14 -0.00177 0.00000 0.00032
Mg1 0.00112 0.00000 0.00342
Mg2 0.00331 0.00001 -0.00007
Mg3 -0.02871 0.00000 -0.03447
Mg4 0.00335 0.00000 -0.00016
Mg5 0.00284 0.00000 0.00161
Zn1 -0.03536 0.00000 -0.02263
Zn2 0.00062 0.00000 0.00029
Zn3 0.00436 0.00000 -0.00012
Zn4 0.00120 0.00000 -0.00162

F4 moved by 0.01495 -0.00120 0.00000; energy -35429.725779
O1 0.00621 0.00000 -0.00033
O2 0.00623 0.00000 -0.00004
F1 0.00455 0.00000 0.00234
F2 0.00525 0.00000 -0.00180
F3 0.00636 0.00000 0.00187
F4 -0.13485 0.00708 -0.07335
F5 0.00885 0.00021 0.01943
F6 0.00558 0.00000 0.00073
F7 0.00504 0.00000 -0.00143
F8 0.01788 -0.00076 0.00588
F9 0.01678 -0.00065 -0.00497
F10 0.00584 0.00000 -0.00015
F11 0.00552 0.00000 -0.00063
F12 0.00231 0.00000 0.00026
F13 -0.01792 -0.00112 0.00457
F14 0.00486 0.00001 -0.00172
Mg1 0.05424 -0.00031 0.02640
Mg2 -0.00977 0.00000 0.00324
Mg3 -0.01037 0.00001 0.00246
Mg4 0.06211 -0.00445 0.01666
Mg5 -0.01178 0.00000 0.00133
Zn1 -0.01100 0.00000 -0.00038
Zn2 -0.00734 0.00000 0.00041
Zn3 -0.00856 0.00000 0.00029
Zn4 -0.00605 0.00000 -0.00107

F4 moved by -0.01495 0.00120 0.00000; energy -35429.725792
O1 -0.00541 0.00000 -0.00025
O2 -0.00537 0.00000 -0.00021
F1 -0.00434 0.00000 -0.00099
F2 -0.00394 0.00000 0.00104
F3 -0.00565 0.00001 -0.00051
F4 0.13303 -0.00765 0.07146
F5 -0.00898 -0.00023 -0.02020
F6 -0.00614 0.00001 -0.00235
F7 -0.00496 0.00000 0.00110
F8 -0.01760 0.00070 -0.00542
F9 -0.01735 0.00071 0.00529
F10 -0.00546 0.00000 -0.00029
F11 -0.00687 0.00000 0.00012
F12 -0.00246 0.00000 0.00018
F13 0.01754 0.00109 -0.00452
F14 -0.00528 0.00000 0.00173
Mg1 -0.05160 0.00036 -0.02359
Mg2 0.01014 0.00001 -0.00361
Mg3 0.01047 0.00000 -0.00398
Mg4 -0.06210 0.00500 -0.01730
Mg5 0.01103 0.00000 0.00192
Zn1 0.00846 0.00000 0.00121
Zn2 0.00500 0.00000 -0.00030
Zn3 0.01158 0.00000 -0.00023
Zn4 0.00623 0.00000 -0.00030

F4 moved by -0.00006 0.00000 0.01500; energy -35429.725902
O1 0.00158 0.00000 -0.00029
O2 0.00161 0.00000 -0.00011
F1 0.00102 0.00000 0.00101
F2 0.00161 0.00000 -0.00067
F3 0.00174 0.00001 0.00085
F4 -0.07296 0.00000 -0.11880
F5 0.01952 0.00000 0.02206
F6 0.00043 0.00000 -0.00070
F7 0.00097 0.00000 -0.00039
F8 0.00529 0.00000 -0.00230
F9 -0.00535 0.00000 -0.00223
F10 0.00131 0.00000 -0.00022
F11 0.00064 0.00000 -0.00039
F12 -0.00009 0.00000 0.00170
F13 -0.00502 0.00000 0.03885
F14 0.00149 0.00000 0.00018
Mg1 0.03283 0.00000 0.02928
Mg2 0.00014 0.00001 -0.00386
Mg3 -0.00135 0.00000 0.00063
Mg4 0.02469 0.00000 0.03377
Mg5 -0.00271 0.00000 0.00197
Zn1 -0.00325 0.00000 0.00017
Zn2 -0.00242 0.00000 0.00012
Zn3 -0.00054 0.00000 0.00011
Zn4 -0.00116 0.00000 -0.00076

F4 moved by 0.00006 0.00000 -0.01500; energy -35429.725914
O1 -0.00077 0.00000 -0.00028
O2 -0.00074 0.00000 -0.00014
F1 -0.00080 0.00000 0.00033
F2 -0.00029 0.00000 -0.00010
F3 -0.00104 0.00001 0.00052
F4 0.07121 0.00000 0.11721
F5 -0.02013 0.00000 -0.02265
F6 -0.00097 0.00000 -0.00092
F7 -0.00087 0.00000 0.00005
F8 -0.00557 0.00000 0.00245
F9 0.00537 0.00000 0.00232
F10 -0.00092 0.00000 -0.00022
F11 -0.00199 0.00000 -0.00011
F12 0.00003 0.00000 -0.00121
F13 0.00508 0.00000 -0.03882
F14 -0.00193 0.00000 -0.00020
Mg1 -0.02974 0.00000 -0.02681
Mg2 0.00026 0.00001 0.00363
Mg3 0.00143 0.00000 -0.00223
Mg4 -0.02526 0.00000 -0.03410
Mg5 0.00195 0.00000 0.00127
Zn1 0.00071 0.00000 0.00066
Zn2 0.00008 0.00000 -0.00001
Zn3 0.00356 0.00000 -0.00005
Zn4 0.00134 0.00000 -0.00062

F5 moved by 0.01495 -0.00120 0.00000; energy -35429.725788
O1 0.00618 0.00000 -0.00032
O2 0.00627 0.00000 -0.00004
F1 0.00459 0.00000 0.00235
F2 0.00520 0.00000 -0.00181
F3 0.00587 0.00001 0.00230
F4 0.00881 0.00023 0.01987
F5 -0.13343 0.00768 -0.07169
F6 0.00207 0.00001 -0.00052
F7 0.00537 0.00000 -0.00158
F8 0.00499 0.00000 -0.00155
F9 -0.01768 -0.00109 0.00458
F10 0.00557 0.00000 -0.00027
F11 0.00596 -0.00001 -0.00120
F12 0.00584 -0.00001 0.00164
F13 0.01727 -0.00071 -0.00524
F14 0.01753 -0.00071 0.00545
Mg1 -0.00979 -0.00001 0.00349
Mg2 0.05190 -0.00036 0.02329
Mg3 -0.01084 0.00000 -0.00091
Mg4 0.06259 -0.00502 0.01775
Mg5 -0.01137 0.00000 0.00476
Zn1 -0.01096 0.00000 -0.00010
Zn2 -0.00734 0.00000 0.00040
Zn3 -0.00858 0.00000 0.00047
Zn4 -0.00604 0.00000 -0.00109

F5 moved by -0.01495 0.00120 0.00000; energy -35429.725780
O1 -0.00538 0.00000 -0.00025
O2 -0.00541 0.00000 -0.00021
F1 -0.00438 0.00000 -0.00100
F2 -0.00389 0.00000 0.00104
F3 -0.00517 0.00001 -0.00093
F4 -0.00902 -0.00021 -0.01974
F5 0.13492 -0.00711 0.07293
F6 -0.00260 0.00000 -0.00108
F7 -0.00529 0.00000 0.00125
F8 -0.00518 -0.00001 0.00180
F9 0.01773 0.00112 -0.00443
F10 -0.00519 0.00000 -0.00016
F11 -0.00733 0.00000 0.00070
F12 -0.00596 0.00001 -0.00117
F13 -0.01702 0.00066 0.00511
F14 -0.01843 0.00077 -0.00565
Mg1 0.01020 0.00000 -0.00333
Mg2 -0.05377 0.00031 -0.02629
Mg3 0.01093 0.00000 -0.00065
Mg4 -0.06167 0.00447 -0.01634
Mg5 0.01061 0.00000 -0.00155
Zn1 0.00843 0.00000 0.00093
Zn2 0.00501 0.00000 -0.00029
Zn3 0.01162 0.00000 -0.00041
Zn4 0.00624 0.00000 -0.00028

F5 moved by -0.00006 0.00000 0.01500; energy -35429.725911
O1 0.00157 0.00000 -0.00029
O2 0.00161 0.00000 -0.00011
F1 0.00102 0.00000 0.00101
F2 0.00158 0.00000 -0.00067
F3 0.00153 0.00001 0.00096
F4 0.01997 0.00000 0.02233
F5 -0.07128 0.00000 -0.11727
F6 -0.00032 0.00000 0.00066
F7 0.00108 0.00000 -0.00044
F8 0.00162 0.00000 0.00035
F9 -0.00525 0.00000 0.03885
F10 0.00121 0.00000 -0.00026
F11 0.00082 0.00000 -0.00057
F12 0.00063 0.00000 0.00030
F13 -0.00558 0.00000 -0.00222
F14 0.00527 0.00000 -0.00241
Mg1 0.00015 0.00000 -0.00375
Mg2 0.02993 0.00001 0.02646
Mg3 -0.00217 0.00000 -0.00040
Mg4 0.02579 0.00000 0.03462
Mg5 -0.00185 0.00000 0.00305
Zn1 -0.00323 0.00000 0.00028
Zn2 -0.00242 0.00000 0.00012
Zn3 -0.00053 0.00000 0.00017
Zn4 -0.00115 0.00000 -0.00077

F5 moved by 0.00006 0.00000 -0.01500; energy -35429.725909
O1 -0.00077 0.00000 -0.00028
O2 -0.00075 0.00000 -0.00014
F1 -0.00082 0.00000 0.00033
F2 -0.00028 0.00000 -0.00009
F3 -0.00083 0.00001 0.00040
F4 -0.01970 0.00000 -0.02238
F5 0.07268 0.00000 0.11820
F6 -0.00030 0.00000 -0.00231
F7 -0.00100 0.00000 0.00011
F8 -0.00179 0.00000 -0.00007
F9 0.00487 0.00000 -0.03869
F10 -0.00084 0.00000 -0.00017
F11 -0.00218 0.00000 0.00006
F12 -0.00078 0.00000 0.00016
F13 0.00524 0.00000 0.00232
F14 -0.00560 0.00000 0.00252
Mg1 0.00023 0.00000 0.00377
Mg2 -0.03222 0.00001 -0.02911
Mg3 0.00227 0.00000 -0.00115
Mg4 -0.02427 0.00000 -0.03352
Mg5 0.00111 0.00000 0.00024
Zn1 0.00071 0.00000 0.00055
Zn2 0.00009 0.00000 -0.00001
Zn3 0.00358 0.00000 -0.00011
Zn4 0.00134 0.00000 -0.00061

F6 moved by 0.01495 -0.00120 0.00000; energy -35429.725834
O1 0.00650 -0.00001 -0.00037
O2 0.00618 0.00000 -0.00004
F1 0.00398 0.00001 0.00223
F2 0.00520 0.00000 -0.00181
F3 0.00588 0.00001 0.00225
F4 0.00566 0.00000 0.00053
F5 0.00235 0.00000 -0.00014
F6 -0.12753 0.00640 -0.07720
F7 0.00531 0.00000 -0.00156
F8 0.00544 0.00000 -0.00094
F9 0.01680 -0.00068 0.00504
F10 0.01176 -0.00028 0.00223
F11 0.00826 0.00025 0.02000
F12 0.00543 0.00000 0.00141
F13 0.00514 0.00000 -0.00094
F14 -0.01733 -0.00108 0.00490
Mg1 -0.01086 0.00000 -0.00042
Mg2 0.05598 -0.00031 0.02681
Mg3 -0.01081 0.00000 -0.00060
Mg4 -0.01026 0.00000 0.00337
Mg5 0.05922 -0.00429 0.01805
Zn1 -0.01090 0.00000 -0.00011
Zn2 -0.00724 0.00000 0.00068
Zn3 -0.00816 0.00000 -0.00222
Zn4 -0.00600 0.00000 -0.00116

F6 moved by -0.01495 0.00120 0.00000; energy -35429.725852
O1 -0.00570 0.00000 -0.00021
O2 -0.00531 0.00000 -0.00021
F1 -0.00376 -0.00001 -0.00088
F2 -0.00389 0.00000 0.00104
F3 -0.00518 0.00001 -0.00088
F4 -0.00606 0.00001 -0.00092
F5 -0.00231 -0.00001 -0.00014
F6 0.12503 -0.00690 0.07402
F7 -0.00521 0.00000 0.00123
F8 -0.00562 0.00000 0.00120
F9 -0.01653 0.00064 -0.00468
F10 -0.01160 0.00030 -0.00272
F11 -0.00979 -0.00027 -0.02105
F12 -0.00555 0.00000 -0.00095
F13 -0.00531 0.00000 0.00094
F14 0.01670 0.00107 -0.00485
Mg1 0.01122 0.00000 0.00053
Mg2 -0.05312 0.00039 -0.02433
Mg3 0.01088 0.00000 -0.00096
Mg4 0.01074 0.00000 -0.00294
Mg5 -0.06027 0.00479 -0.01572
Zn1 0.00836 0.00000 0.00093
Zn2 0.00491 0.00000 -0.00057
Zn3 0.01118 0.00000 0.00232
Zn4 0.00618 0.00000 -0.00022

F6 moved by -0.00006 0.00000 0.01500; energy -35429.725869
O1 0.00155 0.00000 -0.00029
O2 0.00186 0.00000 -0.00011
F1 0.00159 0.00000 0.00108
F2 0.00172 0.00000 -0.00072
F3 0.00168 0.00001 0.00106
F4 0.00132 0.00000 -0.00007
F5 0.00034 0.00000 0.00137
F6 -0.07617 0.00000 -0.12262
F7 0.00131 0.00000 -0.00050
F8 0.00125 0.00000 -0.00012
F9 0.00484 0.00000 -0.00234
F10 -0.00052 0.00000 -0.00284
F11 0.02005 0.00000 0.02002
F12 0.00125 0.00000 0.00051
F13 0.00110 0.00000 -0.00020
F14 -0.00435 0.00000 0.03763
Mg1 -0.00247 0.00000 -0.00011
Mg2 0.03249 0.00001 0.02848
Mg3 -0.00257 0.00000 -0.00073
Mg4 -0.00162 0.00000 0.00146
Mg5 0.02504 0.00000 0.03715
Zn1 -0.00358 0.00000 0.00027
Zn2 -0.00267 0.00000 -0.00005
Zn3 -0.00206 0.00000 0.00239
Zn4 -0.00138 0.00000 -0.00074

F6 moved by 0.00006 0.00000 -0.01500; energy -35429.725898
O1 -0.00074 0.00000 -0.00029
O2 -0.00099 0.00000 -0.00014
F1 -0.00139 0.00000 0.00026
F2 -0.00041 0.00000 -0.00005
F3 -0.00097 0.00001 0.00031
F4 -0.00172 0.00000 -0.00030
F5 -0.00021 0.00000 -0.00161
F6 0.07447 0.00000 0.12008
F7 -0.00122 0.00000 0.00017
F8 -0.00142 0.00000 0.00038
F9 -0.00509 0.00000 0.00245
F10 0.00103 0.00000 0.00244
F11 -0.02215 0.00000 -0.02084
F12 -0.00137 0.00000 -0.00005
F13 -0.00127 0.00000 0.00019
F14 0.00417 0.00000 -0.03754
Mg1 0.00283 0.00000 0.00023
Mg2 -0.02942 0.00001 -0.02663
Mg3 0.00264 0.00000 -0.00083
Mg4 0.00209 0.00000 -0.00111
Mg5 -0.02690 0.00000 -0.03479
Zn1 0.00104 0.00000 0.00055
Zn2 0.00033 0.00000 0.00017
Zn3 0.00510 0.00000 -0.00241
Zn4 0.00156 0.00000 -0.00064

F7 moved by 0.01495 -0.00120 0.00000; energy -35429.725943
O1 0.00484 -0.00002 -0.00032
O2 0.01858 -0.00051 0.00106
F1 0.00499 0.00001 0.00251
F2 -0.00057 0.00063 -0.00640
F3 -0.01957 -0.00103 -0.01161
F4 0.00479 0.00000 0.00075
F5 0.00535 0.00000 0.00093
F6 0.00498 0.00000 0.00047
F7 -0.11264 0.00629 0.06573
F8 0.00201 0.00000 0.00005
F9 0.00521 0.00000 -0.00094
F10 0.00547 0.00000 -0.00014
F11 0.00532 0.00000 -0.00064
F12 0.01581 -0.00056 -0.00406
F13 0.00558 -0.00001 -0.00066
F14 0.00507 0.00000 -0.00111
Mg1 -0.00988 0.00000 -0.00319
Mg2 -0.01037 0.00001 -0.00039
Mg3 0.04704 -0.00034 -0.01797
Mg4 -0.01038 0.00000 0.00058
Mg5 -0.01130 0.00000 0.00160
Zn1 0.05484 -0.00441 -0.02192
Zn2 -0.00670 -0.00002 0.00226
Zn3 -0.00803 0.00000 -0.00008
Zn4 -0.00044 -0.00001 -0.00652

F7 moved by -0.01495 0.00120 0.00000; energy -35429.725931
O1 -0.00405 0.00001 -0.00025
O2 -0.01743 0.00049 -0.00133
F1 -0.00478 0.00000 -0.00116
F2 0.00185 -0.00060 0.00553
F3 0.02054 0.00105 0.01308
F4 -0.00520 0.00000 -0.00113
F5 -0.00530 0.00000 -0.00120
F6 -0.00554 0.00000 -0.00209
F7 0.11496 -0.00579 -0.06769
F8 -0.00217 0.00000 0.00020
F9 -0.00536 0.00000 0.00114
F10 -0.00510 0.00000 -0.00030
F11 -0.00669 0.00000 0.00014
F12 -0.01634 0.00061 0.00467
F13 -0.00577 0.00001 0.00064
F14 -0.00551 0.00000 0.00111
Mg1 0.01026 0.00000 0.00335
Mg2 0.01079 0.00001 0.00007
Mg3 -0.04946 0.00030 0.01895
Mg4 0.01087 0.00000 -0.00020
Mg5 0.01057 0.00000 0.00164
Zn1 -0.05736 0.00390 0.02172
Zn2 0.00438 0.00002 -0.00213
Zn3 0.01108 0.00000 0.00013
Zn4 0.00075 0.00002 0.00509

F7 moved by -0.00006 0.00000 0.01500; energy -35429.725988
O1 -0.00112 0.00000 -0.00060
O2 -0.00457 0.00000 -0.00402
F1 -0.00116 0.00000 0.00021
F2 -0.00570 0.00000 0.02306
F3 0.01097 0.00001 0.04094
F4 -0.00150 0.00000 -0.00042
F5 -0.00141 0.00000 -0.00041
F6 -0.00170 0.00000 -0.00116
F7 0.06786 0.00000 -0.10686
F8 -0.00045 0.00000 0.00125
F9 -0.00150 0.00000 0.00038
F10 -0.00126 0.00000 -0.00023
F11 -0.00230 0.00000 -0.00014
F12 -0.00467 0.00000 -0.00131
F13 -0.00171 0.00000 0.00012
F14 -0.00165 0.00000 0.00030
Mg1 0.00241 0.00000 0.00138
Mg2 0.00306 0.00001 -0.00009
Mg3 -0.02742 0.00000 0.01991
Mg4 0.00311 0.00000 0.00004
Mg5 0.00258 0.00000 0.00162
Zn1 -0.03311 0.00000 0.02681
Zn2 0.00016 0.00000 -0.00017
Zn3 0.00407 0.00000 -0.00001
Zn4 -0.00301 0.00000 -0.00061

F7 moved by 0.00006 0.00000 -0.01500; energy -35429.725997
O1 0.00194 0.00000 0.00003
O2 0.00528 0.00000 0.00376
F1 0.00135 0.00000 0.00113
F2 0.00761 0.00000 -0.02406
F3 -0.01055 0.00001 -0.03947
F4 0.00108 0.00000 0.00004
F5 0.00147 0.00000 0.00015
F6 0.00114 0.00000 -0.00047
F7 -0.06693 0.00000 0.10568
F8 0.00021 0.00000 -0.00096
F9 0.00135 0.00000 -0.00018
F10 0.00163 0.00000 -0.00020
F11 0.00093 0.00000 -0.00036
F12 0.00464 0.00000 0.00168
F13 0.00154 0.00000 -0.00013
F14 0.00121 0.00000 -0.00030
Mg1 -0.00202 0.00000 -0.00130
Mg2 -0.00265 0.00001 -0.00023
Mg3 0.02526 0.00000 -0.01976
Mg4 -0.00263 0.00000 0.00035
Mg5 -0.00332 0.00000 0.00162
Zn1 0.03184 0.00000 -0.02670
Zn2 -0.00248 0.00000 0.00025
Zn3 -0.00103 0.00000 0.00007
Zn4 0.00312 0.00000 -0.00065

F8 moved by 0.01495 -0.00120 0.00000; energy -35429.725750
O1 0.00625 0.00000 -0.00032
O2 0.00592 0.00000 -0.00004
F1 0.00453 0.00000 0.00233
F2 0.00586 -0.00001 -0.00170
F3 0.02028 -0.00082 -0.00420
F4 0.01731 -0.00069 0.00523
F5 0.00512 0.00000 0.00158
F6 0.00525 0.00000 0.00054
F7 0.00212 0.00000 -0.00048
F8 -0.13885 0.00730 0.07366
F9 0.00584 0.00000 -0.00122
F10 0.00582 0.00000 -0.00016
F11 0.00555 0.00000 -0.00067
F12 -0.01745 -0.00109 -0.00454
F13 0.00864 0.00021 -0.01950
F14 0.00527 0.00000 -0.00120
Mg1 0.06223 -0.00458 -0.01659
Mg2 -0.01083 0.00001 -0.00008
Mg3 0.05557 -0.00029 -0.02740
Mg4 -0.00974 0.00000 -0.00337
Mg5 -0.01180 0.00000 0.00161
Zn1 -0.01090 0.00000 -0.00334
Zn2 -0.00734 0.00000 0.00034
Zn3 -0.00855 0.00000 0.00032
Zn4 -0.00611 0.00000 -0.00079

F8 moved by -0.01495 0.00120 0.00000; energy -35429.725761
O1 -0.00544 0.00000 -0.00025
O2 -0.00506 0.00000 -0.00021
F1 -0.00431 0.00000 -0.00098
F2 -0.00454 0.00001 0.00093
F3 -0.01906 0.00077 0.00537
F4 -0.01817 0.00076 -0.00574
F5 -0.00505 -0.00001 -0.00186
F6 -0.00580 0.00000 -0.00216
F7 -0.00206 0.00000 0.00016
F8 0.13703 -0.00788 -0.07177
F9 -0.00599 0.00001 0.00142
F10 -0.00544 0.00000 -0.00028
F11 -0.00690 0.00000 0.00017
F12 0.01713 0.00107 0.00493
F13 -0.00901 -0.00023 0.02000
F14 -0.00570 0.00000 0.00120
Mg1 -0.06227 0.00512 0.01772
Mg2 0.01123 0.00001 -0.00024
Mg3 -0.05306 0.00036 0.02307
Mg4 0.01017 0.00001 0.00380
Mg5 0.01105 0.00000 0.00164
Zn1 0.00837 0.00000 0.00412
Zn2 0.00501 0.00000 -0.00023
Zn3 0.01158 0.00000 -0.00026
Zn4 0.00630 0.00000 -0.00058

F8 moved by -0.00006 0.00000 0.01500; energy -35429.725918
O1 -0.00081 0.00000 -0.00028
O2 -0.00061 0.00000 -0.00014
F1 -0.00079 0.00000 0.00034
F2 -0.00061 0.00000 -0.00007
F3 -0.00528 0.00001 -0.00224
F4 0.00548 0.00000 -0.00251
F5 -0.00167 0.00000 0.00007
F6 -0.00137 0.00000 -0.00107
F7 -0.00001 0.00000 0.00093
F8 0.07279 -0.00001 -0.11612
F9 -0.00077 0.00000 0.00014
F10 -0.00096 0.00000 -0.00023
F11 -0.00196 0.00000 -0.00016
F12 0.00488 0.00000 0.03808
F13 -0.02048 0.00000 0.02295
F14 -0.00139 0.00000 0.00019
Mg1 -0.02604 -0.00001 0.03512
Mg2 0.00246 0.00001 0.00023
Mg3 -0.03025 0.00000 0.02564
Mg4 0.00028 0.00000 -0.00361
Mg5 0.00196 0.00000 0.00159
Zn1 0.00012 0.00000 0.00189
Zn2 0.00010 0.00000 0.00002
Zn3 0.00357 0.00000 -0.00003
Zn4 0.00137 0.00000 -0.00075

F8 moved by 0.00006 0.00000 -0.01500; energy -35429.725909
O1 0.00162 0.00000 -0.00029
O2 0.00149 0.00000 -0.00010
F1 0.00101 0.00000 0.00101
F2 0.00191 0.00000 -0.00069
F3 0.00585 0.00001 0.00371
F4 -0.00571 0.00000 0.00224
F5 0.00173 0.00000 -0.00032
F6 0.00082 0.00000 -0.00055
F7 0.00016 0.00000 -0.00129
F8 -0.07426 0.00000 0.11742
F9 0.00064 0.00000 0.00005
F10 0.00135 0.00000 -0.00021
F11 0.00060 0.00000 -0.00034
F12 -0.00475 0.00000 -0.03766
F13 0.01961 0.00000 -0.02262
F14 0.00096 0.00000 -0.00020
Mg1 0.02534 0.00000 -0.03426
Mg2 -0.00206 0.00001 -0.00054
Mg3 0.03305 0.00000 -0.02945
Mg4 0.00019 0.00000 0.00390
Mg5 -0.00272 0.00000 0.00165
Zn1 -0.00265 0.00000 -0.00102
Zn2 -0.00243 0.00000 0.00010
Zn3 -0.00055 0.00000 0.00009
Zn4 -0.00119 0.00000 -0.00063

F9 moved by 0.01495 -0.00120 0.00000; energy -35429.725791
O1 0.00624 0.00000 -0.00033
O2 0.00627 0.00000 -0.00004
F1 0.00452 0.00000 0.00234
F2 0.00522 0.00000 -0.00181
F3 0.00595 0.00001 0.00224
F4 0.01708 -0.00070 -0.00556
F5 -0.01777 -0.00112 -0.00527
F6 0.01618 -0.00063 0.00415
F7 0.00533 0.00000 -0.00156
F8 0.00583 -0.00001 -0.00055
F9 -0.13347 0.00689 0.07254
F10 0.00614 0.00000 -0.00002
F11 0.00504 0.00000 0.00003
F12 0.00520 0.00000 0.00128
F13 0.00230 0.00000 0.00012
F14 0.00827 0.00022 -0.01959
Mg1 -0.01038 0.00000 -0.00322
Mg2 0.06199 -0.00432 -0.01581
Mg3 -0.01091 0.00000 -0.00038
Mg4 0.05447 -0.00031 -0.02560
Mg5 -0.01056 -0.00001 -0.00223
Zn1 -0.01099 0.00000 -0.00014
Zn2 -0.00734 0.00000 0.00044
Zn3 -0.00855 0.00000 0.00009
Zn4 -0.00605 0.00000 -0.00110

F9 moved by -0.01495 0.00120 0.00000; energy -35429.725800
O1 -0.00544 0.00000 -0.00024
O2 -0.00540 0.00000 -0.00021
F1 -0.00430 0.00000 -0.00099
F2 -0.00391 0.00000 0.00105
F3 -0.00525 0.00001 -0.00087
F4 -0.01705 0.00066 0.00500
F5 0.01763 0.00109 0.00494
F6 -0.01715 0.00069 -0.00588
F7 -0.00524 0.00000 0.00123
F8 -0.00600 0.00001 0.00082
F9 0.13187 -0.00745 -0.07084
F10 -0.00576 0.00001 -0.00041
F11 -0.00639 -0.00001 -0.00054
F12 -0.00533 0.00000 -0.00082
F13 -0.00250 -0.00001 -0.00011
F14 -0.00889 -0.00023 0.02009
Mg1 0.01077 -0.00001 0.00330
Mg2 -0.06207 0.00487 0.01651
Mg3 0.01099 0.00000 -0.00118
Mg4 -0.05167 0.00037 0.02329
Mg5 0.00978 0.00000 0.00553
Zn1 0.00845 0.00000 0.00097
Zn2 0.00501 0.00000 -0.00033
Zn3 0.01158 0.00000 -0.00002
Zn4 0.00624 0.00000 -0.00028

F9 moved by -0.00006 0.00000 0.01500; energy -35429.725911
O1 -0.00075 0.00000 -0.00028
O2 -0.00075 0.00000 -0.00014
F1 -0.00084 0.00000 0.00033
F2 -0.00027 0.00000 -0.00009
F3 -0.00079 0.00001 0.00038
F4 -0.00547 0.00000 -0.00241
F5 0.00473 0.00000 0.03865
F6 0.00461 0.00000 -0.00316
F7 -0.00102 0.00000 0.00011
F8 -0.00144 0.00000 0.00017
F9 0.07174 0.00000 -0.11704
F10 -0.00065 0.00000 -0.00007
F11 -0.00254 0.00000 0.00038
F12 -0.00103 0.00000 0.00006
F13 0.00004 0.00000 0.00147
F14 -0.02026 0.00000 0.02317
Mg1 0.00160 0.00000 0.00151
Mg2 -0.02510 0.00000 0.03365
Mg3 0.00225 0.00000 -0.00094
Mg4 -0.02953 0.00000 0.02659
Mg5 -0.00027 0.00000 -0.00204
Zn1 0.00070 0.00000 0.00053
Zn2 0.00009 0.00000 0.00000
Zn3 0.00359 0.00000 -0.00025
Zn4 0.00134 0.00000 -0.00061

F9 moved by 0.00006 0.00000 -0.01500; energy -35429.725902
O1 0.00156 0.00000 -0.00029
O2 0.00162 0.00000 -0.00011
F1 0.00105 0.00000 0.00102
F2 0.00158 0.00000 -0.00067
F3 0.00150 0.00001 0.00099
F4 0.00496 0.00000 0.00213
F5 -0.00442 0.00000 -0.03897
F6 -0.00500 0.00000 0.00164
F7 0.00111 0.00000 -0.00045
F8 0.00126 0.00000 0.00008
F9 -0.07321 0.00001 0.11839
F10 0.00104 0.00000 -0.00036
F11 0.00117 0.00000 -0.00087
F12 0.00091 0.00000 0.00040
F13 -0.00016 0.00000 -0.00151
F14 0.01914 0.00000 -0.02284
Mg1 -0.00123 0.00000 -0.00135
Mg2 0.02444 0.00001 -0.03324
Mg3 -0.00218 0.00000 -0.00062
Mg4 0.03271 0.00000 -0.02851
Mg5 -0.00047 0.00000 0.00519
Zn1 -0.00324 0.00000 0.00029
Zn2 -0.00242 0.00000 0.00011
Zn3 -0.00056 0.00000 0.00030
Zn4 -0.00115 0.00000 -0.00077

F10 moved by 0.01495 -0.00120 0.00000; energy -35429.725902
O1 0.01811 -0.00046 -0.00227
O2 0.00530 -0.00001 -0.00006
F1 -0.00013 0.00064 0.00795
F2 0.00592 0.00000 -0.00207
F3 0.00605 0.00001 0.00231
F4 0.00545 0.00000 0.00095
F5 0.00542 0.00000 0.00091
F6 0.01152 -0.00030 -0.00156
F7 0.00533 0.00000 -0.00159
F8 0.00554 0.00000 -0.00100
F9 0.00589 0.00000 -0.00072
F10 -0.11911 0.00617 0.00206
F11 -0.02241 -0.00194 -0.01300
F12 0.00557 0.00000 0.00145
F13 0.00553 0.00000 -0.00111
F14 0.00283 -0.00001 -0.00094
Mg1 -0.01109 0.00000 -0.00020
Mg2 -0.01055 0.00001 -0.00285
Mg3 -0.01105 0.00000 -0.00065
Mg4 -0.01106 0.00000 0.00055
Mg5 0.04801 -0.00030 -0.01176
Zn1 -0.01105 0.00000 0.00021
Zn2 -0.00255 -0.00001 0.00573
Zn3 0.06833 -0.00376 0.02051
Zn4 -0.00580 -0.00001 -0.00285

F10 moved by -0.01495 0.00120 0.00000; energy -35429.725912
O1 -0.01756 0.00048 0.00170
O2 -0.00442 0.00002 -0.00019
F1 0.00036 -0.00068 -0.00673
F2 -0.00462 -0.00001 0.00131
F3 -0.00534 0.00001 -0.00094
F4 -0.00585 0.00000 -0.00133
F5 -0.00535 0.00000 -0.00118
F6 -0.01183 0.00028 -0.00010
F7 -0.00524 0.00000 0.00125
F8 -0.00572 0.00000 0.00126
F9 -0.00601 0.00001 0.00092
F10 0.11634 -0.00668 0.00137
F11 0.02061 0.00186 0.01251
F12 -0.00568 0.00000 -0.00099
F13 -0.00570 0.00000 0.00110
F14 -0.00329 0.00002 0.00093
Mg1 0.01145 0.00000 0.00032
Mg2 0.01095 0.00001 0.00248
Mg3 0.01112 0.00000 -0.00091
Mg4 0.01151 0.00000 -0.00016
Mg5 -0.04478 0.00035 0.01263
Zn1 0.00851 0.00000 0.00061
Zn2 0.00013 0.00001 -0.00568
Zn3 -0.06556 0.00432 -0.02170
Zn4 0.00597 0.00002 0.00150

F10 moved by -0.00006 0.00000 0.01500; energy -35429.725989
O1 0.00038 0.00000 -0.00325
O2 0.00086 0.00000 -0.00041
F1 0.00964 0.00000 0.02184
F2 0.00057 0.00000 -0.00033
F3 0.00038 0.00001 0.00069
F4 -0.00015 0.00000 -0.00019
F5 -0.00004 0.00000 -0.00018
F6 0.00213 0.00000 -0.00344
F7 0.00010 0.00000 -0.00018
F8 -0.00005 0.00000 0.00012
F9 0.00010 0.00000 0.00025
F10 0.00086 0.00000 -0.10658
F11 -0.02131 0.00000 0.02900
F12 -0.00002 0.00000 0.00024
F13 -0.00006 0.00000 -0.00001
F14 -0.00180 0.00000 0.00112
Mg1 0.00011 0.00000 0.00005
Mg2 -0.00014 0.00001 -0.00136
Mg3 -0.00003 0.00000 -0.00077
Mg4 0.00016 0.00000 0.00029
Mg5 -0.02190 0.00000 0.02879
Zn1 -0.00131 0.00000 0.00032
Zn2 0.00217 0.00000 -0.00224
Zn3 0.02915 0.00000 0.03651
Zn4 0.00020 0.00000 -0.00028

F10 moved by 0.00006 0.00000 -0.01500; energy -35429.725989
O1 0.00054 0.00000 0.00261
O2 -0.00002 0.00000 0.00016
F1 -0.00994 0.00000 -0.02064
F2 0.00074 0.00000 -0.00043
F3 0.00033 0.00001 0.00068
F4 -0.00025 0.00000 -0.00018
F5 0.00011 0.00000 -0.00008
F6 -0.00275 0.00000 0.00181
F7 -0.00002 0.00000 -0.00016
F8 -0.00013 0.00000 0.00014
F9 -0.00024 0.00000 -0.00005
F10 -0.00076 0.00000 0.10732
F11 0.02045 0.00000 -0.02990
F12 -0.00010 0.00000 0.00022
F13 -0.00011 0.00000 0.00000
F14 0.00139 0.00000 -0.00112
Mg1 0.00026 0.00000 0.00007
Mg2 0.00052 0.00001 0.00107
Mg3 0.00011 0.00000 -0.00079
Mg4 0.00031 0.00000 0.00010
Mg5 0.02245 0.00000 -0.02596
Zn1 -0.00122 0.00000 0.00051
Zn2 -0.00439 0.00000 0.00244
Zn3 -0.02729 0.00000 -0.03667
Zn4 -0.00001 0.00000 -0.00113

F11 moved by 0.01495 -0.00120 0.00000; energy -35429.725722
O1 0.00216 0.00000 0.00084
O2 0.00744 0.00001 -0.00005
F1 0.01703 -0.00043 0.00866
F2 0.00552 0.00000 -0.00189
F3 0.00658 0.00001 0.00245
F4 0.00599 0.00000 0.00114
F5 0.00668 -0.00001 0.00139
F6 0.00882 0.00027 0.02051
F7 0.00604 0.00000 -0.00175
F8 0.00613 0.00000 -0.00112
F9 0.00564 0.00001 -0.00173
F10 -0.02103 -0.00187 -0.02105
F11 -0.14114 0.00830 -0.00067
F12 0.00618 0.00000 0.00158
F13 0.00618 0.00000 -0.00126
F14 0.01764 -0.00062 -0.00522
Mg1 -0.01229 0.00000 -0.00019
Mg2 -0.01125 0.00001 0.00375
Mg3 -0.01222 0.00000 -0.00058
Mg4 -0.01223 0.00000 0.00003
Mg5 0.06759 -0.00547 0.01548
Zn1 -0.01220 0.00000 -0.00034
Zn2 -0.00841 -0.00001 -0.00225
Zn3 0.06202 -0.00018 -0.01728
Zn4 -0.00688 0.00000 -0.00045

F11 moved by -0.01495 0.00120 0.00000; energy -35429.725726
O1 -0.00121 -0.00001 -0.00146
O2 -0.00660 0.00000 -0.00020
F1 -0.01729 0.00047 -0.00755
F2 -0.00421 0.00000 0.00113
F3 -0.00588 0.00001 -0.00109
F4 -0.00640 0.00000 -0.00152
F5 -0.00661 0.00000 -0.00165
F6 -0.00923 -0.00025 -0.02163
F7 -0.00596 0.00000 0.00142
F8 -0.00632 0.00000 0.00138
F9 -0.00579 0.00000 0.00192
F10 0.02199 0.00193 0.02073
F11 0.14314 -0.00771 -0.00394
F12 -0.00631 0.00000 -0.00112
F13 -0.00636 0.00000 0.00125
F14 -0.01766 0.00057 0.00509
Mg1 0.01267 0.00000 0.00031
Mg2 0.01168 0.00001 -0.00402
Mg3 0.01232 0.00000 -0.00098
Mg4 0.01271 0.00000 0.00035
Mg5 -0.06779 0.00488 -0.01111
Zn1 0.00967 0.00000 0.00117
Zn2 0.00610 0.00001 0.00243
Zn3 -0.06376 0.00010 0.02003
Zn4 0.00708 0.00000 -0.00094

F11 moved by -0.00006 0.00000 0.01500; energy -35429.725951
O1 -0.00032 0.00000 -0.00092
O2 0.00017 0.00000 -0.00015
F1 0.00272 0.00000 -0.00276
F2 0.00018 0.00000 -0.00022
F3 -0.00011 0.00001 0.00055
F4 -0.00060 0.00000 -0.00034
F5 -0.00095 0.00000 -0.00045
F6 0.02058 0.00000 0.01975
F7 -0.00037 0.00000 -0.00005
F8 -0.00054 0.00000 0.00023
F9 0.00019 0.00000 0.00074
F10 -0.01279 0.00000 0.02947
F11 0.00154 0.00000 -0.11196
F12 -0.00051 0.00000 0.00013
F13 -0.00058 0.00000 0.00011
F14 -0.00868 0.00000 -0.00054
Mg1 0.00109 0.00000 0.00005
Mg2 0.00295 0.00001 -0.00505
Mg3 0.00093 0.00000 -0.00078
Mg4 0.00114 0.00000 0.00061
Mg5 0.02197 0.00000 0.04695
Zn1 -0.00049 0.00000 0.00040
Zn2 -0.00122 0.00000 -0.00134
Zn3 -0.02692 0.00000 0.02596
Zn4 0.00060 0.00000 -0.00037

F11 moved by 0.00006 0.00000 -0.01500; energy -35429.725965
O1 0.00111 0.00000 0.00033
O2 0.00069 0.00000 -0.00010
F1 -0.00245 0.00000 0.00418
F2 0.00112 0.00000 -0.00054
F3 0.00081 0.00001 0.00081
F4 0.00019 0.00000 -0.00004
F5 0.00101 0.00000 0.00019
F6 -0.02052 0.00000 -0.02111
F7 0.00046 0.00000 -0.00028
F8 0.00035 0.00000 0.00004
F9 -0.00033 0.00000 -0.00053
F10 0.01267 0.00000 -0.02950
F11 -0.00285 0.00000 0.11012
F12 0.00039 0.00000 0.00033
F13 0.00040 0.00000 -0.00011
F14 0.00818 0.00000 0.00064
Mg1 -0.00071 0.00000 0.00007
Mg2 -0.00258 0.00001 0.00468
Mg3 -0.00084 0.00000 -0.00078
Mg4 -0.00067 0.00000 -0.00022
Mg5 -0.02162 0.00000 -0.04336
Zn1 -0.00204 0.00000 0.00043
Zn2 -0.00110 0.00000 0.00143
Zn3 0.02874 0.00000 -0.02567
Zn4 -0.00041 0.00000 -0.00100

F12 moved by 0.01495 -0.00120 0.00000; energy -35429.725828
O1 0.00613 0.00000 -0.00033
O2 0.00671 0.00000 -0.00005
F1 0.00459 0.00000 0.00236
F2 0.00439 0.00001 -0.00205
F3 0.00759 0.00024 0.02041
F4 0.00219 0.00001 -0.00023
F5 0.00593 -0.00001 0.00060
F6 0.00521 0.00000 0.00052
F7 0.01631 -0.00061 -0.00479
F8 -0.01729 -0.00107 0.00485
F9 0.00519 0.00000 -0.00085
F10 0.00582 0.00000 -0.00016
F11 0.00556 0.00000 -0.00068
F12 -0.12792 0.00733 -0.07018
F13 0.01645 -0.00063 0.00497
F14 0.00534 0.00000 -0.00113
Mg1 0.05118 -0.00038 0.02242
Mg2 -0.01088 0.00001 -0.00061
Mg3 0.06133 -0.00488 0.01659
Mg4 -0.01035 0.00000 0.00332
Mg5 -0.01182 0.00000 0.00165
Zn1 -0.00987 0.00000 0.00410
Zn2 -0.00733 0.00000 0.00052
Zn3 -0.00855 0.00000 0.00028
Zn4 -0.00593 0.00000 -0.00152

F12 moved by -0.01495 0.00120 0.00000; energy -35429.725822
O1 -0.00533 0.00000 -0.00024
O2 -0.00585 0.00001 -0.00020
F1 -0.00438 0.00000 -0.00101
F2 -0.00309 -0.00001 0.00128
F3 -0.00676 -0.00021 -0.01858
F4 -0.00257 0.00000 -0.00013
F5 -0.00587 0.00000 -0.00086
F6 -0.00577 0.00000 -0.00214
F7 -0.01583 0.00056 0.00436
F8 0.01730 0.00108 -0.00464
F9 -0.00534 0.00000 0.00105
F10 -0.00544 0.00000 -0.00028
F11 -0.00693 0.00000 0.00017
F12 0.12939 -0.00679 0.07215
F13 -0.01705 0.00068 -0.00515
F14 -0.00578 0.00000 0.00113
Mg1 -0.05312 0.00032 -0.02496
Mg2 0.01129 0.00001 0.00030
Mg3 -0.06087 0.00436 -0.01718
Mg4 0.01081 0.00000 -0.00298
Mg5 0.01108 0.00000 0.00160
Zn1 0.00737 0.00000 -0.00321
Zn2 0.00500 0.00000 -0.00040
Zn3 0.01159 0.00000 -0.00022
Zn4 0.00612 0.00000 0.00013

F12 moved by -0.00006 0.00000 0.01500; energy -35429.725909
O1 0.00170 0.00000 -0.00029
O2 0.00122 0.00000 -0.00011
F1 0.00102 0.00000 0.00102
F2 0.00250 0.00000 -0.00095
F3 0.02047 0.00001 0.02602
F4 -0.00020 0.00000 0.00125
F5 0.00142 0.00000 -0.00006
F6 0.00088 0.00000 -0.00053
F7 -0.00448 0.00000 -0.00161
F8 -0.00491 0.00000 0.03793
F9 0.00096 0.00000 -0.00006
F10 0.00139 0.00000 -0.00021
F11 0.00064 0.00000 -0.00034
F12 -0.07034 0.00000 -0.11794
F13 0.00499 0.00000 -0.00219
F14 0.00097 0.00000 -0.00023
Mg1 0.02865 0.00000 0.02536
Mg2 -0.00215 0.00001 -0.00033
Mg3 0.02573 0.00000 0.03380
Mg4 -0.00132 0.00000 0.00156
Mg5 -0.00281 0.00000 0.00164
Zn1 -0.00197 0.00000 -0.00348
Zn2 -0.00249 0.00000 0.00004
Zn3 -0.00063 0.00000 0.00011
Zn4 -0.00126 0.00000 -0.00039

F12 moved by 0.00006 0.00000 -0.01500; energy -35429.725898
O1 -0.00090 0.00000 -0.00028
O2 -0.00037 0.00000 -0.00013
F1 -0.00081 0.00000 0.00033
F2 -0.00118 0.00000 0.00018
F3 -0.01904 0.00001 -0.02425
F4 -0.00027 0.00000 -0.00166
F5 -0.00135 0.00000 -0.00021
F6 -0.00144 0.00000 -0.00109
F7 0.00439 0.00000 0.00138
F8 0.00448 0.00000 -0.03774
F9 -0.00111 0.00000 0.00027
F10 -0.00101 0.00000 -0.00023
F11 -0.00201 0.00000 -0.00016
F12 0.07137 0.00000 0.11935
F13 -0.00507 0.00000 0.00229
F14 -0.00141 0.00000 0.00023
Mg1 -0.03086 0.00000 -0.02743
Mg2 0.00256 0.00001 0.00000
Mg3 -0.02454 0.00000 -0.03457
Mg4 0.00180 0.00000 -0.00114
Mg5 0.00207 0.00000 0.00161
Zn1 -0.00058 0.00000 0.00419
Zn2 0.00016 0.00000 0.00007
Zn3 0.00367 0.00000 -0.00005
Zn4 0.00145 0.00000 -0.00097

F13 moved by 0.01495 -0.00120 0.00000; energy -35429.725795
O1 0.00621 0.00000 -0.00033
O2 0.00630 0.00000 -0.00004
F1 0.00457 0.00000 0.00235
F2 0.00514 0.00000 -0.00182
F3 0.00535 0.00001 0.00278
F4 -0.01783 -0.00109 -0.00525
F5 0.01696 -0.00066 -0.00537
F6 0.00494 0.00000 0.00039
F7 0.00572 -0.00001 -0.00177
F8 0.00883 0.00023 -0.02006
F9 0.00234 0.00001 0.00020
F10 0.00581 0.00000 -0.00017
F11 0.00559 0.00000 -0.00071
F12 0.01689 -0.00069 0.00537
F13 -0.13237 0.00751 0.07100
F14 0.00569 0.00000 -0.00074
Mg1 0.06256 -0.00492 -0.01688
Mg2 -0.01035 0.00001 -0.00338
Mg3 -0.00969 0.00000 -0.00436
Mg4 0.05206 -0.00037 -0.02288
Mg5 -0.01185 0.00000 0.00187
Zn1 -0.01093 0.00000 0.00020
Zn2 -0.00734 0.00000 0.00042
Zn3 -0.00857 0.00000 0.00032
Zn4 -0.00604 0.00000 -0.00113

F13 moved by -0.01495 0.00120 0.00000; energy -35429.725791
O1 -0.00541 0.00000 -0.00025
O2 -0.00544 0.00000 -0.00020
F1 -0.00436 0.00000 -0.00100
F2 -0.00384 0.00000 0.00106
F3 -0.00467 0.00000 -0.00141
F4 0.01762 0.00112 0.00494
F5 -0.01733 0.00071 0.00529
F6 -0.00550 0.00000 -0.00201
F7 -0.00563 0.00001 0.00143
F8 -0.00882 -0.00022 0.01982
F9 -0.00246 0.00000 -0.00002
F10 -0.00543 0.00000 -0.00027
F11 -0.00696 0.00000 0.00021
F12 -0.01661 0.00063 -0.00479
F13 0.13364 -0.00694 -0.07250
F14 -0.00613 0.00001 0.00073
Mg1 -0.06171 0.00437 0.01598
Mg2 0.01074 0.00001 0.00311
Mg3 0.00982 0.00001 0.00275
Mg4 -0.05391 0.00031 0.02596
Mg5 0.01111 0.00000 0.00137
Zn1 0.00840 0.00000 0.00063
Zn2 0.00502 0.00000 -0.00031
Zn3 0.01161 0.00000 -0.00026
Zn4 0.00624 0.00000 -0.00025

F13 moved by -0.00006 0.00000 0.01500; energy -35429.725903
O1 -0.00078 0.00000 -0.00028
O2 -0.00072 0.00000 -0.00014
F1 -0.00080 0.00000 0.00033
F2 -0.00034 0.00000 -0.00010
F3 -0.00142 0.00001 0.00069
F4 0.00430 0.00000 0.03871
F5 -0.00517 0.00000 -0.00246
F6 -0.00125 0.00000 -0.00102
F7 -0.00064 0.00000 -0.00003
F8 -0.01961 0.00000 0.02275
F9 0.00000 0.00000 0.00161
F10 -0.00095 0.00000 -0.00023
F11 -0.00196 0.00000 -0.00015
F12 0.00486 0.00000 -0.00206
F13 0.07311 0.00000 -0.11839
F14 -0.00157 0.00000 0.00006
Mg1 -0.02427 -0.00001 0.03328
Mg2 0.00162 0.00001 0.00125
Mg3 0.00011 0.00000 -0.00439
Mg4 -0.03224 0.00000 0.02887
Mg5 0.00196 0.00000 0.00149
Zn1 0.00074 0.00000 0.00087
Zn2 0.00009 0.00000 -0.00001
Zn3 0.00357 0.00000 -0.00003
Zn4 0.00135 0.00000 -0.00064

F13 moved by 0.00006 0.00000 -0.01500; energy -35429.725909
O1 0.00158 0.00000 -0.00029
O2 0.00158 0.00000 -0.00011
F1 0.00101 0.00000 0.00101
F2 0.00164 0.00000 -0.00066
F3 0.00213 0.00001 0.00066
F4 -0.00494 0.00000 -0.03904
F5 0.00534 0.00000 0.00209
F6 0.00068 0.00000 -0.00061
F7 0.00071 0.00000 -0.00029
F8 0.02011 0.00000 -0.02283
F9 -0.00021 0.00000 -0.00138
F10 0.00132 0.00000 -0.00021
F11 0.00060 0.00000 -0.00036
F12 -0.00516 0.00000 0.00242
F13 -0.07196 0.00000 0.11722
F14 0.00113 0.00000 -0.00005
Mg1 0.02571 0.00000 -0.03388
Mg2 -0.00121 0.00001 -0.00162
Mg3 -0.00003 0.00000 0.00292
Mg4 0.03000 0.00000 -0.02618
Mg5 -0.00270 0.00000 0.00176
Zn1 -0.00326 0.00000 -0.00005
Zn2 -0.00242 0.00000 0.00012
Zn3 -0.00052 0.00000 0.00009
Zn4 -0.00115 0.00000 -0.00074

F14 moved by 0.01495 -0.00120 0.00000; energy -35429.725751
O1 0.00594 0.00000 -0.00030
O2 0.00628 0.00000 -0.00004
F1 0.00494 -0.00001 0.00244
F2 0.00517 0.00000 -0.00180
F3 0.00589 0.00001 0.00226
F4 0.00486 0.00001 0.00154
F5 0.01824 -0.00077 0.00543
F6 -0.01720 -0.00106 -0.00508
F7 0.00534 0.00000 -0.00157
F8 0.00539 0.00000 -0.00102
F9 0.00860 0.00023 -0.01974
F10 0.00326 -0.00001 -0.00178
F11 0.01676 -0.00058 -0.00848
F12 0.00549 0.00000 0.00144
F13 0.00583 -0.00001 -0.00133
F14 -0.13806 0.00773 0.07499
Mg1 -0.01086 0.00000 0.00012
Mg2 0.06244 -0.00514 -0.01806
Mg3 -0.01084 0.00000 -0.00064
Mg4 -0.00970 0.00000 -0.00348
Mg5 0.05545 -0.00035 -0.02624
Zn1 -0.01094 0.00000 -0.00013
Zn2 -0.00735 0.00000 0.00022
Zn3 -0.00892 -0.00001 0.00231
Zn4 -0.00603 0.00000 -0.00105

F14 moved by -0.01495 0.00120 0.00000; energy -35429.725749
O1 -0.00514 0.00000 -0.00027
O2 -0.00542 0.00000 -0.00020
F1 -0.00473 0.00001 -0.00110
F2 -0.00387 0.00000 0.00103
F3 -0.00519 0.00001 -0.00090
F4 -0.00528 0.00000 -0.00191
F5 -0.01772 0.00071 -0.00555
F6 0.01684 0.00109 0.00353
F7 -0.00525 0.00000 0.00124
F8 -0.00558 0.00000 0.00128
F9 -0.00856 -0.00021 0.01944
F10 -0.00286 0.00002 0.00137
F11 -0.01854 0.00061 0.00818
F12 -0.00562 0.00000 -0.00098
F13 -0.00600 0.00001 0.00132
F14 0.13930 -0.00713 -0.07686
Mg1 0.01124 0.00000 0.00000
Mg2 -0.06164 0.00461 0.01674
Mg3 0.01093 0.00000 -0.00092
Mg4 0.01021 0.00001 0.00382
Mg5 -0.05875 0.00028 0.03248
Zn1 0.00841 0.00000 0.00096
Zn2 0.00503 0.00000 -0.00011
Zn3 0.01197 0.00001 -0.00227
Zn4 0.00623 0.00000 -0.00033

F14 moved by -0.00006 0.00000 0.01500; energy -35429.725881
O1 -0.00077 0.00000 -0.00028
O2 -0.00083 0.00000 -0.00014
F1 -0.00100 0.00000 0.00028
F2 -0.00032 0.00000 -0.00008
F3 -0.00085 0.00001 0.00035
F4 -0.00195 0.00000 -0.00002
F5 0.00544 0.00000 -0.00265
F6 0.00454 0.00000 0.03681
F7 -0.00109 0.00000 0.00013
F8 -0.00132 0.00000 0.00033
F9 -0.01967 0.00000 0.02293
F10 -0.00079 0.00000 0.00090
F11 -0.00587 0.00000 -0.00089
F12 -0.00122 0.00000 -0.00001
F13 -0.00086 0.00000 0.00006
F14 0.07728 -0.00001 -0.12126
Mg1 0.00257 0.00000 0.00044
Mg2 -0.02491 0.00000 0.03433
Mg3 0.00239 0.00000 -0.00084
Mg4 0.00038 0.00000 -0.00346
Mg5 -0.03757 0.00000 0.03391
Zn1 0.00082 0.00000 0.00053
Zn2 0.00017 0.00000 0.00004
Zn3 0.00402 0.00000 -0.00079
Zn4 0.00142 0.00000 -0.00062

F14 moved by 0.00006 0.00000 -0.01500; energy -35429.725887
O1 0.00156 0.00000 -0.00029
O2 0.00169 0.00000 -0.00011
F1 0.00121 0.00000 0.00107
F2 0.00162 0.00000 -0.00068
F3 0.00154 0.00001 0.00102
F4 0.00155 0.00000 -0.00037
F5 -0.00555 0.00000 0.00227
F6 -0.00535 0.00000 -0.03843
F7 0.00117 0.00000 -0.00047
F8 0.00113 0.00000 -0.00006
F9 0.02022 0.00000 -0.02308
F10 0.00112 0.00000 -0.00135
F11 0.00461 0.00000 0.00026
F12 0.00109 0.00000 0.00047
F13 0.00067 0.00000 -0.00006
F14 -0.07620 0.00001 0.12012
Mg1 -0.00218 0.00000 -0.00033
Mg2 0.02641 0.00002 -0.03542
Mg3 -0.00229 0.00000 -0.00072
Mg4 0.00009 0.00000 0.00395
Mg5 0.03389 0.00000 -0.02828
Zn1 -0.00333 0.00000 0.00029
Zn2 -0.00249 0.00000 0.00007
Zn3 -0.00098 0.00000 0.00088
Zn4 -0.00122 0.00000 -0.00076

Mg1 moved by 0.01495 -0.00120 0.00000; energy -35429.725099
O1 -0.01121 0.00000 -0.00021
O2 -0.01125 0.00000 -0.00029
F1 -0.00880 0.00000 -0.00267
F2 -0.00845 0.00000 0.00245
F3 -0.00970 0.00000 -0.00023
F4 0.05158 -0.00035 0.02983
F5 -0.00998 -0.00001 -0.00027
F6 -0.01132 0.00000 -0.00349
F7 -0.01003 0.00000 0.00199
F8 0.06227 -0.00513 -0.02572
F9 -0.01066 0.00001 0.00149
F10 -0.01108 0.00000 -0.00033
F11 -0.01316 0.00000 0.00059
F12 0.05325 -0.00033 0.03147
F13 0.06191 -0.00437 -0.02416
F14 -0.01127 0.00000 0.00232
Mg1 -0.22561 0.01053 -0.01532
Mg2 0.02303 0.00001 0.00029
Mg3 0.00635 -0.00016 -0.00044
Mg4 0.00765 -0.00015 0.00057
Mg5 0.02253 0.00000 0.00162
Zn1 0.01869 0.00000 0.00159
Zn2 0.01118 0.00000 -0.00066
Zn3 0.02168 0.00000 -0.00052
Zn4 0.01237 0.00000 0.00012

Mg1 moved by -0.01495 0.00120 0.00000; energy -35429.725094
O1 0.01202 0.00000 -0.00036
O2 0.01210 0.00000 0.00004
F1 0.00902 0.00000 0.00401
F2 0.00976 0.00000 -0.00322
F3 0.01043 0.00001 0.00171
F4 -0.05426 0.00031 -0.03297
F5 0.01001 0.00000 -0.00010
F6 0.01076 0.00000 0.00188
F7 0.01013 0.00000 -0.00234
F8 -0.06224 0.00456 0.02499
F9 0.01050 0.00000 -0.00126
F10 0.01146 0.00000 -0.00010
F11 0.01180 0.00000 -0.00110
F12 -0.05104 0.00037 -0.02828
F13 -0.06236 0.00492 0.02516
F14 0.01083 0.00000 -0.00232
Mg1 0.22599 -0.01052 0.01545
Mg2 -0.02265 0.00001 -0.00061
Mg3 -0.00662 0.00016 -0.00115
Mg4 -0.00682 0.00016 -0.00017
Mg5 -0.02327 0.00000 0.00163
Zn1 -0.02121 0.00000 -0.00076
Zn2 -0.01351 0.00000 0.00078
Zn3 -0.01864 0.00000 0.00058
Zn4 -0.01219 0.00000 -0.00150

Mg1 moved by -0.00006 0.00000 0.01500; energy -35429.725501
O1 0.00023 0.00000 -0.00028
O2 -0.00006 0.00000 -0.00012
F1 -0.00007 0.00000 0.00060
F2 0.00102 0.00000 -0.00027
F3 0.00460 0.00001 -0.00260
F4 0.02332 0.00000 0.02661
F5 0.00349 0.00000 -0.00387
F6 -0.00071 0.00000 -0.00097
F7 -0.00321 0.00000 0.00116
F8 -0.01701 -0.00001 0.03451
F9 -0.00329 0.00000 0.00151
F10 -0.00002 0.00000 -0.00023
F11 -0.00088 0.00000 -0.00027
F12 0.02478 0.00000 0.02774
F13 -0.01736 -0.00001 0.03393
F14 -0.00011 0.00000 0.00038
Mg1 -0.01427 -0.00002 -0.17217
Mg2 0.00061 0.00001 -0.00271
Mg3 -0.00072 0.00000 0.02854
Mg4 -0.00036 0.00000 0.02939
Mg5 0.00003 0.00000 0.00183
Zn1 -0.00116 0.00000 -0.00233
Zn2 -0.00095 0.00000 -0.00002
Zn3 0.00188 0.00000 0.00004
Zn4 0.00027 0.00000 -0.00042

Mg1 moved by 0.00006 0.00000 -0.01500; energy -35429.725498
O1 0.00057 0.00000 -0.00029
O2 0.00092 0.00000 -0.00012
F1 0.00029 0.00000 0.00074
F2 0.00029 0.00000 -0.00050
F3 -0.00389 0.00001 0.00396
F4 -0.02641 0.00000 -0.02943
F5 -0.00343 0.00000 0.00362
F6 0.00016 0.00000 -0.00065
F7 0.00328 0.00000 -0.00148
F8 0.01791 0.00001 -0.03492
F9 0.00317 0.00000 -0.00132
F10 0.00041 0.00000 -0.00021
F11 -0.00048 0.00000 -0.00023
F12 -0.02233 0.00000 -0.02501
F13 0.01612 0.00001 -0.03329
F14 -0.00032 0.00000 -0.00038
Mg1 0.01473 0.00002 0.17249
Mg2 -0.00020 0.00001 0.00240
Mg3 0.00112 0.00000 -0.03002
Mg4 0.00053 0.00000 -0.02909
Mg5 -0.00078 0.00000 0.00142
Zn1 -0.00137 0.00000 0.00315
Zn2 -0.00138 0.00000 0.00013
Zn3 0.00115 0.00000 0.00002
Zn4 -0.00008 0.00000 -0.00096

Mg2 moved by 0.01495 -0.00120 0.00000; energy -35429.725092
O1 -0.01117 0.00000 -0.00021
O2 -0.01122 0.00000 -0.00029
F1 -0.00880 0.00000 -0.00267
F2 -0.00843 0.00000 0.00246
F3 -0.01075 0.00001 -0.00247
F4 -0.01014 0.00000 -0.00024
F5 0.05400 -0.00031 0.03243
F6 0.05303 -0.00037 0.02884
F7 -0.01054 0.00000 0.00264
F8 -0.01112 0.00000 0.00234
F9 0.06209 -0.00487 -0.02483
F10 -0.01057 0.00000 -0.00058
F11 -0.01216 -0.00001 0.00241
F12 -0.01115 0.00000 -0.00216
F13 -0.01063 0.00000 0.00135
F14 0.06173 -0.00459 -0.02484
Mg1 0.02305 0.00000 0.00055
Mg2 -0.22667 0.01050 -0.01689
Mg3 0.02182 0.00000 -0.00110
Mg4 0.00724 -0.00016 0.00060
Mg5 0.00724 -0.00016 0.00230
Zn1 0.01809 0.00000 0.00149
Zn2 0.01115 0.00000 -0.00065
Zn3 0.02155 0.00000 -0.00060
Zn4 0.01234 0.00000 0.00012

Mg2 moved by -0.01495 0.00120 0.00000; energy -35429.725085
O1 0.01198 0.00000 -0.00036
O2 0.01207 0.00000 0.00004
F1 0.00902 0.00000 0.00401
F2 0.00974 0.00000 -0.00323
F3 0.01145 0.00001 0.00384
F4 0.00977 0.00001 -0.00004
F5 -0.05166 0.00035 -0.02995
F6 -0.05607 0.00032 -0.03333
F7 0.01062 0.00000 -0.00297
F8 0.01094 0.00000 -0.00208
F9 -0.06197 0.00432 0.02404
F10 0.01093 0.00000 0.00016
F11 0.01077 0.00000 -0.00301
F12 0.01102 0.00000 0.00262
F13 0.01047 0.00000 -0.00139
F14 -0.06235 0.00516 0.02581
Mg1 -0.02264 -0.00001 -0.00043
Mg2 0.22717 -0.01051 0.01670
Mg3 -0.02174 0.00000 -0.00046
Mg4 -0.00712 0.00015 -0.00023
Mg5 -0.00763 0.00017 0.00098
Zn1 -0.02062 0.00000 -0.00066
Zn2 -0.01348 0.00000 0.00076
Zn3 -0.01851 0.00000 0.00066
Zn4 -0.01215 0.00000 -0.00150

Mg2 moved by -0.00006 0.00000 0.01500; energy -35429.725483
O1 -0.00001 0.00000 -0.00026
O2 0.00027 0.00000 -0.00013
F1 0.00032 0.00000 0.00069
F2 0.00049 0.00000 -0.00033
F3 0.00020 0.00001 0.00061
F4 0.00328 0.00000 -0.00393
F5 0.02603 0.00000 0.02883
F6 0.02383 0.00000 0.02560
F7 -0.00014 0.00000 -0.00011
F8 0.00003 0.00000 0.00051
F9 -0.01600 0.00000 0.03325
F10 -0.00243 0.00000 -0.00145
F11 0.00326 0.00000 -0.00511
F12 -0.00048 0.00000 0.00007
F13 -0.00331 0.00000 0.00142
F14 -0.01848 -0.00001 0.03525
Mg1 0.00055 0.00000 -0.00250
Mg2 -0.01570 -0.00001 -0.17436
Mg3 0.00039 0.00000 -0.00059
Mg4 -0.00010 0.00000 0.02949
Mg5 -0.00189 0.00000 0.03155
Zn1 -0.00095 0.00000 0.00041
Zn2 -0.00099 0.00000 -0.00013
Zn3 0.00155 0.00000 0.00182
Zn4 0.00029 0.00000 -0.00063

Mg2 moved by 0.00006 0.00000 -0.01500; energy -35429.725489
O1 0.00081 0.00000 -0.00031
O2 0.00059 0.00000 -0.00012
F1 -0.00011 0.00000 0.00065
F2 0.00081 0.00000 -0.00043
F3 0.00050 0.00001 0.00076
F4 -0.00367 0.00000 0.00354
F5 -0.02329 0.00000 -0.02668
F6 -0.02703 0.00000 -0.02946
F7 0.00023 0.00000 -0.00022
F8 -0.00021 0.00000 -0.00024
F9 0.01692 0.00001 -0.03371
F10 0.00282 0.00000 0.00101
F11 -0.00463 0.00000 0.00461
F12 0.00035 0.00000 0.00039
F13 0.00312 0.00000 -0.00142
F14 0.01695 0.00001 -0.03456
Mg1 -0.00018 0.00000 0.00261
Mg2 0.01612 0.00002 0.17383
Mg3 -0.00030 0.00000 -0.00097
Mg4 0.00088 0.00000 -0.02902
Mg5 0.00082 0.00000 -0.02839
Zn1 -0.00158 0.00000 0.00042
Zn2 -0.00134 0.00000 0.00024
Zn3 0.00148 0.00000 -0.00177
Zn4 -0.00010 0.00000 -0.00075

Mg3 moved by 0.01495 -0.00120 0.00000; energy -35429.725130
O1 -0.01111 0.00000 -0.00019
O2 -0.01075 -0.00001 0.00000
F1 -0.00861 0.00000 -0.00260
F2 -0.00750 0.00001 -0.00059
F3 0.06122 -0.00555 0.02950
F4 -0.01063 0.00001 -0.00163
F5 -0.01085 0.00000 -0.00238
F6 -0.01112 0.00000 -0.00345
F7 0.04954 -0.00030 -0.02756
F8 0.05300 -0.00036 -0.02978
F9 -0.01102 0.00000 0.00227
F10 -0.01089 0.00000 -0.00033
F11 -0.01295 0.00000 0.00058
F12 0.06095 -0.00435 0.02507
F13 -0.00986 -0.00001 0.00008
F14 -0.01110 0.00000 0.00229
Mg1 0.00685 -0.00016 -0.00083
Mg2 0.02197 0.00001 0.00027
Mg3 -0.22142 0.01081 0.00998
Mg4 0.02276 0.00000 -0.00008
Mg5 0.02214 0.00000 0.00161
Zn1 0.00375 -0.00010 -0.00064
Zn2 0.01099 0.00000 -0.00054
Zn3 0.02135 0.00000 -0.00053
Zn4 0.01328 0.00001 -0.00051

Mg3 moved by -0.01495 0.00120 0.00000; energy -35429.725128
O1 0.01192 0.00000 -0.00039
O2 0.01164 0.00001 -0.00024
F1 0.00884 0.00000 0.00394
F2 0.00880 -0.00001 -0.00030
F3 -0.06050 0.00500 -0.02720
F4 0.01021 0.00000 0.00122
F5 0.01092 0.00000 0.00212
F6 0.01057 0.00000 0.00183
F7 -0.04695 0.00034 0.02457
F8 -0.05563 0.00030 0.03288
F9 0.01088 0.00000 -0.00207
F10 0.01128 0.00000 -0.00010
F11 0.01160 0.00000 -0.00109
F12 -0.06124 0.00489 -0.02554
F13 0.00965 0.00000 0.00002
F14 0.01067 0.00000 -0.00229
Mg1 -0.00612 0.00016 0.00094
Mg2 -0.02158 0.00001 -0.00059
Mg3 0.22159 -0.01077 -0.01170
Mg4 -0.02232 0.00000 0.00047
Mg5 -0.02289 0.00000 0.00164
Zn1 -0.00662 0.00008 0.00150
Zn2 -0.01332 0.00000 0.00066
Zn3 -0.01832 0.00000 0.00059
Zn4 -0.01306 0.00000 -0.00089

Mg3 moved by -0.00006 0.00000 0.01500; energy -35429.725527
O1 0.00009 0.00000 -0.00030
O2 0.00393 0.00000 -0.00023
F1 0.00051 0.00000 0.00084
F2 -0.00485 0.00000 -0.00109
F3 0.01570 0.00000 0.03427
F4 0.00308 0.00000 0.00126
F5 -0.00006 0.00000 0.00025
F6 -0.00006 0.00000 -0.00075
F7 -0.01754 0.00000 0.01882
F8 -0.02696 0.00000 0.02886
F9 0.00037 0.00000 -0.00007
F10 0.00036 0.00000 -0.00021
F11 -0.00044 0.00000 -0.00026
F12 0.01608 0.00000 0.03401
F13 -0.00362 0.00000 -0.00368
F14 -0.00003 0.00000 -0.00007
Mg1 0.00035 0.00000 0.02939
Mg2 -0.00020 0.00001 0.00003
Mg3 0.01204 0.00000 -0.16783
Mg4 -0.00020 0.00000 -0.00240
Mg5 -0.00079 0.00000 0.00159
Zn1 0.00210 0.00000 0.03065
Zn2 -0.00131 0.00000 0.00078
Zn3 0.00118 0.00000 -0.00011
Zn4 0.00026 0.00000 -0.00376

Mg3 moved by 0.00006 0.00000 -0.01500; energy -35429.725553
O1 0.00071 0.00000 -0.00027
O2 -0.00308 0.00000 -0.00002
F1 -0.00030 0.00000 0.00051
F2 0.00618 0.00000 0.00033
F3 -0.01387 0.00001 -0.03211
F4 -0.00347 0.00000 -0.00163
F5 0.00012 0.00000 -0.00051
F6 -0.00050 0.00000 -0.00087
F7 0.01987 0.00000 -0.02091
F8 0.02411 0.00000 -0.02628
F9 -0.00052 0.00000 0.00027
F10 0.00002 0.00000 -0.00023
F11 -0.00092 0.00000 -0.00025
F12 -0.01731 0.00000 -0.03429
F13 0.00344 0.00000 0.00366
F14 -0.00040 0.00000 0.00007
Mg1 -0.00029 0.00000 -0.02919
Mg2 0.00060 0.00001 -0.00035
Mg3 -0.01150 0.00000 0.16567
Mg4 0.00067 0.00000 0.00278
Mg5 0.00005 0.00000 0.00165
Zn1 -0.00439 0.00000 -0.02991
Zn2 -0.00102 0.00000 -0.00067
Zn3 0.00186 0.00000 0.00017
Zn4 -0.00008 0.00000 0.00239

Mg4 moved by 0.01495 -0.00120 0.00000; energy -35429.725089
O1 -0.01122 0.00000 -0.00021
O2 -0.01125 0.00000 -0.00029
F1 -0.00881 0.00000 -0.00267
F2 -0.00846 0.00000 0.00247
F3 -0.01077 0.00001 -0.00247
F4 0.06202 -0.00500 0.02546
F5 0.06204 -0.00447 0.02457
F6 -0.01078 0.00000 -0.00271
F7 -0.01059 0.00000 0.00265
F8 -0.01003 -0.00001 0.00009
F9 0.05183 -0.00036 -0.02933
F10 -0.01109 0.00000 -0.00033
F11 -0.01315 0.00000 0.00060
F12 -0.01064 0.00000 -0.00135
F13 0.05406 -0.00032 -0.03219
F14 -0.01019 0.00000 0.00015
Mg1 0.00725 -0.00017 -0.00034
Mg2 0.00756 -0.00014 -0.00061
Mg3 0.02260 0.00001 -0.00113
Mg4 -0.22703 0.01047 0.01563
Mg5 0.02324 0.00000 0.00158
Zn1 0.01815 0.00000 0.00149
Zn2 0.01119 0.00000 -0.00067
Zn3 0.02168 0.00000 -0.00052
Zn4 0.01238 0.00000 0.00013

Mg4 moved by -0.01495 0.00120 0.00000; energy -35429.725082
O1 0.01203 0.00000 -0.00037
O2 0.01211 0.00000 0.00004
F1 0.00902 0.00000 0.00402
F2 0.00977 0.00000 -0.00324
F3 0.01147 0.00001 0.00384
F4 -0.06218 0.00445 -0.02484
F5 -0.06222 0.00502 -0.02584
F6 0.01021 0.00000 0.00107
F7 0.01067 0.00000 -0.00298
F8 0.00988 0.00000 0.00007
F9 -0.05431 0.00032 0.03229
F10 0.01148 0.00000 -0.00010
F11 0.01179 0.00000 -0.00111
F12 0.01053 0.00000 0.00184
F13 -0.05191 0.00036 0.02942
F14 0.00972 0.00001 -0.00005
Mg1 -0.00723 0.00015 0.00047
Mg2 -0.00680 0.00017 0.00028
Mg3 -0.02249 0.00000 -0.00044
Mg4 0.22751 -0.01047 -0.01525
Mg5 -0.02401 0.00000 0.00167
Zn1 -0.02068 0.00000 -0.00066
Zn2 -0.01352 0.00000 0.00078
Zn3 -0.01865 0.00000 0.00058
Zn4 -0.01219 0.00000 -0.00150

Mg4 moved by -0.00006 0.00000 0.01500; energy -35429.725502
O1 0.00063 0.00000 -0.00029
O2 0.00066 0.00000 -0.00012
F1 0.00024 0.00000 0.00073
F2 0.00078 0.00000 -0.00044
F3 0.00019 0.00001 0.00104
F4 0.01710 0.00000 0.03403
F5 0.01635 0.00000 0.03359
F6 0.00293 0.00000 0.00050
F7 0.00048 0.00000 -0.00033
F8 -0.00364 0.00000 -0.00363
F9 -0.02616 0.00000 0.02887
F10 0.00059 0.00000 -0.00012
F11 -0.00079 0.00000 0.00016
F12 0.00313 0.00000 0.00159
F13 -0.02346 0.00000 0.02635
F14 -0.00384 0.00000 -0.00373
Mg1 0.00068 0.00000 0.02926
Mg2 0.00043 0.00001 0.02914
Mg3 -0.00032 0.00000 -0.00336
Mg4 0.01666 0.00000 -0.17206
Mg5 -0.00072 0.00000 -0.00105
Zn1 -0.00159 0.00000 0.00061
Zn2 -0.00139 0.00000 0.00009
Zn3 0.00117 0.00000 -0.00010
Zn4 -0.00012 0.00000 -0.00073

Mg4 moved by 0.00006 0.00000 -0.01500; energy -35429.725496
O1 0.00018 0.00000 -0.00028
O2 0.00020 0.00000 -0.00013
F1 -0.00003 0.00000 0.00062
F2 0.00053 0.00000 -0.00032
F3 0.00051 0.00001 0.00032
F4 -0.01646 0.00000 -0.03378
F5 -0.01734 0.00000 -0.03449
F6 -0.00347 0.00000 -0.00211
F7 -0.00039 0.00000 -0.00001
F8 0.00347 0.00000 0.00391
F9 0.02333 0.00000 -0.02628
F10 -0.00021 0.00000 -0.00031
F11 -0.00057 0.00000 -0.00066
F12 -0.00327 0.00000 -0.00114
F13 0.02597 0.00000 -0.02875
F14 0.00340 0.00000 0.00371
Mg1 0.00001 0.00000 -0.02923
Mg2 -0.00034 0.00001 -0.02938
Mg3 0.00040 0.00000 0.00181
Mg4 -0.01619 0.00000 0.17245
Mg5 -0.00002 0.00000 0.00429
Zn1 -0.00094 0.00000 0.00022
Zn2 -0.00095 0.00000 0.00002
Zn3 0.00186 0.00000 0.00016
Zn4 0.00031 0.00000 -0.00065

Mg5 moved by 0.01495 -0.00120 0.00000; energy -35429.724900
O1 -0.01238 -0.00001 0.00003
O2 -0.01155 0.00000 -0.00028
F1 -0.00752 0.00001 -0.00262
F2 -0.00878 0.00000 0.00258
F3 -0.01113 0.00001 -0.00258
F4 -0.01161 0.00000 -0.00256
F5 -0.01095 0.00000 -0.00164
F6 0.05951 -0.00480 0.02575
F7 -0.01089 0.00000 0.00273
F8 -0.01152 0.00000 0.00242
F9 -0.01023 0.00000 0.00010
F10 0.04460 -0.00035 -0.02096
F11 0.06685 -0.00487 0.02129
F12 -0.01151 0.00000 -0.00224
F13 -0.01157 0.00000 0.00228
F14 0.05818 -0.00029 -0.03693
Mg1 0.02309 0.00000 0.00055
Mg2 0.00746 -0.00016 -0.00147
Mg3 0.02256 0.00000 -0.00111
Mg4 0.02388 0.00001 -0.00007
Mg5 -0.25136 0.01086 0.00949
Zn1 0.01874 0.00000 0.00150
Zn2 0.01142 0.00000 -0.00114
Zn3 0.03195 -0.00037 0.00460
Zn4 0.01275 0.00000 0.00025

Mg5 moved by -0.01495 0.00120 0.00000; energy -35429.724900
O1 0.01318 0.00000 -0.00062
O2 0.01241 0.00000 0.00003
F1 0.00772 -0.00001 0.00399
F2 0.01009 0.00000 -0.00334
F3 0.01183 0.00001 0.00394
F4 0.01120 0.00000 0.00218
F5 0.01103 -0.00001 0.00140
F6 -0.05997 0.00429 -0.02651
F7 0.01097 0.00000 -0.00306
F8 0.01134 0.00000 -0.00216
F9 0.01012 0.00001 -0.00001
F10 -0.04818 0.00031 0.02293
F11 -0.06852 0.00547 -0.02272
F12 0.01138 0.00000 0.00270
F13 0.01139 0.00000 -0.00228
F14 -0.05602 0.00035 0.03385
Mg1 -0.02271 0.00000 -0.00043
Mg2 -0.00741 0.00017 0.00116
Mg3 -0.02247 0.00000 -0.00045
Mg4 -0.02338 0.00000 0.00045
Mg5 0.25277 -0.01098 -0.00546
Zn1 -0.02127 0.00000 -0.00067
Zn2 -0.01374 0.00000 0.00124
Zn3 -0.02919 0.00041 -0.00453
Zn4 -0.01256 0.00000 -0.00163

Mg5 moved by -0.00006 0.00000 0.01500; energy -35429.725731
O1 0.00296 0.00000 -0.00047
O2 0.00013 0.00000 -0.00011
F1 -0.00353 0.00000 0.00066
F2 0.00087 0.00000 -0.00047
F3 0.00041 0.00001 0.00071
F4 -0.00046 0.00000 0.00017
F5 0.00323 0.00000 0.00128
F6 0.01702 0.00000 0.03555
F7 0.00007 0.00000 -0.00018
F8 -0.00007 0.00000 0.00009
F9 -0.00392 0.00000 -0.00352
F10 -0.01283 0.00000 0.02745
F11 0.01188 0.00000 0.04465
F12 0.00000 0.00000 0.00025
F13 0.00021 0.00000 -0.00014
F14 -0.02845 0.00000 0.02989
Mg1 0.00010 0.00000 0.00026
Mg2 0.00100 0.00001 0.02978
Mg3 -0.00006 0.00000 -0.00081
Mg4 0.00010 0.00000 -0.00248
Mg5 0.00695 0.00000 -0.14268
Zn1 -0.00134 0.00000 0.00051
Zn2 -0.00086 0.00000 0.00213
Zn3 0.00649 0.00000 -0.02135
Zn4 0.00010 0.00000 -0.00118

Mg5 moved by 0.00006 0.00000 -0.01500; energy -35429.725674
O1 -0.00217 0.00000 -0.00010
O2 0.00073 0.00000 -0.00013
F1 0.00374 0.00000 0.00067
F2 0.00043 0.00000 -0.00030
F3 0.00028 0.00001 0.00066
F4 0.00005 0.00000 -0.00055
F5 -0.00318 0.00000 -0.00156
F6 -0.01639 0.00000 -0.03632
F7 0.00002 0.00000 -0.00015
F8 -0.00012 0.00000 0.00017
F9 0.00378 0.00000 0.00373
F10 0.01197 0.00000 -0.02738
F11 -0.01423 0.00000 -0.04560
F12 -0.00014 0.00000 0.00021
F13 -0.00039 0.00000 0.00014
F14 0.03092 0.00000 -0.03235
Mg1 0.00029 0.00000 -0.00014
Mg2 -0.00026 0.00001 -0.03018
Mg3 0.00015 0.00000 -0.00075
Mg4 0.00038 0.00000 0.00287
Mg5 -0.01005 0.00000 0.14756
Zn1 -0.00119 0.00000 0.00031
Zn2 -0.00146 0.00000 -0.00203
Zn3 -0.00326 0.00000 0.02139
Zn4 0.00010 0.00000 -0.00020

Zn1 moved by 0.01495 -0.00120 0.00000; energy -35429.724957
O1 -0.00763 -0.00004 0.00019
O2 0.08822 -0.00004 0.03326
F1 -0.00778 0.00001 -0.00233
F2 0.04299 -0.00372 -0.02904
F3 0.05654 -0.00010 0.03462
F4 -0.00992 0.00000 -0.00220
F5 -0.00965 0.00000 -0.00213
F6 -0.00990 0.00000 -0.00315
F7 0.05623 -0.00391 -0.03178
F8 -0.00971 0.00000 0.00149
F9 -0.00978 0.00000 0.00202
F10 -0.00957 0.00000 -0.00030
F11 -0.01160 0.00000 0.00047
F12 -0.00869 0.00000 -0.00053
F13 -0.00974 0.00000 0.00195
F14 -0.00988 0.00000 0.00203
Mg1 0.02011 0.00000 0.00024
Mg2 0.01953 0.00001 0.00022
Mg3 0.00536 -0.00008 0.00246
Mg4 0.01963 0.00000 -0.00006
Mg5 0.01961 0.00000 0.00163
Zn1 -0.24397 0.00804 -0.01929
Zn2 0.01725 0.00005 -0.00208
Zn3 0.01933 0.00000 -0.00025
Zn4 -0.00697 -0.00021 0.01255

Zn1 moved by -0.01495 0.00120 0.00000; energy -35429.725011
O1 0.00849 0.00003 -0.00070
O2 -0.08134 0.00015 -0.02978
F1 0.00803 -0.00001 0.00368
F2 -0.04221 0.00340 0.02766
F3 -0.05854 0.00003 -0.03635
F4 0.00954 0.00000 0.00183
F5 0.00974 0.00000 0.00187
F6 0.00937 0.00000 0.00154
F7 -0.05597 0.00440 0.03250
F8 0.00955 0.00000 -0.00121
F9 0.00966 0.00000 -0.00183
F10 0.00998 0.00000 -0.00013
F11 0.01027 0.00000 -0.00099
F12 0.00854 0.00000 0.00093
F13 0.00959 0.00000 -0.00196
F14 0.00947 0.00000 -0.00204
Mg1 -0.01979 -0.00001 -0.00012
Mg2 -0.01917 0.00001 -0.00055
Mg3 -0.00501 0.00010 -0.00409
Mg4 -0.01920 0.00000 0.00044
Mg5 -0.02040 0.00000 0.00162
Zn1 0.23817 -0.00825 0.01893
Zn2 -0.01935 -0.00005 0.00218
Zn3 -0.01633 0.00000 0.00030
Zn4 0.00692 0.00020 -0.01376

Zn1 moved by -0.00006 0.00000 0.01500; energy -35429.725651
O1 0.00392 0.00000 -0.00003
O2 0.02873 0.00000 0.02236
F1 -0.00260 0.00000 -0.00036
F2 -0.00754 0.00000 0.02813
F3 0.02638 0.00001 0.02368
F4 -0.00096 0.00000 -0.00043
F5 -0.00044 0.00000 -0.00026
F6 -0.00076 0.00000 -0.00094
F7 -0.02275 0.00000 0.02695
F8 -0.00379 0.00000 0.00156
F9 -0.00059 0.00000 0.00021
F10 0.00003 0.00000 -0.00031
F11 -0.00139 0.00000 -0.00027
F12 0.00363 0.00000 -0.00358
F13 -0.00026 0.00000 0.00044
F14 -0.00072 0.00000 0.00011
Mg1 0.00128 0.00000 -0.00268
Mg2 0.00120 0.00001 -0.00017
Mg3 -0.00119 0.00000 0.02945
Mg4 0.00123 0.00000 0.00039
Mg5 0.00063 0.00000 0.00173
Zn1 -0.01881 0.00000 -0.15209
Zn2 -0.00215 0.00000 -0.00772
Zn3 0.00221 0.00000 0.00143
Zn4 -0.00532 0.00000 0.03241

Zn1 moved by 0.00006 0.00000 -0.01500; energy -35429.725627
O1 -0.00311 0.00000 -0.00053
O2 -0.02644 0.00000 -0.02232
F1 0.00283 0.00000 0.00171
F2 0.01015 0.00000 -0.03024
F3 -0.02829 0.00001 -0.02413
F4 0.00056 0.00000 0.00005
F5 0.00051 0.00000 0.00000
F6 0.00021 0.00000 -0.00068
F7 0.02150 0.00000 -0.02664
F8 0.00363 0.00000 -0.00131
F9 0.00045 0.00000 -0.00001
F10 0.00035 0.00000 -0.00012
F11 0.00004 0.00000 -0.00023
F12 -0.00376 0.00000 0.00405
F13 0.00009 0.00000 -0.00045
F14 0.00030 0.00000 -0.00011
Mg1 -0.00091 0.00000 0.00280
Mg2 -0.00081 0.00001 -0.00015
Mg3 0.00101 0.00000 -0.03108
Mg4 -0.00077 0.00000 -0.00001
Mg5 -0.00139 0.00000 0.00152
Zn1 0.01742 0.00000 0.15528
Zn2 -0.00025 0.00000 0.00785
Zn3 0.00081 0.00000 -0.00137
Zn4 0.00585 0.00000 -0.03386

Zn2 moved by 0.01495 -0.00120 0.00000; energy -35429.725567
O1 0.05146 -0.01204 -0.01945
O2 0.08004 0.00026 -0.03664
F1 0.05661 0.00033 0.04099
F2 0.00329 0.00004 -0.00292
F3 -0.00592 0.00001 -0.00112
F4 -0.00638 0.00000 -0.00147
F5 -0.00615 0.00000 -0.00141
F6 -0.00636 0.00000 -0.00233
F7 -0.00551 -0.00002 0.00113
F8 -0.00627 0.00000 0.00137
F9 -0.00626 0.00000 0.00133
F10 -0.00109 -0.00001 0.00310
F11 -0.00793 -0.00001 -0.00035
F12 -0.00623 0.00000 -0.00111
F13 -0.00627 0.00000 0.00122
F14 -0.00641 0.00000 0.00130
Mg1 0.01255 0.00000 0.00032
Mg2 0.01253 0.00001 0.00006
Mg3 0.01221 0.00000 -0.00089
Mg4 0.01260 0.00000 0.00002
Mg5 0.01223 0.00000 0.00197
Zn1 0.01693 0.00005 -0.00042
Zn2 -0.16116 0.01232 0.02596
Zn3 -0.00528 -0.00023 0.00644
Zn4 -0.03323 -0.00068 -0.01709

Zn2 moved by -0.01495 0.00120 0.00000; energy -35429.725586
O1 -0.05149 0.01158 0.01967
O2 -0.08356 -0.00039 0.04062
F1 -0.05406 -0.00023 -0.03624
F2 -0.00222 -0.00004 0.00224
F3 0.00661 0.00000 0.00249
F4 0.00596 0.00000 0.00108
F5 0.00620 0.00000 0.00114
F6 0.00578 0.00000 0.00071
F7 0.00556 0.00002 -0.00146
F8 0.00607 0.00000 -0.00111
F9 0.00610 0.00000 -0.00113
F10 0.00159 0.00001 -0.00343
F11 0.00658 0.00001 -0.00017
F12 0.00609 0.00000 0.00157
F13 0.00608 0.00000 -0.00123
F14 0.00597 0.00000 -0.00130
Mg1 -0.01214 0.00000 -0.00020
Mg2 -0.01210 0.00001 -0.00038
Mg3 -0.01209 0.00000 -0.00068
Mg4 -0.01210 0.00000 0.00037
Mg5 -0.01294 0.00000 0.00127
Zn1 -0.01967 -0.00005 0.00134
Zn2 0.16195 -0.01184 -0.03441
Zn3 0.00808 0.00021 -0.00649
Zn4 0.03375 0.00072 0.01572

Zn2 moved by -0.00006 0.00000 0.01500; energy -35429.725092
O1 -0.01918 0.00000 0.07170
O2 -0.05730 0.00000 0.04211
F1 0.04911 0.00000 0.03460
F2 -0.00483 0.00000 0.00257
F3 -0.00021 0.00001 0.00045
F4 0.00017 0.00000 -0.00012
F5 0.00040 0.00000 -0.00006
F6 0.00037 0.00000 -0.00091
F7 0.00226 0.00000 -0.00037
F8 0.00022 0.00000 0.00009
F9 0.00033 0.00000 0.00005
F10 0.00593 0.00000 -0.00255
F11 -0.00301 0.00000 -0.00165
F12 0.00042 0.00000 0.00022
F13 0.00030 0.00000 -0.00007
F14 -0.00003 0.00000 -0.00002
Mg1 -0.00057 0.00000 -0.00002
Mg2 -0.00054 0.00001 -0.00035
Mg3 -0.00060 0.00000 -0.00005
Mg4 -0.00053 0.00000 0.00022
Mg5 -0.00160 0.00000 0.00370
Zn1 -0.00345 0.00000 -0.00737
Zn2 0.02942 0.00000 -0.22700
Zn3 -0.01258 0.00000 0.03417
Zn4 0.01551 0.00000 0.05066

Zn2 moved by 0.00006 0.00000 -0.01500; energy -35429.725104
O1 0.02095 0.00000 -0.07410
O2 0.05444 0.00000 -0.04053
F1 -0.04512 0.00000 -0.03056
F2 0.00615 0.00000 -0.00335
F3 0.00090 0.00001 0.00091
F4 -0.00059 0.00000 -0.00027
F5 -0.00034 0.00000 -0.00020
F6 -0.00094 0.00000 -0.00071
F7 -0.00218 0.00000 0.00004
F8 -0.00041 0.00000 0.00018
F9 -0.00048 0.00000 0.00016
F10 -0.00553 0.00000 0.00211
F11 0.00163 0.00000 0.00114
F12 -0.00055 0.00000 0.00024
F13 -0.00049 0.00000 0.00006
F14 -0.00041 0.00000 0.00002
Mg1 0.00097 0.00000 0.00014
Mg2 0.00097 0.00001 0.00003
Mg3 0.00070 0.00000 -0.00151
Mg4 0.00102 0.00000 0.00016
Mg5 0.00088 0.00000 -0.00045
Zn1 0.00096 0.00000 0.00821
Zn2 -0.03251 0.00000 0.22437
Zn3 0.01593 0.00000 -0.03403
Zn4 -0.01594 0.00000 -0.05205

Zn3 moved by 0.01495 -0.00120 0.00000; energy -35429.724674
O1 0.09023 -0.00009 -0.03388
O2 -0.00797 -0.00003 -0.00077
F1 0.03944 -0.00325 0.02945
F2 -0.00778 0.00001 0.00229
F3 -0.00981 0.00001 -0.00220
F4 -0.01028 0.00000 -0.00227
F5 -0.01008 0.00000 -0.00223
F6 -0.00997 0.00000 -0.00444
F7 -0.00953 0.00000 0.00234
F8 -0.01017 0.00000 0.00215
F9 -0.01015 0.00000 0.00213
F10 0.06725 -0.00432 0.02881
F11 0.06461 -0.00010 -0.02926
F12 -0.01015 0.00000 -0.00195
F13 -0.01019 0.00000 0.00200
F14 -0.01067 -0.00001 0.00245
Mg1 0.02037 0.00000 0.00050
Mg2 0.02026 0.00001 -0.00004
Mg3 0.01990 0.00000 -0.00105
Mg4 0.02043 0.00000 -0.00007
Mg5 0.03039 -0.00041 0.00659
Zn1 0.01658 0.00000 0.00118
Zn2 -0.00772 -0.00021 -0.01408
Zn3 -0.28399 0.00837 0.01053
Zn4 0.01900 0.00005 0.00180

Zn3 moved by -0.01495 0.00120 0.00000; energy -35429.724625
O1 -0.09599 -0.00004 0.03734
O2 0.00877 0.00003 0.00059
F1 -0.03865 0.00354 -0.02854
F2 0.00904 -0.00001 -0.00305
F3 0.01048 0.00001 0.00356
F4 0.00985 0.00000 0.00189
F5 0.01012 0.00000 0.00195
F6 0.00937 0.00000 0.00277
F7 0.00959 0.00000 -0.00267
F8 0.00996 0.00000 -0.00188
F9 0.00998 0.00000 -0.00193
F10 -0.06663 0.00376 -0.02799
F11 -0.06117 0.00018 0.02581
F12 0.00999 0.00000 0.00240
F13 0.00999 0.00000 -0.00200
F14 0.01022 0.00002 -0.00244
Mg1 -0.01994 0.00000 -0.00038
Mg2 -0.01981 0.00001 -0.00027
Mg3 -0.01976 0.00000 -0.00051
Mg4 -0.01990 0.00000 0.00046
Mg5 -0.03076 0.00037 -0.00333
Zn1 -0.01907 0.00000 -0.00036
Zn2 0.00563 0.00023 0.01437
Zn3 0.28774 -0.00802 -0.01261
Zn4 -0.01905 -0.00005 -0.00320

Zn3 moved by -0.00006 0.00000 0.01500; energy -35429.725872
O1 -0.03112 0.00000 0.02246
O2 -0.00329 0.00000 0.00018
F1 0.00504 0.00000 0.02931
F2 0.00342 0.00000 -0.00141
F3 0.00087 0.00001 0.00085
F4 0.00010 0.00000 -0.00011
F5 0.00052 0.00000 0.00002
F6 -0.00252 0.00000 0.00160
F7 -0.00002 0.00000 -0.00022
F8 0.00024 0.00000 0.00006
F9 0.00002 0.00000 -0.00018
F10 0.02164 0.00000 0.03647
F11 -0.01902 0.00000 0.02547
F12 0.00023 0.00000 0.00032
F13 0.00024 0.00000 -0.00008
F14 0.00213 0.00000 -0.00084
Mg1 -0.00044 0.00000 0.00007
Mg2 -0.00051 0.00001 0.00163
Mg3 -0.00060 0.00000 -0.00093
Mg4 -0.00039 0.00000 0.00006
Mg5 0.00402 0.00000 -0.01975
Zn1 -0.00161 0.00000 0.00181
Zn2 0.00514 0.00000 0.03418
Zn3 0.01463 0.00000 -0.12234
Zn4 0.00127 0.00000 -0.00863

Zn3 moved by 0.00006 0.00000 -0.01500; energy -35429.725865
O1 0.03038 0.00000 -0.02272
O2 0.00415 0.00000 -0.00041
F1 -0.00601 0.00000 -0.02947
F2 -0.00213 0.00000 0.00065
F3 -0.00017 0.00001 0.00052
F4 -0.00050 0.00000 -0.00027
F5 -0.00045 0.00000 -0.00028
F6 0.00196 0.00000 -0.00321
F7 0.00012 0.00000 -0.00012
F8 -0.00042 0.00000 0.00020
F9 -0.00017 0.00000 0.00038
F10 -0.02017 0.00000 -0.03666
F11 0.01884 0.00000 -0.02623
F12 -0.00036 0.00000 0.00014
F13 -0.00041 0.00000 0.00007
F14 -0.00255 0.00000 0.00083
Mg1 0.00081 0.00000 0.00005
Mg2 0.00091 0.00001 -0.00195
Mg3 0.00068 0.00000 -0.00063
Mg4 0.00086 0.00000 0.00033
Mg5 -0.00491 0.00000 0.02300
Zn1 -0.00093 0.00000 -0.00098
Zn2 -0.00785 0.00000 -0.03418
Zn3 -0.01069 0.00000 0.12369
Zn4 -0.00101 0.00000 0.00727

Zn4 moved by 0.01495 -0.00120 0.00000; energy -35429.725579
O1 0.08450 0.00043 0.04266
O2 0.05272 -0.01186 0.02107
F1 0.00288 0.00004 0.00289
F2 0.05132 0.00025 -0.03658
F3 -0.00629 0.00000 -0.00046
F4 -0.00633 0.00000 -0.00146
F5 -0.00610 0.00000 -0.00140
F6 -0.00636 0.00000 -0.00230
F7 -0.00063 -0.00002 -0.00317
F8 -0.00629 0.00000 0.00138
F9 -0.00621 0.00000 0.00132
F10 -0.00568 -0.00001 -0.00014
F11 -0.00765 0.00000 0.00023
F12 -0.00608 0.00000 -0.00114
F13 -0.00622 0.00000 0.00122
F14 -0.00634 0.00000 0.00129
Mg1 0.01245 0.00000 0.00028
Mg2 0.01243 0.00001 0.00008
Mg3 0.01318 0.00001 -0.00056
Mg4 0.01250 0.00000 0.00002
Mg5 0.01227 0.00000 0.00168
Zn1 -0.00808 -0.00020 -0.00523
Zn2 -0.03482 -0.00072 0.01561
Zn3 0.02065 0.00006 0.00128
Zn4 -0.16184 0.01204 -0.03857

Zn4 moved by -0.01495 0.00120 0.00000; energy -35429.725592
O1 -0.07943 -0.00029 -0.03894
O2 -0.05101 0.01234 -0.02053
F1 -0.00244 -0.00004 -0.00146
F2 -0.05212 -0.00035 0.03903
F3 0.00699 0.00001 0.00180
F4 0.00594 0.00000 0.00108
F5 0.00618 0.00000 0.00114
F6 0.00582 0.00000 0.00068
F7 0.00056 0.00002 0.00294
F8 0.00612 0.00000 -0.00112
F9 0.00608 0.00000 -0.00112
F10 0.00609 0.00002 -0.00030
F11 0.00631 0.00000 -0.00073
F12 0.00597 0.00000 0.00161
F13 0.00606 0.00000 -0.00123
F14 0.00592 0.00000 -0.00129
Mg1 -0.01211 0.00000 -0.00016
Mg2 -0.01206 0.00001 -0.00040
Mg3 -0.01316 0.00000 -0.00099
Mg4 -0.01206 0.00000 0.00036
Mg5 -0.01304 0.00000 0.00157
Zn1 0.00580 0.00021 0.00594
Zn2 0.03218 0.00069 -0.01550
Zn3 -0.01741 -0.00005 -0.00113
Zn4 0.15881 -0.01254 0.02877

Zn4 moved by -0.00006 0.00000 0.01500; energy -35429.725056
O1 0.05990 0.00000 0.04493
O2 0.02056 0.00000 0.07243
F1 0.00531 0.00000 0.00355
F2 -0.04676 0.00000 0.03452
F3 0.00379 0.00001 0.00162
F4 -0.00056 0.00000 -0.00026
F5 -0.00034 0.00000 -0.00021
F6 -0.00072 0.00000 -0.00085
F7 -0.00579 0.00000 -0.00016
F8 -0.00016 0.00000 0.00007
F9 -0.00046 0.00000 0.00017
F10 -0.00196 0.00000 0.00020
F11 -0.00040 0.00000 0.00006
F12 -0.00086 0.00000 0.00052
F13 -0.00050 0.00000 0.00004
F14 -0.00055 0.00000 0.00006
Mg1 0.00094 0.00000 0.00033
Mg2 0.00096 0.00001 -0.00010
Mg3 0.00017 0.00000 -0.00386
Mg4 0.00100 0.00000 0.00016
Mg5 0.00051 0.00000 0.00114
Zn1 0.01179 0.00000 0.03367
Zn2 -0.01720 0.00000 0.05128
Zn3 0.00393 0.00000 -0.00791
Zn4 -0.03262 0.00000 -0.23140

Zn4 moved by 0.00006 0.00000 -0.01500; energy -35429.725092
O1 -0.05523 0.00000 -0.04350
O2 -0.02070 0.00000 -0.07442
F1 -0.00511 0.00000 -0.00221
F2 0.04423 0.00000 -0.03237
F3 -0.00307 0.00001 -0.00025
F4 0.00016 0.00000 -0.00012
F5 0.00042 0.00000 -0.00006
F6 0.00017 0.00000 -0.00076
F7 0.00585 0.00000 -0.00018
F8 -0.00001 0.00000 0.00019
F9 0.00032 0.00000 0.00003
F10 0.00236 0.00000 -0.00064
F11 -0.00095 0.00000 -0.00057
F12 0.00074 0.00000 -0.00006
F13 0.00033 0.00000 -0.00005
F14 0.00013 0.00000 -0.00007
Mg1 -0.00059 0.00000 -0.00021
Mg2 -0.00057 0.00001 -0.00022
Mg3 -0.00011 0.00000 0.00229
Mg4 -0.00055 0.00000 0.00023
Mg5 -0.00127 0.00000 0.00211
Zn1 -0.01463 0.00000 -0.03275
Zn2 0.01550 0.00000 -0.05118
Zn3 -0.00094 0.00000 0.00798
Zn4 0.03350 0.00000 0.22680
```

The force constants are Φ(iα, jβ) = −ΔF(jβ)/Δu(iα), with the forces at rest taken off. In the first cell the force on O1 changes by -0.24195 eV/Å along its shift, so its spring that way is 0.24195/0.015 = 16.130 eV/Å² from this one sense. The two senses are averaged, and symmetry supplies the other atoms.

An exact Φ is symmetric, and each row sums to zero over the atoms, since moving the whole crystal costs nothing. The raw one is asymmetric by 0.00026 eV/Å² in root mean square and 0.0068 at most, and its sums miss zero by up to 0.028. Both faults were taken out. That repair, weighted by the masses and applied to a mode's eigenvector, measures the mode's noise, which is taken as no less than the root-mean-square asymmetry divided by the mode's mean mass, weighted by the squared displacements. For the lowest mode its size is 2.01e-05 eV/Å²/amu, which is worth 521.47 × √2.01e-05 = 2.3 cm⁻¹. A mode whose frequency is under its own noise can't be told from zero.

Each site's own block of Φ gives the springs that hold it when all other atoms stand still, and the frequencies at which it would rattle alone:

| Site | Atoms | Principal springs (eV/Å²) | Lone frequencies (cm⁻¹) |
| --- | --- | --- | --- |
| O1 | 1 | 12.41 14.08 16.28 | 459 489 526 |
| O2 | 1 | 12.84 13.91 15.68 | 467 486 516 |
| F1 | 1 | 3.08 3.47 12.68 | 210 223 426 |
| F2 | 1 | 3.50 4.11 12.55 | 224 243 424 |
| F3 | 1 | 3.45 6.64 13.18 | 222 308 434 |
| F4 | 1 | 3.55 6.16 13.29 | 225 297 436 |
| F5 | 1 | 3.55 6.19 13.28 | 226 298 436 |
| F6 | 1 | 3.22 5.56 13.33 | 215 282 437 |
| F7 | 1 | 2.87 5.05 11.81 | 203 269 411 |
| F8 | 1 | 3.58 6.34 13.42 | 226 301 438 |
| F9 | 1 | 3.53 6.00 13.18 | 225 293 434 |
| F10 | 1 | 5.37 7.13 7.87 | 277 319 336 |
| F11 | 1 | 6.69 7.40 9.51 | 309 325 369 |
| F12 | 1 | 3.50 5.91 13.03 | 224 291 432 |
| F13 | 1 | 3.54 6.04 13.20 | 225 294 435 |
| F14 | 1 | 3.53 6.21 13.77 | 225 298 444 |
| Mg1 | 1 | 8.80 11.22 15.37 | 314 354 415 |
| Mg2 | 1 | 8.78 11.29 15.50 | 313 355 416 |
| Mg3 | 1 | 9.02 10.98 14.95 | 318 350 409 |
| Mg4 | 1 | 8.75 11.21 15.47 | 313 354 416 |
| Mg5 | 1 | 9.13 9.64 16.89 | 320 328 435 |
| Zn1 | 1 | 6.81 9.99 16.39 | 168 204 261 |
| Zn2 | 1 | 9.99 10.10 15.85 | 204 205 257 |
| Zn3 | 1 | 6.85 8.14 19.17 | 169 184 282 |
| Zn4 | 1 | 9.80 10.28 16.20 | 202 207 260 |

### The modes

Dividing Φ by the square roots of the two masses gives the dynamical matrix, whose eigenvalues are the squared frequencies. Three are the crystal's rigid translations, which leaves 72 optical modes. The matrix was first split by the point group's representations, so that each mode has a label however close two frequencies lie. By symmetry the optical modes are 48A′ + 24A″, allowed in both Raman and infrared spectra.

For the highest mode the eigenvalue is 1.3171 eV/Å²/amu, and 521.47 × √1.3171 = 598.5 cm⁻¹. These are transverse frequencies, without the field of a long polar wave. The number of atoms that take part is the inverse of the sum of the squares of their shares of the kinetic energy.

| Mode | cm⁻¹ | THz | Symmetry | Allowed in | Atoms taking part | Kinetic energy and motion |
| --- | --- | --- | --- | --- | --- | --- |
| 1 | 49.1 | 1.47 | A″ | Raman and infrared | 9.9 | Zn 48%, F 38% |
| 2 | 49.8 | 1.49 | A′ | Raman and infrared | 13.9 | F 42%, Zn 34%, Mg 20% |
| 3 | 58.1 | 1.74 | A″ | Raman and infrared | 9.4 | Zn 42%, F 31%, Mg 19% |
| 4 | 78.9 | 2.37 | A′ | Raman and infrared | 13.9 | F 49%, Zn 34%, Mg 16% |
| 5 | 91.6 | 2.75 | A′ | Raman and infrared | 9.4 | F 94% |
| 6 | 95.1 | 2.85 | A″ | Raman and infrared | 8.8 | Zn 62%, F 25% |
| 7 | 97.9 | 2.93 | A′ | Raman and infrared | 14.1 | F 45%, Zn 31%, Mg 20% |
| 8 | 103.5 | 3.10 | A″ | Raman and infrared | 7.7 | Zn 48%, F 27%, Mg 18% |
| 9 | 114.2 | 3.42 | A′ | Raman and infrared | 14.9 | F 59%, Zn 26% |
| 10 | 116.9 | 3.51 | A′ | Raman and infrared | 15.4 | F 60%, Zn 23%, Mg 16% |
| 11 | 121.0 | 3.63 | A′ | Raman and infrared | 12.6 | F 67%, Zn 25% |
| 12 | 122.0 | 3.66 | A″ | Raman and infrared | 9.9 | Zn 59%, F 24% |
| 13 | 128.7 | 3.86 | A′ | Raman and infrared | 10.2 | F 55%, Zn 36% |
| 14 | 148.7 | 4.46 | A″ | Raman and infrared | 11.6 | F 49%, Mg 37% |
| 15 | 148.7 | 4.46 | A′ | Raman and infrared | 7.1 | F 51%, Zn 45% |
| 16 | 177.3 | 5.32 | A′ | Raman and infrared | 8.9 | F 49%, Zn 45% |
| 17 | 178.3 | 5.35 | A″ | Raman and infrared | 12.6 | F 50%, Mg 45% |
| 18 | 188.6 | 5.65 | A′ | Raman and infrared | 13.0 | F 51%, Zn 37% |
| 19 | 193.6 | 5.80 | A′ | Raman and infrared | 8.5 | F 46%, Zn 41% |
| 20 | 197.5 | 5.92 | A′ | Raman and infrared | 10.6 | F 58%, Zn 22%, Mg 19% |
| 21 | 201.5 | 6.04 | A″ | Raman and infrared | 10.2 | Mg 52%, F 47% |
| 22 | 202.5 | 6.07 | A′ | Raman and infrared | 6.0 | F 66%, Zn 28% |
| 23 | 227.3 | 6.82 | A″ | Raman and infrared | 2.2 | F 88% |
| 24 | 227.7 | 6.83 | A′ | Raman and infrared | 7.5 | F 62%, Zn 29% |
| 25 | 236.0 | 7.08 | A″ | Raman and infrared | 1.9 | F 97% |
| 26 | 236.3 | 7.08 | A′ | Raman and infrared | 14.2 | F 51%, Zn 37% |
| 27 | 248.5 | 7.45 | A′ | Raman and infrared | 13.3 | F 63%, Zn 21% |
| 28 | 251.2 | 7.53 | A′ | Raman and infrared | 12.4 | F 66%, Mg 28% |
| 29 | 263.3 | 7.89 | A′ | Raman and infrared | 9.8 | F 71%, Mg 26% |
| 30 | 267.2 | 8.01 | A′ | Raman and infrared | 16.9 | F 61%, Zn 20%, Mg 19% |
| 31 | 268.8 | 8.06 | A′ | Raman and infrared | 12.0 | F 68%, Zn 23% |
| 32 | 278.6 | 8.35 | A″ | Raman and infrared | 3.7 | F 89% |
| 33 | 279.5 | 8.38 | A′ | Raman and infrared | 12.5 | F 67%, Mg 19% |
| 34 | 288.0 | 8.63 | A″ | Raman and infrared | 8.8 | F 98%; stretches Mg–F |
| 35 | 291.2 | 8.73 | A″ | Raman and infrared | 6.0 | F 95%; stretches Mg–F |
| 36 | 294.0 | 8.81 | A′ | Raman and infrared | 11.0 | F 84% |
| 37 | 295.5 | 8.86 | A″ | Raman and infrared | 6.8 | F 96%; stretches Mg–F |
| 38 | 298.4 | 8.95 | A″ | Raman and infrared | 4.7 | F 98%; stretches Mg–F |
| 39 | 300.3 | 9.00 | A′ | Raman and infrared | 10.3 | F 49%, Zn 34%, Mg 16% |
| 40 | 312.3 | 9.36 | A″ | Raman and infrared | 4.6 | F 82% |
| 41 | 319.7 | 9.59 | A″ | Raman and infrared | 3.4 | F 83% |
| 42 | 334.1 | 10.02 | A′ | Raman and infrared | 2.6 | F 90% |
| 43 | 355.5 | 10.66 | A′ | Raman and infrared | 11.6 | F 51%, Mg 44% |
| 44 | 362.8 | 10.88 | A′ | Raman and infrared | 9.4 | F 49%, Mg 47% |
| 45 | 373.4 | 11.19 | A′ | Raman and infrared | 13.4 | F 57%, Mg 36% |
| 46 | 385.5 | 11.56 | A′ | Raman and infrared | 11.6 | F 61%, Mg 26% |
| 47 | 387.6 | 11.62 | A′ | Raman and infrared | 11.9 | F 56%, Mg 34% |
| 48 | 393.9 | 11.81 | A′ | Raman and infrared | 11.0 | F 56%, Mg 40%; stretches Mg–F |
| 49 | 397.6 | 11.92 | A″ | Raman and infrared | 7.2 | Mg 59%, F 41%; stretches Mg–F |
| 50 | 404.5 | 12.13 | A″ | Raman and infrared | 7.8 | Mg 55%, F 45%; stretches Mg–F |
| 51 | 412.4 | 12.36 | A″ | Raman and infrared | 9.4 | Mg 50%, F 50%; stretches Mg–F |
| 52 | 413.0 | 12.38 | A′ | Raman and infrared | 9.4 | F 47%, Mg 40% |
| 53 | 417.9 | 12.53 | A′ | Raman and infrared | 9.4 | Mg 66%, F 31%; stretches Mg–F |
| 54 | 418.5 | 12.55 | A″ | Raman and infrared | 7.7 | F 53%, Mg 47%; stretches Mg–F |
| 55 | 421.2 | 12.63 | A″ | Raman and infrared | 10.6 | F 55%, Mg 45%; stretches Mg–F |
| 56 | 423.9 | 12.71 | A′ | Raman and infrared | 6.2 | F 71% |
| 57 | 435.2 | 13.05 | A′ | Raman and infrared | 12.3 | F 68%, Mg 29%; stretches Mg–F |
| 58 | 447.0 | 13.40 | A′ | Raman and infrared | 9.0 | F 66%, Mg 33%; stretches Mg–F |
| 59 | 454.2 | 13.62 | A′ | Raman and infrared | 9.1 | F 68%, Mg 32%; stretches Mg–F |
| 60 | 460.2 | 13.80 | A′ | Raman and infrared | 8.6 | F 69%, Mg 30%; stretches Mg–F |
| 61 | 466.0 | 13.97 | A′ | Raman and infrared | 10.0 | F 62%, Mg 22%; stretches Mg–F |
| 62 | 479.1 | 14.36 | A″ | Raman and infrared | 2.7 | O 83%, Zn 15%; stretches Zn–O |
| 63 | 491.5 | 14.74 | A′ | Raman and infrared | 3.0 | O 80%; stretches Zn–O |
| 64 | 503.3 | 15.09 | A′ | Raman and infrared | 11.5 | F 74%; stretches Mg–F |
| 65 | 521.9 | 15.65 | A″ | Raman and infrared | 2.5 | O 86%; stretches Zn–O |
| 66 | 525.2 | 15.75 | A′ | Raman and infrared | 9.4 | F 75%; stretches Mg–F |
| 67 | 542.0 | 16.25 | A′ | Raman and infrared | 3.7 | O 72%, F 20%; stretches Zn–O |
| 68 | 548.3 | 16.44 | A′ | Raman and infrared | 13.1 | F 64%, Mg 25%; stretches Mg–F |
| 69 | 560.9 | 16.82 | A′ | Raman and infrared | 3.4 | O 72%, F 19%; stretches Zn–O |
| 70 | 576.9 | 17.30 | A′ | Raman and infrared | 11.8 | F 50%, Mg 36%; stretches Mg–F |
| 71 | 592.4 | 17.76 | A′ | Raman and infrared | 6.7 | O 48%, F 24%, Mg 19%; stretches Zn–O and Mg–F |
| 72 | 598.5 | 17.94 | A′ | Raman and infrared | 10.0 | F 49%, Mg 48%; stretches Mg–F |

The eigenvectors of the lowest and highest modes follow, weighted by mass and of unit length, with one partner of any degenerate set:

| Atom | 49 cm⁻¹ (A″) | 50 cm⁻¹ (A′) | 58 cm⁻¹ (A″) | 592 cm⁻¹ (A′) | 598 cm⁻¹ (A′) |
| --- | --- | --- | --- | --- | --- |
| O1 | 0.000 0.100 0.000 | -0.014 0.000 -0.167 | 0.000 0.208 0.000 | 0.517 0.000 -0.201 | 0.093 0.000 -0.031 |
| O2 | 0.000 -0.108 0.000 | 0.025 0.000 -0.138 | 0.000 0.196 0.000 | 0.378 0.000 0.170 | 0.088 0.000 0.032 |
| F1 | 0.000 0.229 0.000 | 0.040 0.000 -0.195 | 0.000 0.096 0.000 | 0.107 0.000 0.133 | 0.017 0.000 0.023 |
| F2 | 0.000 -0.224 0.000 | -0.016 0.000 -0.109 | 0.000 0.071 0.000 | 0.064 0.000 -0.092 | 0.011 0.000 -0.013 |
| F3 | 0.000 -0.193 0.000 | -0.010 0.000 0.034 | 0.000 -0.066 0.000 | 0.037 0.000 0.028 | 0.102 0.000 0.058 |
| F4 | 0.000 -0.022 0.000 | -0.022 0.000 0.195 | 0.000 -0.230 0.000 | -0.186 0.000 -0.123 | 0.131 0.000 0.098 |
| F5 | 0.000 0.023 0.000 | 0.039 0.000 0.178 | 0.000 -0.231 0.000 | -0.131 0.000 -0.082 | -0.151 0.000 -0.111 |
| F6 | 0.000 0.171 0.000 | -0.071 0.000 0.288 | 0.000 -0.120 0.000 | -0.019 0.000 -0.019 | -0.281 0.000 -0.198 |
| F7 | 0.000 -0.216 0.000 | 0.015 0.000 -0.005 | 0.000 0.024 0.000 | -0.004 0.000 0.007 | 0.097 0.000 -0.067 |
| F8 | 0.000 -0.122 0.000 | 0.001 0.000 0.089 | 0.000 -0.174 0.000 | -0.084 0.000 0.048 | 0.215 0.000 -0.137 |
| F9 | 0.000 0.083 0.000 | -0.027 0.000 0.181 | 0.000 -0.209 0.000 | -0.152 0.000 0.106 | -0.103 0.000 0.052 |
| F10 | 0.000 0.219 0.000 | -0.126 0.000 -0.051 | 0.000 0.017 0.000 | 0.025 0.000 -0.006 | -0.087 0.000 0.020 |
| F11 | 0.000 0.202 0.000 | 0.113 0.000 0.088 | 0.000 -0.056 0.000 | 0.066 0.000 -0.007 | -0.086 0.000 -0.003 |
| F12 | 0.000 -0.168 0.000 | 0.023 0.000 0.072 | 0.000 -0.116 0.000 | -0.103 0.000 -0.077 | 0.209 0.000 0.136 |
| F13 | 0.000 -0.082 0.000 | 0.036 0.000 0.180 | 0.000 -0.207 0.000 | -0.191 0.000 0.128 | 0.093 0.000 -0.049 |
| F14 | 0.000 0.122 0.000 | 0.074 0.000 0.288 | 0.000 -0.179 0.000 | -0.002 0.000 -0.007 | -0.284 0.000 0.196 |
| Mg1 | 0.000 -0.118 0.000 | 0.010 0.000 0.146 | 0.000 -0.220 0.000 | 0.259 0.000 0.025 | -0.309 0.000 -0.031 |
| Mg2 | 0.000 0.119 0.000 | 0.002 0.000 0.254 | 0.000 -0.224 0.000 | 0.135 0.000 0.011 | 0.383 0.000 0.044 |
| Mg3 | 0.000 -0.209 0.000 | 0.009 0.000 0.053 | 0.000 -0.104 0.000 | 0.058 0.000 -0.007 | -0.293 0.000 0.016 |
| Mg4 | 0.000 0.001 0.000 | 0.008 0.000 0.208 | 0.000 -0.268 0.000 | 0.308 0.000 -0.029 | 0.010 0.000 0.000 |
| Mg5 | 0.000 0.216 0.000 | 0.007 0.000 0.251 | 0.000 -0.096 0.000 | -0.039 0.000 0.004 | 0.386 0.000 -0.022 |
| Zn1 | 0.000 -0.439 0.000 | 0.016 0.000 -0.103 | 0.000 0.104 0.000 | -0.109 0.000 -0.028 | -0.063 0.000 -0.008 |
| Zn2 | 0.000 0.203 0.000 | 0.026 0.000 -0.339 | 0.000 0.460 0.000 | -0.149 0.000 0.068 | -0.028 0.000 0.015 |
| Zn3 | 0.000 0.445 0.000 | -0.030 0.000 -0.367 | 0.000 0.103 0.000 | -0.170 0.000 0.034 | -0.011 0.000 0.002 |
| Zn4 | 0.000 -0.223 0.000 | -0.076 0.000 -0.262 | 0.000 0.435 0.000 | -0.145 0.000 -0.081 | -0.030 0.000 -0.016 |

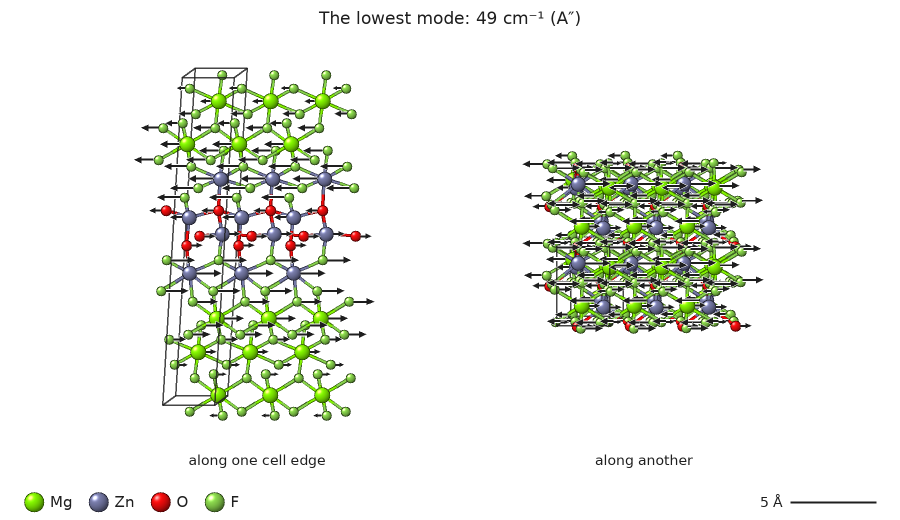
The lowest mode of polymorph F1 of Mg5Zn4O2F14, at 49 cm⁻¹ (A″). Its kinetic energy and motion: Zn 48%, F 38%. The arrows give the atoms' displacements, much enlarged and seen along two edges of the cell. Those under 15% of the largest are left out.

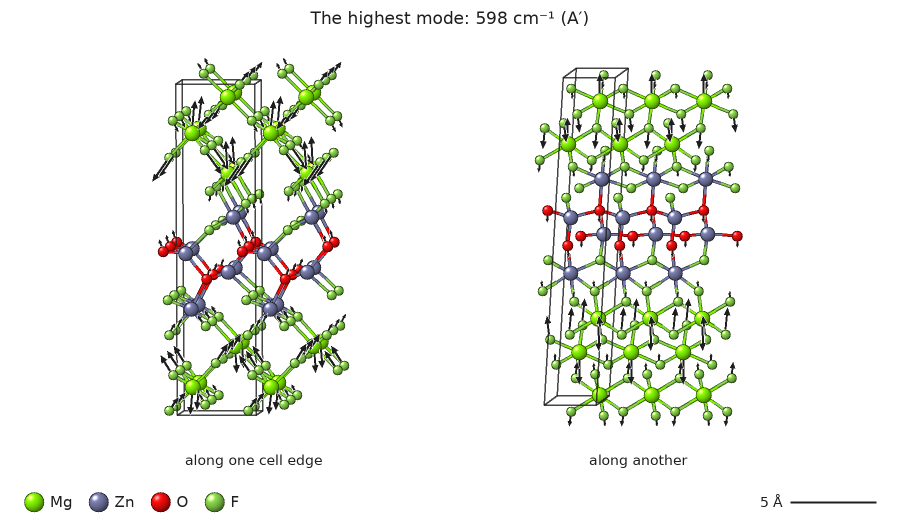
The highest mode of polymorph F1 of Mg5Zn4O2F14, at 598 cm⁻¹ (A′). Its kinetic energy and motion: F 49%, Mg 48%; stretches Mg–F. The arrows give the atoms' displacements, much enlarged and seen along two edges of the cell. Those under 15% of the largest are left out.

### Convergence and error bars

To test the settings, a mode was frozen in, by 0.03 Å for the atom that moves most, in both senses. The table has its normal coordinate Q in Å √amu, and the returned forces projected on it, in eV/(Å √amu). The frequency is 521.47 times the root of (F₋ − F₊)/2Q.

| Mode | k-mesh | Cutoff (eV) | Q | F₊ | F₋ | cm⁻¹ |
| --- | --- | --- | --- | --- | --- | --- |
| 398 cm⁻¹ (A″) | 8×5×2 | 500 | 0.29418 | -0.171715 | 0.171715 | 398.41 |
| 398 cm⁻¹ (A″) | 11×7×2 | 500 | 0.29418 | -0.171717 | 0.171717 | 398.41 |
| 398 cm⁻¹ (A″) | 8×5×2 | 650 | 0.29418 | -0.171220 | 0.171220 | 397.83 |
| 598 cm⁻¹ (A′) | 8×5×2 | 500 | 0.37880 | -0.501447 | 0.498871 | 599.21 |
| 598 cm⁻¹ (A′) | 11×7×2 | 500 | 0.37880 | -0.501445 | 0.498871 | 599.21 |
| 598 cm⁻¹ (A′) | 8×5×2 | 650 | 0.37880 | -0.501076 | 0.498250 | 598.91 |

So the mode at 398 cm⁻¹ (A″) moves by 0.00 for the finer mesh, 0.57 for the higher cutoff, 0.79 for freezing the mode in place of single atoms and 0.03 for the noise in the force constants, which add in quadrature to ±1.0 cm⁻¹.

So the mode at 598 cm⁻¹ (A′) moves by 0.00 for the finer mesh, 0.30 for the higher cutoff, 0.75 for freezing the mode in place of single atoms and 0.01 for the noise in the force constants, which add in quadrature to ±0.9 cm⁻¹.

The error bars are numerical, and rounded up. They leave out the functional's own error, which is usually the larger, and all effects of temperature.

### Against the learned potential

The search for structures calculated the same modes in its learned interatomic potential, which is neither PET-MAD nor PET-OMat, and returned the frequencies in the last column.

| Place | DFT (cm⁻¹) | Potential (cm⁻¹) |
| --- | --- | --- |
| 1 | 49 | 51 |
| 2 | 50 | 52 |
| 3 | 58 | 60 |
| 4 | 79 | 81 |
| 5 | 92 | 98 |
| 6 | 95 | 100 |
| 7 | 98 | 100 |
| 8 | 103 | 110 |
| 9 | 114 | 116 |
| 10 | 117 | 121 |
| 11 | 121 | 126 |
| 12 | 122 | 131 |
| 13 | 129 | 135 |
| 14 | 149 | 153 |
| 15 | 149 | 154 |
| 16 | 177 | 182 |
| 17 | 178 | 183 |
| 18 | 189 | 192 |
| 19 | 194 | 197 |
| 20 | 197 | 201 |
| 21 | 202 | 206 |
| 22 | 202 | 211 |
| 23 | 227 | 234 |
| 24 | 228 | 235 |
| 25 | 236 | 241 |
| 26 | 236 | 245 |
| 27 | 249 | 256 |
| 28 | 251 | 258 |
| 29 | 263 | 269 |
| 30 | 267 | 272 |
| 31 | 269 | 275 |
| 32 | 279 | 280 |
| 33 | 280 | 283 |
| 34 | 288 | 287 |
| 35 | 291 | 292 |
| 36 | 294 | 296 |
| 37 | 295 | 299 |
| 38 | 298 | 300 |
| 39 | 300 | 304 |
| 40 | 312 | 317 |
| 41 | 320 | 329 |
| 42 | 334 | 345 |
| 43 | 356 | 362 |
| 44 | 363 | 368 |
| 45 | 373 | 379 |
| 46 | 385 | 389 |
| 47 | 388 | 393 |
| 48 | 394 | 397 |
| 49 | 398 | 398 |
| 50 | 405 | 404 |
| 51 | 412 | 413 |
| 52 | 413 | 418 |
| 53 | 418 | 420 |
| 54 | 419 | 420 |
| 55 | 421 | 422 |
| 56 | 424 | 430 |
| 57 | 435 | 436 |
| 58 | 447 | 447 |
| 59 | 454 | 453 |
| 60 | 460 | 458 |
| 61 | 466 | 475 |
| 62 | 479 | 500 |
| 63 | 492 | 504 |
| 64 | 503 | 510 |
| 65 | 522 | 530 |
| 66 | 525 | 535 |
| 67 | 542 | 551 |
| 68 | 548 | 560 |
| 69 | 561 | 573 |
| 70 | 577 | 581 |
| 71 | 592 | 602 |
| 72 | 598 | 607 |

Paired in order of frequency, the learned potential's 72 optical modes differ from DFT's by 6 cm⁻¹ in root mean square, and by 21 at most. Above 100 cm⁻¹ the potential is 1.6% higher at the median. Its lowest is 51 cm⁻¹ and its highest 607. Each method is on its own relaxed cell.

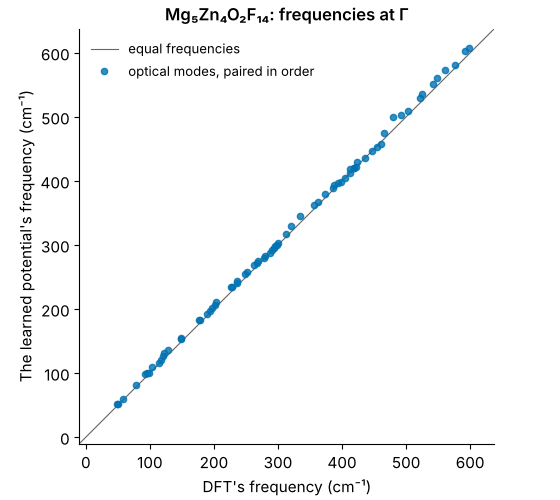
The optical frequencies at Γ of polymorph F1 of Mg5Zn4O2F14, in the learned potential against DFT, paired in order of frequency and not by symmetry. An imaginary frequency is drawn as negative.


```
Our DFT code, r²SCAN+rVV10, a relaxation of the cell and the atoms: 25 atoms (Cm at rest), 8×5×2 k-points, 500 eV, 7 s on one NVIDIA H100 GPU
Our DFT code, r²SCAN+rVV10, the forces and stress at rest: 25 atoms (Cm at rest), 8×5×2 k-points, 500 eV, 3 s on one NVIDIA H100 GPU
Our DFT code, r²SCAN+rVV10, the forces of a displaced cell: 25 atoms (Cm at rest), 8×5×2 k-points, 500 eV, 4 s (median of 100 runs) on one NVIDIA H100 GPU
Our DFT code, r²SCAN+rVV10, the forces of a frozen mode: 25 atoms (Cm at rest), 8×5×2 k-points, 500 eV, 4 s (median of 4 runs) on one NVIDIA H100 GPU
Our DFT code, r²SCAN+rVV10, the forces of a frozen mode: 25 atoms (Cm at rest), 11×7×2 k-points, 500 eV, 5 s (median of 4 runs) on one NVIDIA H100 GPU
Our DFT code, r²SCAN+rVV10, the forces of a frozen mode: 25 atoms (Cm at rest), 8×5×2 k-points, 650 eV, 4 s (median of 4 runs) on one NVIDIA H100 GPU
```

### Limits

Only Γ was calculated, so these modes say nothing of distortions that enlarge the cell. They are harmonic, at 0 K.

## The vibrations under pressure: polymorph F1 of Mg5Zn4O2F14

The state of this polymorph that was run is F1-1.

The modes are from r²SCAN+rVV10, in our DFT code.

Pressure shortens bonds and usually raises their frequencies, and a mode that falls instead may point to a coming distortion. The elastic constants and the atoms' shifts under strain, from strained cells, gave the cell and the atoms for a small pressure of each sign. Each of those cells then had its force constants calculated as the relaxed one had, by displacements of 0.015 Å in r²SCAN+rVV10, in our DFT code.

### The squeezed cell

Its vectors, as rows in Å, are:

```
 0.0000   3.0875   0.0000
-0.0185   0.0000   4.6349
19.2998  -1.5438   0.0041
```

It returned this stress in GPa, positive in tension:

```
-1.2558   0.0000   0.0006
 0.0000  -1.2491   0.0000
 0.0006   0.0000  -1.2505
```

So its pressure is +1.2517 GPa from the relaxed cell's 0.0001, at a volume -1.20% from it. The largest force left on an atom is 2.4 meV/Å. Its displaced cells returned these forces in eV/Å, with the shifts in Å:

```
at rest
O1 0.00058 0.00000 -0.00064
O2 0.00028 0.00000 -0.00052
F1 0.00011 0.00000 0.00081
F2 0.00023 0.00000 0.00007
F3 -0.00058 0.00000 0.00047
F4 -0.00122 0.00000 -0.00031
F5 0.00106 0.00000 0.00000
F6 -0.00079 0.00000 -0.00088
F7 0.00090 0.00000 -0.00086
F8 -0.00111 0.00000 0.00017
F9 -0.00102 0.00000 0.00024
F10 -0.00099 0.00000 -0.00062
F11 0.00038 0.00000 -0.00005
F12 0.00088 0.00000 0.00045
F13 0.00089 -0.00001 -0.00012
F14 0.00064 0.00000 -0.00011
Mg1 0.00027 0.00000 0.00015
Mg2 0.00011 0.00001 -0.00030
Mg3 0.00004 0.00000 -0.00062
Mg4 0.00023 0.00000 0.00018
Mg5 -0.00110 0.00000 0.00096
Zn1 -0.00095 0.00000 0.00060
Zn2 -0.00128 0.00000 0.00038
Zn3 0.00217 0.00000 0.00091
Zn4 0.00028 0.00000 -0.00038

O1 moved by 0.01495 -0.00120 0.00000
O1 -0.24801 0.01508 0.01421
O2 0.00070 -0.00156 0.00144
F1 -0.01613 -0.00145 -0.01720
F2 0.01983 0.00010 -0.00660
F3 0.00593 0.00000 0.00236
F4 0.00464 0.00000 0.00089
F5 0.00689 0.00000 0.00119
F6 0.00538 -0.00001 0.00028
F7 0.00541 -0.00002 -0.00235
F8 0.00480 0.00000 -0.00101
F9 0.00488 0.00000 -0.00089
F10 0.01732 -0.00048 -0.00048
F11 0.00190 0.00001 -0.00064
F12 0.00666 0.00000 0.00177
F13 0.00675 -0.00001 -0.00127
F14 0.00622 0.00000 -0.00124
Mg1 -0.01146 0.00000 -0.00005
Mg2 -0.01157 0.00001 -0.00075
Mg3 -0.01158 0.00000 -0.00097
Mg4 -0.01150 0.00000 0.00035
Mg5 -0.01395 -0.00001 0.00354
Zn1 -0.00912 -0.00003 0.00394
Zn2 0.05001 -0.01206 -0.02081
Zn3 0.10271 0.00009 -0.03345
Zn4 0.08329 0.00034 0.05776

O1 moved by -0.01495 0.00120 0.00000
O1 0.24639 -0.01545 -0.00546
O2 -0.00011 0.00161 -0.00261
F1 0.01616 0.00141 0.01857
F2 -0.02007 -0.00010 0.00690
F3 -0.00713 -0.00001 -0.00143
F4 -0.00710 0.00000 -0.00151
F5 -0.00479 0.00000 -0.00119
F6 -0.00697 0.00000 -0.00205
F7 -0.00359 0.00002 0.00063
F8 -0.00702 0.00000 0.00135
F9 -0.00693 0.00000 0.00136
F10 -0.01888 0.00046 -0.00073
F11 -0.00130 0.00000 0.00057
F12 -0.00492 0.00000 -0.00087
F13 -0.00498 0.00000 0.00104
F14 -0.00496 0.00000 0.00103
Mg1 0.01202 0.00000 0.00035
Mg2 0.01181 0.00001 0.00015
Mg3 0.01167 0.00000 -0.00025
Mg4 0.01199 0.00000 0.00002
Mg5 0.01177 0.00001 -0.00157
Zn1 0.00719 0.00003 -0.00285
Zn2 -0.05166 0.01247 0.02064
Zn3 -0.09158 0.00005 0.03116
Zn4 -0.08704 -0.00049 -0.06326

O1 moved by -0.00006 0.00000 0.01500
O1 0.01303 0.00000 -0.21994
O2 -0.00197 0.00000 0.03509
F1 0.00703 0.00000 0.04629
F2 0.00049 0.00000 -0.00124
F3 -0.00061 0.00000 0.00050
F4 -0.00128 0.00000 -0.00032
F5 0.00100 0.00000 -0.00001
F6 -0.00089 0.00000 -0.00088
F7 0.00083 0.00000 -0.00117
F8 -0.00116 0.00000 0.00018
F9 -0.00108 0.00000 0.00024
F10 -0.00305 0.00000 -0.00354
F11 0.00157 0.00000 -0.00069
F12 0.00082 0.00000 0.00044
F13 0.00083 -0.00001 -0.00011
F14 0.00061 0.00000 -0.00010
Mg1 0.00038 0.00000 0.00016
Mg2 0.00022 0.00001 -0.00027
Mg3 0.00017 0.00000 -0.00064
Mg4 0.00035 0.00000 0.00018
Mg5 -0.00073 0.00000 0.00076
Zn1 -0.00046 0.00000 0.00090
Zn2 -0.02269 0.00000 0.07650
Zn3 -0.03503 0.00000 0.02367
Zn4 0.04161 0.00000 0.04401

O1 moved by 0.00006 0.00000 -0.01500
O1 -0.00874 0.00000 0.21905
O2 0.00203 0.00000 -0.03603
F1 -0.00634 0.00000 -0.04467
F2 0.00004 0.00000 0.00130
F3 -0.00056 0.00000 0.00044
F4 -0.00117 0.00000 -0.00030
F5 0.00111 0.00000 0.00001
F6 -0.00071 0.00000 -0.00088
F7 0.00096 0.00000 -0.00055
F8 -0.00106 0.00000 0.00016
F9 -0.00097 0.00000 0.00023
F10 0.00096 0.00000 0.00230
F11 -0.00077 0.00000 0.00063
F12 0.00093 0.00000 0.00046
F13 0.00094 0.00000 -0.00013
F14 0.00067 0.00000 -0.00012
Mg1 0.00017 0.00000 0.00015
Mg2 0.00001 0.00001 -0.00032
Mg3 -0.00009 0.00000 -0.00060
Mg4 0.00013 0.00000 0.00019
Mg5 -0.00144 0.00000 0.00113
Zn1 -0.00141 0.00000 0.00035
Zn2 0.01914 0.00000 -0.07396
Zn3 0.04096 0.00000 -0.02216
Zn4 -0.04477 0.00000 -0.04668

O2 moved by 0.01495 -0.00120 0.00000
O1 0.00097 -0.00161 -0.00270
O2 -0.23616 0.01595 -0.00546
F1 0.01884 0.00009 0.00758
F2 -0.01710 -0.00148 0.01879
F3 0.00023 0.00000 -0.00085
F4 0.00465 0.00000 0.00089
F5 0.00696 0.00000 0.00121
F6 0.00501 0.00000 0.00056
F7 0.01907 -0.00049 -0.00588
F8 0.00445 0.00000 -0.00086
F9 0.00488 0.00000 -0.00092
F10 0.00390 -0.00001 -0.00017
F11 0.00746 0.00001 -0.00030
F12 0.00723 0.00000 0.00128
F13 0.00683 -0.00001 -0.00124
F14 0.00656 0.00000 -0.00134
Mg1 -0.01154 0.00000 -0.00037
Mg2 -0.01167 0.00001 -0.00049
Mg3 -0.01130 -0.00001 0.00280
Mg4 -0.01158 0.00000 0.00036
Mg5 -0.01319 0.00000 0.00060
Zn1 0.08462 -0.00010 0.02849
Zn2 0.08609 0.00046 -0.06009
Zn3 -0.00626 -0.00003 -0.00281
Zn4 0.05104 -0.01276 0.02092

O2 moved by -0.01495 0.00120 0.00000
O1 0.00016 0.00156 0.00126
O2 0.23892 -0.01559 0.01410
F1 -0.01798 -0.00009 -0.00582
F2 0.01779 0.00152 -0.01889
F3 -0.00126 -0.00001 0.00191
F4 -0.00708 0.00000 -0.00150
F5 -0.00484 0.00000 -0.00120
F6 -0.00659 0.00000 -0.00232
F7 -0.01773 0.00052 0.00423
F8 -0.00665 0.00000 0.00120
F9 -0.00692 0.00000 0.00139
F10 -0.00590 0.00002 -0.00105
F11 -0.00667 0.00000 0.00020
F12 -0.00548 0.00001 -0.00037
F13 -0.00504 0.00000 0.00100
F14 -0.00527 0.00000 0.00112
Mg1 0.01206 0.00000 0.00068
Mg2 0.01187 0.00001 -0.00010
Mg3 0.01137 0.00001 -0.00410
Mg4 0.01203 0.00000 0.00001
Mg5 0.01098 0.00000 0.00131
Zn1 -0.09275 -0.00001 -0.03115
Zn2 -0.08422 -0.00031 0.05620
Zn3 0.01063 0.00003 0.00451
Zn4 -0.05141 0.01234 -0.02262

O2 moved by -0.00006 0.00000 0.01500
O1 0.00285 0.00000 0.03498
O2 -0.01009 0.00000 -0.21780
F1 -0.00046 0.00000 -0.00025
F2 -0.00609 0.00000 0.04665
F3 -0.00104 0.00000 -0.00020
F4 -0.00117 0.00000 -0.00030
F5 0.00111 0.00000 0.00001
F6 -0.00074 0.00000 -0.00087
F7 0.00204 0.00000 -0.00471
F8 -0.00105 0.00000 0.00016
F9 -0.00097 0.00000 0.00022
F10 -0.00093 0.00000 -0.00090
F11 0.00042 0.00000 -0.00007
F12 0.00092 0.00000 0.00046
F13 0.00094 -0.00001 -0.00013
F14 0.00069 0.00000 -0.00012
Mg1 0.00016 0.00000 0.00016
Mg2 0.00000 0.00001 -0.00030
Mg3 0.00020 0.00000 -0.00073
Mg4 0.00013 0.00000 0.00019
Mg5 -0.00119 0.00000 0.00097
Zn1 0.03140 0.00000 0.02311
Zn2 -0.04117 0.00000 0.04200
Zn3 0.00151 0.00000 0.00127
Zn4 0.02252 0.00000 0.07619

O2 moved by 0.00006 0.00000 -0.01500
O1 -0.00120 0.00000 -0.03617
O2 0.00751 0.00000 0.21717
F1 0.00061 0.00000 0.00178
F2 0.00605 0.00000 -0.04653
F3 -0.00019 0.00000 0.00113
F4 -0.00127 0.00000 -0.00032
F5 0.00101 0.00000 -0.00001
F6 -0.00084 0.00000 -0.00089
F7 -0.00012 0.00000 0.00293
F8 -0.00116 0.00000 0.00018
F9 -0.00107 0.00000 0.00024
F10 -0.00104 0.00000 -0.00034
F11 0.00034 0.00000 -0.00003
F12 0.00085 0.00000 0.00044
F13 0.00084 -0.00001 -0.00011
F14 0.00060 0.00000 -0.00010
Mg1 0.00037 0.00000 0.00015
Mg2 0.00020 0.00001 -0.00029
Mg3 -0.00013 0.00000 -0.00046
Mg4 0.00033 0.00000 0.00018
Mg5 -0.00101 0.00000 0.00095
Zn1 -0.03478 0.00000 -0.02224
Zn2 0.04221 0.00000 -0.04300
Zn3 0.00280 0.00000 0.00060
Zn4 -0.02093 0.00000 -0.07526

F1 moved by 0.01495 -0.00120 0.00000
O1 -0.01541 -0.00140 0.00590
O2 0.01842 0.00008 -0.00098
F1 -0.11238 0.00455 -0.07203
F2 0.00094 0.00001 0.00037
F3 0.00361 0.00000 0.00163
F4 0.00326 0.00000 0.00062
F5 0.00559 0.00000 0.00094
F6 0.00308 0.00000 0.00062
F7 0.00582 0.00000 -0.00211
F8 0.00336 0.00000 -0.00071
F9 0.00343 0.00000 -0.00069
F10 -0.00119 0.00068 0.00891
F11 0.01840 -0.00049 0.00264
F12 0.00541 0.00000 0.00138
F13 0.00540 -0.00001 -0.00100
F14 0.00554 -0.00001 -0.00119
Mg1 -0.00873 0.00000 -0.00005
Mg2 -0.00889 0.00001 -0.00010
Mg3 -0.00877 0.00000 -0.00026
Mg4 -0.00877 0.00000 0.00027
Mg5 -0.00873 0.00001 -0.00280
Zn1 -0.00893 0.00001 -0.00206
Zn2 0.05553 0.00026 0.04836
Zn3 0.04118 -0.00374 0.00770
Zn4 0.00283 0.00003 0.00464

F1 moved by -0.01495 0.00120 0.00000
O1 0.01689 0.00145 -0.00732
O2 -0.01841 -0.00010 -0.00006
F1 0.11525 -0.00418 0.07693
F2 -0.00044 -0.00001 -0.00025
F3 -0.00478 0.00000 -0.00070
F4 -0.00571 0.00000 -0.00123
F5 -0.00347 0.00000 -0.00093
F6 -0.00468 -0.00001 -0.00238
F7 -0.00403 -0.00001 0.00038
F8 -0.00557 0.00000 0.00105
F9 -0.00548 0.00000 0.00116
F10 -0.00075 -0.00064 -0.00991
F11 -0.01729 0.00046 -0.00264
F12 -0.00365 0.00000 -0.00048
F13 -0.00362 -0.00001 0.00076
F14 -0.00425 0.00001 0.00097
Mg1 0.00927 0.00000 0.00036
Mg2 0.00911 0.00001 -0.00049
Mg3 0.00885 0.00000 -0.00098
Mg4 0.00924 0.00000 0.00010
Mg5 0.00655 0.00000 0.00468
Zn1 0.00703 -0.00001 0.00331
Zn2 -0.06050 -0.00038 -0.05129
Zn3 -0.03709 0.00346 -0.00556
Zn4 -0.00247 -0.00003 -0.00549

F1 moved by -0.00006 0.00000 0.01500
O1 -0.01752 0.00000 0.04469
O2 0.00695 0.00000 -0.00148
F1 -0.07293 0.00000 -0.12824
F2 0.00010 0.00000 0.00003
F3 0.00097 0.00000 0.00090
F4 0.00044 0.00000 0.00004
F5 0.00273 0.00000 0.00035
F6 0.00075 0.00000 -0.00049
F7 0.00274 0.00000 -0.00132
F8 0.00055 0.00000 -0.00016
F9 0.00064 0.00000 -0.00010
F10 0.00626 0.00000 0.02129
F11 0.00859 0.00000 -0.00369
F12 0.00256 0.00000 0.00080
F13 0.00256 -0.00001 -0.00045
F14 0.00241 0.00000 -0.00049
Mg1 -0.00307 0.00000 0.00008
Mg2 -0.00323 0.00001 -0.00028
Mg3 -0.00323 0.00000 -0.00047
Mg4 -0.00311 0.00000 0.00022
Mg5 -0.00438 0.00000 0.00094
Zn1 -0.00396 0.00000 -0.00041
Zn2 0.03800 0.00000 0.03299
Zn3 0.03278 0.00000 0.03277
Zn4 0.00239 0.00000 0.00250

F1 moved by 0.00006 0.00000 -0.01500
O1 0.01825 0.00000 -0.04607
O2 -0.00635 0.00000 0.00048
F1 0.07556 0.00000 0.13075
F2 0.00033 0.00000 0.00012
F3 -0.00214 0.00000 0.00003
F4 -0.00289 0.00000 -0.00065
F5 -0.00062 0.00000 -0.00034
F6 -0.00233 0.00000 -0.00129
F7 -0.00093 0.00000 -0.00041
F8 -0.00276 0.00000 0.00050
F9 -0.00268 0.00000 0.00057
F10 -0.00762 0.00000 -0.02227
F11 -0.00794 0.00000 0.00351
F12 -0.00080 0.00000 0.00011
F13 -0.00078 -0.00001 0.00021
F14 -0.00114 0.00000 0.00027
Mg1 0.00361 0.00000 0.00023
Mg2 0.00345 0.00001 -0.00032
Mg3 0.00330 0.00000 -0.00076
Mg4 0.00358 0.00000 0.00015
Mg5 0.00216 0.00000 0.00106
Zn1 0.00206 0.00000 0.00160
Zn2 -0.04433 0.00000 -0.03498
Zn3 -0.02716 0.00000 -0.02932
Zn4 -0.00181 0.00000 -0.00319

F2 moved by 0.01495 -0.00120 0.00000
O1 0.02083 0.00011 -0.00035
O2 -0.01733 -0.00153 -0.00670
F1 0.00078 0.00001 0.00068
F2 -0.12210 0.00487 0.07230
F3 0.02536 -0.00096 0.00674
F4 0.00342 0.00000 0.00066
F5 0.00565 0.00000 0.00095
F6 0.00380 0.00000 0.00020
F7 -0.00027 0.00061 -0.00701
F8 0.00415 -0.00001 -0.00105
F9 0.00359 0.00000 -0.00067
F10 0.00432 0.00001 -0.00067
F11 0.00527 0.00000 -0.00050
F12 0.00463 0.00001 0.00229
F13 0.00543 0.00000 -0.00109
F14 0.00521 0.00000 -0.00106
Mg1 -0.00894 0.00000 0.00050
Mg2 -0.00908 0.00001 -0.00048
Mg3 -0.00815 0.00001 -0.00619
Mg4 -0.00898 0.00000 0.00026
Mg5 -0.01061 0.00000 0.00114
Zn1 0.04195 -0.00355 -0.00866
Zn2 0.00155 0.00003 -0.00497
Zn3 -0.00630 0.00001 0.00362
Zn4 0.05581 0.00040 -0.04994

F2 moved by -0.01495 0.00120 0.00000
O1 -0.01906 -0.00009 -0.00096
O2 0.01756 0.00148 0.00553
F1 -0.00060 -0.00002 0.00091
F2 0.12046 -0.00532 -0.06907
F3 -0.02720 0.00103 -0.00588
F4 -0.00587 0.00000 -0.00127
F5 -0.00354 0.00000 -0.00094
F6 -0.00539 0.00000 -0.00197
F7 0.00204 -0.00064 0.00547
F8 -0.00638 0.00002 0.00140
F9 -0.00563 0.00000 0.00114
F10 -0.00629 0.00000 -0.00057
F11 -0.00452 0.00000 0.00040
F12 -0.00287 -0.00001 -0.00140
F13 -0.00365 -0.00001 0.00085
F14 -0.00393 0.00000 0.00084
Mg1 0.00947 0.00000 -0.00020
Mg2 0.00929 0.00001 -0.00011
Mg3 0.00820 -0.00001 0.00503
Mg4 0.00945 0.00000 0.00011
Mg5 0.00842 0.00000 0.00078
Zn1 -0.04367 0.00389 0.01032
Zn2 -0.00391 -0.00003 0.00565
Zn3 0.01065 0.00000 -0.00174
Zn4 -0.05306 -0.00029 0.04568

F2 moved by -0.00006 0.00000 0.01500
O1 -0.00629 0.00000 -0.00192
O2 0.01947 0.00000 0.04614
F1 0.00043 0.00000 0.00077
F2 0.07040 0.00000 -0.12628
F3 -0.00510 0.00000 -0.00883
F4 -0.00267 0.00000 -0.00060
F5 -0.00040 0.00000 -0.00029
F6 -0.00225 0.00000 -0.00122
F7 -0.00502 0.00000 0.02365
F8 -0.00246 0.00000 0.00048
F9 -0.00248 0.00000 0.00052
F10 -0.00271 0.00000 -0.00058
F11 -0.00115 0.00000 0.00010
F12 -0.00081 0.00000 -0.00014
F13 -0.00057 -0.00001 0.00016
F14 -0.00080 0.00000 0.00019
Mg1 0.00316 0.00000 0.00027
Mg2 0.00301 0.00001 -0.00023
Mg3 -0.00008 0.00000 -0.00125
Mg4 0.00315 0.00000 0.00014
Mg5 0.00191 0.00000 0.00089
Zn1 -0.03114 0.00000 0.03160
Zn2 -0.00381 0.00000 0.00334
Zn3 0.00489 0.00000 -0.00010
Zn4 -0.03868 0.00000 0.03320

F2 moved by 0.00006 0.00000 -0.01500
O1 0.00741 0.00000 0.00068
O2 -0.01846 0.00000 -0.04724
F1 -0.00018 0.00000 0.00086
F2 -0.07249 0.00000 0.12769
F3 0.00417 0.00000 0.00981
F4 0.00023 0.00000 -0.00001
F5 0.00252 0.00000 0.00030
F6 0.00066 0.00000 -0.00054
F7 0.00620 0.00000 -0.02512
F8 0.00026 0.00000 -0.00015
F9 0.00044 0.00000 -0.00005
F10 0.00072 0.00000 -0.00065
F11 0.00192 0.00000 -0.00020
F12 0.00255 0.00000 0.00106
F13 0.00236 -0.00001 -0.00040
F14 0.00209 0.00000 -0.00041
Mg1 -0.00263 0.00000 0.00005
Mg2 -0.00280 0.00001 -0.00036
Mg3 0.00017 0.00000 -0.00011
Mg4 -0.00268 0.00000 0.00023
Mg5 -0.00412 0.00000 0.00103
Zn1 0.02793 0.00000 -0.02896
Zn2 0.00123 0.00000 -0.00250
Zn3 -0.00055 0.00000 0.00190
Zn4 0.04305 0.00000 -0.03691

F3 moved by 0.01495 -0.00120 0.00000
O1 0.00712 0.00000 -0.00064
O2 0.00097 0.00001 -0.00094
F1 0.00431 0.00000 0.00237
F2 0.02689 -0.00103 -0.00448
F3 -0.14708 0.00789 -0.07521
F4 0.00486 -0.00001 0.00110
F5 0.00663 0.00000 0.00120
F6 0.00479 0.00000 0.00046
F7 -0.01939 -0.00108 0.01000
F8 0.01896 -0.00078 -0.00514
F9 0.00464 0.00000 -0.00088
F10 0.00474 0.00000 -0.00057
F11 0.00665 0.00000 -0.00049
F12 0.00793 0.00022 0.02011
F13 0.00592 0.00000 -0.00187
F14 0.00624 0.00000 -0.00128
Mg1 -0.00990 -0.00001 0.00445
Mg2 -0.01111 0.00001 -0.00048
Mg3 0.06129 -0.00522 0.01482
Mg4 -0.01100 0.00000 -0.00005
Mg5 -0.01266 0.00000 0.00097
Zn1 0.06131 0.00001 0.03232
Zn2 -0.00762 0.00000 -0.00020
Zn3 -0.00804 0.00000 0.00138
Zn4 -0.00645 -0.00001 0.00305

F3 moved by -0.01495 0.00120 0.00000
O1 -0.00594 0.00000 -0.00064
O2 -0.00052 -0.00001 -0.00010
F1 -0.00409 0.00000 -0.00076
F2 -0.02567 0.00095 0.00455
F3 0.14352 -0.00848 0.07418
F4 -0.00731 0.00001 -0.00171
F5 -0.00451 0.00000 -0.00120
F6 -0.00638 0.00000 -0.00223
F7 0.02093 0.00105 -0.01154
F8 -0.02172 0.00086 0.00562
F9 -0.00668 0.00000 0.00135
F10 -0.00672 0.00000 -0.00067
F11 -0.00589 0.00000 0.00039
F12 -0.00631 -0.00023 -0.01969
F13 -0.00414 -0.00001 0.00164
F14 -0.00496 0.00000 0.00106
Mg1 0.01040 0.00000 -0.00419
Mg2 0.01132 0.00001 -0.00011
Mg3 -0.06146 0.00578 -0.01700
Mg4 0.01147 0.00000 0.00042
Mg5 0.01047 0.00000 0.00095
Zn1 -0.06025 0.00007 -0.02798
Zn2 0.00505 0.00000 0.00094
Zn3 0.01238 0.00000 0.00045
Zn4 0.00700 0.00001 -0.00374

F3 moved by -0.00006 0.00000 0.01500
O1 0.00246 0.00000 -0.00060
O2 -0.00112 0.00000 -0.00120
F1 0.00127 0.00000 0.00124
F2 0.00638 0.00000 -0.00926
F3 -0.07536 0.00000 -0.11165
F4 -0.00003 0.00000 -0.00013
F5 0.00267 0.00000 0.00029
F6 0.00076 0.00000 -0.00051
F7 -0.01135 0.00000 0.03993
F8 -0.00586 0.00000 -0.00296
F9 0.00053 0.00000 -0.00006
F10 0.00061 0.00000 -0.00060
F11 0.00213 0.00000 -0.00018
F12 0.02016 0.00000 0.02618
F13 0.00297 -0.00001 -0.00011
F14 0.00221 0.00000 -0.00043
Mg1 -0.00067 0.00000 -0.00301
Mg2 -0.00303 0.00001 -0.00038
Mg3 0.02875 0.00000 0.03326
Mg4 -0.00290 0.00000 0.00052
Mg5 -0.00433 0.00000 0.00097
Zn1 0.03838 0.00000 0.02700
Zn2 -0.00309 0.00000 0.00016
Zn3 -0.00069 0.00000 0.00106
Zn4 -0.00086 0.00000 0.00048

F3 moved by 0.00006 0.00000 -0.01500
O1 -0.00129 0.00000 -0.00068
O2 0.00166 0.00000 0.00013
F1 -0.00104 0.00000 0.00038
F2 -0.00607 0.00000 0.00929
F3 0.07328 0.00000 0.11220
F4 -0.00239 0.00000 -0.00048
F5 -0.00054 0.00000 -0.00028
F6 -0.00234 0.00000 -0.00125
F7 0.01334 0.00000 -0.04153
F8 0.00386 0.00000 0.00318
F9 -0.00256 0.00000 0.00053
F10 -0.00259 0.00000 -0.00063
F11 -0.00136 0.00000 0.00007
F12 -0.01919 0.00000 -0.02572
F13 -0.00120 -0.00001 -0.00014
F14 -0.00092 0.00000 0.00021
Mg1 0.00120 0.00000 0.00343
Mg2 0.00323 0.00001 -0.00021
Mg3 -0.02983 0.00000 -0.03539
Mg4 0.00335 0.00000 -0.00016
Mg5 0.00212 0.00000 0.00095
Zn1 -0.03765 0.00000 -0.02399
Zn2 0.00051 0.00000 0.00061
Zn3 0.00501 0.00000 0.00077
Zn4 0.00142 0.00000 -0.00128

F4 moved by 0.01495 -0.00120 0.00000
O1 0.00646 0.00000 -0.00067
O2 0.00614 0.00000 -0.00044
F1 0.00460 0.00000 0.00248
F2 0.00488 0.00000 -0.00136
F3 0.00550 -0.00001 0.00167
F4 -0.14057 0.00736 -0.07787
F5 0.00995 0.00022 0.01987
F6 0.00512 -0.00001 0.00065
F7 0.00594 0.00000 -0.00213
F8 0.01744 -0.00077 0.00596
F9 0.01632 -0.00067 -0.00476
F10 0.00469 0.00000 -0.00054
F11 0.00660 0.00000 -0.00043
F12 0.00327 0.00000 0.00056
F13 -0.01697 -0.00115 0.00430
F14 0.00573 0.00001 -0.00183
Mg1 0.05711 -0.00027 0.02928
Mg2 -0.00994 0.00000 0.00321
Mg3 -0.01046 0.00000 0.00264
Mg4 0.06294 -0.00470 0.01781
Mg5 -0.01258 0.00000 0.00065
Zn1 -0.01078 0.00000 -0.00018
Zn2 -0.00753 0.00000 0.00073
Zn3 -0.00796 0.00000 0.00116
Zn4 -0.00594 0.00000 -0.00076

F4 moved by -0.01495 0.00120 0.00000
O1 -0.00528 0.00000 -0.00061
O2 -0.00559 0.00000 -0.00059
F1 -0.00438 0.00000 -0.00087
F2 -0.00442 0.00000 0.00150
F3 -0.00666 0.00001 -0.00074
F4 0.13656 -0.00796 0.07561
F5 -0.00803 -0.00023 -0.02039
F6 -0.00671 0.00001 -0.00242
F7 -0.00414 0.00000 0.00041
F8 -0.01918 0.00072 -0.00542
F9 -0.01881 0.00073 0.00535
F10 -0.00667 0.00000 -0.00069
F11 -0.00583 0.00000 0.00033
F12 -0.00154 0.00000 0.00033
F13 0.01854 0.00112 -0.00448
F14 -0.00444 -0.00001 0.00162
Mg1 -0.05418 0.00033 -0.02612
Mg2 0.01012 0.00001 -0.00385
Mg3 0.01055 0.00000 -0.00383
Mg4 -0.06290 0.00527 -0.01848
Mg5 0.01037 0.00000 0.00128
Zn1 0.00887 0.00000 0.00139
Zn2 0.00496 0.00000 0.00003
Zn3 0.01229 0.00000 0.00066
Zn4 0.00650 0.00000 0.00000

F4 moved by -0.00006 0.00000 0.01500
O1 0.00177 0.00000 -0.00065
O2 0.00145 0.00000 -0.00050
F1 0.00102 0.00000 0.00115
F2 0.00118 0.00000 -0.00021
F3 0.00080 0.00000 0.00064
F4 -0.07834 0.00000 -0.12329
F5 0.02085 0.00000 0.02290
F6 -0.00009 0.00000 -0.00076
F7 0.00183 0.00000 -0.00109
F8 0.00420 0.00000 -0.00233
F9 -0.00633 0.00000 -0.00214
F10 0.00012 0.00000 -0.00062
F11 0.00169 0.00000 -0.00019
F12 0.00092 0.00000 0.00191
F13 -0.00390 -0.00001 0.03938
F14 0.00235 0.00000 0.00006
Mg1 0.03564 0.00000 0.03151
Mg2 0.00005 0.00001 -0.00395
Mg3 -0.00136 0.00000 0.00074
Mg4 0.02589 0.00000 0.03479
Mg5 -0.00342 0.00000 0.00130
Zn1 -0.00294 0.00000 0.00037
Zn2 -0.00254 0.00000 0.00045
Zn3 0.00012 0.00000 0.00099
Zn4 -0.00097 0.00000 -0.00045

F4 moved by 0.00006 0.00000 -0.01500
O1 -0.00059 0.00000 -0.00064
O2 -0.00089 0.00000 -0.00053
F1 -0.00079 0.00000 0.00047
F2 -0.00072 0.00000 0.00036
F3 -0.00197 0.00000 0.00030
F4 0.07446 0.00000 0.12145
F5 -0.01944 0.00000 -0.02325
F6 -0.00149 0.00000 -0.00099
F7 -0.00002 0.00000 -0.00064
F8 -0.00652 0.00000 0.00256
F9 0.00446 0.00000 0.00251
F10 -0.00210 0.00000 -0.00062
F11 -0.00092 0.00000 0.00009
F12 0.00090 0.00000 -0.00098
F13 0.00593 0.00000 -0.03958
F14 -0.00108 0.00000 -0.00029
Mg1 -0.03226 0.00000 -0.02880
Mg2 0.00016 0.00001 0.00345
Mg3 0.00143 0.00000 -0.00201
Mg4 -0.02651 0.00000 -0.03513
Mg5 0.00121 0.00000 0.00061
Zn1 0.00103 0.00000 0.00084
Zn2 -0.00003 0.00000 0.00031
Zn3 0.00420 0.00000 0.00084
Zn4 0.00153 0.00000 -0.00031

F5 moved by 0.01495 -0.00120 0.00000
O1 0.00643 0.00000 -0.00067
O2 0.00618 0.00000 -0.00044
F1 0.00464 0.00000 0.00249
F2 0.00482 0.00000 -0.00136
F3 0.00498 0.00000 0.00209
F4 0.00787 0.00023 0.02007
F5 -0.13694 0.00800 -0.07580
F6 0.00158 0.00000 -0.00053
F7 0.00628 0.00000 -0.00228
F8 0.00400 0.00001 -0.00152
F9 -0.01865 -0.00112 0.00456
F10 0.00441 0.00000 -0.00067
F11 0.00707 0.00000 -0.00100
F12 0.00684 0.00000 0.00186
F13 0.01876 -0.00074 -0.00528
F14 0.01893 -0.00073 0.00538
Mg1 -0.00978 -0.00001 0.00369
Mg2 0.05448 -0.00033 0.02578
Mg3 -0.01094 0.00000 -0.00078
Mg4 0.06339 -0.00528 0.01891
Mg5 -0.01214 0.00000 0.00411
Zn1 -0.01074 0.00000 0.00010
Zn2 -0.00753 0.00000 0.00072
Zn3 -0.00798 0.00000 0.00135
Zn4 -0.00593 0.00000 -0.00078

F5 moved by -0.01495 0.00120 0.00000
O1 -0.00526 0.00000 -0.00061
O2 -0.00563 0.00000 -0.00059
F1 -0.00442 0.00000 -0.00088
F2 -0.00437 0.00000 0.00151
F3 -0.00616 0.00000 -0.00116
F4 -0.01012 -0.00022 -0.02017
F5 0.14064 -0.00740 0.07746
F6 -0.00314 0.00000 -0.00122
F7 -0.00447 0.00000 0.00056
F8 -0.00622 0.00000 0.00185
F9 0.01682 0.00115 -0.00414
F10 -0.00639 0.00000 -0.00057
F11 -0.00631 0.00001 0.00091
F12 -0.00508 0.00001 -0.00095
F13 -0.01653 0.00067 0.00492
F14 -0.01813 0.00079 -0.00580
Mg1 0.01035 0.00000 -0.00334
Mg2 -0.05666 0.00028 -0.02922
Mg3 0.01102 0.00000 -0.00046
Mg4 -0.06249 0.00472 -0.01751
Mg5 0.00993 0.00000 -0.00224
Zn1 0.00884 0.00000 0.00111
Zn2 0.00497 0.00000 0.00004
Zn3 0.01233 0.00000 0.00047
Zn4 0.00650 0.00000 0.00002

F5 moved by -0.00006 0.00000 0.01500
O1 0.00175 0.00000 -0.00065
O2 0.00146 0.00000 -0.00050
F1 0.00103 0.00000 0.00115
F2 0.00115 0.00000 -0.00021
F3 0.00059 0.00000 0.00074
F4 0.01928 0.00000 0.02294
F5 -0.07453 0.00000 -0.12149
F6 -0.00077 0.00000 0.00059
F7 0.00194 0.00000 -0.00113
F8 0.00061 0.00000 0.00037
F9 -0.00607 0.00000 0.03963
F10 0.00002 0.00000 -0.00066
F11 0.00187 0.00000 -0.00035
F12 0.00157 0.00000 0.00053
F13 -0.00464 0.00000 -0.00239
F14 0.00606 0.00000 -0.00258
Mg1 0.00023 0.00000 -0.00361
Mg2 0.03244 0.00001 0.02840
Mg3 -0.00217 0.00000 -0.00024
Mg4 0.02703 0.00000 0.03563
Mg5 -0.00258 0.00000 0.00233
Zn1 -0.00292 0.00000 0.00047
Zn2 -0.00254 0.00000 0.00044
Zn3 0.00013 0.00000 0.00105
Zn4 -0.00096 0.00000 -0.00046

F5 moved by 0.00006 0.00000 -0.01500
O1 -0.00059 0.00000 -0.00064
O2 -0.00091 0.00000 -0.00053
F1 -0.00081 0.00000 0.00046
F2 -0.00070 0.00000 0.00036
F3 -0.00177 0.00000 0.00018
F4 -0.02103 0.00000 -0.02321
F5 0.07806 0.00000 0.12270
F6 -0.00088 0.00000 -0.00238
F7 -0.00014 0.00000 -0.00059
F8 -0.00281 0.00000 -0.00002
F9 0.00378 0.00000 -0.03920
F10 -0.00202 0.00000 -0.00058
F11 -0.00111 0.00000 0.00025
F12 0.00017 0.00000 0.00037
F13 0.00625 -0.00001 0.00226
F14 -0.00466 0.00000 0.00248
Mg1 0.00030 0.00000 0.00382
Mg2 -0.03505 0.00001 -0.03137
Mg3 0.00225 0.00000 -0.00098
Mg4 -0.02547 0.00000 -0.03455
Mg5 0.00038 0.00000 -0.00037
Zn1 0.00102 0.00000 0.00074
Zn2 -0.00003 0.00000 0.00032
Zn3 0.00422 0.00000 0.00078
Zn4 0.00153 0.00000 -0.00030

F6 moved by 0.01495 -0.00120 0.00000
O1 0.00676 0.00000 -0.00071
O2 0.00608 0.00000 -0.00044
F1 0.00400 0.00000 0.00236
F2 0.00482 0.00000 -0.00136
F3 0.00500 0.00000 0.00204
F4 0.00470 -0.00001 0.00041
F5 0.00341 0.00000 0.00006
F6 -0.13248 0.00674 -0.08143
F7 0.00621 0.00000 -0.00226
F8 0.00447 0.00000 -0.00090
F9 0.01634 -0.00070 0.00521
F10 0.01103 -0.00030 0.00190
F11 0.00920 0.00025 0.02033
F12 0.00641 0.00000 0.00163
F13 0.00615 0.00000 -0.00106
F14 -0.01648 -0.00111 0.00465
Mg1 -0.01087 0.00000 -0.00032
Mg2 0.05867 -0.00028 0.02935
Mg3 -0.01090 0.00000 -0.00046
Mg4 -0.01034 0.00000 0.00337
Mg5 0.05935 -0.00459 0.01881
Zn1 -0.01067 0.00000 0.00010
Zn2 -0.00743 0.00000 0.00101
Zn3 -0.00756 0.00000 -0.00145
Zn4 -0.00588 0.00000 -0.00085

F6 moved by -0.01495 0.00120 0.00000
O1 -0.00559 0.00000 -0.00057
O2 -0.00552 0.00000 -0.00059
F1 -0.00377 -0.00001 -0.00074
F2 -0.00436 0.00000 0.00150
F3 -0.00616 0.00000 -0.00110
F4 -0.00714 0.00000 -0.00103
F5 -0.00132 0.00000 -0.00007
F6 0.12877 -0.00727 0.07796
F7 -0.00439 0.00000 0.00053
F8 -0.00668 0.00000 0.00124
F9 -0.01794 0.00065 -0.00457
F10 -0.01325 0.00033 -0.00318
F11 -0.00859 -0.00026 -0.02098
F12 -0.00465 0.00000 -0.00073
F13 -0.00437 -0.00001 0.00082
F14 0.01757 0.00109 -0.00482
Mg1 0.01139 0.00000 0.00062
Mg2 -0.05587 0.00036 -0.02699
Mg3 0.01096 0.00000 -0.00078
Mg4 0.01082 0.00000 -0.00296
Mg5 -0.06182 0.00512 -0.01781
Zn1 0.00876 0.00000 0.00111
Zn2 0.00485 0.00000 -0.00025
Zn3 0.01188 0.00000 0.00332
Zn4 0.00644 0.00000 0.00009

F6 moved by -0.00006 0.00000 0.01500
O1 0.00173 0.00000 -0.00064
O2 0.00170 0.00000 -0.00050
F1 0.00160 0.00000 0.00120
F2 0.00130 0.00000 -0.00026
F3 0.00074 0.00000 0.00084
F4 0.00029 0.00000 -0.00018
F5 0.00142 0.00000 0.00150
F6 -0.08080 0.00000 -0.12701
F7 0.00217 0.00000 -0.00119
F8 0.00023 0.00000 -0.00008
F9 0.00383 0.00000 -0.00224
F10 -0.00179 0.00000 -0.00326
F11 0.02115 0.00000 0.02081
F12 0.00219 0.00000 0.00073
F13 0.00208 0.00000 -0.00032
F14 -0.00338 0.00000 0.03811
Mg1 -0.00238 0.00000 -0.00001
Mg2 0.03505 0.00001 0.03023
Mg3 -0.00257 0.00000 -0.00057
Mg4 -0.00163 0.00000 0.00141
Mg5 0.02572 0.00000 0.03783
Zn1 -0.00327 0.00000 0.00047
Zn2 -0.00279 0.00000 0.00027
Zn3 -0.00140 0.00000 0.00329
Zn4 -0.00119 0.00000 -0.00043

F6 moved by 0.00006 0.00000 -0.01500
O1 -0.00055 0.00000 -0.00064
O2 -0.00115 0.00000 -0.00053
F1 -0.00139 0.00000 0.00041
F2 -0.00084 0.00000 0.00040
F3 -0.00191 0.00000 0.00009
F4 -0.00274 0.00000 -0.00042
F5 0.00076 0.00000 -0.00147
F6 0.07799 0.00000 0.12429
F7 -0.00036 0.00000 -0.00053
F8 -0.00244 0.00000 0.00042
F9 -0.00598 0.00000 0.00262
F10 -0.00006 0.00000 0.00207
F11 -0.02114 0.00000 -0.02123
F12 -0.00043 0.00000 0.00017
F13 -0.00029 -0.00001 0.00008
F14 0.00493 0.00000 -0.03824
Mg1 0.00291 0.00000 0.00032
Mg2 -0.03206 0.00001 -0.02861
Mg3 0.00263 0.00000 -0.00066
Mg4 0.00209 0.00000 -0.00108
Mg5 -0.02907 0.00000 -0.03680
Zn1 0.00136 0.00000 0.00074
Zn2 0.00022 0.00000 0.00050
Zn3 0.00575 0.00000 -0.00154
Zn4 0.00175 0.00000 -0.00033

F7 moved by 0.01495 -0.00120 0.00000
O1 0.00508 -0.00002 -0.00068
O2 0.01883 -0.00053 0.00062
F1 0.00504 0.00000 0.00265
F2 -0.00094 0.00064 -0.00557
F3 -0.02060 -0.00106 -0.01186
F4 0.00381 0.00000 0.00064
F5 0.00643 0.00000 0.00106
F6 0.00450 0.00000 0.00040
F7 -0.11605 0.00656 0.06869
F8 0.00102 0.00000 0.00002
F9 0.00431 0.00000 -0.00080
F10 0.00431 0.00000 -0.00053
F11 0.00640 0.00000 -0.00045
F12 0.01723 -0.00057 -0.00383
F13 0.00662 -0.00001 -0.00077
F14 0.00597 0.00000 -0.00121
Mg1 -0.00988 0.00000 -0.00312
Mg2 -0.01055 0.00001 -0.00052
Mg3 0.04993 -0.00032 -0.02031
Mg4 -0.01047 0.00000 0.00056
Mg5 -0.01208 0.00000 0.00093
Zn1 0.05560 -0.00466 -0.02311
Zn2 -0.00689 -0.00002 0.00257
Zn3 -0.00743 0.00000 0.00080
Zn4 -0.00017 -0.00002 -0.00618

F7 moved by -0.01495 0.00120 0.00000
O1 -0.00393 0.00002 -0.00060
O2 -0.01797 0.00049 -0.00168
F1 -0.00481 -0.00001 -0.00104
F2 0.00137 -0.00060 0.00561
F3 0.01971 0.00107 0.01289
F4 -0.00626 0.00000 -0.00125
F5 -0.00432 0.00000 -0.00106
F6 -0.00610 0.00000 -0.00216
F7 0.12029 -0.00604 -0.07220
F8 -0.00321 0.00001 0.00031
F9 -0.00635 0.00000 0.00127
F10 -0.00630 0.00000 -0.00070
F11 -0.00565 0.00000 0.00035
F12 -0.01590 0.00063 0.00489
F13 -0.00486 0.00000 0.00053
F14 -0.00470 0.00000 0.00100
Mg1 0.01042 0.00000 0.00347
Mg2 0.01079 0.00001 -0.00008
Mg3 -0.05252 0.00026 0.02179
Mg4 0.01096 0.00000 -0.00020
Mg5 0.00990 0.00000 0.00099
Zn1 -0.05753 0.00413 0.02328
Zn2 0.00434 0.00002 -0.00179
Zn3 0.01179 0.00000 0.00102
Zn4 0.00086 0.00002 0.00537

F7 moved by -0.00006 0.00000 0.01500
O1 -0.00092 0.00000 -0.00095
O2 -0.00494 0.00000 -0.00436
F1 -0.00117 0.00000 0.00034
F2 -0.00572 0.00000 0.02434
F3 0.01015 0.00000 0.04134
F4 -0.00252 0.00000 -0.00054
F5 -0.00039 0.00000 -0.00028
F6 -0.00222 0.00000 -0.00123
F7 0.07252 0.00000 -0.11180
F8 -0.00152 0.00000 0.00129
F9 -0.00245 0.00000 0.00051
F10 -0.00243 0.00000 -0.00064
F11 -0.00123 0.00000 0.00006
F12 -0.00367 0.00000 -0.00113
F13 -0.00074 -0.00001 0.00001
F14 -0.00079 0.00000 0.00019
Mg1 0.00250 0.00000 0.00144
Mg2 0.00297 0.00001 -0.00023
Mg3 -0.03008 0.00000 0.02183
Mg4 0.00311 0.00000 0.00004
Mg5 0.00185 0.00000 0.00096
Zn1 -0.03425 0.00000 0.02798
Zn2 0.00004 0.00000 0.00013
Zn3 0.00472 0.00000 0.00088
Zn4 -0.00283 0.00000 -0.00018

F7 moved by 0.00006 0.00000 -0.01500
O1 0.00211 0.00000 -0.00033
O2 0.00534 0.00000 0.00332
F1 0.00137 0.00000 0.00127
F2 0.00680 0.00000 -0.02442
F3 -0.01161 0.00000 -0.04031
F4 0.00007 0.00000 -0.00008
F5 0.00250 0.00000 0.00028
F6 0.00062 0.00000 -0.00054
F7 -0.06981 0.00000 0.10920
F8 -0.00075 0.00000 -0.00093
F9 0.00040 0.00000 -0.00004
F10 0.00044 0.00000 -0.00060
F11 0.00199 0.00000 -0.00016
F12 0.00553 0.00000 0.00194
F13 0.00252 -0.00001 -0.00025
F14 0.00207 0.00000 -0.00041
Mg1 -0.00195 0.00000 -0.00117
Mg2 -0.00275 0.00001 -0.00036
Mg3 0.02779 0.00000 -0.02133
Mg4 -0.00263 0.00000 0.00033
Mg5 -0.00404 0.00000 0.00096
Zn1 0.03364 0.00000 -0.02748
Zn2 -0.00260 0.00000 0.00060
Zn3 -0.00037 0.00000 0.00095
Zn4 0.00331 0.00000 -0.00045

F8 moved by 0.01495 -0.00120 0.00000
O1 0.00650 0.00000 -0.00067
O2 0.00583 0.00000 -0.00044
F1 0.00458 0.00000 0.00247
F2 0.00550 -0.00001 -0.00126
F3 0.02003 -0.00086 -0.00440
F4 0.01685 -0.00072 0.00504
F5 0.00617 0.00001 0.00172
F6 0.00478 0.00000 0.00047
F7 0.00301 0.00000 -0.00123
F8 -0.14482 0.00759 0.07799
F9 0.00496 -0.00001 -0.00108
F10 0.00467 0.00000 -0.00055
F11 0.00663 0.00000 -0.00048
F12 -0.01652 -0.00111 -0.00420
F13 0.00967 0.00021 -0.01991
F14 0.00617 0.00000 -0.00131
Mg1 0.06308 -0.00482 -0.01763
Mg2 -0.01102 0.00001 -0.00020
Mg3 0.05850 -0.00026 -0.03000
Mg4 -0.00981 0.00000 -0.00349
Mg5 -0.01260 0.00000 0.00094
Zn1 -0.01067 0.00000 -0.00317
Zn2 -0.00753 0.00000 0.00066
Zn3 -0.00795 0.00000 0.00119
Zn4 -0.00600 0.00000 -0.00048

F8 moved by -0.01495 0.00120 0.00000
O1 -0.00532 0.00000 -0.00061
O2 -0.00528 0.00000 -0.00059
F1 -0.00435 0.00000 -0.00086
F2 -0.00503 0.00001 0.00141
F3 -0.02065 0.00079 0.00514
F4 -0.01977 0.00078 -0.00579
F5 -0.00404 0.00000 -0.00173
F6 -0.00637 0.00000 -0.00223
F7 -0.00123 0.00000 -0.00048
F8 0.14080 -0.00818 -0.07588
F9 -0.00700 0.00001 0.00155
F10 -0.00665 0.00000 -0.00068
F11 -0.00587 0.00000 0.00038
F12 0.01807 0.00110 0.00504
F13 -0.00808 -0.00024 0.02019
F14 -0.00489 0.00000 0.00109
Mg1 -0.06293 0.00539 0.01896
Mg2 0.01123 0.00001 -0.00040
Mg3 -0.05586 0.00033 0.02583
Mg4 0.01024 0.00001 0.00391
Mg5 0.01040 0.00000 0.00099
Zn1 0.00877 0.00000 0.00433
Zn2 0.00496 0.00000 0.00010
Zn3 0.01229 0.00000 0.00063
Zn4 0.00656 0.00000 -0.00028

F8 moved by -0.00006 0.00000 0.01500
O1 -0.00062 0.00000 -0.00064
O2 -0.00077 0.00000 -0.00053
F1 -0.00079 0.00000 0.00047
F2 -0.00102 0.00000 0.00039
F3 -0.00613 0.00000 -0.00255
F4 0.00450 0.00000 -0.00269
F5 -0.00065 0.00000 0.00019
F6 -0.00188 0.00000 -0.00114
F7 0.00078 0.00000 0.00023
F8 0.07599 0.00000 -0.12026
F9 -0.00172 0.00000 0.00028
F10 -0.00214 0.00000 -0.00063
F11 -0.00089 0.00000 0.00004
F12 0.00568 0.00000 0.03888
F13 -0.01982 -0.00001 0.02360
F14 -0.00053 0.00000 0.00008
Mg1 -0.02721 -0.00001 0.03628
Mg2 0.00236 0.00001 0.00009
Mg3 -0.03284 0.00000 0.02775
Mg4 0.00028 0.00000 -0.00357
Mg5 0.00123 0.00000 0.00093
Zn1 0.00044 0.00000 0.00202
Zn2 -0.00002 0.00000 0.00034
Zn3 0.00422 0.00000 0.00085
Zn4 0.00156 0.00000 -0.00043

F8 moved by 0.00006 0.00000 -0.01500
O1 0.00180 0.00000 -0.00065
O2 0.00134 0.00000 -0.00050
F1 0.00101 0.00000 0.00114
F2 0.00148 0.00000 -0.00025
F3 0.00482 0.00000 0.00359
F4 -0.00677 0.00000 0.00220
F5 0.00276 0.00000 -0.00017
F6 0.00030 0.00000 -0.00063
F7 0.00109 0.00000 -0.00198
F8 -0.07956 0.00000 0.12165
F9 -0.00030 0.00000 0.00018
F10 0.00015 0.00000 -0.00061
F11 0.00165 0.00000 -0.00014
F12 -0.00366 0.00000 -0.03801
F13 0.02088 -0.00001 -0.02348
F14 0.00182 0.00000 -0.00030
Mg1 0.02662 0.00000 -0.03522
Mg2 -0.00215 0.00001 -0.00067
Mg3 0.03575 0.00000 -0.03127
Mg4 0.00019 0.00000 0.00384
Mg5 -0.00344 0.00000 0.00099
Zn1 -0.00234 0.00000 -0.00077
Zn2 -0.00255 0.00000 0.00042
Zn3 0.00011 0.00000 0.00098
Zn4 -0.00100 0.00000 -0.00033

F9 moved by 0.01495 -0.00120 0.00000
O1 0.00649 0.00000 -0.00067
O2 0.00618 0.00000 -0.00044
F1 0.00457 0.00000 0.00248
F2 0.00484 0.00000 -0.00136
F3 0.00508 0.00000 0.00203
F4 0.01657 -0.00073 -0.00571
F5 -0.01678 -0.00114 -0.00500
F6 0.01613 -0.00065 0.00402
F7 0.00624 0.00000 -0.00226
F8 0.00488 -0.00001 -0.00051
F9 -0.13908 0.00716 0.07703
F10 0.00500 0.00000 -0.00042
F11 0.00610 0.00001 0.00023
F12 0.00618 0.00000 0.00150
F13 0.00330 0.00000 -0.00007
F14 0.00920 0.00022 -0.02000
Mg1 -0.01039 0.00000 -0.00315
Mg2 0.06276 -0.00457 -0.01710
Mg3 -0.01101 0.00000 -0.00023
Mg4 0.05729 -0.00028 -0.02836
Mg5 -0.01134 0.00000 -0.00300
Zn1 -0.01077 0.00000 0.00006
Zn2 -0.00754 0.00000 0.00076
Zn3 -0.00796 0.00000 0.00095
Zn4 -0.00594 0.00000 -0.00079

F9 moved by -0.01495 0.00120 0.00000
O1 -0.00532 0.00000 -0.00061
O2 -0.00562 0.00000 -0.00059
F1 -0.00434 0.00000 -0.00087
F2 -0.00439 0.00000 0.00151
F3 -0.00624 0.00000 -0.00109
F4 -0.01856 0.00067 0.00491
F5 0.01869 0.00113 0.00494
F6 -0.01815 0.00070 -0.00589
F7 -0.00442 0.00000 0.00054
F8 -0.00708 0.00001 0.00085
F9 0.13543 -0.00775 -0.07492
F10 -0.00698 0.00001 -0.00082
F11 -0.00532 0.00000 -0.00034
F12 -0.00443 0.00000 -0.00060
F13 -0.00155 -0.00001 -0.00015
F14 -0.00810 -0.00023 0.02029
Mg1 0.01094 -0.00001 0.00341
Mg2 -0.06299 0.00514 0.01754
Mg3 0.01108 0.00000 -0.00100
Mg4 -0.05435 0.00035 0.02587
Mg5 0.00910 0.00001 0.00497
Zn1 0.00886 0.00000 0.00115
Zn2 0.00496 0.00000 0.00000
Zn3 0.01229 0.00000 0.00088
Zn4 0.00650 0.00000 0.00003

F9 moved by -0.00006 0.00000 0.01500
O1 -0.00056 0.00000 -0.00064
O2 -0.00091 0.00000 -0.00053
F1 -0.00084 0.00000 0.00046
F2 -0.00069 0.00000 0.00036
F3 -0.00173 0.00000 0.00016
F4 -0.00642 0.00000 -0.00258
F5 0.00561 0.00000 0.03943
F6 0.00413 0.00000 -0.00326
F7 -0.00015 0.00000 -0.00059
F8 -0.00245 0.00000 0.00022
F9 0.07507 0.00000 -0.12124
F10 -0.00182 0.00000 -0.00047
F11 -0.00148 0.00000 0.00057
F12 -0.00009 0.00000 0.00028
F13 0.00095 -0.00001 0.00135
F14 -0.01972 0.00000 0.02383
Mg1 0.00169 0.00000 0.00155
Mg2 -0.02642 0.00001 0.03452
Mg3 0.00224 0.00000 -0.00077
Mg4 -0.03213 0.00000 0.02861
Mg5 -0.00103 0.00000 -0.00265
Zn1 0.00101 0.00000 0.00072
Zn2 -0.00003 0.00000 0.00033
Zn3 0.00423 0.00000 0.00063
Zn4 0.00153 0.00000 -0.00031

F9 moved by 0.00006 0.00000 -0.01500
O1 0.00174 0.00000 -0.00064
O2 0.00147 0.00000 -0.00050
F1 0.00106 0.00000 0.00115
F2 0.00115 0.00000 -0.00022
F3 0.00056 0.00000 0.00077
F4 0.00386 0.00000 0.00207
F5 -0.00324 0.00000 -0.03948
F6 -0.00555 0.00000 0.00160
F7 0.00197 0.00000 -0.00114
F8 0.00024 0.00000 0.00012
F9 -0.07852 0.00000 0.12288
F10 -0.00015 0.00000 -0.00076
F11 0.00223 0.00000 -0.00065
F12 0.00186 0.00000 0.00063
F13 0.00090 -0.00001 -0.00162
F14 0.02028 0.00000 -0.02369
Mg1 -0.00116 0.00000 -0.00120
Mg2 0.02554 0.00000 -0.03438
Mg3 -0.00218 0.00000 -0.00047
Mg4 0.03544 0.00000 -0.03059
Mg5 -0.00117 0.00000 0.00447
Zn1 -0.00292 0.00000 0.00049
Zn2 -0.00254 0.00000 0.00043
Zn3 0.00011 0.00000 0.00119
Zn4 -0.00097 0.00000 -0.00046

F10 moved by 0.01495 -0.00120 0.00000
O1 0.01856 -0.00046 -0.00257
O2 0.00519 -0.00002 -0.00044
F1 -0.00010 0.00064 0.00767
F2 0.00553 0.00001 -0.00162
F3 0.00515 0.00000 0.00209
F4 0.00446 0.00000 0.00083
F5 0.00646 0.00000 0.00104
F6 0.01148 -0.00032 -0.00172
F7 0.00622 0.00000 -0.00228
F8 0.00455 0.00000 -0.00095
F9 0.00498 0.00000 -0.00057
F10 -0.12374 0.00622 0.00246
F11 -0.02158 -0.00189 -0.01204
F12 0.00653 0.00000 0.00167
F13 0.00654 -0.00001 -0.00122
F14 0.00366 -0.00001 -0.00106
Mg1 -0.01107 0.00000 -0.00009
Mg2 -0.01068 0.00000 -0.00303
Mg3 -0.01111 0.00000 -0.00051
Mg4 -0.01111 0.00000 0.00053
Mg5 0.05009 -0.00028 -0.01428
Zn1 -0.01079 0.00000 0.00041
Zn2 -0.00263 -0.00001 0.00603
Zn3 0.06907 -0.00384 0.02219
Zn4 -0.00567 -0.00001 -0.00253

F10 moved by -0.01495 0.00120 0.00000
O1 -0.01764 0.00048 0.00128
O2 -0.00462 0.00001 -0.00059
F1 0.00034 -0.00068 -0.00617
F2 -0.00507 0.00000 0.00176
F3 -0.00631 0.00000 -0.00115
F4 -0.00690 0.00000 -0.00144
F5 -0.00434 0.00000 -0.00104
F6 -0.01280 0.00030 -0.00009
F7 -0.00440 0.00000 0.00055
F8 -0.00676 0.00000 0.00129
F9 -0.00701 0.00001 0.00104
F10 0.11845 -0.00674 0.00030
F11 0.02191 0.00183 0.01196
F12 -0.00477 0.00000 -0.00076
F13 -0.00475 -0.00001 0.00098
F14 -0.00241 0.00001 0.00084
Mg1 0.01158 0.00000 0.00040
Mg2 0.01089 0.00001 0.00239
Mg3 0.01117 0.00000 -0.00073
Mg4 0.01156 0.00000 -0.00016
Mg5 -0.04821 0.00034 0.01369
Zn1 0.00888 0.00000 0.00079
Zn2 -0.00004 0.00001 -0.00532
Zn3 -0.06498 0.00441 -0.02162
Zn4 0.00622 0.00002 0.00179

F10 moved by -0.00006 0.00000 0.01500
O1 0.00070 0.00000 -0.00358
O2 0.00069 0.00000 -0.00080
F1 0.00928 0.00000 0.02253
F2 0.00016 0.00000 0.00011
F3 -0.00055 0.00000 0.00047
F4 -0.00117 0.00000 -0.00031
F5 0.00099 0.00000 -0.00004
F6 0.00167 0.00000 -0.00354
F7 0.00097 0.00000 -0.00087
F8 -0.00106 0.00000 0.00016
F9 -0.00084 0.00000 0.00038
F10 0.00042 0.00000 -0.10940
F11 -0.01984 0.00000 0.02959
F12 0.00092 0.00000 0.00046
F13 0.00092 -0.00001 -0.00012
F14 -0.00094 0.00000 0.00100
Mg1 0.00018 0.00000 0.00014
Mg2 -0.00024 0.00001 -0.00150
Mg3 -0.00004 0.00000 -0.00061
Mg4 0.00015 0.00000 0.00028
Mg5 -0.02443 0.00000 0.02905
Zn1 -0.00100 0.00000 0.00052
Zn2 0.00208 0.00000 -0.00182
Zn3 0.03059 0.00000 0.03789
Zn4 0.00038 0.00000 0.00000

F10 moved by 0.00006 0.00000 -0.01500
O1 0.00059 0.00000 0.00224
O2 -0.00016 0.00000 -0.00024
F1 -0.00959 0.00000 -0.02105
F2 0.00031 0.00000 0.00003
F3 -0.00061 0.00000 0.00046
F4 -0.00127 0.00000 -0.00030
F5 0.00113 0.00000 0.00005
F6 -0.00333 0.00000 0.00176
F7 0.00084 0.00000 -0.00085
F8 -0.00115 0.00000 0.00018
F9 -0.00120 0.00000 0.00009
F10 -0.00271 0.00000 0.10938
F11 0.02110 0.00000 -0.03008
F12 0.00084 0.00000 0.00044
F13 0.00086 -0.00001 -0.00012
F14 0.00225 0.00000 -0.00122
Mg1 0.00035 0.00000 0.00016
Mg2 0.00044 0.00001 0.00093
Mg3 0.00011 0.00000 -0.00063
Mg4 0.00031 0.00000 0.00009
Mg5 0.02360 0.00000 -0.02758
Zn1 -0.00091 0.00000 0.00069
Zn2 -0.00454 0.00000 0.00267
Zn3 -0.02745 0.00000 -0.03631
Zn4 0.00018 0.00000 -0.00079

F11 moved by 0.01495 -0.00120 0.00000
O1 0.00226 0.00001 0.00051
O2 0.00733 0.00000 -0.00045
F1 0.01771 -0.00046 0.00900
F2 0.00512 0.00000 -0.00144
F3 0.00568 0.00000 0.00223
F4 0.00499 0.00000 0.00102
F5 0.00775 0.00000 0.00151
F6 0.00817 0.00027 0.02048
F7 0.00693 0.00000 -0.00244
F8 0.00514 0.00000 -0.00107
F9 0.00469 0.00001 -0.00159
F10 -0.02245 -0.00183 -0.02104
F11 -0.14337 0.00836 -0.00019
F12 0.00714 0.00000 0.00179
F13 0.00719 -0.00001 -0.00137
F14 0.01899 -0.00064 -0.00522
Mg1 -0.01227 0.00000 -0.00008
Mg2 -0.01137 0.00000 0.00373
Mg3 -0.01228 0.00000 -0.00044
Mg4 -0.01229 0.00000 -0.00001
Mg5 0.06705 -0.00554 0.01536
Zn1 -0.01194 0.00000 -0.00013
Zn2 -0.00860 -0.00001 -0.00198
Zn3 0.06516 -0.00015 -0.01805
Zn4 -0.00674 0.00000 -0.00014

F11 moved by -0.01495 0.00120 0.00000
O1 -0.00094 -0.00001 -0.00184
O2 -0.00680 -0.00001 -0.00058
F1 -0.01797 0.00050 -0.00762
F2 -0.00466 0.00000 0.00158
F3 -0.00685 0.00000 -0.00130
F4 -0.00744 0.00000 -0.00163
F5 -0.00563 0.00001 -0.00151
F6 -0.00961 -0.00025 -0.02175
F7 -0.00512 0.00000 0.00072
F8 -0.00736 0.00000 0.00141
F9 -0.00674 0.00000 0.00206
F10 0.02103 0.00190 0.01992
F11 0.14764 -0.00775 -0.00414
F12 -0.00539 0.00000 -0.00089
F13 -0.00541 0.00000 0.00113
F14 -0.01727 0.00059 0.00489
Mg1 0.01281 0.00000 0.00039
Mg2 0.01162 0.00001 -0.00427
Mg3 0.01236 0.00000 -0.00080
Mg4 0.01277 0.00000 0.00037
Mg5 -0.06872 0.00495 -0.01233
Zn1 0.01004 0.00000 0.00134
Zn2 0.00605 0.00001 0.00281
Zn3 -0.06570 0.00008 0.02269
Zn4 0.00731 0.00000 -0.00064

F11 moved by -0.00006 0.00000 0.01500
O1 -0.00004 0.00000 -0.00132
O2 0.00000 0.00000 -0.00054
F1 0.00272 0.00000 -0.00278
F2 -0.00025 0.00000 0.00023
F3 -0.00105 0.00000 0.00033
F4 -0.00163 0.00000 -0.00045
F5 0.00007 0.00000 -0.00031
F6 0.02021 0.00000 0.02027
F7 0.00048 0.00000 -0.00075
F8 -0.00156 0.00000 0.00026
F9 -0.00075 0.00000 0.00086
F10 -0.01320 0.00000 0.02945
F11 0.00297 0.00000 -0.11397
F12 0.00042 0.00000 0.00035
F13 0.00039 -0.00001 -0.00001
F14 -0.00788 0.00000 -0.00074
Mg1 0.00118 0.00000 0.00014
Mg2 0.00288 0.00001 -0.00516
Mg3 0.00094 0.00000 -0.00062
Mg4 0.00116 0.00000 0.00060
Mg5 0.02172 0.00000 0.04704
Zn1 -0.00016 0.00000 0.00059
Zn2 -0.00132 0.00000 -0.00097
Zn3 -0.02812 0.00000 0.02758
Zn4 0.00081 0.00000 -0.00008

F11 moved by 0.00006 0.00000 -0.01500
O1 0.00119 0.00000 0.00002
O2 0.00056 0.00000 -0.00049
F1 -0.00244 0.00000 0.00447
F2 0.00070 0.00000 -0.00009
F3 -0.00012 0.00000 0.00060
F4 -0.00082 0.00000 -0.00016
F5 0.00204 0.00000 0.00031
F6 -0.02116 0.00000 -0.02177
F7 0.00133 0.00000 -0.00098
F8 -0.00065 0.00000 0.00007
F9 -0.00128 0.00000 -0.00038
F10 0.01072 0.00000 -0.03028
F11 -0.00214 0.00000 0.11246
F12 0.00134 0.00000 0.00055
F13 0.00139 -0.00001 -0.00023
F14 0.00909 0.00000 0.00063
Mg1 -0.00065 0.00000 0.00017
Mg2 -0.00270 0.00001 0.00452
Mg3 -0.00087 0.00000 -0.00061
Mg4 -0.00070 0.00000 -0.00023
Mg5 -0.02278 0.00000 -0.04474
Zn1 -0.00175 0.00000 0.00062
Zn2 -0.00124 0.00000 0.00172
Zn3 0.03117 0.00000 -0.02549
Zn4 -0.00024 0.00000 -0.00068

F12 moved by 0.01495 -0.00120 0.00000
O1 0.00637 0.00000 -0.00068
O2 0.00664 -0.00001 -0.00045
F1 0.00464 0.00000 0.00250
F2 0.00397 0.00001 -0.00159
F3 0.00660 0.00023 0.02035
F4 0.00120 0.00000 -0.00028
F5 0.00701 0.00000 0.00073
F6 0.00473 0.00000 0.00044
F7 0.01768 -0.00063 -0.00543
F8 -0.01830 -0.00109 0.00474
F9 0.00429 0.00000 -0.00071
F10 0.00466 0.00000 -0.00055
F11 0.00665 0.00000 -0.00048
F12 -0.13122 0.00764 -0.07394
F13 0.01789 -0.00065 0.00487
F14 0.00625 0.00000 -0.00124
Mg1 0.05389 -0.00036 0.02502
Mg2 -0.01107 0.00001 -0.00074
Mg3 0.06205 -0.00514 0.01793
Mg4 -0.01043 0.00000 0.00333
Mg5 -0.01261 0.00000 0.00098
Zn1 -0.00961 0.00000 0.00442
Zn2 -0.00752 0.00000 0.00084
Zn3 -0.00795 0.00000 0.00116
Zn4 -0.00581 0.00000 -0.00121

F12 moved by -0.01495 0.00120 0.00000
O1 -0.00521 0.00000 -0.00061
O2 -0.00608 0.00000 -0.00058
F1 -0.00442 0.00000 -0.00089
F2 -0.00353 -0.00001 0.00173
F3 -0.00764 -0.00022 -0.01894
F4 -0.00362 0.00000 -0.00032
F5 -0.00491 0.00001 -0.00072
F6 -0.00633 0.00000 -0.00221
F7 -0.01546 0.00058 0.00361
F8 0.01629 0.00112 -0.00445
F9 -0.00633 0.00000 0.00118
F10 -0.00664 0.00000 -0.00068
F11 -0.00589 0.00000 0.00038
F12 0.13473 -0.00707 0.07650
F13 -0.01655 0.00070 -0.00529
F14 -0.00497 0.00000 0.00102
Mg1 -0.05581 0.00029 -0.02753
Mg2 0.01129 0.00001 0.00015
Mg3 -0.06163 0.00460 -0.01818
Mg4 0.01089 0.00000 -0.00300
Mg5 0.01042 0.00000 0.00094
Zn1 0.00773 0.00000 -0.00314
Zn2 0.00495 0.00000 -0.00007
Zn3 0.01230 0.00000 0.00067
Zn4 0.00638 0.00000 0.00045

F12 moved by -0.00006 0.00000 0.01500
O1 0.00188 0.00000 -0.00064
O2 0.00107 0.00000 -0.00051
F1 0.00103 0.00000 0.00115
F2 0.00207 0.00000 -0.00052
F3 0.01972 0.00000 0.02663
F4 -0.00115 0.00000 0.00113
F5 0.00244 0.00000 0.00008
F6 0.00036 0.00000 -0.00061
F7 -0.00362 0.00000 -0.00234
F8 -0.00580 0.00000 0.03854
F9 0.00001 0.00000 0.00007
F10 0.00020 0.00000 -0.00061
F11 0.00170 0.00000 -0.00014
F12 -0.07341 0.00000 -0.12206
F13 0.00590 0.00000 -0.00236
F14 0.00183 0.00000 -0.00034
Mg1 0.03122 0.00000 0.02737
Mg2 -0.00224 0.00001 -0.00046
Mg3 0.02695 0.00000 0.03508
Mg4 -0.00134 0.00000 0.00150
Mg5 -0.00352 0.00000 0.00097
Zn1 -0.00165 0.00000 -0.00320
Zn2 -0.00261 0.00000 0.00037
Zn3 0.00004 0.00000 0.00099
Zn4 -0.00107 0.00000 -0.00009

F12 moved by 0.00006 0.00000 -0.01500
O1 -0.00072 0.00000 -0.00064
O2 -0.00053 0.00000 -0.00053
F1 -0.00081 0.00000 0.00046
F2 -0.00159 0.00000 0.00066
F3 -0.02013 0.00000 -0.02527
F4 -0.00136 0.00000 -0.00177
F5 -0.00032 0.00000 -0.00008
F6 -0.00196 0.00000 -0.00116
F7 0.00525 0.00000 0.00072
F8 0.00334 0.00000 -0.03827
F9 -0.00206 0.00000 0.00040
F10 -0.00219 0.00000 -0.00063
F11 -0.00094 0.00000 0.00004
F12 0.07639 0.00000 0.12392
F13 -0.00401 -0.00001 0.00222
F14 -0.00055 0.00000 0.00012
Mg1 -0.03340 0.00000 -0.02929
Mg2 0.00247 0.00001 -0.00014
Mg3 -0.02574 0.00000 -0.03551
Mg4 0.00181 0.00000 -0.00109
Mg5 0.00133 0.00000 0.00095
Zn1 -0.00027 0.00000 0.00430
Zn2 0.00004 0.00000 0.00039
Zn3 0.00431 0.00000 0.00084
Zn4 0.00164 0.00000 -0.00066

F13 moved by 0.01495 -0.00120 0.00000
O1 0.00645 0.00000 -0.00067
O2 0.00621 0.00000 -0.00044
F1 0.00462 0.00000 0.00249
F2 0.00476 0.00000 -0.00137
F3 0.00444 0.00000 0.00257
F4 -0.01888 -0.00113 -0.00524
F5 0.01848 -0.00067 -0.00527
F6 0.00447 0.00000 0.00032
F7 0.00665 -0.00001 -0.00246
F8 0.00787 0.00024 -0.02034
F9 0.00142 0.00000 0.00026
F10 0.00465 0.00000 -0.00056
F11 0.00668 0.00000 -0.00052
F12 0.01831 -0.00070 0.00552
F13 -0.13587 0.00781 0.07510
F14 0.00661 -0.00001 -0.00085
Mg1 0.06348 -0.00518 -0.01796
Mg2 -0.01053 0.00001 -0.00354
Mg3 -0.00977 -0.00001 -0.00431
Mg4 0.05473 -0.00034 -0.02546
Mg5 -0.01264 0.00000 0.00121
Zn1 -0.01071 0.00000 0.00042
Zn2 -0.00754 0.00000 0.00074
Zn3 -0.00797 0.00000 0.00119
Zn4 -0.00593 0.00000 -0.00081

F13 moved by -0.01495 0.00120 0.00000
O1 -0.00528 0.00000 -0.00061
O2 -0.00566 0.00000 -0.00059
F1 -0.00440 0.00000 -0.00088
F2 -0.00431 0.00000 0.00152
F3 -0.00562 -0.00001 -0.00163
F4 0.01663 0.00114 0.00469
F5 -0.01682 0.00074 0.00546
F6 -0.00606 0.00000 -0.00208
F7 -0.00483 0.00001 0.00074
F8 -0.00989 -0.00021 0.02016
F9 -0.00343 0.00000 0.00019
F10 -0.00664 0.00000 -0.00067
F11 -0.00592 0.00000 0.00042
F12 -0.01613 0.00065 -0.00450
F13 0.13925 -0.00722 -0.07697
F14 -0.00534 0.00001 0.00062
Mg1 -0.06249 0.00461 0.01723
Mg2 0.01073 0.00000 0.00299
Mg3 0.00988 0.00001 0.00303
Mg4 -0.05672 0.00028 0.02869
Mg5 0.01045 0.00000 0.00071
Zn1 0.00881 0.00000 0.00080
Zn2 0.00497 0.00000 0.00002
Zn3 0.01232 0.00000 0.00063
Zn4 0.00650 0.00000 0.00005

F13 moved by -0.00006 0.00000 0.01500
O1 -0.00060 0.00000 -0.00064
O2 -0.00088 0.00000 -0.00053
F1 -0.00079 0.00000 0.00047
F2 -0.00077 0.00000 0.00035
F3 -0.00236 0.00000 0.00046
F4 0.00312 0.00000 0.03924
F5 -0.00407 0.00000 -0.00238
F6 -0.00176 0.00000 -0.00109
F7 0.00022 0.00000 -0.00072
F8 -0.02091 0.00000 0.02354
F9 -0.00102 0.00000 0.00174
F10 -0.00212 0.00000 -0.00063
F11 -0.00090 0.00000 0.00006
F12 0.00582 0.00000 -0.00189
F13 0.07845 0.00000 -0.12286
F14 -0.00071 0.00000 -0.00004
Mg1 -0.02541 0.00000 0.03438
Mg2 0.00154 0.00001 0.00107
Mg3 0.00010 0.00000 -0.00417
Mg4 -0.03495 0.00000 0.03093
Mg5 0.00123 0.00000 0.00084
Zn1 0.00105 0.00000 0.00105
Zn2 -0.00003 0.00000 0.00032
Zn3 0.00421 0.00000 0.00085
Zn4 0.00154 0.00000 -0.00033

F13 moved by 0.00006 0.00000 -0.01500
O1 0.00176 0.00000 -0.00065
O2 0.00142 0.00000 -0.00050
F1 0.00101 0.00000 0.00114
F2 0.00122 0.00000 -0.00021
F3 0.00121 0.00000 0.00046
F4 -0.00582 0.00000 -0.03980
F5 0.00629 0.00000 0.00228
F6 0.00017 0.00000 -0.00068
F7 0.00157 0.00000 -0.00099
F8 0.01941 0.00000 -0.02355
F9 -0.00108 0.00000 -0.00124
F10 0.00013 0.00000 -0.00061
F11 0.00165 0.00000 -0.00016
F12 -0.00423 0.00000 0.00269
F13 -0.07526 0.00000 0.12143
F14 0.00199 0.00000 -0.00017
Mg1 0.02704 0.00000 -0.03480
Mg2 -0.00132 0.00001 -0.00170
Mg3 -0.00003 0.00000 0.00303
Mg4 0.03259 0.00000 -0.02820
Mg5 -0.00341 0.00000 0.00109
Zn1 -0.00294 0.00000 0.00015
Zn2 -0.00254 0.00000 0.00044
Zn3 0.00014 0.00000 0.00098
Zn4 -0.00097 0.00000 -0.00043

F14 moved by 0.01495 -0.00120 0.00000
O1 0.00617 0.00000 -0.00065
O2 0.00619 0.00000 -0.00044
F1 0.00500 -0.00001 0.00259
F2 0.00480 0.00000 -0.00135
F3 0.00501 0.00000 0.00205
F4 0.00386 0.00000 0.00143
F5 0.01983 -0.00079 0.00549
F6 -0.01772 -0.00110 -0.00505
F7 0.00624 0.00000 -0.00227
F8 0.00442 0.00000 -0.00098
F9 0.00772 0.00023 -0.01992
F10 0.00206 -0.00001 -0.00218
F11 0.01829 -0.00058 -0.00833
F12 0.00648 0.00000 0.00166
F13 0.00687 -0.00001 -0.00144
F14 -0.14182 0.00803 0.07910
Mg1 -0.01088 0.00000 0.00024
Mg2 0.06310 -0.00542 -0.01938
Mg3 -0.01094 0.00000 -0.00050
Mg4 -0.00977 0.00000 -0.00360
Mg5 0.05754 -0.00032 -0.02959
Zn1 -0.01072 0.00000 0.00007
Zn2 -0.00755 0.00000 0.00054
Zn3 -0.00830 -0.00001 0.00323
Zn4 -0.00592 0.00000 -0.00073

F14 moved by -0.01495 0.00120 0.00000
O1 -0.00500 0.00000 -0.00064
O2 -0.00564 0.00000 -0.00059
F1 -0.00479 0.00000 -0.00098
F2 -0.00434 0.00000 0.00149
F3 -0.00618 0.00000 -0.00112
F4 -0.00631 -0.00001 -0.00203
F5 -0.01723 0.00073 -0.00535
F6 0.01633 0.00111 0.00335
F7 -0.00443 0.00000 0.00054
F8 -0.00664 0.00000 0.00132
F9 -0.00958 -0.00022 0.01988
F10 -0.00401 0.00002 0.00097
F11 -0.01797 0.00064 0.00844
F12 -0.00473 0.00000 -0.00076
F13 -0.00508 0.00000 0.00120
F14 0.14493 -0.00741 -0.08132
Mg1 0.01141 0.00000 0.00007
Mg2 -0.06252 0.00486 0.01777
Mg3 0.01101 0.00000 -0.00074
Mg4 0.01027 0.00001 0.00392
Mg5 -0.06243 0.00025 0.03468
Zn1 0.00882 0.00000 0.00114
Zn2 0.00498 0.00000 0.00022
Zn3 0.01266 0.00002 -0.00143
Zn4 0.00649 0.00000 -0.00003

F14 moved by -0.00006 0.00000 0.01500
O1 -0.00058 0.00000 -0.00064
O2 -0.00098 0.00000 -0.00053
F1 -0.00099 0.00000 0.00041
F2 -0.00074 0.00000 0.00037
F3 -0.00178 0.00000 0.00013
F4 -0.00297 0.00000 -0.00015
F5 0.00650 0.00000 -0.00258
F6 0.00388 0.00000 0.03733
F7 -0.00023 0.00000 -0.00057
F8 -0.00233 0.00000 0.00036
F9 -0.02091 0.00000 0.02381
F10 -0.00199 0.00000 0.00049
F11 -0.00471 0.00000 -0.00078
F12 -0.00028 0.00000 0.00021
F13 0.00012 0.00000 -0.00005
F14 0.08250 0.00000 -0.12570
Mg1 0.00264 0.00000 0.00053
Mg2 -0.02622 0.00001 0.03525
Mg3 0.00237 0.00000 -0.00067
Mg4 0.00037 0.00000 -0.00342
Mg5 -0.04107 0.00000 0.03530
Zn1 0.00112 0.00000 0.00072
Zn2 0.00004 0.00000 0.00036
Zn3 0.00464 0.00000 0.00011
Zn4 0.00160 0.00000 -0.00031

F14 moved by 0.00006 0.00000 -0.01500
O1 0.00174 0.00000 -0.00064
O2 0.00153 0.00000 -0.00050
F1 0.00121 0.00000 0.00120
F2 0.00119 0.00000 -0.00023
F3 0.00060 0.00000 0.00080
F4 0.00053 0.00000 -0.00048
F5 -0.00456 0.00000 0.00247
F6 -0.00574 0.00000 -0.03909
F7 0.00203 0.00000 -0.00116
F8 0.00012 0.00000 -0.00002
F9 0.01959 0.00000 -0.02370
F10 -0.00005 0.00000 -0.00173
F11 0.00558 0.00000 0.00056
F12 0.00203 0.00000 0.00069
F13 0.00164 -0.00001 -0.00018
F14 -0.07963 0.00000 0.12432
Mg1 -0.00209 0.00000 -0.00023
Mg2 0.02758 0.00001 -0.03662
Mg3 -0.00229 0.00000 -0.00056
Mg4 0.00010 0.00000 0.00389
Mg5 0.03582 0.00000 -0.03096
Zn1 -0.00302 0.00000 0.00049
Zn2 -0.00261 0.00000 0.00040
Zn3 -0.00029 0.00000 0.00175
Zn4 -0.00103 0.00000 -0.00045

Mg1 moved by 0.01495 -0.00120 0.00000
O1 -0.01116 0.00000 -0.00058
O2 -0.01153 0.00000 -0.00067
F1 -0.00889 0.00000 -0.00256
F2 -0.00898 0.00000 0.00292
F3 -0.01072 -0.00001 -0.00045
F4 0.05321 -0.00034 0.03230
F5 -0.00903 0.00000 -0.00013
F6 -0.01192 0.00000 -0.00356
F7 -0.00924 0.00000 0.00130
F8 0.06199 -0.00540 -0.02689
F9 -0.01169 0.00000 0.00163
F10 -0.01231 0.00000 -0.00074
F11 -0.01216 0.00000 0.00081
F12 0.05696 -0.00029 0.03433
F13 0.06376 -0.00462 -0.02549
F14 -0.01050 0.00000 0.00220
Mg1 -0.23249 0.01098 -0.01825
Mg2 0.02313 0.00001 0.00015
Mg3 0.00635 -0.00017 -0.00018
Mg4 0.00771 -0.00016 0.00065
Mg5 0.02194 0.00000 0.00097
Zn1 0.01919 0.00000 0.00177
Zn2 0.01121 0.00000 -0.00033
Zn3 0.02245 0.00000 0.00038
Zn4 0.01271 0.00000 0.00042

Mg1 moved by -0.01495 0.00120 0.00000
O1 0.01233 0.00000 -0.00070
O2 0.01208 0.00000 -0.00036
F1 0.00911 0.00000 0.00417
F2 0.00944 0.00000 -0.00278
F3 0.00958 0.00000 0.00150
F4 -0.05807 0.00027 -0.03584
F5 0.01111 0.00001 0.00003
F6 0.01033 0.00000 0.00180
F7 0.01106 0.00000 -0.00305
F8 -0.06403 0.00482 0.02623
F9 0.00963 0.00000 -0.00113
F10 0.01034 0.00000 -0.00049
F11 0.01292 0.00000 -0.00092
F12 -0.05273 0.00035 -0.03054
F13 -0.06221 0.00518 0.02627
F14 0.01179 0.00000 -0.00242
Mg1 0.23304 -0.01097 0.01857
Mg2 -0.02294 0.00000 -0.00074
Mg3 -0.00664 0.00016 -0.00109
Mg4 -0.00688 0.00017 -0.00026
Mg5 -0.02414 0.00000 0.00095
Zn1 -0.02108 0.00000 -0.00055
Zn2 -0.01378 0.00000 0.00109
Zn3 -0.01810 0.00000 0.00145
Zn4 -0.01215 0.00000 -0.00118

Mg1 moved by -0.00006 0.00000 0.01500
O1 0.00043 0.00000 -0.00064
O2 -0.00021 0.00000 -0.00051
F1 -0.00006 0.00000 0.00074
F2 0.00062 0.00000 0.00017
F3 0.00379 0.00000 -0.00274
F4 0.02493 0.00000 0.02858
F5 0.00462 0.00000 -0.00369
F6 -0.00122 0.00000 -0.00104
F7 -0.00237 0.00000 0.00043
F8 -0.01917 0.00000 0.03561
F9 -0.00426 0.00000 0.00159
F10 -0.00119 0.00000 -0.00063
F11 0.00020 0.00000 -0.00007
F12 0.02836 0.00000 0.02990
F13 -0.01757 -0.00001 0.03483
F14 0.00077 0.00000 0.00026
Mg1 -0.01718 -0.00001 -0.17845
Mg2 0.00050 0.00001 -0.00288
Mg3 -0.00081 0.00000 0.02886
Mg4 -0.00046 0.00000 0.02954
Mg5 -0.00072 0.00000 0.00117
Zn1 -0.00087 0.00000 -0.00217
Zn2 -0.00108 0.00000 0.00031
Zn3 0.00251 0.00000 0.00093
Zn4 0.00044 0.00000 -0.00011

Mg1 moved by 0.00006 0.00000 -0.01500
O1 0.00074 0.00000 -0.00064
O2 0.00076 0.00000 -0.00052
F1 0.00028 0.00000 0.00087
F2 -0.00016 0.00000 -0.00003
F3 -0.00495 0.00000 0.00366
F4 -0.03019 0.00000 -0.03167
F5 -0.00252 0.00000 0.00370
F6 -0.00037 0.00000 -0.00073
F7 0.00416 0.00000 -0.00214
F8 0.01807 0.00001 -0.03595
F9 0.00223 0.00000 -0.00113
F10 -0.00079 0.00000 -0.00061
F11 0.00057 0.00000 -0.00003
F12 -0.02391 0.00000 -0.02670
F13 0.01826 0.00000 -0.03442
F14 0.00051 0.00000 -0.00048
Mg1 0.01781 0.00001 0.17898
Mg2 -0.00028 0.00001 0.00229
Mg3 0.00120 0.00000 -0.03002
Mg4 0.00062 0.00000 -0.02925
Mg5 -0.00147 0.00000 0.00075
Zn1 -0.00104 0.00000 0.00338
Zn2 -0.00149 0.00000 0.00045
Zn3 0.00184 0.00000 0.00090
Zn4 0.00012 0.00000 -0.00065

Mg2 moved by 0.01495 -0.00120 0.00000
O1 -0.01111 0.00000 -0.00059
O2 -0.01150 0.00000 -0.00066
F1 -0.00889 0.00000 -0.00256
F2 -0.00896 0.00000 0.00293
F3 -0.01180 0.00000 -0.00270
F4 -0.01123 -0.00001 -0.00035
F5 0.05783 -0.00027 0.03533
F6 0.05517 -0.00035 0.03129
F7 -0.00977 0.00000 0.00195
F8 -0.01224 0.00000 0.00237
F9 0.06198 -0.00513 -0.02591
F10 -0.01179 0.00000 -0.00099
F11 -0.01113 0.00000 0.00264
F12 -0.01030 0.00000 -0.00194
F13 -0.00974 0.00000 0.00125
F14 0.06338 -0.00485 -0.02618
Mg1 0.02332 0.00000 0.00063
Mg2 -0.23374 0.01095 -0.02007
Mg3 0.02200 0.00000 -0.00090
Mg4 0.00729 -0.00017 0.00067
Mg5 0.00645 -0.00016 0.00173
Zn1 0.01859 0.00000 0.00165
Zn2 0.01118 0.00000 -0.00031
Zn3 0.02232 0.00000 0.00029
Zn4 0.01268 0.00000 0.00042

Mg2 moved by -0.01495 0.00120 0.00000
O1 0.01228 0.00000 -0.00070
O2 0.01205 0.00000 -0.00037
F1 0.00911 0.00000 0.00417
F2 0.00941 0.00000 -0.00279
F3 0.01063 0.00000 0.00363
F4 0.00882 0.00000 -0.00016
F5 -0.05330 0.00033 -0.03240
F6 -0.05938 0.00029 -0.03608
F7 0.01158 0.00000 -0.00367
F8 0.01002 0.00000 -0.00203
F9 -0.06378 0.00457 0.02537
F10 0.00979 0.00000 -0.00023
F11 0.01186 0.00001 -0.00284
F12 0.01206 0.00000 0.00284
F13 0.01153 -0.00001 -0.00151
F14 -0.06225 0.00543 0.02693
Mg1 -0.02276 -0.00001 -0.00032
Mg2 0.23404 -0.01095 0.01961
Mg3 -0.02193 0.00000 -0.00033
Mg4 -0.00718 0.00016 -0.00032
Mg5 -0.00829 0.00018 0.00022
Zn1 -0.02049 0.00000 -0.00044
Zn2 -0.01375 0.00000 0.00107
Zn3 -0.01797 0.00000 0.00154
Zn4 -0.01212 0.00000 -0.00118

Mg2 moved by -0.00006 0.00000 0.01500
O1 0.00018 0.00000 -0.00062
O2 0.00013 0.00000 -0.00052
F1 0.00035 0.00000 0.00084
F2 0.00008 0.00000 0.00012
F3 -0.00073 0.00000 0.00039
F4 0.00237 0.00000 -0.00400
F5 0.02982 0.00000 0.03109
F6 0.02585 0.00000 0.02738
F7 0.00073 0.00000 -0.00081
F8 -0.00096 0.00000 0.00054
F9 -0.01811 0.00000 0.03439
F10 -0.00366 0.00000 -0.00184
F11 0.00444 0.00000 -0.00488
F12 0.00047 0.00000 0.00030
F13 -0.00235 -0.00001 0.00125
F14 -0.01881 0.00000 0.03621
Mg1 0.00062 0.00000 -0.00243
Mg2 -0.01881 0.00001 -0.18088
Mg3 0.00036 0.00000 -0.00042
Mg4 -0.00018 0.00000 0.02964
Mg5 -0.00265 0.00000 0.03105
Zn1 -0.00066 0.00000 0.00059
Zn2 -0.00113 0.00000 0.00019
Zn3 0.00220 0.00000 0.00275
Zn4 0.00046 0.00000 -0.00032

Mg2 moved by 0.00006 0.00000 -0.01500
O1 0.00099 0.00000 -0.00066
O2 0.00042 0.00000 -0.00051
F1 -0.00013 0.00000 0.00077
F2 0.00038 0.00000 0.00002
F3 -0.00044 0.00000 0.00054
F4 -0.00480 0.00000 0.00337
F5 -0.02490 0.00000 -0.02863
F6 -0.03019 0.00000 -0.03143
F7 0.00108 0.00000 -0.00091
F8 -0.00125 0.00000 -0.00020
F9 0.01716 0.00000 -0.03458
F10 0.00169 0.00000 0.00061
F11 -0.00368 0.00000 0.00479
F12 0.00128 0.00000 0.00060
F13 0.00411 -0.00001 -0.00148
F14 0.01897 0.00000 -0.03572
Mg1 -0.00009 0.00000 0.00273
Mg2 0.01904 0.00000 0.18007
Mg3 -0.00028 0.00000 -0.00082
Mg4 0.00097 0.00000 -0.02918
Mg5 0.00012 0.00000 -0.02920
Zn1 -0.00124 0.00000 0.00061
Zn2 -0.00144 0.00000 0.00057
Zn3 0.00214 0.00000 -0.00093
Zn4 0.00010 0.00000 -0.00044

Mg3 moved by 0.01495 -0.00120 0.00000
O1 -0.01104 0.00000 -0.00056
O2 -0.01105 -0.00001 -0.00039
F1 -0.00870 0.00000 -0.00248
F2 -0.00796 0.00001 -0.00015
F3 0.06078 -0.00579 0.03038
F4 -0.01173 0.00000 -0.00176
F5 -0.00992 0.00000 -0.00225
F6 -0.01172 0.00000 -0.00351
F7 0.05347 -0.00027 -0.03092
F8 0.05478 -0.00032 -0.03228
F9 -0.01206 0.00000 0.00240
F10 -0.01212 0.00000 -0.00074
F11 -0.01193 0.00000 0.00080
F12 0.06265 -0.00459 0.02650
F13 -0.00895 -0.00001 -0.00004
F14 -0.01033 0.00000 0.00217
Mg1 0.00693 -0.00016 -0.00083
Mg2 0.02206 0.00001 0.00011
Mg3 -0.22842 0.01124 0.01331
Mg4 0.02294 0.00000 -0.00007
Mg5 0.02154 0.00000 0.00096
Zn1 0.00404 -0.00010 -0.00060
Zn2 0.01101 0.00000 -0.00020
Zn3 0.02211 0.00000 0.00036
Zn4 0.01361 0.00001 -0.00021

Mg3 moved by -0.01495 0.00120 0.00000
O1 0.01222 0.00000 -0.00072
O2 0.01163 0.00001 -0.00063
F1 0.00893 0.00000 0.00410
F2 0.00841 -0.00001 0.00016
F3 -0.06197 0.00521 -0.02851
F4 0.00927 -0.00001 0.00112
F5 0.01204 0.00000 0.00225
F6 0.01014 0.00000 0.00175
F7 -0.04898 0.00032 0.02636
F8 -0.05959 0.00027 0.03563
F9 0.01002 0.00000 -0.00193
F10 0.01015 0.00000 -0.00049
F11 0.01271 0.00000 -0.00090
F12 -0.06103 0.00515 -0.02653
F13 0.01069 0.00000 -0.00009
F14 0.01162 0.00000 -0.00239
Mg1 -0.00604 0.00017 0.00112
Mg2 -0.02186 0.00001 -0.00071
Mg3 0.22857 -0.01121 -0.01469
Mg4 -0.02250 0.00000 0.00044
Mg5 -0.02375 0.00000 0.00096
Zn1 -0.00627 0.00009 0.00184
Zn2 -0.01358 0.00000 0.00097
Zn3 -0.01778 0.00000 0.00146
Zn4 -0.01302 0.00000 -0.00058

Mg3 moved by -0.00006 0.00000 0.01500
O1 0.00027 0.00000 -0.00066
O2 0.00378 0.00000 -0.00064
F1 0.00050 0.00000 0.00096
F2 -0.00536 0.00000 -0.00052
F3 0.01570 0.00000 0.03514
F4 0.00207 0.00000 0.00110
F5 0.00094 0.00000 0.00038
F6 -0.00059 0.00000 -0.00083
F7 -0.01924 0.00000 0.01986
F8 -0.03074 0.00000 0.03088
F9 -0.00059 0.00000 0.00008
F10 -0.00084 0.00000 -0.00061
F11 0.00061 0.00000 -0.00006
F12 0.01817 0.00000 0.03534
F13 -0.00276 -0.00001 -0.00374
F14 0.00081 0.00000 -0.00018
Mg1 0.00053 0.00000 0.02964
Mg2 -0.00027 0.00001 -0.00010
Mg3 0.01525 0.00000 -0.17396
Mg4 -0.00018 0.00000 -0.00243
Mg5 -0.00149 0.00000 0.00093
Zn1 0.00253 0.00000 0.03100
Zn2 -0.00142 0.00000 0.00109
Zn3 0.00185 0.00000 0.00077
Zn4 0.00044 0.00000 -0.00344

Mg3 moved by 0.00006 0.00000 -0.01500
O1 0.00090 0.00000 -0.00062
O2 -0.00324 0.00000 -0.00039
F1 -0.00028 0.00000 0.00065
F2 0.00583 0.00000 0.00066
F3 -0.01571 0.00000 -0.03339
F4 -0.00450 0.00000 -0.00169
F5 0.00118 0.00000 -0.00038
F6 -0.00100 0.00000 -0.00094
F7 0.02340 0.00000 -0.02336
F8 0.02573 0.00000 -0.02819
F9 -0.00145 0.00000 0.00039
F10 -0.00115 0.00000 -0.00063
F11 0.00016 0.00000 -0.00004
F12 -0.01755 0.00000 -0.03518
F13 0.00453 -0.00001 0.00349
F14 0.00048 0.00000 -0.00004
Mg1 -0.00031 0.00000 -0.02926
Mg2 0.00048 0.00001 -0.00049
Mg3 -0.01470 0.00000 0.17211
Mg4 0.00065 0.00000 0.00280
Mg5 -0.00071 0.00000 0.00099
Zn1 -0.00417 0.00000 -0.02988
Zn2 -0.00115 0.00000 -0.00034
Zn3 0.00249 0.00000 0.00106
Zn4 0.00012 0.00000 0.00269

Mg4 moved by 0.01495 -0.00120 0.00000
O1 -0.01116 0.00000 -0.00058
O2 -0.01154 0.00000 -0.00066
F1 -0.00889 0.00000 -0.00256
F2 -0.00899 0.00000 0.00294
F3 -0.01182 0.00000 -0.00269
F4 0.06180 -0.00527 0.02657
F5 0.06389 -0.00471 0.02592
F6 -0.01138 0.00000 -0.00279
F7 -0.00981 0.00000 0.00196
F8 -0.01112 0.00000 0.00012
F9 0.05356 -0.00034 -0.03175
F10 -0.01233 0.00000 -0.00074
F11 -0.01215 0.00000 0.00082
F12 -0.00977 0.00001 -0.00115
F13 0.05785 -0.00029 -0.03502
F14 -0.00939 0.00000 0.00004
Mg1 0.00738 -0.00017 -0.00034
Mg2 0.00752 -0.00015 -0.00084
Mg3 0.02278 0.00000 -0.00094
Mg4 -0.23414 0.01093 0.01865
Mg5 0.02266 0.00001 0.00092
Zn1 0.01865 0.00000 0.00165
Zn2 0.01122 0.00000 -0.00033
Zn3 0.02246 0.00000 0.00038
Zn4 0.01272 0.00000 0.00043

Mg4 moved by -0.01495 0.00120 0.00000
O1 0.01233 0.00000 -0.00070
O2 0.01208 0.00000 -0.00037
F1 0.00912 0.00000 0.00417
F2 0.00944 0.00000 -0.00280
F3 0.01065 0.00000 0.00363
F4 -0.06403 0.00469 -0.02618
F5 -0.06199 0.00529 -0.02693
F6 0.00977 0.00000 0.00100
F7 0.01162 0.00000 -0.00368
F8 0.00894 0.00001 0.00012
F9 -0.05808 0.00029 0.03515
F10 0.01035 0.00000 -0.00049
F11 0.01291 0.00000 -0.00093
F12 0.01155 0.00000 0.00208
F13 -0.05360 0.00033 0.03185
F14 0.01064 0.00001 -0.00015
Mg1 -0.00721 0.00016 0.00066
Mg2 -0.00695 0.00018 0.00024
Mg3 -0.02268 0.00000 -0.00030
Mg4 0.23462 -0.01093 -0.01830
Mg5 -0.02488 0.00000 0.00101
Zn1 -0.02056 0.00000 -0.00044
Zn2 -0.01378 0.00000 0.00109
Zn3 -0.01811 0.00000 0.00145
Zn4 -0.01216 0.00000 -0.00119

Mg4 moved by -0.00006 0.00000 0.01500
O1 0.00080 0.00000 -0.00064
O2 0.00050 0.00000 -0.00051
F1 0.00023 0.00000 0.00086
F2 0.00034 0.00000 0.00002
F3 -0.00077 0.00000 0.00082
F4 0.01727 0.00000 0.03494
F5 0.01853 0.00000 0.03474
F6 0.00243 0.00000 0.00039
F7 0.00133 0.00000 -0.00102
F8 -0.00477 0.00000 -0.00354
F9 -0.02986 0.00000 0.03108
F10 -0.00060 0.00000 -0.00052
F11 0.00024 0.00000 0.00036
F12 0.00409 0.00000 0.00176
F13 -0.02509 -0.00001 0.02825
F14 -0.00309 0.00000 -0.00379
Mg1 0.00085 0.00000 0.02951
Mg2 0.00042 0.00001 0.02916
Mg3 -0.00031 0.00000 -0.00323
Mg4 0.01974 0.00000 -0.17846
Mg5 -0.00144 0.00000 -0.00174
Zn1 -0.00126 0.00000 0.00081
Zn2 -0.00149 0.00000 0.00041
Zn3 0.00185 0.00000 0.00078
Zn4 0.00008 0.00000 -0.00042

Mg4 moved by 0.00006 0.00000 -0.01500
O1 0.00037 0.00000 -0.00064
O2 0.00006 0.00000 -0.00052
F1 -0.00001 0.00000 0.00075
F2 0.00011 0.00000 0.00013
F3 -0.00039 0.00000 0.00011
F4 -0.01863 0.00000 -0.03491
F5 -0.01749 0.00000 -0.03538
F6 -0.00400 0.00000 -0.00214
F7 0.00048 0.00000 -0.00071
F8 0.00257 0.00000 0.00390
F9 0.02500 0.00000 -0.02817
F10 -0.00139 0.00000 -0.00071
F11 0.00052 0.00000 -0.00046
F12 -0.00235 0.00000 -0.00087
F13 0.02969 -0.00001 -0.03093
F14 0.00436 0.00000 0.00355
Mg1 0.00000 0.00000 -0.02929
Mg2 -0.00052 0.00001 -0.02967
Mg3 0.00038 0.00000 0.00200
Mg4 -0.01928 0.00000 0.17884
Mg5 -0.00075 0.00000 0.00365
Zn1 -0.00064 0.00000 0.00040
Zn2 -0.00108 0.00000 0.00035
Zn3 0.00250 0.00000 0.00105
Zn4 0.00049 0.00000 -0.00034

Mg5 moved by 0.01495 -0.00120 0.00000
O1 -0.01228 -0.00001 -0.00034
O2 -0.01181 0.00000 -0.00065
F1 -0.00753 0.00000 -0.00247
F2 -0.00929 0.00000 0.00304
F3 -0.01215 0.00000 -0.00279
F4 -0.01270 0.00000 -0.00266
F5 -0.00997 0.00000 -0.00150
F6 0.05981 -0.00513 0.02711
F7 -0.01009 0.00000 0.00203
F8 -0.01261 0.00000 0.00245
F9 -0.01123 -0.00001 0.00021
F10 0.04611 -0.00033 -0.02312
F11 0.06812 -0.00494 0.02194
F12 -0.01063 0.00000 -0.00201
F13 -0.01066 0.00000 0.00215
F14 0.06199 -0.00026 -0.03981
Mg1 0.02331 0.00000 0.00062
Mg2 0.00730 -0.00017 -0.00163
Mg3 0.02268 0.00000 -0.00091
Mg4 0.02402 0.00000 -0.00006
Mg5 -0.25923 0.01123 0.01159
Zn1 0.01919 0.00000 0.00166
Zn2 0.01142 0.00000 -0.00078
Zn3 0.03316 -0.00039 0.00541
Zn4 0.01306 0.00000 0.00055

Mg5 moved by -0.01495 0.00120 0.00000
O1 0.01344 0.00001 -0.00095
O2 0.01236 0.00000 -0.00038
F1 0.00774 -0.00001 0.00410
F2 0.00974 0.00000 -0.00289
F3 0.01098 0.00000 0.00373
F4 0.01025 0.00000 0.00205
F5 0.01210 0.00000 0.00153
F6 -0.06135 0.00459 -0.02800
F7 0.01190 0.00000 -0.00375
F8 0.01039 0.00000 -0.00211
F9 0.00922 0.00001 0.00015
F10 -0.05218 0.00029 0.02441
F11 -0.06765 0.00555 -0.02297
F12 0.01239 0.00000 0.00291
F13 0.01244 -0.00001 -0.00239
F14 -0.05798 0.00032 0.03635
Mg1 -0.02277 0.00000 -0.00031
Mg2 -0.00745 0.00017 0.00105
Mg3 -0.02261 0.00000 -0.00032
Mg4 -0.02352 0.00000 0.00043
Mg5 0.25920 -0.01134 -0.00885
Zn1 -0.02110 0.00000 -0.00046
Zn2 -0.01397 0.00000 0.00153
Zn3 -0.02910 0.00043 -0.00357
Zn4 -0.01250 0.00000 -0.00131

Mg5 moved by -0.00006 0.00000 0.01500
O1 0.00319 0.00000 -0.00082
O2 -0.00003 0.00000 -0.00050
F1 -0.00361 0.00000 0.00074
F2 0.00044 0.00000 -0.00001
F3 -0.00053 0.00000 0.00049
F4 -0.00150 0.00000 0.00005
F5 0.00428 0.00000 0.00137
F6 0.01794 0.00000 0.03682
F7 0.00092 0.00000 -0.00087
F8 -0.00109 0.00000 0.00013
F9 -0.00497 0.00000 -0.00333
F10 -0.01585 0.00000 0.02801
F11 0.01348 0.00000 0.04556
F12 0.00094 0.00000 0.00047
F13 0.00118 -0.00001 -0.00025
F14 -0.03032 0.00000 0.03180
Mg1 0.00019 0.00000 0.00036
Mg2 0.00100 0.00001 0.02980
Mg3 -0.00005 0.00000 -0.00064
Mg4 0.00010 0.00000 -0.00251
Mg5 0.00897 0.00000 -0.14810
Zn1 -0.00101 0.00000 0.00070
Zn2 -0.00098 0.00000 0.00248
Zn3 0.00701 0.00000 -0.02086
Zn4 0.00029 0.00000 -0.00087

Mg5 moved by 0.00006 0.00000 -0.01500
O1 -0.00203 0.00000 -0.00046
O2 0.00058 0.00000 -0.00053
F1 0.00383 0.00000 0.00086
F2 0.00001 0.00000 0.00016
F3 -0.00065 0.00000 0.00045
F4 -0.00095 0.00000 -0.00066
F5 -0.00218 0.00000 -0.00138
F6 -0.01830 0.00000 -0.03773
F7 0.00089 0.00000 -0.00085
F8 -0.00113 0.00000 0.00021
F9 0.00294 0.00000 0.00382
F10 0.01255 0.00000 -0.02870
F11 -0.01374 0.00000 -0.04615
F12 0.00081 0.00000 0.00043
F13 0.00059 -0.00001 0.00002
F14 0.03464 0.00000 -0.03452
Mg1 0.00036 0.00000 -0.00005
Mg2 -0.00044 0.00001 -0.03047
Mg3 0.00013 0.00000 -0.00059
Mg4 0.00038 0.00000 0.00288
Mg5 -0.01360 0.00000 0.15171
Zn1 -0.00089 0.00000 0.00051
Zn2 -0.00159 0.00000 -0.00172
Zn3 -0.00248 0.00000 0.02267
Zn4 0.00028 0.00000 0.00011

Zn1 moved by 0.01495 -0.00120 0.00000
O1 -0.00755 -0.00003 -0.00016
O2 0.09210 0.00001 0.03480
F1 -0.00785 0.00000 -0.00222
F2 0.04276 -0.00388 -0.02949
F3 0.05875 -0.00008 0.03698
F4 -0.01103 0.00000 -0.00232
F5 -0.00872 0.00000 -0.00200
F6 -0.01050 0.00000 -0.00322
F7 0.05758 -0.00414 -0.03393
F8 -0.01081 0.00000 0.00153
F9 -0.01082 0.00000 0.00215
F10 -0.01081 0.00000 -0.00070
F11 -0.01060 0.00000 0.00069
F12 -0.00780 0.00000 -0.00031
F13 -0.00886 0.00000 0.00183
F14 -0.00912 0.00000 0.00191
Mg1 0.02037 0.00000 0.00032
Mg2 0.01963 0.00001 0.00007
Mg3 0.00532 -0.00009 0.00272
Mg4 0.01982 0.00000 -0.00004
Mg5 0.01903 0.00000 0.00098
Zn1 -0.25158 0.00838 -0.02157
Zn2 0.01730 0.00005 -0.00175
Zn3 0.02010 0.00000 0.00065
Zn4 -0.00671 -0.00022 0.01307

Zn1 moved by -0.01495 0.00120 0.00000
O1 0.00877 0.00003 -0.00105
O2 -0.08528 0.00010 -0.03197
F1 0.00811 -0.00001 0.00384
F2 -0.04286 0.00356 0.02902
F3 -0.06281 -0.00002 -0.03933
F4 0.00861 0.00000 0.00171
F5 0.01086 0.00000 0.00201
F6 0.00894 0.00000 0.00146
F7 -0.05556 0.00465 0.03327
F8 0.00862 0.00001 -0.00117
F9 0.00880 0.00000 -0.00169
F10 0.00885 0.00000 -0.00053
F11 0.01139 0.00000 -0.00080
F12 0.00953 0.00001 0.00114
F13 0.01066 0.00000 -0.00207
F14 0.01042 0.00000 -0.00214
Mg1 -0.01990 -0.00001 -0.00001
Mg2 -0.01946 0.00001 -0.00066
Mg3 -0.00498 0.00010 -0.00402
Mg4 -0.01939 0.00000 0.00041
Mg5 -0.02127 0.00000 0.00094
Zn1 0.24632 -0.00859 0.02161
Zn2 -0.01964 -0.00005 0.00250
Zn3 -0.01580 0.00000 0.00117
Zn4 0.00704 0.00021 -0.01366

Zn1 moved by -0.00006 0.00000 0.01500
O1 0.00403 0.00000 -0.00035
O2 0.03052 0.00000 0.02227
F1 -0.00254 0.00000 -0.00020
F2 -0.00881 0.00000 0.02974
F3 0.02805 0.00000 0.02501
F4 -0.00197 0.00000 -0.00054
F5 0.00060 0.00000 -0.00013
F6 -0.00126 0.00000 -0.00101
F7 -0.02329 0.00000 0.02723
F8 -0.00482 0.00000 0.00154
F9 -0.00152 0.00000 0.00034
F10 -0.00114 0.00000 -0.00071
F11 -0.00031 0.00000 -0.00007
F12 0.00471 0.00000 -0.00328
F13 0.00074 -0.00001 0.00032
F14 0.00015 0.00000 0.00000
Mg1 0.00135 0.00000 -0.00262
Mg2 0.00108 0.00001 -0.00030
Mg3 -0.00135 0.00000 0.02977
Mg4 0.00120 0.00000 0.00039
Mg5 -0.00012 0.00000 0.00106
Zn1 -0.02088 0.00000 -0.15621
Zn2 -0.00226 0.00000 -0.00724
Zn3 0.00285 0.00000 0.00227
Zn4 -0.00499 0.00000 0.03269

Zn1 moved by 0.00006 0.00000 -0.01500
O1 -0.00285 0.00000 -0.00092
O2 -0.02851 0.00000 -0.02305
F1 0.00278 0.00000 0.00181
F2 0.01060 0.00000 -0.03098
F3 -0.03193 0.00000 -0.02591
F4 -0.00047 0.00000 -0.00008
F5 0.00152 0.00000 0.00013
F6 -0.00032 0.00000 -0.00075
F7 0.02372 0.00000 -0.02831
F8 0.00263 0.00000 -0.00121
F9 -0.00051 0.00000 0.00013
F10 -0.00084 0.00000 -0.00053
F11 0.00108 0.00000 -0.00003
F12 -0.00295 0.00000 0.00419
F13 0.00104 -0.00001 -0.00056
F14 0.00114 0.00000 -0.00022
Mg1 -0.00082 0.00000 0.00293
Mg2 -0.00087 0.00001 -0.00029
Mg3 0.00115 0.00000 -0.03107
Mg4 -0.00075 0.00000 -0.00002
Mg5 -0.00209 0.00000 0.00086
Zn1 0.02022 0.00000 0.15985
Zn2 -0.00038 0.00000 0.00801
Zn3 0.00149 0.00000 -0.00045
Zn4 0.00590 0.00000 -0.03352

Zn2 moved by 0.01495 -0.00120 0.00000
O1 0.05099 -0.01250 -0.02085
O2 0.08315 0.00031 -0.03956
F1 0.05936 0.00037 0.04386
F2 0.00284 0.00004 -0.00239
F3 -0.00693 0.00000 -0.00135
F4 -0.00747 0.00000 -0.00158
F5 -0.00520 0.00000 -0.00128
F6 -0.00694 0.00000 -0.00241
F7 -0.00473 -0.00002 0.00043
F8 -0.00736 0.00000 0.00141
F9 -0.00728 0.00000 0.00146
F10 -0.00223 -0.00001 0.00273
F11 -0.00694 -0.00001 -0.00012
F12 -0.00536 0.00000 -0.00090
F13 -0.00537 0.00000 0.00111
F14 -0.00563 0.00000 0.00119
Mg1 0.01278 0.00000 0.00041
Mg2 0.01259 0.00001 -0.00009
Mg3 0.01234 0.00000 -0.00071
Mg4 0.01275 0.00000 0.00003
Mg5 0.01161 0.00000 0.00131
Zn1 0.01741 0.00005 -0.00021
Zn2 -0.16684 0.01272 0.02722
Zn3 -0.00459 -0.00024 0.00719
Zn4 -0.03296 -0.00071 -0.01690

Zn2 moved by -0.01495 0.00120 0.00000
O1 -0.05069 0.01203 0.02039
O2 -0.08717 -0.00046 0.04291
F1 -0.05667 -0.00027 -0.03868
F2 -0.00262 -0.00003 0.00261
F3 0.00575 -0.00001 0.00228
F4 0.00501 0.00000 0.00097
F5 0.00730 0.00000 0.00128
F6 0.00534 0.00000 0.00064
F7 0.00650 0.00002 -0.00216
F8 0.00513 0.00000 -0.00107
F9 0.00522 0.00000 -0.00099
F10 0.00037 0.00001 -0.00386
F11 0.00771 0.00001 0.00001
F12 0.00710 0.00000 0.00180
F13 0.00713 -0.00001 -0.00134
F14 0.00690 0.00000 -0.00141
Mg1 -0.01221 0.00000 -0.00010
Mg2 -0.01234 0.00001 -0.00050
Mg3 -0.01224 0.00000 -0.00053
Mg4 -0.01225 0.00000 0.00034
Mg5 -0.01378 0.00000 0.00060
Zn1 -0.01953 -0.00005 0.00151
Zn2 0.16748 -0.01222 -0.03538
Zn3 0.00869 0.00023 -0.00548
Zn4 0.03386 0.00074 0.01615

Zn2 moved by -0.00006 0.00000 0.01500
O1 -0.01994 0.00000 0.07366
O2 -0.06029 0.00000 0.04281
F1 0.05180 0.00000 0.03617
F2 -0.00511 0.00000 0.00297
F3 -0.00114 0.00000 0.00025
F4 -0.00085 0.00000 -0.00023
F5 0.00142 0.00000 0.00007
F6 -0.00014 0.00000 -0.00099
F7 0.00311 0.00000 -0.00110
F8 -0.00080 0.00000 0.00013
F9 -0.00062 0.00000 0.00018
F10 0.00471 0.00000 -0.00285
F11 -0.00200 0.00000 -0.00140
F12 0.00136 0.00000 0.00044
F13 0.00127 -0.00001 -0.00018
F14 0.00082 0.00000 -0.00013
Mg1 -0.00048 0.00000 0.00008
Mg2 -0.00063 0.00001 -0.00049
Mg3 -0.00059 0.00000 0.00010
Mg4 -0.00052 0.00000 0.00021
Mg5 -0.00230 0.00000 0.00306
Zn1 -0.00313 0.00000 -0.00702
Zn2 0.03041 0.00000 -0.23202
Zn3 -0.01210 0.00000 0.03504
Zn4 0.01575 0.00000 0.05124

Zn2 moved by 0.00006 0.00000 -0.01500
O1 0.02211 0.00000 -0.07679
O2 0.05703 0.00000 -0.04205
F1 -0.04769 0.00000 -0.03185
F2 0.00557 0.00000 -0.00284
F3 -0.00004 0.00000 0.00068
F4 -0.00160 0.00000 -0.00038
F5 0.00069 0.00000 -0.00007
F6 -0.00146 0.00000 -0.00078
F7 -0.00131 0.00000 -0.00063
F8 -0.00142 0.00000 0.00021
F9 -0.00143 0.00000 0.00029
F10 -0.00668 0.00000 0.00161
F11 0.00274 0.00000 0.00130
F12 0.00039 0.00000 0.00046
F13 0.00050 -0.00001 -0.00005
F14 0.00045 0.00000 -0.00009
Mg1 0.00104 0.00000 0.00023
Mg2 0.00086 0.00001 -0.00010
Mg3 0.00068 0.00000 -0.00133
Mg4 0.00101 0.00000 0.00016
Mg5 0.00013 0.00000 -0.00113
Zn1 0.00127 0.00000 0.00824
Zn2 -0.03379 0.00000 0.23008
Zn3 0.01676 0.00000 -0.03313
Zn4 -0.01581 0.00000 -0.05203

Zn3 moved by 0.01495 -0.00120 0.00000
O1 0.09432 -0.00004 -0.03609
O2 -0.00820 -0.00003 -0.00115
F1 0.03955 -0.00345 0.03062
F2 -0.00827 0.00001 0.00275
F3 -0.01081 0.00000 -0.00242
F4 -0.01136 0.00000 -0.00238
F5 -0.00911 0.00000 -0.00208
F6 -0.01053 0.00000 -0.00451
F7 -0.00872 0.00000 0.00164
F8 -0.01124 0.00000 0.00218
F9 -0.01116 0.00000 0.00225
F10 0.06613 -0.00440 0.02923
F11 0.06826 -0.00007 -0.03091
F12 -0.00926 0.00000 -0.00172
F13 -0.00927 -0.00001 0.00187
F14 -0.00985 -0.00001 0.00231
Mg1 0.02057 0.00000 0.00057
Mg2 0.02028 0.00001 -0.00018
Mg3 0.02001 0.00000 -0.00086
Mg4 0.02055 0.00000 -0.00006
Mg5 0.03022 -0.00042 0.00582
Zn1 0.01701 0.00000 0.00135
Zn2 -0.00780 -0.00022 -0.01393
Zn3 -0.29065 0.00862 0.01359
Zn4 0.01934 0.00005 0.00210

Zn3 moved by -0.01495 0.00120 0.00000
O1 -0.09998 -0.00009 0.03897
O2 0.00869 0.00003 0.00020
F1 -0.03871 0.00374 -0.02943
F2 0.00868 -0.00001 -0.00260
F3 0.00961 0.00000 0.00334
F4 0.00889 0.00000 0.00176
F5 0.01120 0.00000 0.00208
F6 0.00890 0.00000 0.00270
F7 0.01050 0.00000 -0.00335
F8 0.00900 0.00000 -0.00183
F9 0.00909 0.00000 -0.00178
F10 -0.06791 0.00384 -0.02919
F11 -0.06260 0.00016 0.02773
F12 0.01099 0.00000 0.00262
F13 0.01102 -0.00001 -0.00211
F14 0.01111 0.00001 -0.00252
Mg1 -0.01998 0.00000 -0.00026
Mg2 -0.02002 0.00001 -0.00040
Mg3 -0.01987 0.00000 -0.00038
Mg4 -0.02002 0.00000 0.00043
Mg5 -0.03204 0.00039 -0.00388
Zn1 -0.01887 0.00000 -0.00015
Zn2 0.00547 0.00024 0.01487
Zn3 0.29585 -0.00826 -0.01393
Zn4 -0.01901 -0.00005 -0.00288

Zn3 moved by -0.00006 0.00000 0.01500
O1 -0.03295 0.00000 0.02243
O2 -0.00336 0.00000 -0.00018
F1 0.00600 0.00000 0.03099
F2 0.00294 0.00000 -0.00093
F3 -0.00007 0.00000 0.00063
F4 -0.00093 0.00000 -0.00022
F5 0.00154 0.00000 0.00015
F6 -0.00315 0.00000 0.00154
F7 0.00084 0.00000 -0.00091
F8 -0.00078 0.00000 0.00010
F9 -0.00094 0.00000 -0.00005
F10 0.02127 0.00000 0.03659
F11 -0.01965 0.00000 0.02638
F12 0.00117 0.00000 0.00054
F13 0.00121 -0.00001 -0.00019
F14 0.00303 0.00000 -0.00093
Mg1 -0.00035 0.00000 0.00017
Mg2 -0.00060 0.00001 0.00154
Mg3 -0.00059 0.00000 -0.00076
Mg4 -0.00038 0.00000 0.00005
Mg5 0.00321 0.00000 -0.02080
Zn1 -0.00129 0.00000 0.00196
Zn2 0.00490 0.00000 0.03449
Zn3 0.01750 0.00000 -0.12440
Zn4 0.00144 0.00000 -0.00816

Zn3 moved by 0.00006 0.00000 -0.01500
O1 0.03256 0.00000 -0.02344
O2 0.00391 0.00000 -0.00084
F1 -0.00699 0.00000 -0.03091
F2 -0.00250 0.00000 0.00107
F3 -0.00110 0.00000 0.00031
F4 -0.00152 0.00000 -0.00039
F5 0.00058 0.00000 -0.00015
F6 0.00156 0.00000 -0.00330
F7 0.00097 0.00000 -0.00082
F8 -0.00143 0.00000 0.00024
F9 -0.00110 0.00000 0.00052
F10 -0.02213 0.00000 -0.03756
F11 0.02168 0.00000 -0.02676
F12 0.00059 0.00000 0.00037
F13 0.00057 -0.00001 -0.00005
F14 -0.00174 0.00000 0.00071
Mg1 0.00089 0.00000 0.00014
Mg2 0.00081 0.00001 -0.00213
Mg3 0.00067 0.00000 -0.00047
Mg4 0.00085 0.00000 0.00032
Mg5 -0.00556 0.00000 0.02273
Zn1 -0.00061 0.00000 -0.00075
Zn2 -0.00785 0.00000 -0.03385
Zn3 -0.01231 0.00001 0.12759
Zn4 -0.00081 0.00000 0.00742

Zn4 moved by 0.01495 -0.00120 0.00000
O1 0.08798 0.00049 0.04501
O2 0.05195 -0.01231 0.02176
F1 0.00288 0.00003 0.00295
F2 0.05354 0.00029 -0.03873
F3 -0.00731 -0.00001 -0.00071
F4 -0.00743 0.00000 -0.00158
F5 -0.00515 0.00000 -0.00127
F6 -0.00695 0.00000 -0.00237
F7 0.00032 -0.00002 -0.00387
F8 -0.00738 0.00000 0.00142
F9 -0.00724 0.00000 0.00145
F10 -0.00692 -0.00001 -0.00054
F11 -0.00664 0.00000 0.00044
F12 -0.00521 0.00000 -0.00092
F13 -0.00532 -0.00001 0.00110
F14 -0.00556 0.00000 0.00118
Mg1 0.01268 0.00000 0.00036
Mg2 0.01249 0.00001 -0.00007
Mg3 0.01332 0.00000 -0.00039
Mg4 0.01266 0.00000 0.00003
Mg5 0.01166 0.00000 0.00102
Zn1 -0.00769 -0.00020 -0.00490
Zn2 -0.03486 -0.00074 0.01599
Zn3 0.02145 0.00006 0.00216
Zn4 -0.16728 0.01242 -0.03950

Zn4 moved by -0.01495 0.00120 0.00000
O1 -0.08237 -0.00034 -0.04184
O2 -0.05052 0.01279 -0.02197
F1 -0.00243 -0.00004 -0.00126
F2 -0.05532 -0.00040 0.04226
F3 0.00614 0.00000 0.00162
F4 0.00500 0.00000 0.00097
F5 0.00728 0.00000 0.00127
F6 0.00538 0.00000 0.00061
F7 0.00133 0.00002 0.00225
F8 0.00518 0.00000 -0.00108
F9 0.00521 0.00000 -0.00099
F10 0.00497 0.00002 -0.00070
F11 0.00742 0.00000 -0.00054
F12 0.00699 0.00000 0.00183
F13 0.00712 -0.00001 -0.00135
F14 0.00686 0.00000 -0.00140
Mg1 -0.01218 0.00000 -0.00006
Mg2 -0.01231 0.00001 -0.00053
Mg3 -0.01331 0.00000 -0.00083
Mg4 -0.01222 0.00000 0.00034
Mg5 -0.01390 0.00000 0.00090
Zn1 0.00604 0.00023 0.00599
Zn2 0.03197 0.00071 -0.01522
Zn3 -0.01690 -0.00005 -0.00024
Zn4 0.16457 -0.01294 0.02995

Zn4 moved by -0.00006 0.00000 0.01500
O1 0.06289 0.00000 0.04576
O2 0.02139 0.00000 0.07433
F1 0.00518 0.00000 0.00366
F2 -0.04994 0.00000 0.03656
F3 0.00286 0.00000 0.00137
F4 -0.00157 0.00000 -0.00037
F5 0.00069 0.00000 -0.00007
F6 -0.00123 0.00000 -0.00093
F7 -0.00490 0.00000 -0.00074
F8 -0.00117 0.00000 0.00011
F9 -0.00140 0.00000 0.00030
F10 -0.00313 0.00000 -0.00024
F11 0.00067 0.00000 0.00025
F12 0.00008 0.00000 0.00074
F13 0.00048 -0.00001 -0.00008
F14 0.00032 0.00000 -0.00005
Mg1 0.00101 0.00000 0.00043
Mg2 0.00085 0.00001 -0.00024
Mg3 0.00016 0.00000 -0.00369
Mg4 0.00098 0.00000 0.00015
Mg5 -0.00023 0.00000 0.00047
Zn1 0.01232 0.00000 0.03383
Zn2 -0.01742 0.00000 0.05188
Zn3 0.00457 0.00000 -0.00687
Zn4 -0.03344 0.00000 -0.23657

Zn4 moved by 0.00006 0.00000 -0.01500
O1 -0.05777 0.00000 -0.04506
O2 -0.02187 0.00000 -0.07712
F1 -0.00496 0.00000 -0.00206
F2 0.04644 0.00000 -0.03349
F3 -0.00400 0.00000 -0.00043
F4 -0.00086 0.00000 -0.00024
F5 0.00144 0.00000 0.00008
F6 -0.00034 0.00000 -0.00084
F7 0.00668 0.00000 -0.00099
F8 -0.00103 0.00000 0.00022
F9 -0.00063 0.00000 0.00017
F10 0.00116 0.00000 -0.00100
F11 0.00011 0.00000 -0.00035
F12 0.00169 0.00000 0.00017
F13 0.00131 -0.00001 -0.00016
F14 0.00098 0.00000 -0.00017
Mg1 -0.00050 0.00000 -0.00012
Mg2 -0.00066 0.00001 -0.00036
Mg3 -0.00010 0.00000 0.00244
Mg4 -0.00054 0.00000 0.00022
Mg5 -0.00199 0.00000 0.00145
Zn1 -0.01453 0.00000 -0.03253
Zn2 0.01550 0.00000 -0.05113
Zn3 -0.00028 0.00000 0.00870
Zn4 0.03475 0.00000 0.23260
```

### The stretched cell

Its vectors, as rows in Å, are:

```
 0.0000   3.1060   0.0000
-0.0177   0.0000   4.6893
19.4233  -1.5530   0.0082
```

It returned this stress in GPa, positive in tension:

```
1.1849  0.0000  0.0005
0.0000  1.1911  0.0000
0.0005  0.0000  1.1904
```

So its pressure is -1.1889 GPa from the relaxed cell's 0.0001, at a volume +1.20% from it. The largest force left on an atom is 2.3 meV/Å. Its displaced cells returned these forces in eV/Å, with the shifts in Å:

```
at rest
O1 0.00062 0.00000 -0.00068
O2 0.00026 0.00000 -0.00056
F1 0.00021 0.00000 0.00076
F2 0.00013 0.00000 0.00000
F3 -0.00072 0.00000 0.00041
F4 -0.00122 -0.00001 -0.00029
F5 0.00105 0.00000 -0.00002
F6 -0.00083 0.00000 -0.00086
F7 0.00081 0.00000 -0.00068
F8 -0.00111 0.00000 0.00015
F9 -0.00103 0.00000 0.00022
F10 -0.00089 0.00000 -0.00047
F11 0.00053 0.00000 -0.00013
F12 0.00090 0.00000 0.00041
F13 0.00090 0.00000 -0.00011
F14 0.00063 0.00000 -0.00009
Mg1 0.00027 0.00000 0.00015
Mg2 0.00011 0.00000 -0.00031
Mg3 0.00003 0.00000 -0.00061
Mg4 0.00024 0.00000 0.00018
Mg5 -0.00101 0.00000 0.00092
Zn1 -0.00096 0.00000 0.00060
Zn2 -0.00136 0.00000 0.00043
Zn3 0.00211 0.00000 0.00091
Zn4 0.00035 0.00000 -0.00033

O1 moved by 0.01495 -0.00120 0.00001
O1 -0.23412 0.01427 0.01344
O2 -0.00006 -0.00151 0.00125
F1 -0.01604 -0.00139 -0.01650
F2 0.02000 0.00011 -0.00678
F3 0.00566 0.00000 0.00230
F4 0.00452 -0.00001 0.00091
F5 0.00677 0.00000 0.00117
F6 0.00520 -0.00001 0.00030
F7 0.00520 -0.00002 -0.00221
F8 0.00467 0.00000 -0.00104
F9 0.00475 0.00000 -0.00091
F10 0.01688 -0.00048 -0.00060
F11 0.00223 0.00001 -0.00092
F12 0.00657 0.00000 0.00173
F13 0.00664 0.00000 -0.00127
F14 0.00611 0.00000 -0.00123
Mg1 -0.01122 0.00000 -0.00007
Mg2 -0.01133 0.00000 -0.00077
Mg3 -0.01136 0.00000 -0.00094
Mg4 -0.01125 0.00000 0.00037
Mg5 -0.01370 -0.00001 0.00341
Zn1 -0.00893 -0.00003 0.00409
Zn2 0.05114 -0.01118 -0.01883
Zn3 0.09446 -0.00001 -0.02941
Zn4 0.07722 0.00024 0.05248

O1 moved by -0.01495 0.00120 -0.00001
O1 0.23280 -0.01462 -0.00544
O2 0.00062 0.00156 -0.00252
F1 0.01627 0.00135 0.01778
F2 -0.02045 -0.00012 0.00694
F3 -0.00714 -0.00001 -0.00150
F4 -0.00697 -0.00001 -0.00148
F5 -0.00468 0.00000 -0.00120
F6 -0.00686 0.00000 -0.00203
F7 -0.00357 0.00002 0.00084
F8 -0.00690 0.00000 0.00133
F9 -0.00681 0.00000 0.00134
F10 -0.01825 0.00045 -0.00032
F11 -0.00132 0.00000 0.00068
F12 -0.00478 0.00000 -0.00090
F13 -0.00485 0.00000 0.00105
F14 -0.00486 0.00000 0.00105
Mg1 0.01177 0.00000 0.00038
Mg2 0.01157 0.00000 0.00015
Mg3 0.01143 0.00000 -0.00026
Mg4 0.01175 0.00000 -0.00001
Mg5 0.01169 0.00001 -0.00153
Zn1 0.00698 0.00003 -0.00301
Zn2 -0.05300 0.01157 0.01885
Zn3 -0.08395 0.00013 0.02738
Zn4 -0.08049 -0.00037 -0.05756

O1 moved by -0.00006 0.00000 0.01500
O1 0.01252 0.00000 -0.20994
O2 -0.00177 0.00000 0.03431
F1 0.00696 0.00000 0.04498
F2 0.00015 0.00000 -0.00159
F3 -0.00078 0.00000 0.00044
F4 -0.00130 0.00000 -0.00030
F5 0.00098 0.00000 -0.00003
F6 -0.00094 0.00000 -0.00086
F7 0.00074 0.00000 -0.00099
F8 -0.00119 0.00000 0.00016
F9 -0.00110 0.00000 0.00023
F10 -0.00306 0.00000 -0.00342
F11 0.00167 0.00000 -0.00069
F12 0.00082 0.00000 0.00040
F13 0.00082 0.00000 -0.00010
F14 0.00059 0.00000 -0.00008
Mg1 0.00042 0.00000 0.00016
Mg2 0.00025 0.00000 -0.00028
Mg3 0.00020 0.00000 -0.00062
Mg4 0.00039 0.00000 0.00018
Mg5 -0.00061 0.00000 0.00070
Zn1 -0.00046 0.00000 0.00082
Zn2 -0.02064 0.00000 0.07196
Zn3 -0.03126 0.00000 0.02291
Zn4 0.03660 0.00000 0.04165

O1 moved by 0.00006 0.00000 -0.01500
O1 -0.00834 0.00000 0.20909
O2 0.00181 0.00000 -0.03536
F1 -0.00610 0.00000 -0.04345
F2 0.00018 0.00000 0.00149
F3 -0.00067 0.00000 0.00038
F4 -0.00115 -0.00001 -0.00027
F5 0.00112 0.00000 0.00000
F6 -0.00072 0.00000 -0.00085
F7 0.00084 0.00000 -0.00037
F8 -0.00105 0.00000 0.00013
F9 -0.00096 0.00000 0.00021
F10 0.00117 0.00000 0.00248
F11 -0.00058 0.00000 0.00046
F12 0.00097 0.00000 0.00043
F13 0.00096 0.00000 -0.00012
F14 0.00068 0.00000 -0.00010
Mg1 0.00013 0.00000 0.00015
Mg2 -0.00002 0.00000 -0.00033
Mg3 -0.00013 0.00000 -0.00060
Mg4 0.00011 0.00000 0.00019
Mg5 -0.00139 0.00000 0.00111
Zn1 -0.00143 0.00000 0.00042
Zn2 0.01701 0.00000 -0.06933
Zn3 0.03702 0.00000 -0.02148
Zn4 -0.03946 0.00000 -0.04426

O2 moved by 0.01495 -0.00120 0.00001
O1 0.00026 -0.00155 -0.00252
O2 -0.22213 0.01512 -0.00552
F1 0.01913 0.00011 0.00756
F2 -0.01719 -0.00143 0.01809
F3 0.00012 0.00001 -0.00083
F4 0.00452 -0.00001 0.00090
F5 0.00683 0.00000 0.00118
F6 0.00486 0.00000 0.00058
F7 0.01820 -0.00048 -0.00528
F8 0.00432 0.00000 -0.00087
F9 0.00475 0.00000 -0.00094
F10 0.00391 -0.00002 0.00001
F11 0.00751 0.00001 -0.00034
F12 0.00710 0.00000 0.00123
F13 0.00670 0.00000 -0.00123
F14 0.00642 0.00000 -0.00133
Mg1 -0.01128 0.00000 -0.00039
Mg2 -0.01141 0.00000 -0.00052
Mg3 -0.01103 -0.00001 0.00281
Mg4 -0.01131 0.00000 0.00038
Mg5 -0.01289 0.00000 0.00058
Zn1 0.07718 -0.00019 0.02476
Zn2 0.07924 0.00034 -0.05441
Zn3 -0.00617 -0.00003 -0.00297
Zn4 0.05236 -0.01186 0.01906

O2 moved by -0.01495 0.00120 -0.00001
O1 0.00094 0.00151 0.00101
O2 0.22468 -0.01478 0.01339
F1 -0.01808 -0.00010 -0.00589
F2 0.01767 0.00146 -0.01834
F3 -0.00144 -0.00001 0.00176
F4 -0.00696 -0.00001 -0.00147
F5 -0.00472 0.00000 -0.00122
F6 -0.00651 0.00000 -0.00230
F7 -0.01704 0.00051 0.00398
F8 -0.00653 0.00000 0.00116
F9 -0.00680 0.00000 0.00138
F10 -0.00571 0.00002 -0.00094
F11 -0.00643 0.00000 0.00008
F12 -0.00530 0.00001 -0.00039
F13 -0.00491 0.00000 0.00101
F14 -0.00515 0.00000 0.00114
Mg1 0.01181 0.00000 0.00070
Mg2 0.01162 0.00000 -0.00009
Mg3 0.01108 0.00001 -0.00408
Mg4 0.01178 0.00000 -0.00002
Mg5 0.01086 0.00000 0.00125
Zn1 -0.08484 0.00009 -0.02718
Zn2 -0.07789 -0.00020 0.05095
Zn3 0.01043 0.00003 0.00467
Zn4 -0.05255 0.01146 -0.02058

O2 moved by -0.00006 0.00000 0.01500
O1 0.00274 0.00000 0.03421
O2 -0.00976 0.00000 -0.20812
F1 -0.00018 0.00000 -0.00055
F2 -0.00602 0.00000 0.04535
F3 -0.00112 0.00000 -0.00013
F4 -0.00115 -0.00001 -0.00027
F5 0.00112 0.00000 0.00000
F6 -0.00076 0.00000 -0.00084
F7 0.00203 0.00000 -0.00462
F8 -0.00104 0.00000 0.00013
F9 -0.00096 0.00000 0.00020
F10 -0.00084 0.00000 -0.00076
F11 0.00059 0.00000 -0.00015
F12 0.00097 0.00000 0.00042
F13 0.00097 0.00000 -0.00013
F14 0.00070 0.00000 -0.00011
Mg1 0.00012 0.00000 0.00015
Mg2 -0.00003 0.00000 -0.00031
Mg3 0.00019 0.00000 -0.00068
Mg4 0.00010 0.00000 0.00018
Mg5 -0.00114 0.00000 0.00093
Zn1 0.02773 0.00000 0.02239
Zn2 -0.03613 0.00000 0.03979
Zn3 0.00144 0.00000 0.00121
Zn4 0.02043 0.00000 0.07169

O2 moved by 0.00006 0.00000 -0.01500
O1 -0.00102 0.00000 -0.03548
O2 0.00734 0.00000 0.20752
F1 0.00053 0.00000 0.00199
F2 0.00582 0.00000 -0.04538
F3 -0.00039 0.00000 0.00095
F4 -0.00129 -0.00001 -0.00030
F5 0.00099 0.00000 -0.00003
F6 -0.00089 0.00000 -0.00087
F7 -0.00031 0.00000 0.00320
F8 -0.00118 0.00000 0.00016
F9 -0.00109 0.00000 0.00023
F10 -0.00093 0.00000 -0.00019
F11 0.00046 0.00000 -0.00011
F12 0.00084 0.00000 0.00040
F13 0.00083 0.00000 -0.00010
F14 0.00057 0.00000 -0.00008
Mg1 0.00040 0.00000 0.00015
Mg2 0.00024 0.00000 -0.00030
Mg3 -0.00013 0.00000 -0.00049
Mg4 0.00037 0.00000 0.00018
Mg5 -0.00089 0.00000 0.00092
Zn1 -0.03110 0.00000 -0.02160
Zn2 0.03686 0.00000 -0.04072
Zn3 0.00275 0.00000 0.00065
Zn4 -0.01878 0.00000 -0.07069

F1 moved by 0.01495 -0.00120 0.00001
O1 -0.01539 -0.00134 0.00572
O2 0.01859 0.00010 -0.00085
F1 -0.10572 0.00410 -0.06621
F2 0.00070 0.00001 0.00033
F3 0.00337 0.00000 0.00155
F4 0.00318 -0.00001 0.00063
F5 0.00549 0.00000 0.00092
F6 0.00303 0.00000 0.00063
F7 0.00564 0.00000 -0.00190
F8 0.00326 0.00000 -0.00073
F9 0.00334 0.00000 -0.00071
F10 -0.00112 0.00068 0.00973
F11 0.01719 -0.00044 0.00256
F12 0.00534 0.00000 0.00134
F13 0.00531 0.00000 -0.00099
F14 0.00541 -0.00001 -0.00118
Mg1 -0.00855 0.00000 -0.00007
Mg2 -0.00871 0.00000 -0.00015
Mg3 -0.00861 0.00000 -0.00022
Mg4 -0.00858 0.00000 0.00029
Mg5 -0.00860 0.00001 -0.00265
Zn1 -0.00878 0.00001 -0.00217
Zn2 0.05034 0.00019 0.04337
Zn3 0.04098 -0.00334 0.00579
Zn4 0.00292 0.00004 0.00496

F1 moved by -0.01495 0.00120 -0.00001
O1 0.01694 0.00139 -0.00722
O2 -0.01863 -0.00011 -0.00029
F1 0.10852 -0.00376 0.07065
F2 -0.00040 -0.00001 -0.00037
F3 -0.00481 0.00000 -0.00073
F4 -0.00562 -0.00001 -0.00121
F5 -0.00339 0.00000 -0.00095
F6 -0.00469 -0.00001 -0.00235
F7 -0.00405 -0.00001 0.00054
F8 -0.00549 0.00000 0.00103
F9 -0.00540 0.00000 0.00115
F10 -0.00062 -0.00064 -0.01042
F11 -0.01583 0.00042 -0.00273
F12 -0.00355 0.00000 -0.00051
F13 -0.00352 0.00000 0.00077
F14 -0.00414 0.00001 0.00099
Mg1 0.00909 0.00000 0.00038
Mg2 0.00894 0.00000 -0.00046
Mg3 0.00867 0.00000 -0.00100
Mg4 0.00907 0.00000 0.00007
Mg5 0.00661 -0.00001 0.00446
Zn1 0.00686 -0.00001 0.00342
Zn2 -0.05519 -0.00029 -0.04586
Zn3 -0.03694 0.00306 -0.00364
Zn4 -0.00242 -0.00004 -0.00572

F1 moved by -0.00006 0.00000 0.01500
O1 -0.01674 0.00000 0.04340
O2 0.00696 0.00000 -0.00179
F1 -0.06688 0.00000 -0.12017
F2 -0.00005 0.00000 -0.00005
F3 0.00080 0.00000 0.00083
F4 0.00042 -0.00001 0.00006
F5 0.00270 0.00000 0.00033
F6 0.00073 0.00000 -0.00044
F7 0.00262 0.00000 -0.00113
F8 0.00052 0.00000 -0.00018
F9 0.00062 0.00000 -0.00012
F10 0.00714 0.00000 0.02040
F11 0.00834 0.00000 -0.00348
F12 0.00256 0.00000 0.00076
F13 0.00255 0.00000 -0.00044
F14 0.00237 0.00000 -0.00048
Mg1 -0.00303 0.00000 0.00007
Mg2 -0.00318 0.00000 -0.00031
Mg3 -0.00320 0.00000 -0.00045
Mg4 -0.00306 0.00000 0.00023
Mg5 -0.00432 0.00000 0.00100
Zn1 -0.00392 0.00000 -0.00047
Zn2 0.03283 0.00000 0.03019
Zn3 0.03063 0.00000 0.02966
Zn4 0.00259 0.00000 0.00260

F1 moved by 0.00006 0.00000 -0.01500
O1 0.01757 0.00000 -0.04485
O2 -0.00640 0.00000 0.00070
F1 0.06953 0.00000 0.12257
F2 0.00027 0.00000 0.00005
F3 -0.00225 0.00000 -0.00002
F4 -0.00287 -0.00001 -0.00063
F5 -0.00060 0.00000 -0.00036
F6 -0.00237 0.00000 -0.00129
F7 -0.00101 0.00000 -0.00024
F8 -0.00275 0.00000 0.00048
F9 -0.00267 0.00000 0.00056
F10 -0.00833 0.00000 -0.02107
F11 -0.00739 0.00000 0.00314
F12 -0.00076 0.00000 0.00007
F13 -0.00076 0.00000 0.00022
F14 -0.00111 0.00000 0.00030
Mg1 0.00357 0.00000 0.00024
Mg2 0.00340 0.00000 -0.00031
Mg3 0.00325 0.00000 -0.00076
Mg4 0.00354 0.00000 0.00013
Mg5 0.00228 0.00000 0.00092
Zn1 0.00200 0.00000 0.00165
Zn2 -0.03906 0.00000 -0.03202
Zn3 -0.02521 0.00000 -0.02628
Zn4 -0.00189 0.00000 -0.00319

F2 moved by 0.01495 -0.00120 0.00001
O1 0.02116 0.00012 -0.00063
O2 -0.01732 -0.00147 -0.00658
F1 0.00073 0.00001 0.00059
F2 -0.11545 0.00454 0.06577
F3 0.02414 -0.00093 0.00691
F4 0.00332 -0.00001 0.00068
F5 0.00554 0.00000 0.00093
F6 0.00367 0.00000 0.00022
F7 -0.00046 0.00059 -0.00756
F8 0.00401 -0.00001 -0.00109
F9 0.00349 0.00000 -0.00068
F10 0.00435 0.00001 -0.00055
F11 0.00535 0.00000 -0.00058
F12 0.00463 0.00001 0.00226
F13 0.00534 0.00000 -0.00108
F14 0.00511 0.00000 -0.00104
Mg1 -0.00873 0.00000 0.00046
Mg2 -0.00887 0.00000 -0.00051
Mg3 -0.00810 0.00001 -0.00603
Mg4 -0.00877 0.00000 0.00028
Mg5 -0.01037 0.00000 0.00111
Zn1 0.04147 -0.00324 -0.00696
Zn2 0.00153 0.00004 -0.00521
Zn3 -0.00623 0.00001 0.00372
Zn4 0.05045 0.00031 -0.04442

F2 moved by -0.01495 0.00120 -0.00001
O1 -0.01929 -0.00011 -0.00076
O2 0.01752 0.00142 0.00532
F1 -0.00036 -0.00001 0.00090
F2 0.11387 -0.00497 -0.06304
F3 -0.02622 0.00100 -0.00617
F4 -0.00576 -0.00001 -0.00125
F5 -0.00344 0.00000 -0.00096
F6 -0.00533 0.00000 -0.00194
F7 0.00203 -0.00063 0.00638
F8 -0.00625 0.00001 0.00139
F9 -0.00554 0.00000 0.00112
F10 -0.00613 0.00000 -0.00039
F11 -0.00430 0.00000 0.00031
F12 -0.00282 -0.00001 -0.00144
F13 -0.00355 0.00000 0.00086
F14 -0.00384 0.00000 0.00086
Mg1 0.00927 0.00000 -0.00016
Mg2 0.00909 0.00000 -0.00010
Mg3 0.00813 -0.00001 0.00488
Mg4 0.00925 0.00000 0.00008
Mg5 0.00835 0.00000 0.00074
Zn1 -0.04328 0.00356 0.00862
Zn2 -0.00403 -0.00004 0.00600
Zn3 0.01046 -0.00001 -0.00185
Zn4 -0.04784 -0.00021 0.04060

F2 moved by -0.00006 0.00000 0.01500
O1 -0.00636 0.00000 -0.00222
O2 0.01880 0.00000 0.04486
F1 0.00057 0.00000 0.00072
F2 0.06406 0.00000 -0.11794
F3 -0.00455 0.00000 -0.00865
F4 -0.00265 -0.00001 -0.00058
F5 -0.00039 0.00000 -0.00031
F6 -0.00227 0.00000 -0.00120
F7 -0.00581 0.00000 0.02226
F8 -0.00242 0.00000 0.00045
F9 -0.00247 0.00000 0.00051
F10 -0.00261 0.00000 -0.00042
F11 -0.00100 0.00000 0.00003
F12 -0.00080 0.00000 -0.00013
F13 -0.00055 0.00000 0.00017
F14 -0.00080 0.00000 0.00021
Mg1 0.00313 0.00000 0.00030
Mg2 0.00298 0.00000 -0.00024
Mg3 -0.00006 0.00000 -0.00147
Mg4 0.00312 0.00000 0.00013
Mg5 0.00198 0.00000 0.00085
Zn1 -0.02930 0.00000 0.02927
Zn2 -0.00403 0.00000 0.00350
Zn3 0.00481 0.00000 -0.00016
Zn4 -0.03339 0.00000 0.03010

F2 moved by 0.00006 0.00000 -0.01500
O1 0.00755 0.00000 0.00091
O2 -0.01785 0.00000 -0.04606
F1 -0.00012 0.00000 0.00082
F2 -0.06616 0.00000 0.11915
F3 0.00334 0.00000 0.00953
F4 0.00021 -0.00001 0.00001
F5 0.00249 0.00000 0.00028
F6 0.00061 0.00000 -0.00052
F7 0.00683 0.00000 -0.02336
F8 0.00021 0.00000 -0.00016
F9 0.00042 0.00000 -0.00007
F10 0.00082 0.00000 -0.00052
F11 0.00206 0.00000 -0.00029
F12 0.00258 0.00000 0.00098
F13 0.00235 0.00000 -0.00039
F14 0.00206 0.00000 -0.00040
Mg1 -0.00260 0.00000 0.00002
Mg2 -0.00277 0.00000 -0.00037
Mg3 0.00012 0.00000 0.00013
Mg4 -0.00265 0.00000 0.00023
Mg5 -0.00401 0.00000 0.00100
Zn1 0.02615 0.00000 -0.02668
Zn2 0.00132 0.00000 -0.00255
Zn3 -0.00060 0.00000 0.00196
Zn4 0.03761 0.00000 -0.03366

F3 moved by 0.01495 -0.00120 0.00001
O1 0.00704 0.00001 -0.00071
O2 0.00099 0.00001 -0.00093
F1 0.00430 0.00000 0.00229
F2 0.02568 -0.00101 -0.00387
F3 -0.13786 0.00741 -0.06775
F4 0.00471 -0.00001 0.00112
F5 0.00652 0.00000 0.00118
F6 0.00465 0.00000 0.00048
F7 -0.01928 -0.00103 0.00997
F8 0.01766 -0.00074 -0.00535
F9 0.00452 0.00000 -0.00090
F10 0.00477 0.00000 -0.00043
F11 0.00673 0.00000 -0.00056
F12 0.00805 0.00022 0.01972
F13 0.00589 0.00000 -0.00185
F14 0.00612 0.00000 -0.00126
Mg1 -0.00973 0.00000 0.00418
Mg2 -0.01088 0.00000 -0.00051
Mg3 0.06021 -0.00479 0.01298
Mg4 -0.01076 0.00000 0.00001
Mg5 -0.01241 0.00000 0.00095
Zn1 0.05482 -0.00007 0.02690
Zn2 -0.00754 0.00000 -0.00016
Zn3 -0.00796 0.00000 0.00140
Zn4 -0.00621 -0.00001 0.00309

F3 moved by -0.01495 0.00120 -0.00001
O1 -0.00577 0.00000 -0.00065
O2 -0.00057 -0.00001 -0.00020
F1 -0.00388 0.00000 -0.00078
F2 -0.02470 0.00092 0.00381
F3 0.13442 -0.00796 0.06694
F4 -0.00716 0.00000 -0.00170
F5 -0.00441 0.00000 -0.00121
F6 -0.00631 0.00000 -0.00220
F7 0.02063 0.00100 -0.01115
F8 -0.02037 0.00080 0.00578
F9 -0.00657 0.00000 0.00134
F10 -0.00656 0.00000 -0.00051
F11 -0.00567 0.00000 0.00029
F12 -0.00640 -0.00023 -0.01937
F13 -0.00409 -0.00001 0.00164
F14 -0.00486 0.00000 0.00108
Mg1 0.01024 0.00001 -0.00393
Mg2 0.01110 0.00000 -0.00010
Mg3 -0.06047 0.00532 -0.01514
Mg4 0.01124 0.00000 0.00036
Mg5 0.01039 0.00000 0.00090
Zn1 -0.05414 0.00014 -0.02293
Zn2 0.00483 0.00000 0.00101
Zn3 0.01218 0.00000 0.00042
Zn4 0.00690 0.00001 -0.00370

F3 moved by -0.00006 0.00000 0.01500
O1 0.00251 0.00000 -0.00065
O2 -0.00105 0.00000 -0.00113
F1 0.00135 0.00000 0.00119
F2 0.00653 0.00000 -0.00912
F3 -0.06813 0.00000 -0.10414
F4 -0.00004 -0.00001 -0.00013
F5 0.00265 0.00000 0.00027
F6 0.00072 0.00000 -0.00048
F7 -0.01141 0.00000 0.03888
F8 -0.00589 0.00000 -0.00279
F9 0.00051 0.00000 -0.00008
F10 0.00072 0.00000 -0.00046
F11 0.00229 0.00000 -0.00025
F12 0.01988 0.00000 0.02457
F13 0.00297 0.00000 -0.00007
F14 0.00219 0.00000 -0.00042
Mg1 -0.00066 0.00000 -0.00316
Mg2 -0.00301 0.00000 -0.00040
Mg3 0.02659 0.00000 0.03118
Mg4 -0.00288 0.00000 0.00053
Mg5 -0.00425 0.00000 0.00093
Zn1 0.03304 0.00000 0.02386
Zn2 -0.00314 0.00000 0.00019
Zn3 -0.00075 0.00000 0.00107
Zn4 -0.00073 0.00000 0.00060

F3 moved by 0.00006 0.00000 -0.01500
O1 -0.00125 0.00000 -0.00072
O2 0.00155 0.00000 -0.00004
F1 -0.00092 0.00000 0.00034
F2 -0.00641 0.00000 0.00899
F3 0.06587 0.00000 0.10456
F4 -0.00238 -0.00001 -0.00044
F5 -0.00054 0.00000 -0.00030
F6 -0.00237 0.00000 -0.00124
F7 0.01318 0.00000 -0.04013
F8 0.00387 0.00000 0.00297
F9 -0.00255 0.00000 0.00051
F10 -0.00249 0.00000 -0.00048
F11 -0.00122 0.00000 -0.00001
F12 -0.01882 0.00000 -0.02414
F13 -0.00118 0.00000 -0.00017
F14 -0.00092 0.00000 0.00023
Mg1 0.00119 0.00000 0.00358
Mg2 0.00321 0.00000 -0.00022
Mg3 -0.02761 0.00000 -0.03325
Mg4 0.00334 0.00000 -0.00018
Mg5 0.00220 0.00000 0.00091
Zn1 -0.03254 0.00000 -0.02091
Zn2 0.00042 0.00000 0.00068
Zn3 0.00495 0.00000 0.00075
Zn4 0.00141 0.00000 -0.00130

F4 moved by 0.01495 -0.00120 0.00001
O1 0.00637 0.00000 -0.00073
O2 0.00600 0.00000 -0.00047
F1 0.00461 0.00000 0.00242
F2 0.00467 0.00000 -0.00141
F3 0.00521 -0.00001 0.00159
F4 -0.13135 0.00679 -0.06920
F5 0.00980 0.00022 0.01923
F6 0.00497 -0.00001 0.00068
F7 0.00576 0.00000 -0.00195
F8 0.01630 -0.00073 0.00585
F9 0.01534 -0.00064 -0.00493
F10 0.00473 0.00000 -0.00040
F11 0.00670 0.00000 -0.00050
F12 0.00324 0.00001 0.00038
F13 -0.01690 -0.00108 0.00462
F14 0.00569 0.00001 -0.00181
Mg1 0.05169 -0.00033 0.02382
Mg2 -0.00979 -0.00001 0.00299
Mg3 -0.01032 0.00000 0.00262
Mg4 0.06128 -0.00422 0.01551
Mg5 -0.01235 0.00000 0.00065
Zn1 -0.01061 0.00000 -0.00020
Zn2 -0.00745 0.00000 0.00080
Zn3 -0.00790 0.00000 0.00118
Zn4 -0.00572 0.00000 -0.00072

F4 moved by -0.01495 0.00120 -0.00001
O1 -0.00512 0.00000 -0.00063
O2 -0.00548 0.00000 -0.00065
F1 -0.00419 0.00000 -0.00090
F2 -0.00441 0.00000 0.00141
F3 -0.00665 0.00001 -0.00078
F4 0.12764 -0.00735 0.06725
F5 -0.00789 -0.00022 -0.01976
F6 -0.00663 0.00001 -0.00240
F7 -0.00416 0.00000 0.00058
F8 -0.01808 0.00068 -0.00536
F9 -0.01780 0.00069 0.00548
F10 -0.00651 0.00000 -0.00053
F11 -0.00564 0.00000 0.00023
F12 -0.00147 0.00000 0.00043
F13 0.01849 0.00106 -0.00478
F14 -0.00442 -0.00001 0.00163
Mg1 -0.04901 0.00039 -0.02099
Mg2 0.00998 0.00000 -0.00365
Mg3 0.01038 0.00000 -0.00380
Mg4 -0.06128 0.00474 -0.01616
Mg5 0.01032 0.00000 0.00120
Zn1 0.00868 0.00000 0.00140
Zn2 0.00474 0.00000 0.00007
Zn3 0.01212 0.00000 0.00064
Zn4 0.00641 0.00000 0.00005

F4 moved by -0.00006 0.00000 0.01500
O1 0.00181 0.00000 -0.00069
O2 0.00143 0.00000 -0.00054
F1 0.00112 0.00000 0.00110
F2 0.00108 0.00000 -0.00029
F3 0.00067 0.00000 0.00057
F4 -0.06977 0.00000 -0.11466
F5 0.02023 0.00000 0.02149
F6 -0.00012 0.00000 -0.00075
F7 0.00173 0.00000 -0.00090
F8 0.00433 0.00000 -0.00221
F9 -0.00627 0.00000 -0.00205
F10 0.00023 0.00000 -0.00047
F11 0.00185 0.00000 -0.00027
F12 0.00080 0.00000 0.00188
F13 -0.00417 0.00000 0.03811
F14 0.00233 0.00000 0.00010
Mg1 0.03030 0.00000 0.02729
Mg2 0.00005 0.00000 -0.00405
Mg3 -0.00136 0.00000 0.00085
Mg4 0.02351 0.00000 0.03279
Mg5 -0.00336 0.00000 0.00127
Zn1 -0.00295 0.00000 0.00035
Zn2 -0.00261 0.00000 0.00050
Zn3 0.00005 0.00000 0.00099
Zn4 -0.00090 0.00000 -0.00041

F4 moved by 0.00006 0.00000 -0.01500
O1 -0.00055 0.00000 -0.00067
O2 -0.00091 0.00000 -0.00058
F1 -0.00070 0.00000 0.00042
F2 -0.00082 0.00000 0.00028
F3 -0.00211 0.00000 0.00026
F4 0.06605 0.00000 0.11290
F5 -0.01877 0.00000 -0.02184
F6 -0.00152 0.00000 -0.00096
F7 -0.00011 0.00000 -0.00047
F8 -0.00665 0.00000 0.00240
F9 0.00438 0.00000 0.00238
F10 -0.00202 0.00000 -0.00047
F11 -0.00079 0.00000 0.00001
F12 0.00107 0.00000 -0.00103
F13 0.00619 0.00000 -0.03829
F14 -0.00107 0.00000 -0.00030
Mg1 -0.02718 0.00000 -0.02468
Mg2 0.00017 0.00000 0.00353
Mg3 0.00140 0.00000 -0.00211
Mg4 -0.02404 0.00000 -0.03313
Mg5 0.00133 0.00000 0.00057
Zn1 0.00102 0.00000 0.00085
Zn2 -0.00011 0.00000 0.00036
Zn3 0.00416 0.00000 0.00083
Zn4 0.00159 0.00000 -0.00026

F5 moved by 0.01495 -0.00120 0.00001
O1 0.00635 0.00000 -0.00073
O2 0.00603 0.00000 -0.00047
F1 0.00465 0.00000 0.00242
F2 0.00462 0.00000 -0.00142
F3 0.00474 0.00000 0.00202
F4 0.00772 0.00022 0.01944
F5 -0.12805 0.00739 -0.06746
F6 0.00149 0.00000 -0.00063
F7 0.00609 0.00000 -0.00210
F8 0.00395 0.00001 -0.00153
F9 -0.01860 -0.00106 0.00484
F10 0.00447 0.00000 -0.00053
F11 0.00713 0.00000 -0.00107
F12 0.00674 0.00000 0.00182
F13 0.01776 -0.00070 -0.00542
F14 0.01786 -0.00069 0.00532
Mg1 -0.00964 0.00000 0.00348
Mg2 0.04929 -0.00039 0.02063
Mg3 -0.01076 0.00000 -0.00071
Mg4 0.06180 -0.00477 0.01659
Mg5 -0.01196 0.00000 0.00403
Zn1 -0.01056 0.00000 0.00007
Zn2 -0.00745 0.00000 0.00078
Zn3 -0.00793 0.00000 0.00135
Zn4 -0.00571 0.00000 -0.00074

F5 moved by -0.01495 0.00120 -0.00001
O1 -0.00510 0.00000 -0.00063
O2 -0.00552 0.00000 -0.00065
F1 -0.00423 0.00000 -0.00091
F2 -0.00437 0.00000 0.00142
F3 -0.00619 0.00000 -0.00120
F4 -0.00997 -0.00022 -0.01952
F5 0.13143 -0.00683 0.06880
F6 -0.00312 -0.00001 -0.00107
F7 -0.00448 0.00000 0.00073
F8 -0.00618 0.00000 0.00182
F9 0.01674 0.00108 -0.00447
F10 -0.00626 0.00000 -0.00041
F11 -0.00608 0.00001 0.00081
F12 -0.00494 0.00001 -0.00099
F13 -0.01556 0.00064 0.00508
F14 -0.01704 0.00075 -0.00569
Mg1 0.01021 0.00000 -0.00313
Mg2 -0.05122 0.00033 -0.02377
Mg3 0.01082 0.00000 -0.00051
Mg4 -0.06084 0.00423 -0.01522
Mg5 0.00993 0.00000 -0.00223
Zn1 0.00865 0.00000 0.00113
Zn2 0.00475 0.00000 0.00008
Zn3 0.01216 0.00000 0.00046
Zn4 0.00641 0.00000 0.00007

F5 moved by -0.00006 0.00000 0.01500
O1 0.00179 0.00000 -0.00069
O2 0.00143 0.00000 -0.00054
F1 0.00113 0.00000 0.00110
F2 0.00105 0.00000 -0.00029
F3 0.00045 0.00000 0.00069
F4 0.01862 -0.00001 0.02153
F5 -0.06613 0.00000 -0.11294
F6 -0.00094 0.00000 0.00062
F7 0.00185 0.00000 -0.00096
F8 0.00059 0.00000 0.00038
F9 -0.00633 0.00000 0.03834
F10 0.00013 0.00000 -0.00052
F11 0.00204 0.00000 -0.00046
F12 0.00160 0.00000 0.00047
F13 -0.00456 0.00000 -0.00228
F14 0.00619 0.00000 -0.00244
Mg1 0.00023 0.00000 -0.00369
Mg2 0.02735 0.00000 0.02427
Mg3 -0.00219 0.00000 -0.00023
Mg4 0.02459 0.00000 0.03363
Mg5 -0.00249 0.00000 0.00240
Zn1 -0.00293 0.00000 0.00046
Zn2 -0.00260 0.00000 0.00050
Zn3 0.00005 0.00000 0.00105
Zn4 -0.00089 0.00000 -0.00041

F5 moved by 0.00006 0.00000 -0.01500
O1 -0.00055 0.00000 -0.00067
O2 -0.00093 0.00000 -0.00058
F1 -0.00071 0.00000 0.00042
F2 -0.00080 0.00000 0.00029
F3 -0.00190 0.00000 0.00012
F4 -0.02041 -0.00001 -0.02180
F5 0.06949 0.00000 0.11407
F6 -0.00078 0.00000 -0.00237
F7 -0.00024 0.00000 -0.00041
F8 -0.00281 0.00000 -0.00007
F9 0.00405 0.00000 -0.03794
F10 -0.00193 0.00000 -0.00042
F11 -0.00098 0.00000 0.00019
F12 0.00018 0.00000 0.00035
F13 0.00619 0.00000 0.00216
F14 -0.00482 0.00000 0.00236
Mg1 0.00031 0.00000 0.00391
Mg2 -0.02970 0.00000 -0.02717
Mg3 0.00226 0.00000 -0.00098
Mg4 -0.02309 0.00000 -0.03256
Mg5 0.00047 0.00000 -0.00051
Zn1 0.00102 0.00000 0.00074
Zn2 -0.00010 0.00000 0.00037
Zn3 0.00418 0.00000 0.00077
Zn4 0.00159 0.00000 -0.00025

F6 moved by 0.01495 -0.00120 0.00001
O1 0.00665 0.00000 -0.00077
O2 0.00595 0.00000 -0.00047
F1 0.00407 0.00000 0.00232
F2 0.00463 0.00000 -0.00142
F3 0.00476 0.00000 0.00197
F4 0.00459 -0.00001 0.00043
F5 0.00335 0.00001 -0.00009
F6 -0.12384 0.00607 -0.07322
F7 0.00603 0.00000 -0.00208
F8 0.00437 0.00000 -0.00093
F9 0.01538 -0.00067 0.00512
F10 0.01025 -0.00026 0.00192
F11 0.00960 0.00026 0.01997
F12 0.00635 0.00000 0.00159
F13 0.00608 0.00000 -0.00105
F14 -0.01647 -0.00105 0.00495
Mg1 -0.01069 0.00000 -0.00033
Mg2 0.05324 -0.00035 0.02409
Mg3 -0.01074 0.00000 -0.00041
Mg4 -0.01018 0.00000 0.00334
Mg5 0.05771 -0.00400 0.01598
Zn1 -0.01051 0.00000 0.00007
Zn2 -0.00736 0.00000 0.00106
Zn3 -0.00753 0.00000 -0.00123
Zn4 -0.00567 0.00000 -0.00081

F6 moved by -0.01495 0.00120 -0.00001
O1 -0.00540 0.00001 -0.00059
O2 -0.00543 0.00000 -0.00065
F1 -0.00364 -0.00001 -0.00080
F2 -0.00437 0.00000 0.00141
F3 -0.00620 0.00000 -0.00116
F4 -0.00702 0.00000 -0.00101
F5 -0.00127 0.00000 0.00004
F6 0.12040 -0.00655 0.07008
F7 -0.00442 0.00000 0.00071
F8 -0.00659 0.00000 0.00122
F9 -0.01703 0.00062 -0.00452
F10 -0.01223 0.00029 -0.00291
F11 -0.00870 -0.00027 -0.02077
F12 -0.00455 0.00000 -0.00077
F13 -0.00429 0.00000 0.00083
F14 0.01754 0.00104 -0.00508
Mg1 0.01122 0.00000 0.00063
Mg2 -0.05069 0.00040 -0.02207
Mg3 0.01078 0.00000 -0.00080
Mg4 0.01067 0.00000 -0.00294
Mg5 -0.06008 0.00448 -0.01504
Zn1 0.00859 0.00000 0.00113
Zn2 0.00464 0.00000 -0.00019
Zn3 0.01172 0.00000 0.00309
Zn4 0.00636 0.00000 0.00014

F6 moved by -0.00006 0.00000 0.01500
O1 0.00178 0.00000 -0.00068
O2 0.00168 0.00000 -0.00054
F1 0.00168 0.00000 0.00118
F2 0.00120 0.00000 -0.00034
F3 0.00061 0.00000 0.00079
F4 0.00030 -0.00001 -0.00018
F5 0.00130 0.00000 0.00149
F6 -0.07273 0.00000 -0.11848
F7 0.00208 0.00000 -0.00102
F8 0.00023 0.00000 -0.00011
F9 0.00395 0.00000 -0.00219
F10 -0.00153 0.00000 -0.00307
F11 0.02120 0.00000 0.01959
F12 0.00222 0.00000 0.00070
F13 0.00208 0.00000 -0.00031
F14 -0.00362 0.00000 0.03696
Mg1 -0.00239 0.00000 -0.00002
Mg2 0.02985 0.00000 0.02647
Mg3 -0.00259 0.00000 -0.00055
Mg4 -0.00161 0.00000 0.00149
Mg5 0.02304 0.00000 0.03516
Zn1 -0.00328 0.00000 0.00046
Zn2 -0.00285 0.00000 0.00034
Zn3 -0.00147 0.00000 0.00326
Zn4 -0.00112 0.00000 -0.00039

F6 moved by 0.00006 0.00000 -0.01500
O1 -0.00052 0.00000 -0.00068
O2 -0.00116 0.00000 -0.00058
F1 -0.00128 0.00000 0.00034
F2 -0.00094 0.00000 0.00033
F3 -0.00205 0.00000 0.00003
F4 -0.00274 -0.00001 -0.00039
F5 0.00087 0.00000 -0.00150
F6 0.07000 0.00000 0.11585
F7 -0.00046 0.00000 -0.00035
F8 -0.00245 0.00000 0.00040
F9 -0.00611 0.00000 0.00253
F10 -0.00013 0.00000 0.00217
F11 -0.02087 0.00000 -0.02014
F12 -0.00041 0.00000 0.00013
F13 -0.00028 0.00000 0.00008
F14 0.00511 0.00000 -0.03706
Mg1 0.00292 0.00000 0.00033
Mg2 -0.02708 0.00000 -0.02495
Mg3 0.00263 0.00000 -0.00066
Mg4 0.00208 0.00000 -0.00117
Mg5 -0.02614 0.00000 -0.03419
Zn1 0.00135 0.00000 0.00074
Zn2 0.00014 0.00000 0.00054
Zn3 0.00570 0.00000 -0.00152
Zn4 0.00181 0.00000 -0.00028

F7 moved by 0.01495 -0.00120 0.00001
O1 0.00500 -0.00002 -0.00071
O2 0.01802 -0.00051 0.00066
F1 0.00505 0.00000 0.00259
F2 -0.00113 0.00062 -0.00636
F3 -0.02054 -0.00101 -0.01185
F4 0.00374 -0.00001 0.00065
F5 0.00633 0.00000 0.00105
F6 0.00439 0.00000 0.00042
F7 -0.10780 0.00603 0.06165
F8 0.00097 0.00000 0.00013
F9 0.00421 0.00000 -0.00082
F10 0.00436 0.00000 -0.00039
F11 0.00650 0.00000 -0.00051
F12 0.01630 -0.00054 -0.00387
F13 0.00651 -0.00001 -0.00076
F14 0.00588 0.00000 -0.00121
Mg1 -0.00973 0.00000 -0.00307
Mg2 -0.01037 0.00000 -0.00054
Mg3 0.04429 -0.00037 -0.01540
Mg4 -0.01029 0.00000 0.00058
Mg5 -0.01187 0.00000 0.00091
Zn1 0.05467 -0.00417 -0.02040
Zn2 -0.00681 -0.00002 0.00265
Zn3 -0.00739 0.00000 0.00081
Zn4 -0.00027 -0.00001 -0.00619

F7 moved by -0.01495 0.00120 -0.00001
O1 -0.00377 0.00002 -0.00065
O2 -0.01722 0.00048 -0.00181
F1 -0.00463 -0.00001 -0.00107
F2 0.00136 -0.00059 0.00623
F3 0.01935 0.00102 0.01277
F4 -0.00618 -0.00001 -0.00122
F5 -0.00423 0.00000 -0.00108
F6 -0.00605 0.00000 -0.00215
F7 0.11146 -0.00555 -0.06449
F8 -0.00317 0.00000 0.00015
F9 -0.00627 0.00000 0.00126
F10 -0.00616 0.00000 -0.00055
F11 -0.00545 0.00000 0.00025
F12 -0.01489 0.00059 0.00485
F13 -0.00473 0.00000 0.00054
F14 -0.00462 0.00000 0.00102
Mg1 0.01027 0.00000 0.00342
Mg2 0.01061 0.00000 -0.00007
Mg3 -0.04660 0.00032 0.01657
Mg4 0.01079 0.00000 -0.00022
Mg5 0.00987 0.00000 0.00094
Zn1 -0.05655 0.00367 0.02058
Zn2 0.00411 0.00002 -0.00176
Zn3 0.01162 0.00000 0.00101
Zn4 0.00107 0.00002 0.00547

F7 moved by -0.00006 0.00000 0.01500
O1 -0.00091 0.00000 -0.00100
O2 -0.00453 0.00000 -0.00450
F1 -0.00104 0.00000 0.00030
F2 -0.00658 0.00000 0.02268
F3 0.00980 0.00000 0.04005
F4 -0.00251 -0.00001 -0.00052
F5 -0.00039 0.00000 -0.00030
F6 -0.00225 0.00000 -0.00121
F7 0.06493 0.00000 -0.10329
F8 -0.00142 0.00000 0.00127
F9 -0.00245 0.00000 0.00050
F10 -0.00234 0.00000 -0.00049
F11 -0.00109 0.00000 -0.00002
F12 -0.00376 0.00000 -0.00108
F13 -0.00073 0.00000 0.00001
F14 -0.00080 0.00000 0.00021
Mg1 0.00247 0.00000 0.00151
Mg2 0.00297 0.00000 -0.00024
Mg3 -0.02491 0.00000 0.01835
Mg4 0.00311 0.00000 0.00002
Mg5 0.00195 0.00000 0.00092
Zn1 -0.03138 0.00000 0.02607
Zn2 -0.00004 0.00000 0.00023
Zn3 0.00467 0.00000 0.00086
Zn4 -0.00275 0.00000 -0.00036

F7 moved by 0.00006 0.00000 -0.01500
O1 0.00218 0.00000 -0.00036
O2 0.00489 0.00000 0.00336
F1 0.00144 0.00000 0.00121
F2 0.00742 0.00000 -0.02293
F3 -0.01151 0.00000 -0.03913
F4 0.00006 -0.00001 -0.00006
F5 0.00249 0.00000 0.00027
F6 0.00059 0.00000 -0.00051
F7 -0.06252 0.00000 0.10110
F8 -0.00086 0.00000 -0.00095
F9 0.00039 0.00000 -0.00006
F10 0.00055 0.00000 -0.00046
F11 0.00214 0.00000 -0.00024
F12 0.00565 0.00000 0.00182
F13 0.00252 0.00000 -0.00023
F14 0.00206 0.00000 -0.00039
Mg1 -0.00192 0.00000 -0.00124
Mg2 -0.00273 0.00000 -0.00038
Mg3 0.02282 0.00000 -0.01789
Mg4 -0.00262 0.00000 0.00034
Mg5 -0.00396 0.00000 0.00092
Zn1 0.03067 0.00000 -0.02557
Zn2 -0.00267 0.00000 0.00060
Zn3 -0.00044 0.00000 0.00096
Zn4 0.00336 0.00000 -0.00018

F8 moved by 0.01495 -0.00120 0.00001
O1 0.00641 0.00000 -0.00073
O2 0.00568 0.00000 -0.00048
F1 0.00458 0.00000 0.00241
F2 0.00526 -0.00001 -0.00130
F3 0.01854 -0.00080 -0.00448
F4 0.01576 -0.00068 0.00519
F5 0.00612 0.00001 0.00169
F6 0.00465 0.00000 0.00049
F7 0.00286 0.00000 -0.00095
F8 -0.13511 0.00701 0.06951
F9 0.00482 -0.00001 -0.00110
F10 0.00471 0.00000 -0.00041
F11 0.00673 0.00000 -0.00054
F12 -0.01648 -0.00105 -0.00447
F13 0.00957 0.00021 -0.01931
F14 0.00608 0.00000 -0.00130
Mg1 0.06153 -0.00434 -0.01538
Mg2 -0.01082 0.00000 -0.00025
Mg3 0.05277 -0.00033 -0.02458
Mg4 -0.00966 -0.00001 -0.00327
Mg5 -0.01237 0.00000 0.00091
Zn1 -0.01051 0.00000 -0.00314
Zn2 -0.00746 0.00000 0.00072
Zn3 -0.00790 0.00000 0.00121
Zn4 -0.00578 0.00000 -0.00044

F8 moved by -0.01495 0.00120 -0.00001
O1 -0.00516 0.00000 -0.00063
O2 -0.00517 0.00000 -0.00065
F1 -0.00416 0.00000 -0.00089
F2 -0.00499 0.00001 0.00129
F3 -0.01950 0.00074 0.00511
F4 -0.01863 0.00073 -0.00590
F5 -0.00401 0.00000 -0.00173
F6 -0.00631 0.00000 -0.00221
F7 -0.00128 0.00000 -0.00041
F8 0.13141 -0.00757 -0.06773
F9 -0.00688 0.00001 0.00154
F10 -0.00649 0.00000 -0.00052
F11 -0.00567 0.00000 0.00028
F12 0.01808 0.00104 0.00523
F13 -0.00797 -0.00023 0.01959
F14 -0.00481 0.00000 0.00111
Mg1 -0.06144 0.00488 0.01669
Mg2 0.01104 0.00000 -0.00036
Mg3 -0.05043 0.00039 0.02075
Mg4 0.01011 0.00000 0.00368
Mg5 0.01034 0.00000 0.00093
Zn1 0.00859 0.00000 0.00429
Zn2 0.00474 0.00000 0.00014
Zn3 0.01211 0.00000 0.00061
Zn4 0.00647 0.00000 -0.00023

F8 moved by -0.00006 0.00000 0.01500
O1 -0.00058 0.00000 -0.00067
O2 -0.00078 0.00000 -0.00058
F1 -0.00069 0.00000 0.00042
F2 -0.00114 0.00000 0.00030
F3 -0.00644 0.00000 -0.00242
F4 0.00442 -0.00001 -0.00254
F5 -0.00065 0.00000 0.00020
F6 -0.00192 0.00000 -0.00112
F7 0.00082 0.00000 0.00041
F8 0.06767 0.00000 -0.11203
F9 -0.00173 0.00000 0.00025
F10 -0.00205 0.00000 -0.00048
F11 -0.00075 0.00000 -0.00004
F12 0.00597 0.00000 0.03771
F13 -0.01917 0.00000 0.02212
F14 -0.00054 0.00000 0.00010
Mg1 -0.02476 0.00000 0.03420
Mg2 0.00237 0.00000 0.00008
Mg3 -0.02779 0.00000 0.02389
Mg4 0.00029 0.00000 -0.00367
Mg5 0.00133 0.00000 0.00089
Zn1 0.00042 0.00000 0.00214
Zn2 -0.00010 0.00000 0.00039
Zn3 0.00418 0.00000 0.00084
Zn4 0.00162 0.00000 -0.00040

F8 moved by 0.00006 0.00000 -0.01500
O1 0.00184 0.00000 -0.00069
O2 0.00130 0.00000 -0.00054
F1 0.00111 0.00000 0.00110
F2 0.00139 0.00000 -0.00031
F3 0.00487 0.00000 0.00335
F4 -0.00669 -0.00001 0.00208
F5 0.00274 0.00000 -0.00022
F6 0.00027 0.00000 -0.00060
F7 0.00085 0.00000 -0.00181
F8 -0.07111 0.00000 0.11335
F9 -0.00031 0.00000 0.00018
F10 0.00027 0.00000 -0.00046
F11 0.00182 0.00000 -0.00022
F12 -0.00394 0.00000 -0.03691
F13 0.02030 0.00000 -0.02202
F14 0.00181 0.00000 -0.00029
Mg1 0.02425 0.00000 -0.03316
Mg2 -0.00216 0.00000 -0.00069
Mg3 0.03043 0.00000 -0.02731
Mg4 0.00019 0.00000 0.00394
Mg5 -0.00337 0.00000 0.00095
Zn1 -0.00235 0.00000 -0.00089
Zn2 -0.00262 0.00000 0.00048
Zn3 0.00003 0.00000 0.00098
Zn4 -0.00093 0.00000 -0.00028

F9 moved by 0.01495 -0.00120 0.00001
O1 0.00640 0.00000 -0.00073
O2 0.00603 0.00000 -0.00047
F1 0.00458 0.00000 0.00241
F2 0.00464 0.00000 -0.00143
F3 0.00482 0.00000 0.00196
F4 0.01556 -0.00069 -0.00562
F5 -0.01671 -0.00108 -0.00527
F6 0.01518 -0.00062 0.00416
F7 0.00605 0.00000 -0.00208
F8 0.00474 -0.00001 -0.00053
F9 -0.12996 0.00662 0.06845
F10 0.00501 0.00000 -0.00028
F11 0.00625 0.00001 0.00014
F12 0.00612 0.00000 0.00146
F13 0.00326 0.00000 0.00008
F14 0.00905 0.00021 -0.01938
Mg1 -0.01022 0.00000 -0.00311
Mg2 0.06104 -0.00410 -0.01483
Mg3 -0.01084 0.00000 -0.00019
Mg4 0.05180 -0.00034 -0.02298
Mg5 -0.01115 0.00000 -0.00283
Zn1 -0.01059 0.00000 0.00003
Zn2 -0.00746 0.00000 0.00082
Zn3 -0.00790 0.00000 0.00098
Zn4 -0.00573 0.00000 -0.00075

F9 moved by -0.01495 0.00120 -0.00001
O1 -0.00515 0.00000 -0.00063
O2 -0.00551 0.00000 -0.00065
F1 -0.00416 0.00000 -0.00089
F2 -0.00438 0.00000 0.00142
F3 -0.00627 0.00000 -0.00114
F4 -0.01759 0.00063 0.00487
F5 0.01862 0.00107 0.00518
F6 -0.01723 0.00067 -0.00599
F7 -0.00443 0.00000 0.00071
F8 -0.00696 0.00001 0.00083
F9 0.12659 -0.00716 -0.06665
F10 -0.00680 0.00001 -0.00066
F11 -0.00519 0.00000 -0.00042
F12 -0.00432 0.00000 -0.00063
F13 -0.00148 -0.00001 -0.00029
F14 -0.00797 -0.00023 0.01969
Mg1 0.01077 0.00000 0.00338
Mg2 -0.06132 0.00462 0.01523
Mg3 0.01088 0.00000 -0.00102
Mg4 -0.04912 0.00039 0.02080
Mg5 0.00910 0.00001 0.00473
Zn1 0.00866 0.00000 0.00117
Zn2 0.00475 0.00000 0.00005
Zn3 0.01211 0.00000 0.00084
Zn4 0.00641 0.00000 0.00008

F9 moved by -0.00006 0.00000 0.01500
O1 -0.00052 0.00000 -0.00067
O2 -0.00093 0.00000 -0.00058
F1 -0.00074 0.00000 0.00041
F2 -0.00079 0.00000 0.00029
F3 -0.00187 0.00000 0.00010
F4 -0.00655 -0.00001 -0.00245
F5 0.00588 0.00000 0.03814
F6 0.00403 0.00000 -0.00317
F7 -0.00026 0.00000 -0.00040
F8 -0.00246 0.00000 0.00018
F9 0.06664 0.00000 -0.11271
F10 -0.00174 0.00000 -0.00032
F11 -0.00133 0.00000 0.00052
F12 -0.00007 0.00000 0.00025
F13 0.00110 0.00000 0.00137
F14 -0.01909 0.00000 0.02236
Mg1 0.00167 0.00000 0.00165
Mg2 -0.02398 0.00000 0.03255
Mg3 0.00224 0.00000 -0.00078
Mg4 -0.02704 0.00000 0.02459
Mg5 -0.00089 0.00000 -0.00279
Zn1 0.00100 0.00000 0.00072
Zn2 -0.00011 0.00000 0.00038
Zn3 0.00419 0.00000 0.00063
Zn4 0.00159 0.00000 -0.00026

F9 moved by 0.00006 0.00000 -0.01500
O1 0.00178 0.00000 -0.00069
O2 0.00145 0.00000 -0.00054
F1 0.00116 0.00000 0.00111
F2 0.00105 0.00000 -0.00029
F3 0.00042 0.00000 0.00072
F4 0.00401 -0.00001 0.00198
F5 -0.00356 0.00000 -0.03822
F6 -0.00552 0.00000 0.00155
F7 0.00187 0.00000 -0.00097
F8 0.00024 0.00000 0.00011
F9 -0.06995 0.00000 0.11428
F10 -0.00003 0.00000 -0.00062
F11 0.00238 0.00000 -0.00076
F12 0.00187 0.00000 0.00058
F13 0.00076 0.00000 -0.00162
F14 0.01969 0.00000 -0.02222
Mg1 -0.00114 0.00000 -0.00131
Mg2 0.02318 0.00000 -0.03244
Mg3 -0.00220 0.00000 -0.00044
Mg4 0.03010 0.00000 -0.02648
Mg5 -0.00113 0.00000 0.00453
Zn1 -0.00294 0.00000 0.00048
Zn2 -0.00261 0.00000 0.00049
Zn3 0.00002 0.00000 0.00118
Zn4 -0.00090 0.00000 -0.00041

F10 moved by 0.01495 -0.00120 0.00001
O1 0.01807 -0.00045 -0.00272
O2 0.00508 -0.00002 -0.00050
F1 -0.00003 0.00064 0.00841
F2 0.00537 0.00000 -0.00169
F3 0.00494 0.00000 0.00203
F4 0.00440 -0.00001 0.00086
F5 0.00641 0.00000 0.00103
F6 0.01053 -0.00029 -0.00153
F7 0.00607 0.00000 -0.00211
F8 0.00449 0.00000 -0.00099
F9 0.00489 0.00000 -0.00061
F10 -0.11685 0.00612 0.00111
F11 -0.02096 -0.00197 -0.01362
F12 0.00650 0.00000 0.00164
F13 0.00649 0.00000 -0.00123
F14 0.00370 -0.00001 -0.00102
Mg1 -0.01096 0.00000 -0.00012
Mg2 -0.01060 0.00000 -0.00295
Mg3 -0.01102 0.00000 -0.00046
Mg4 -0.01100 0.00000 0.00055
Mg5 0.04460 -0.00032 -0.01069
Zn1 -0.01069 0.00000 0.00039
Zn2 -0.00278 -0.00001 0.00614
Zn3 0.06881 -0.00368 0.02060
Zn4 -0.00549 -0.00001 -0.00252

F10 moved by -0.01495 0.00120 -0.00001
O1 -0.01706 0.00048 0.00136
O2 -0.00454 0.00002 -0.00063
F1 0.00047 -0.00068 -0.00703
F2 -0.00511 -0.00001 0.00169
F3 -0.00638 0.00000 -0.00121
F4 -0.00684 -0.00001 -0.00143
F5 -0.00431 0.00000 -0.00106
F6 -0.01196 0.00026 -0.00023
F7 -0.00445 0.00000 0.00074
F8 -0.00671 0.00000 0.00128
F9 -0.00693 0.00000 0.00105
F10 0.11206 -0.00662 0.00169
F11 0.02157 0.00191 0.01336
F12 -0.00470 0.00000 -0.00081
F13 -0.00469 0.00000 0.00100
F14 -0.00247 0.00001 0.00083
Mg1 0.01147 0.00000 0.00042
Mg2 0.01082 0.00000 0.00229
Mg3 0.01105 0.00000 -0.00075
Mg4 0.01146 0.00000 -0.00018
Mg5 -0.04277 0.00037 0.01029
Zn1 0.00875 0.00000 0.00080
Zn2 -0.00002 0.00001 -0.00532
Zn3 -0.06487 0.00423 -0.02002
Zn4 0.00616 0.00002 0.00187

F10 moved by -0.00006 0.00000 0.01500
O1 0.00047 0.00000 -0.00366
O2 0.00071 0.00000 -0.00085
F1 0.01006 0.00000 0.02142
F2 0.00004 0.00000 0.00005
F3 -0.00070 0.00000 0.00041
F4 -0.00118 -0.00001 -0.00029
F5 0.00098 0.00000 -0.00007
F6 0.00152 0.00000 -0.00347
F7 0.00087 0.00000 -0.00069
F8 -0.00108 0.00000 0.00014
F9 -0.00086 0.00000 0.00037
F10 -0.00086 0.00000 -0.10455
F11 -0.02051 0.00000 0.02875
F12 0.00094 0.00000 0.00042
F13 0.00092 0.00000 -0.00011
F14 -0.00095 0.00000 0.00105
Mg1 0.00020 0.00000 0.00014
Mg2 -0.00022 0.00000 -0.00151
Mg3 -0.00004 0.00000 -0.00060
Mg4 0.00017 0.00000 0.00027
Mg5 -0.02083 0.00000 0.02721
Zn1 -0.00100 0.00000 0.00050
Zn2 0.00195 0.00000 -0.00196
Zn3 0.02897 0.00000 0.03690
Zn4 0.00045 0.00000 0.00011

F10 moved by 0.00006 0.00000 -0.01500
O1 0.00089 0.00000 0.00223
O2 -0.00021 0.00000 -0.00028
F1 -0.01014 0.00000 -0.02006
F2 0.00023 0.00000 -0.00006
F3 -0.00074 0.00000 0.00040
F4 -0.00126 -0.00001 -0.00028
F5 0.00113 0.00000 0.00004
F6 -0.00324 0.00000 0.00174
F7 0.00075 0.00000 -0.00068
F8 -0.00114 0.00000 0.00015
F9 -0.00119 0.00000 0.00006
F10 -0.00118 0.00000 0.10475
F11 0.02207 0.00000 -0.02941
F12 0.00086 0.00000 0.00041
F13 0.00087 0.00000 -0.00011
F14 0.00224 0.00000 -0.00123
Mg1 0.00033 0.00000 0.00016
Mg2 0.00042 0.00000 0.00092
Mg3 0.00009 0.00000 -0.00062
Mg4 0.00031 0.00000 0.00009
Mg5 0.02002 0.00000 -0.02576
Zn1 -0.00092 0.00000 0.00070
Zn2 -0.00454 0.00000 0.00291
Zn3 -0.02589 0.00000 -0.03528
Zn4 0.00024 0.00000 -0.00080

F11 moved by 0.01495 -0.00120 0.00001
O1 0.00247 0.00001 0.00042
O2 0.00722 0.00000 -0.00047
F1 0.01650 -0.00041 0.00855
F2 0.00496 0.00000 -0.00151
F3 0.00547 0.00000 0.00218
F4 0.00495 -0.00001 0.00105
F5 0.00765 0.00000 0.00151
F6 0.00841 0.00027 0.02040
F7 0.00678 0.00000 -0.00227
F8 0.00508 0.00000 -0.00111
F9 0.00469 0.00001 -0.00161
F10 -0.02186 -0.00190 -0.02170
F11 -0.13669 0.00824 -0.00077
F12 0.00711 0.00000 0.00177
F13 0.00714 0.00000 -0.00137
F14 0.01801 -0.00060 -0.00540
Mg1 -0.01216 0.00000 -0.00011
Mg2 -0.01131 0.00000 0.00349
Mg3 -0.01219 0.00000 -0.00039
Mg4 -0.01217 0.00000 0.00005
Mg5 0.06675 -0.00539 0.01422
Zn1 -0.01184 0.00000 -0.00017
Zn2 -0.00853 -0.00001 -0.00182
Zn3 0.06013 -0.00020 -0.01481
Zn4 -0.00658 0.00000 -0.00011

F11 moved by -0.01495 0.00120 -0.00001
O1 -0.00108 -0.00001 -0.00183
O2 -0.00673 0.00000 -0.00065
F1 -0.01652 0.00045 -0.00725
F2 -0.00470 0.00000 0.00150
F3 -0.00693 0.00000 -0.00136
F4 -0.00739 -0.00001 -0.00163
F5 -0.00555 0.00001 -0.00154
F6 -0.00990 -0.00025 -0.02162
F7 -0.00518 0.00000 0.00091
F8 -0.00731 0.00000 0.00141
F9 -0.00675 -0.00001 0.00204
F10 0.02067 0.00198 0.02088
F11 0.14099 -0.00765 -0.00348
F12 -0.00532 0.00000 -0.00094
F13 -0.00535 0.00000 0.00115
F14 -0.01635 0.00055 0.00509
Mg1 0.01270 0.00000 0.00042
Mg2 0.01156 0.00000 -0.00405
Mg3 0.01225 0.00000 -0.00083
Mg4 0.01266 0.00000 0.00031
Mg5 -0.06822 0.00480 -0.01126
Zn1 0.00993 0.00000 0.00137
Zn2 0.00584 0.00001 0.00276
Zn3 -0.06059 0.00013 0.01919
Zn4 0.00727 0.00000 -0.00058

F11 moved by -0.00006 0.00000 0.01500
O1 -0.00019 0.00000 -0.00127
O2 0.00002 0.00000 -0.00058
F1 0.00283 0.00000 -0.00253
F2 -0.00034 0.00000 0.00016
F3 -0.00117 0.00000 0.00028
F4 -0.00161 -0.00001 -0.00044
F5 0.00008 0.00000 -0.00035
F6 0.01987 0.00000 0.01912
F7 0.00040 0.00000 -0.00057
F8 -0.00155 0.00000 0.00024
F9 -0.00077 0.00000 0.00087
F10 -0.01462 0.00000 0.02885
F11 0.00244 0.00000 -0.10972
F12 0.00046 0.00000 0.00032
F13 0.00042 0.00000 0.00000
F14 -0.00777 0.00000 -0.00053
Mg1 0.00115 0.00000 0.00014
Mg2 0.00283 0.00000 -0.00522
Mg3 0.00089 0.00000 -0.00061
Mg4 0.00113 0.00000 0.00060
Mg5 0.02086 0.00000 0.04551
Zn1 -0.00020 0.00000 0.00058
Zn2 -0.00144 0.00000 -0.00099
Zn3 -0.02456 0.00000 0.02616
Zn4 0.00084 0.00000 0.00000

F11 moved by 0.00006 0.00000 -0.01500
O1 0.00142 0.00000 -0.00011
O2 0.00050 0.00000 -0.00054
F1 -0.00235 0.00000 0.00412
F2 0.00059 0.00000 -0.00016
F3 -0.00027 0.00000 0.00054
F4 -0.00083 -0.00001 -0.00014
F5 0.00202 0.00000 0.00031
F6 -0.02093 0.00000 -0.02060
F7 0.00121 0.00000 -0.00080
F8 -0.00068 0.00000 0.00005
F9 -0.00128 0.00000 -0.00043
F10 0.01233 0.00000 -0.02938
F11 -0.00136 0.00000 0.10818
F12 0.00134 0.00000 0.00051
F13 0.00137 0.00000 -0.00022
F14 0.00897 0.00000 0.00045
Mg1 -0.00061 0.00000 0.00017
Mg2 -0.00264 0.00000 0.00456
Mg3 -0.00084 0.00000 -0.00060
Mg4 -0.00065 0.00000 -0.00023
Mg5 -0.02182 0.00000 -0.04336
Zn1 -0.00172 0.00000 0.00062
Zn2 -0.00127 0.00000 0.00184
Zn3 0.02764 0.00000 -0.02413
Zn4 -0.00015 0.00000 -0.00066

F12 moved by 0.01495 -0.00120 0.00001
O1 0.00630 0.00000 -0.00073
O2 0.00646 -0.00001 -0.00048
F1 0.00465 0.00000 0.00243
F2 0.00385 0.00001 -0.00168
F3 0.00657 0.00023 0.01997
F4 0.00115 0.00000 -0.00040
F5 0.00689 0.00000 0.00071
F6 0.00462 0.00000 0.00047
F7 0.01659 -0.00059 -0.00536
F8 -0.01830 -0.00104 0.00501
F9 0.00419 0.00000 -0.00073
F10 0.00471 0.00000 -0.00041
F11 0.00674 0.00000 -0.00055
F12 -0.12288 0.00705 -0.06613
F13 0.01698 -0.00062 0.00484
F14 0.00614 0.00000 -0.00123
Mg1 0.04877 -0.00040 0.02011
Mg2 -0.01088 0.00000 -0.00077
Mg3 0.06058 -0.00462 0.01561
Mg4 -0.01027 0.00000 0.00330
Mg5 -0.01239 0.00000 0.00095
Zn1 -0.00951 0.00000 0.00415
Zn2 -0.00744 0.00000 0.00090
Zn3 -0.00790 0.00000 0.00117
Zn4 -0.00560 0.00000 -0.00115

F12 moved by -0.01495 0.00120 -0.00001
O1 -0.00505 0.00000 -0.00063
O2 -0.00594 0.00001 -0.00065
F1 -0.00424 0.00000 -0.00091
F2 -0.00361 -0.00001 0.00167
F3 -0.00788 -0.00022 -0.01868
F4 -0.00357 -0.00001 -0.00015
F5 -0.00479 0.00001 -0.00074
F6 -0.00628 0.00000 -0.00219
F7 -0.01460 0.00054 0.00390
F8 0.01627 0.00106 -0.00477
F9 -0.00625 0.00000 0.00116
F10 -0.00649 0.00000 -0.00053
F11 -0.00569 0.00000 0.00029
F12 0.12612 -0.00651 0.06833
F13 -0.01559 0.00066 -0.00524
F14 -0.00488 0.00000 0.00105
Mg1 -0.05042 0.00035 -0.02230
Mg2 0.01111 0.00000 0.00016
Mg3 -0.06011 0.00412 -0.01587
Mg4 0.01074 0.00000 -0.00298
Mg5 0.01038 0.00000 0.00089
Zn1 0.00762 0.00000 -0.00289
Zn2 0.00474 0.00000 -0.00003
Zn3 0.01213 0.00000 0.00065
Zn4 0.00630 0.00000 0.00048

F12 moved by -0.00006 0.00000 0.01500
O1 0.00192 0.00000 -0.00069
O2 0.00104 0.00000 -0.00055
F1 0.00112 0.00000 0.00110
F2 0.00198 0.00000 -0.00055
F3 0.01920 0.00000 0.02496
F4 -0.00129 -0.00001 0.00115
F5 0.00244 0.00000 0.00004
F6 0.00033 0.00000 -0.00058
F7 -0.00371 0.00000 -0.00209
F8 -0.00604 0.00000 0.03738
F9 0.00000 0.00000 0.00006
F10 0.00031 0.00000 -0.00046
F11 0.00186 0.00000 -0.00022
F12 -0.06548 0.00000 -0.11354
F13 0.00605 0.00000 -0.00225
F14 0.00182 0.00000 -0.00033
Mg1 0.02633 0.00000 0.02357
Mg2 -0.00224 0.00000 -0.00048
Mg3 0.02450 0.00000 0.03290
Mg4 -0.00130 0.00000 0.00160
Mg5 -0.00345 0.00000 0.00094
Zn1 -0.00166 0.00000 -0.00336
Zn2 -0.00267 0.00000 0.00042
Zn3 -0.00004 0.00000 0.00099
Zn4 -0.00101 0.00000 -0.00003

F12 moved by 0.00006 0.00000 -0.01500
O1 -0.00068 0.00000 -0.00067
O2 -0.00054 0.00000 -0.00057
F1 -0.00071 0.00000 0.00042
F2 -0.00171 0.00000 0.00054
F3 -0.01994 0.00000 -0.02375
F4 -0.00121 -0.00001 -0.00176
F5 -0.00034 0.00000 -0.00008
F6 -0.00199 0.00000 -0.00114
F7 0.00515 0.00000 0.00082
F8 0.00359 0.00000 -0.03716
F9 -0.00206 0.00000 0.00038
F10 -0.00210 0.00000 -0.00048
F11 -0.00081 0.00000 -0.00004
F12 0.06837 0.00001 0.11530
F13 -0.00417 0.00000 0.00213
F14 -0.00056 0.00000 0.00014
Mg1 -0.02827 0.00000 -0.02542
Mg2 0.00248 0.00000 -0.00014
Mg3 -0.02339 0.00000 -0.03333
Mg4 0.00179 0.00000 -0.00120
Mg5 0.00144 0.00000 0.00091
Zn1 -0.00027 0.00000 0.00445
Zn2 -0.00003 0.00000 0.00045
Zn3 0.00427 0.00000 0.00083
Zn4 0.00170 0.00000 -0.00063

F13 moved by 0.01495 -0.00120 0.00001
O1 0.00637 0.00000 -0.00073
O2 0.00606 0.00000 -0.00047
F1 0.00462 0.00000 0.00242
F2 0.00457 0.00000 -0.00143
F3 0.00426 0.00000 0.00250
F4 -0.01881 -0.00107 -0.00547
F5 0.01750 -0.00064 -0.00522
F6 0.00435 0.00000 0.00034
F7 0.00642 -0.00001 -0.00228
F8 0.00775 0.00023 -0.01973
F9 0.00135 0.00000 0.00039
F10 0.00470 0.00000 -0.00042
F11 0.00677 0.00000 -0.00058
F12 0.01738 -0.00066 0.00563
F13 -0.12708 0.00722 0.06682
F14 0.00648 -0.00001 -0.00084
Mg1 0.06181 -0.00467 -0.01565
Mg2 -0.01036 0.00000 -0.00351
Mg3 -0.00964 0.00000 -0.00407
Mg4 0.04954 -0.00040 -0.02042
Mg5 -0.01242 0.00000 0.00118
Zn1 -0.01053 0.00000 0.00036
Zn2 -0.00746 0.00000 0.00081
Zn3 -0.00792 0.00000 0.00120
Zn4 -0.00572 0.00000 -0.00077

F13 moved by -0.01495 0.00120 -0.00001
O1 -0.00512 0.00000 -0.00063
O2 -0.00555 0.00000 -0.00065
F1 -0.00421 0.00000 -0.00090
F2 -0.00432 0.00000 0.00143
F3 -0.00572 -0.00001 -0.00167
F4 0.01657 0.00108 0.00496
F5 -0.01582 0.00070 0.00537
F6 -0.00601 0.00000 -0.00206
F7 -0.00481 0.00000 0.00091
F8 -0.00978 -0.00021 0.01953
F9 -0.00339 0.00000 0.00003
F10 -0.00649 0.00000 -0.00052
F11 -0.00572 0.00000 0.00032
F12 -0.01519 0.00062 -0.00468
F13 0.13017 -0.00667 -0.06840
F14 -0.00523 0.00001 0.00065
Mg1 -0.06077 0.00414 0.01495
Mg2 0.01057 -0.00001 0.00294
Mg3 0.00973 0.00001 0.00281
Mg4 -0.05125 0.00034 0.02332
Mg5 0.01041 0.00000 0.00067
Zn1 0.00862 0.00000 0.00084
Zn2 0.00475 0.00000 0.00006
Zn3 0.01214 0.00000 0.00062
Zn4 0.00641 0.00000 0.00011

F13 moved by -0.00006 0.00000 0.01500
O1 -0.00056 0.00000 -0.00067
O2 -0.00090 0.00000 -0.00058
F1 -0.00070 0.00000 0.00042
F2 -0.00086 0.00000 0.00028
F3 -0.00249 0.00000 0.00044
F4 0.00343 -0.00001 0.03798
F5 -0.00423 0.00000 -0.00229
F6 -0.00180 0.00000 -0.00106
F7 0.00012 0.00000 -0.00056
F8 -0.02034 0.00000 0.02206
F9 -0.00088 0.00000 0.00173
F10 -0.00204 0.00000 -0.00048
F11 -0.00077 0.00000 -0.00002
F12 0.00581 0.00000 -0.00183
F13 0.06988 0.00000 -0.11426
F14 -0.00072 0.00000 -0.00004
Mg1 -0.02301 0.00000 0.03241
Mg2 0.00152 0.00000 0.00116
Mg3 0.00010 0.00000 -0.00427
Mg4 -0.02963 0.00000 0.02683
Mg5 0.00134 0.00000 0.00079
Zn1 0.00104 0.00000 0.00106
Zn2 -0.00010 0.00000 0.00037
Zn3 0.00417 0.00000 0.00084
Zn4 0.00160 0.00000 -0.00028

F13 moved by 0.00006 0.00000 -0.01500
O1 0.00180 0.00000 -0.00069
O2 0.00140 0.00000 -0.00054
F1 0.00111 0.00000 0.00110
F2 0.00112 0.00000 -0.00028
F3 0.00105 0.00000 0.00037
F4 -0.00610 -0.00001 -0.03850
F5 0.00642 0.00000 0.00215
F6 0.00013 0.00000 -0.00066
F7 0.00147 0.00000 -0.00081
F8 0.01877 0.00000 -0.02208
F9 -0.00124 0.00000 -0.00126
F10 0.00024 0.00000 -0.00046
F11 0.00181 0.00000 -0.00024
F12 -0.00417 0.00000 0.00256
F13 -0.06683 0.00000 0.11290
F14 0.00199 0.00000 -0.00014
Mg1 0.02457 0.00000 -0.03282
Mg2 -0.00129 0.00000 -0.00181
Mg3 -0.00005 0.00000 0.00315
Mg4 0.02753 0.00000 -0.02420
Mg5 -0.00335 0.00000 0.00106
Zn1 -0.00295 0.00000 0.00013
Zn2 -0.00260 0.00000 0.00050
Zn3 0.00006 0.00000 0.00098
Zn4 -0.00090 0.00000 -0.00038

F14 moved by 0.01495 -0.00120 0.00001
O1 0.00611 0.00000 -0.00070
O2 0.00604 0.00000 -0.00047
F1 0.00498 -0.00001 0.00251
F2 0.00460 0.00000 -0.00141
F3 0.00476 0.00000 0.00198
F4 0.00383 0.00000 0.00143
F5 0.01872 -0.00074 0.00560
F6 -0.01773 -0.00104 -0.00522
F7 0.00605 0.00000 -0.00209
F8 0.00433 0.00000 -0.00100
F9 0.00758 0.00023 -0.01932
F10 0.00221 -0.00001 -0.00203
F11 0.01752 -0.00055 -0.00831
F12 0.00641 0.00000 0.00162
F13 0.00675 -0.00001 -0.00144
F14 -0.13276 0.00743 0.07082
Mg1 -0.01068 0.00000 0.00020
Mg2 0.06159 -0.00490 -0.01708
Mg3 -0.01077 0.00000 -0.00045
Mg4 -0.00963 -0.00001 -0.00338
Mg5 0.05213 -0.00038 -0.02435
Zn1 -0.01054 0.00000 0.00004
Zn2 -0.00747 0.00000 0.00062
Zn3 -0.00830 -0.00001 0.00314
Zn4 -0.00571 0.00000 -0.00070

F14 moved by -0.01495 0.00120 -0.00001
O1 -0.00486 0.00000 -0.00066
O2 -0.00553 0.00000 -0.00065
F1 -0.00457 0.00000 -0.00099
F2 -0.00435 0.00000 0.00141
F3 -0.00622 0.00000 -0.00116
F4 -0.00628 -0.00001 -0.00200
F5 -0.01618 0.00069 -0.00550
F6 0.01627 0.00105 0.00358
F7 -0.00445 0.00000 0.00072
F8 -0.00656 0.00000 0.00130
F9 -0.00945 -0.00022 0.01926
F10 -0.00396 0.00002 0.00112
F11 -0.01686 0.00060 0.00825
F12 -0.00462 0.00000 -0.00079
F13 -0.00496 0.00001 0.00122
F14 0.13555 -0.00685 -0.07272
Mg1 0.01123 0.00000 0.00012
Mg2 -0.06095 0.00436 0.01547
Mg3 0.01083 0.00000 -0.00077
Mg4 0.01015 0.00000 0.00370
Mg5 -0.05658 0.00032 0.02903
Zn1 0.00863 0.00000 0.00116
Zn2 0.00477 0.00000 0.00026
Zn3 0.01254 0.00001 -0.00135
Zn4 0.00640 0.00000 0.00003

F14 moved by -0.00006 0.00000 0.01500
O1 -0.00054 0.00000 -0.00068
O2 -0.00101 0.00000 -0.00058
F1 -0.00090 0.00000 0.00036
F2 -0.00084 0.00000 0.00030
F3 -0.00192 0.00000 0.00007
F4 -0.00296 -0.00001 -0.00011
F5 0.00642 0.00000 -0.00247
F6 0.00413 0.00000 0.03618
F7 -0.00034 0.00000 -0.00038
F8 -0.00234 0.00000 0.00035
F9 -0.02033 0.00000 0.02234
F10 -0.00186 0.00000 0.00066
F11 -0.00475 0.00000 -0.00067
F12 -0.00027 0.00000 0.00017
F13 0.00012 0.00000 -0.00006
F14 0.07391 0.00000 -0.11715
Mg1 0.00266 0.00000 0.00054
Mg2 -0.02381 0.00000 0.03319
Mg3 0.00238 0.00000 -0.00067
Mg4 0.00039 0.00000 -0.00352
Mg5 -0.03555 0.00000 0.03119
Zn1 0.00113 0.00000 0.00072
Zn2 -0.00003 0.00000 0.00041
Zn3 0.00464 0.00000 0.00008
Zn4 0.00167 0.00000 -0.00026

F14 moved by 0.00006 0.00000 -0.01500
O1 0.00178 0.00000 -0.00069
O2 0.00151 0.00000 -0.00054
F1 0.00131 0.00000 0.00116
F2 0.00110 0.00000 -0.00031
F3 0.00047 0.00000 0.00075
F4 0.00053 -0.00001 -0.00048
F5 -0.00449 0.00000 0.00233
F6 -0.00603 0.00000 -0.03790
F7 0.00194 0.00000 -0.00099
F8 0.00011 0.00000 -0.00005
F9 0.01894 0.00000 -0.02223
F10 0.00002 0.00000 -0.00162
F11 0.00590 0.00000 0.00029
F12 0.00206 0.00000 0.00066
F13 0.00166 0.00000 -0.00016
F14 -0.07121 0.00000 0.11586
Mg1 -0.00211 0.00000 -0.00024
Mg2 0.02509 0.00000 -0.03456
Mg3 -0.00231 0.00000 -0.00054
Mg4 0.00009 0.00000 0.00399
Mg5 0.03072 0.00000 -0.02701
Zn1 -0.00304 0.00000 0.00048
Zn2 -0.00268 0.00000 0.00045
Zn3 -0.00041 0.00000 0.00177
Zn4 -0.00097 0.00000 -0.00041

Mg1 moved by 0.01495 -0.00120 0.00001
O1 -0.01087 0.00000 -0.00058
O2 -0.01129 0.00000 -0.00075
F1 -0.00861 0.00000 -0.00256
F2 -0.00887 0.00000 0.00281
F3 -0.01070 -0.00001 -0.00050
F4 0.04805 -0.00039 0.02726
F5 -0.00889 0.00000 -0.00015
F6 -0.01178 0.00000 -0.00355
F7 -0.00919 0.00000 0.00146
F8 0.06050 -0.00489 -0.02452
F9 -0.01153 0.00000 0.00160
F10 -0.01210 0.00000 -0.00058
F11 -0.01189 0.00000 0.00070
F12 0.05159 -0.00035 0.02911
F13 0.06204 -0.00414 -0.02309
F14 -0.01032 0.00000 0.00224
Mg1 -0.21883 0.01007 -0.01238
Mg2 0.02275 0.00000 0.00015
Mg3 0.00632 -0.00016 -0.00037
Mg4 0.00760 -0.00015 0.00048
Mg5 0.02175 0.00000 0.00090
Zn1 0.01882 0.00000 0.00178
Zn2 0.01084 0.00000 -0.00029
Zn3 0.02214 0.00000 0.00035
Zn4 0.01247 0.00000 0.00048

Mg1 moved by -0.01495 0.00120 -0.00001
O1 0.01212 0.00000 -0.00078
O2 0.01180 0.00000 -0.00038
F1 0.00903 0.00000 0.00408
F2 0.00913 0.00000 -0.00282
F3 0.00927 0.00000 0.00142
F4 -0.05264 0.00033 -0.03043
F5 0.01095 0.00001 0.00002
F6 0.01012 0.00000 0.00183
F7 0.01082 0.00000 -0.00285
F8 -0.06248 0.00434 0.02384
F9 0.00946 0.00000 -0.00113
F10 0.01033 0.00000 -0.00036
F11 0.01296 0.00000 -0.00096
F12 -0.04759 0.00040 -0.02571
F13 -0.06055 0.00467 0.02386
F14 0.01159 0.00000 -0.00243
Mg1 0.21937 -0.01006 0.01270
Mg2 -0.02255 -0.00001 -0.00077
Mg3 -0.00662 0.00015 -0.00087
Mg4 -0.00676 0.00015 -0.00010
Mg5 -0.02377 0.00000 0.00094
Zn1 -0.02071 0.00000 -0.00058
Zn2 -0.01355 0.00000 0.00117
Zn3 -0.01793 0.00000 0.00147
Zn4 -0.01178 0.00000 -0.00115

Mg1 moved by -0.00006 0.00000 0.01500
O1 0.00044 0.00000 -0.00068
O2 -0.00024 0.00000 -0.00056
F1 0.00002 0.00000 0.00069
F2 0.00047 0.00000 0.00013
F3 0.00339 0.00000 -0.00295
F4 0.01978 -0.00001 0.02448
F5 0.00440 0.00000 -0.00380
F6 -0.00127 0.00000 -0.00103
F7 -0.00242 0.00000 0.00068
F8 -0.01693 0.00000 0.03353
F9 -0.00423 0.00000 0.00167
F10 -0.00112 0.00000 -0.00048
F11 0.00031 0.00000 -0.00015
F12 0.02320 0.00000 0.02600
F13 -0.01521 0.00000 0.03285
F14 0.00071 0.00000 0.00029
Mg1 -0.01137 0.00000 -0.16584
Mg2 0.00053 0.00000 -0.00283
Mg3 -0.00065 0.00000 0.02855
Mg4 -0.00026 0.00000 0.02922
Mg5 -0.00059 0.00000 0.00112
Zn1 -0.00084 0.00000 -0.00211
Zn2 -0.00113 0.00000 0.00036
Zn3 0.00249 0.00000 0.00092
Zn4 0.00053 0.00000 -0.00006

Mg1 moved by 0.00006 0.00000 -0.01500
O1 0.00081 0.00000 -0.00068
O2 0.00076 0.00000 -0.00056
F1 0.00040 0.00000 0.00083
F2 -0.00021 0.00000 -0.00013
F3 -0.00483 0.00000 0.00376
F4 -0.02478 -0.00001 -0.02744
F5 -0.00231 0.00000 0.00378
F6 -0.00039 0.00000 -0.00069
F7 0.00402 0.00000 -0.00203
F8 0.01575 0.00000 -0.03389
F9 0.00220 0.00000 -0.00125
F10 -0.00066 0.00000 -0.00046
F11 0.00075 0.00000 -0.00011
F12 -0.01895 0.00000 -0.02294
F13 0.01598 0.00000 -0.03244
F14 0.00055 0.00000 -0.00047
Mg1 0.01200 0.00000 0.16632
Mg2 -0.00030 0.00000 0.00222
Mg3 0.00102 0.00000 -0.02969
Mg4 0.00044 0.00000 -0.02895
Mg5 -0.00144 0.00000 0.00072
Zn1 -0.00109 0.00000 0.00330
Zn2 -0.00158 0.00000 0.00051
Zn3 0.00173 0.00000 0.00090
Zn4 0.00016 0.00000 -0.00060

Mg2 moved by 0.01495 -0.00120 0.00001
O1 -0.01082 0.00000 -0.00059
O2 -0.01126 0.00000 -0.00074
F1 -0.00861 0.00000 -0.00255
F2 -0.00886 0.00000 0.00283
F3 -0.01172 0.00000 -0.00273
F4 -0.01109 -0.00001 -0.00034
F5 0.05238 -0.00034 0.02992
F6 0.04996 -0.00040 0.02637
F7 -0.00969 0.00000 0.00212
F8 -0.01204 0.00000 0.00236
F9 0.06031 -0.00463 -0.02353
F10 -0.01161 0.00000 -0.00082
F11 -0.01092 0.00000 0.00250
F12 -0.01010 0.00000 -0.00198
F13 -0.00957 0.00000 0.00124
F14 0.06179 -0.00436 -0.02374
Mg1 0.02294 0.00000 0.00065
Mg2 -0.22005 0.01003 -0.01417
Mg3 0.02162 0.00000 -0.00096
Mg4 0.00719 -0.00016 0.00051
Mg5 0.00666 -0.00015 0.00150
Zn1 0.01820 0.00000 0.00169
Zn2 0.01082 0.00000 -0.00028
Zn3 0.02203 0.00000 0.00027
Zn4 0.01244 0.00000 0.00048

Mg2 moved by -0.01495 0.00120 -0.00001
O1 0.01208 0.00000 -0.00077
O2 0.01177 0.00000 -0.00039
F1 0.00903 0.00000 0.00407
F2 0.00911 0.00000 -0.00284
F3 0.01026 0.00000 0.00355
F4 0.00868 0.00000 -0.00014
F5 -0.04813 0.00039 -0.02735
F6 -0.05396 0.00035 -0.03080
F7 0.01130 0.00000 -0.00349
F8 0.00982 0.00000 -0.00207
F9 -0.06206 0.00409 0.02299
F10 0.00981 0.00000 -0.00010
F11 0.01195 0.00001 -0.00286
F12 0.01189 0.00000 0.00281
F13 0.01137 0.00000 -0.00149
F14 -0.06075 0.00491 0.02451
Mg1 -0.02237 0.00000 -0.00035
Mg2 0.22037 -0.01004 0.01370
Mg3 -0.02157 0.00000 -0.00026
Mg4 -0.00706 0.00014 -0.00016
Mg5 -0.00833 0.00016 0.00037
Zn1 -0.02013 0.00000 -0.00050
Zn2 -0.01352 0.00000 0.00115
Zn3 -0.01780 0.00000 0.00155
Zn4 -0.01175 0.00000 -0.00115

Mg2 moved by -0.00006 0.00000 0.01500
O1 0.00021 0.00000 -0.00066
O2 0.00008 0.00000 -0.00057
F1 0.00040 0.00000 0.00077
F2 -0.00004 0.00000 0.00005
F3 -0.00089 0.00000 0.00033
F4 0.00216 -0.00001 -0.00407
F5 0.02440 0.00000 0.02686
F6 0.02086 0.00000 0.02373
F7 0.00061 0.00000 -0.00063
F8 -0.00102 0.00000 0.00053
F9 -0.01584 0.00000 0.03242
F10 -0.00347 0.00000 -0.00170
F11 0.00435 0.00000 -0.00501
F12 0.00048 0.00000 0.00025
F13 -0.00231 0.00000 0.00136
F14 -0.01647 0.00000 0.03415
Mg1 0.00065 0.00000 -0.00238
Mg2 -0.01295 0.00000 -0.16826
Mg3 0.00039 0.00000 -0.00042
Mg4 0.00000 0.00000 0.02933
Mg5 -0.00249 0.00000 0.03069
Zn1 -0.00063 0.00000 0.00059
Zn2 -0.00117 0.00000 0.00025
Zn3 0.00215 0.00000 0.00266
Zn4 0.00055 0.00000 -0.00028

Mg2 moved by 0.00006 0.00000 -0.01500
O1 0.00104 0.00000 -0.00070
O2 0.00043 0.00000 -0.00056
F1 0.00002 0.00000 0.00075
F2 0.00030 0.00000 -0.00006
F3 -0.00056 0.00000 0.00049
F4 -0.00459 -0.00001 0.00348
F5 -0.01975 0.00000 -0.02453
F6 -0.02503 0.00000 -0.02766
F7 0.00100 0.00000 -0.00074
F8 -0.00121 0.00000 -0.00023
F9 0.01481 0.00000 -0.03263
F10 0.00170 0.00000 0.00076
F11 -0.00330 0.00000 0.00476
F12 0.00132 0.00000 0.00058
F13 0.00408 0.00000 -0.00157
F14 0.01668 0.00000 -0.03365
Mg1 -0.00011 0.00000 0.00268
Mg2 0.01320 0.00000 0.16746
Mg3 -0.00034 0.00000 -0.00080
Mg4 0.00079 0.00000 -0.02888
Mg5 0.00015 0.00000 -0.02893
Zn1 -0.00129 0.00000 0.00061
Zn2 -0.00154 0.00000 0.00062
Zn3 0.00207 0.00000 -0.00084
Zn4 0.00014 0.00000 -0.00039

Mg3 moved by 0.01495 -0.00120 0.00001
O1 -0.01077 0.00000 -0.00056
O2 -0.01078 -0.00001 -0.00044
F1 -0.00842 0.00000 -0.00249
F2 -0.00799 0.00001 -0.00019
F3 0.05963 -0.00533 0.02813
F4 -0.01157 0.00000 -0.00172
F5 -0.00974 0.00000 -0.00227
F6 -0.01158 0.00000 -0.00350
F7 0.04743 -0.00033 -0.02555
F8 0.04934 -0.00038 -0.02733
F9 -0.01188 0.00000 0.00239
F10 -0.01192 0.00000 -0.00057
F11 -0.01168 0.00000 0.00068
F12 0.06113 -0.00411 0.02406
F13 -0.00881 0.00000 -0.00003
F14 -0.01016 0.00000 0.00221
Mg1 0.00691 -0.00015 -0.00065
Mg2 0.02170 0.00000 0.00014
Mg3 -0.21474 0.01038 0.00718
Mg4 0.02259 0.00000 -0.00011
Mg5 0.02136 0.00000 0.00090
Zn1 0.00410 -0.00009 -0.00030
Zn2 0.01065 0.00000 -0.00016
Zn3 0.02182 0.00000 0.00033
Zn4 0.01338 0.00001 -0.00015

Mg3 moved by -0.01495 0.00120 -0.00001
O1 0.01202 0.00000 -0.00080
O2 0.01132 0.00001 -0.00068
F1 0.00885 0.00000 0.00401
F2 0.00825 -0.00001 0.00006
F3 -0.06102 0.00478 -0.02637
F4 0.00912 -0.00001 0.00111
F5 0.01185 0.00000 0.00224
F6 0.00993 0.00000 0.00178
F7 -0.04346 0.00037 0.02169
F8 -0.05387 0.00033 0.03031
F9 0.00983 0.00000 -0.00196
F10 0.01015 0.00000 -0.00036
F11 0.01276 0.00000 -0.00095
F12 -0.05954 0.00464 -0.02416
F13 0.01057 0.00000 -0.00010
F14 0.01143 0.00000 -0.00239
Mg1 -0.00603 0.00016 0.00095
Mg2 -0.02149 0.00000 -0.00075
Mg3 0.21488 -0.01034 -0.00856
Mg4 -0.02214 -0.00001 0.00047
Mg5 -0.02340 0.00000 0.00095
Zn1 -0.00634 0.00008 0.00153
Zn2 -0.01337 0.00000 0.00104
Zn3 -0.01762 0.00000 0.00148
Zn4 -0.01267 0.00000 -0.00054

Mg3 moved by -0.00006 0.00000 0.01500
O1 0.00033 0.00000 -0.00069
O2 0.00375 0.00000 -0.00065
F1 0.00063 0.00000 0.00093
F2 -0.00530 0.00000 -0.00083
F3 0.01369 0.00000 0.03296
F4 0.00204 -0.00001 0.00122
F5 0.00099 0.00000 0.00037
F6 -0.00059 0.00000 -0.00080
F7 -0.01434 0.00000 0.01660
F8 -0.02533 0.00000 0.02691
F9 -0.00057 0.00000 0.00004
F10 -0.00071 0.00000 -0.00046
F11 0.00079 0.00000 -0.00014
F12 0.01591 0.00000 0.03314
F13 -0.00252 0.00000 -0.00384
F14 0.00083 0.00000 -0.00017
Mg1 0.00033 0.00000 0.02932
Mg2 -0.00033 0.00000 -0.00012
Mg3 0.00902 0.00000 -0.16152
Mg4 -0.00021 0.00000 -0.00238
Mg5 -0.00147 0.00000 0.00090
Zn1 0.00232 0.00000 0.03067
Zn2 -0.00152 0.00000 0.00117
Zn3 0.00173 0.00000 0.00076
Zn4 0.00051 0.00000 -0.00342

Mg3 moved by 0.00006 0.00000 -0.01500
O1 0.00092 0.00000 -0.00067
O2 -0.00325 0.00000 -0.00048
F1 -0.00021 0.00000 0.00059
F2 0.00558 0.00000 0.00082
F3 -0.01405 0.00000 -0.03137
F4 -0.00447 -0.00001 -0.00178
F5 0.00111 0.00000 -0.00040
F6 -0.00106 0.00000 -0.00092
F7 0.01808 0.00000 -0.01969
F8 0.02056 0.00000 -0.02434
F9 -0.00148 0.00000 0.00039
F10 -0.00108 0.00000 -0.00048
F11 0.00026 0.00000 -0.00012
F12 -0.01519 0.00000 -0.03303
F13 0.00431 0.00000 0.00360
F14 0.00043 0.00000 -0.00002
Mg1 -0.00010 0.00000 -0.02893
Mg2 0.00054 0.00000 -0.00049
Mg3 -0.00851 0.00000 0.15971
Mg4 0.00069 0.00000 0.00274
Mg5 -0.00056 0.00000 0.00095
Zn1 -0.00399 0.00000 -0.02956
Zn2 -0.00120 0.00000 -0.00031
Zn3 0.00249 0.00000 0.00106
Zn4 0.00017 0.00000 0.00276

Mg4 moved by 0.01495 -0.00120 0.00001
O1 -0.01087 0.00000 -0.00058
O2 -0.01130 0.00000 -0.00074
F1 -0.00862 0.00000 -0.00256
F2 -0.00889 0.00000 0.00284
F3 -0.01173 0.00000 -0.00273
F4 0.06020 -0.00476 0.02415
F5 0.06222 -0.00423 0.02350
F6 -0.01126 0.00000 -0.00275
F7 -0.00974 0.00000 0.00213
F8 -0.01098 0.00000 0.00011
F9 0.04834 -0.00039 -0.02676
F10 -0.01212 0.00000 -0.00058
F11 -0.01189 0.00000 0.00070
F12 -0.00959 0.00001 -0.00116
F13 0.05239 -0.00035 -0.02970
F14 -0.00928 0.00000 0.00007
Mg1 0.00727 -0.00016 -0.00015
Mg2 0.00741 -0.00015 -0.00067
Mg3 0.02240 0.00000 -0.00098
Mg4 -0.22020 0.01001 0.01275
Mg5 0.02247 0.00000 0.00087
Zn1 0.01827 0.00000 0.00169
Zn2 0.01085 0.00000 -0.00030
Zn3 0.02216 0.00000 0.00035
Zn4 0.01248 0.00000 0.00049

Mg4 moved by -0.01495 0.00120 -0.00001
O1 0.01213 0.00000 -0.00078
O2 0.01181 0.00000 -0.00038
F1 0.00904 0.00000 0.00408
F2 0.00914 0.00000 -0.00284
F3 0.01028 0.00000 0.00355
F4 -0.06236 0.00420 -0.02374
F5 -0.06040 0.00478 -0.02452
F6 0.00959 0.00000 0.00101
F7 0.01134 0.00000 -0.00350
F8 0.00879 0.00000 0.00008
F9 -0.05260 0.00035 0.02980
F10 0.01034 0.00000 -0.00035
F11 0.01295 0.00000 -0.00097
F12 0.01141 0.00000 0.00201
F13 -0.04841 0.00039 0.02688
F14 0.01050 0.00000 -0.00015
Mg1 -0.00709 0.00015 0.00047
Mg2 -0.00683 0.00015 0.00004
Mg3 -0.02232 0.00000 -0.00024
Mg4 0.22069 -0.01002 -0.01240
Mg5 -0.02451 0.00000 0.00097
Zn1 -0.02019 0.00000 -0.00049
Zn2 -0.01356 0.00000 0.00117
Zn3 -0.01794 0.00000 0.00147
Zn4 -0.01179 0.00000 -0.00116

Mg4 moved by -0.00006 0.00000 0.01500
O1 0.00086 0.00000 -0.00068
O2 0.00050 0.00000 -0.00056
F1 0.00035 0.00000 0.00082
F2 0.00026 0.00000 -0.00007
F3 -0.00086 0.00000 0.00077
F4 0.01492 -0.00001 0.03295
F5 0.01625 0.00000 0.03273
F6 0.00237 0.00000 0.00050
F7 0.00124 0.00000 -0.00085
F8 -0.00455 0.00000 -0.00366
F9 -0.02447 0.00000 0.02695
F10 -0.00048 0.00000 -0.00037
F11 0.00044 0.00000 0.00028
F12 0.00408 0.00000 0.00182
F13 -0.01997 0.00000 0.02425
F14 -0.00288 0.00000 -0.00387
Mg1 0.00067 0.00000 0.02920
Mg2 0.00025 0.00000 0.02884
Mg3 -0.00035 0.00000 -0.00316
Mg4 0.01376 0.00000 -0.16583
Mg5 -0.00137 0.00000 -0.00172
Zn1 -0.00131 0.00000 0.00079
Zn2 -0.00159 0.00000 0.00047
Zn3 0.00174 0.00000 0.00078
Zn4 0.00012 0.00000 -0.00037

Mg4 moved by 0.00006 0.00000 -0.01500
O1 0.00039 0.00000 -0.00068
O2 0.00001 0.00000 -0.00057
F1 0.00006 0.00000 0.00070
F2 -0.00001 0.00000 0.00006
F3 -0.00059 0.00000 0.00004
F4 -0.01635 0.00000 -0.03290
F5 -0.01517 0.00000 -0.03339
F6 -0.00401 0.00000 -0.00220
F7 0.00037 0.00000 -0.00052
F8 0.00234 0.00000 0.00397
F9 0.01986 0.00000 -0.02417
F10 -0.00130 0.00000 -0.00057
F11 0.00061 0.00000 -0.00054
F12 -0.00230 0.00000 -0.00101
F13 0.02432 0.00000 -0.02683
F14 0.00414 0.00000 0.00367
Mg1 0.00017 0.00000 -0.02898
Mg2 -0.00034 0.00000 -0.02937
Mg3 0.00040 0.00000 0.00195
Mg4 -0.01328 0.00000 0.16621
Mg5 -0.00065 0.00000 0.00356
Zn1 -0.00061 0.00000 0.00041
Zn2 -0.00112 0.00000 0.00040
Zn3 0.00248 0.00000 0.00104
Zn4 0.00058 0.00000 -0.00029

Mg5 moved by 0.01495 -0.00120 0.00001
O1 -0.01207 -0.00001 -0.00035
O2 -0.01162 0.00000 -0.00073
F1 -0.00740 0.00001 -0.00255
F2 -0.00923 0.00000 0.00295
F3 -0.01212 0.00000 -0.00285
F4 -0.01256 -0.00001 -0.00267
F5 -0.00988 0.00001 -0.00152
F6 0.05813 -0.00449 0.02431
F7 -0.01007 0.00000 0.00222
F8 -0.01247 0.00000 0.00245
F9 -0.01113 -0.00001 0.00025
F10 0.04087 -0.00036 -0.01954
F11 0.06784 -0.00479 0.02095
F12 -0.01048 0.00000 -0.00206
F13 -0.01052 0.00000 0.00218
F14 0.05622 -0.00032 -0.03436
Mg1 0.02303 0.00000 0.00067
Mg2 0.00743 -0.00017 -0.00158
Mg3 0.02241 0.00000 -0.00098
Mg4 0.02375 0.00000 -0.00009
Mg5 -0.24504 0.01049 0.00620
Zn1 0.01891 0.00000 0.00171
Zn2 0.01112 0.00000 -0.00079
Zn3 0.03201 -0.00036 0.00556
Zn4 0.01288 0.00000 0.00062

Mg5 moved by -0.01495 0.00120 -0.00001
O1 0.01332 0.00001 -0.00103
O2 0.01213 0.00000 -0.00039
F1 0.00781 -0.00001 0.00409
F2 0.00948 0.00000 -0.00296
F3 0.01067 0.00000 0.00366
F4 0.01011 -0.00001 0.00209
F5 0.01200 0.00000 0.00152
F6 -0.05965 0.00399 -0.02517
F7 0.01167 0.00000 -0.00359
F8 0.01024 0.00000 -0.00215
F9 0.00912 0.00000 0.00008
F10 -0.04650 0.00033 0.02088
F11 -0.06711 0.00540 -0.02213
F12 0.01228 0.00000 0.00289
F13 0.01231 0.00000 -0.00240
F14 -0.05250 0.00037 0.03126
Mg1 -0.02249 0.00000 -0.00036
Mg2 -0.00756 0.00015 0.00097
Mg3 -0.02235 0.00000 -0.00024
Mg4 -0.02324 -0.00001 0.00045
Mg5 0.24515 -0.01063 -0.00360
Zn1 -0.02082 0.00000 -0.00051
Zn2 -0.01382 0.00000 0.00165
Zn3 -0.02806 0.00039 -0.00373
Zn4 -0.01219 0.00000 -0.00129

Mg5 moved by -0.00006 0.00000 0.01500
O1 0.00315 0.00000 -0.00088
O2 -0.00004 0.00000 -0.00056
F1 -0.00333 0.00000 0.00079
F2 0.00035 0.00000 -0.00009
F3 -0.00066 0.00000 0.00043
F4 -0.00146 -0.00001 0.00007
F5 0.00422 0.00000 0.00145
F6 0.01507 0.00000 0.03420
F7 0.00083 0.00000 -0.00070
F8 -0.00108 0.00000 0.00011
F9 -0.00478 0.00000 -0.00345
F10 -0.01214 0.00000 0.02630
F11 0.01256 0.00000 0.04406
F12 0.00097 0.00000 0.00044
F13 0.00119 0.00000 -0.00025
F14 -0.02498 0.00000 0.02782
Mg1 0.00017 0.00000 0.00035
Mg2 0.00081 0.00000 0.02947
Mg3 -0.00008 0.00000 -0.00063
Mg4 0.00011 0.00000 -0.00246
Mg5 0.00370 0.00000 -0.13876
Zn1 -0.00103 0.00000 0.00070
Zn2 -0.00106 0.00000 0.00249
Zn3 0.00717 0.00000 -0.02008
Zn4 0.00035 0.00000 -0.00083

Mg5 moved by 0.00006 0.00000 -0.01500
O1 -0.00191 0.00000 -0.00048
O2 0.00055 0.00000 -0.00057
F1 0.00375 0.00000 0.00071
F2 -0.00010 0.00000 0.00008
F3 -0.00080 0.00000 0.00038
F4 -0.00099 0.00000 -0.00065
F5 -0.00214 0.00000 -0.00149
F6 -0.01557 0.00000 -0.03507
F7 0.00077 0.00000 -0.00067
F8 -0.00115 0.00000 0.00019
F9 0.00273 0.00000 0.00390
F10 0.00921 0.00000 -0.02675
F11 -0.01246 0.00000 -0.04474
F12 0.00082 0.00000 0.00039
F13 0.00059 0.00000 0.00003
F14 0.02902 0.00000 -0.03042
Mg1 0.00038 0.00000 -0.00005
Mg2 -0.00025 0.00000 -0.03017
Mg3 0.00015 0.00000 -0.00058
Mg4 0.00038 0.00000 0.00283
Mg5 -0.00804 0.00000 0.14222
Zn1 -0.00086 0.00000 0.00050
Zn2 -0.00165 0.00000 -0.00162
Zn3 -0.00278 0.00000 0.02188
Zn4 0.00035 0.00000 0.00016

Zn1 moved by 0.01495 -0.00120 0.00001
O1 -0.00731 -0.00003 -0.00020
O2 0.08415 -0.00008 0.03092
F1 -0.00759 0.00001 -0.00222
F2 0.04226 -0.00355 -0.02777
F3 0.05248 -0.00014 0.03186
F4 -0.01085 -0.00001 -0.00230
F5 -0.00854 0.00000 -0.00202
F6 -0.01036 0.00000 -0.00320
F7 0.05648 -0.00368 -0.03087
F8 -0.01065 0.00000 0.00150
F9 -0.01064 0.00000 0.00214
F10 -0.01060 0.00000 -0.00054
F11 -0.01034 0.00000 0.00058
F12 -0.00768 0.00001 -0.00034
F13 -0.00867 0.00000 0.00184
F14 -0.00895 0.00000 0.00195
Mg1 0.02000 0.00000 0.00035
Mg2 0.01926 0.00000 0.00009
Mg3 0.00537 -0.00008 0.00253
Mg4 0.01945 0.00000 -0.00009
Mg5 0.01884 0.00000 0.00092
Zn1 -0.23603 0.00771 -0.01673
Zn2 0.01690 0.00005 -0.00171
Zn3 0.01980 0.00000 0.00063
Zn4 -0.00678 -0.00020 0.01268

Zn1 moved by -0.01495 0.00120 -0.00001
O1 0.00861 0.00003 -0.00109
O2 -0.07787 0.00019 -0.02844
F1 0.00805 -0.00001 0.00375
F2 -0.04250 0.00324 0.02715
F3 -0.05647 0.00007 -0.03397
F4 0.00843 -0.00001 0.00173
F5 0.01067 0.00000 0.00199
F6 0.00873 0.00000 0.00149
F7 -0.05474 0.00416 0.03054
F8 0.00845 0.00000 -0.00119
F9 0.00861 0.00000 -0.00171
F10 0.00884 0.00000 -0.00039
F11 0.01142 0.00000 -0.00085
F12 0.00945 0.00000 0.00111
F13 0.01048 0.00000 -0.00207
F14 0.01023 0.00000 -0.00213
Mg1 -0.01952 0.00000 -0.00004
Mg2 -0.01908 0.00000 -0.00071
Mg3 -0.00506 0.00009 -0.00381
Mg4 -0.01901 0.00000 0.00046
Mg5 -0.02090 0.00000 0.00093
Zn1 0.23094 -0.00791 0.01671
Zn2 -0.01937 -0.00005 0.00256
Zn3 -0.01562 0.00000 0.00119
Zn4 0.00724 0.00019 -0.01318

Zn1 moved by -0.00006 0.00000 0.01500
O1 0.00422 0.00000 -0.00046
O2 0.02666 0.00000 0.02158
F1 -0.00255 0.00000 -0.00030
F2 -0.00724 0.00000 0.02738
F3 0.02280 0.00000 0.02186
F4 -0.00198 0.00000 -0.00053
F5 0.00056 0.00000 -0.00015
F6 -0.00132 0.00000 -0.00099
F7 -0.02062 0.00000 0.02549
F8 -0.00479 0.00000 0.00164
F9 -0.00156 0.00000 0.00033
F10 -0.00106 0.00000 -0.00057
F11 -0.00019 0.00000 -0.00015
F12 0.00446 0.00000 -0.00348
F13 0.00070 0.00000 0.00034
F14 0.00012 0.00000 0.00002
Mg1 0.00138 0.00000 -0.00255
Mg2 0.00113 0.00000 -0.00031
Mg3 -0.00105 0.00000 0.02945
Mg4 0.00126 0.00000 0.00038
Mg5 0.00002 0.00000 0.00103
Zn1 -0.01619 0.00000 -0.14764
Zn2 -0.00236 0.00000 -0.00750
Zn3 0.00282 0.00000 0.00235
Zn4 -0.00520 0.00000 0.03279

Zn1 moved by 0.00006 0.00000 -0.01500
O1 -0.00296 0.00000 -0.00089
O2 -0.02473 0.00000 -0.02238
F1 0.00299 0.00000 0.00182
F2 0.00876 0.00000 -0.02871
F3 -0.02675 0.00000 -0.02284
F4 -0.00045 -0.00001 -0.00004
F5 0.00155 0.00000 0.00012
F6 -0.00033 0.00000 -0.00072
F7 0.02094 0.00000 -0.02623
F8 0.00259 0.00000 -0.00135
F9 -0.00049 0.00000 0.00010
F10 -0.00072 0.00000 -0.00037
F11 0.00126 0.00000 -0.00011
F12 -0.00267 0.00000 0.00431
F13 0.00110 0.00000 -0.00057
F14 0.00116 0.00000 -0.00021
Mg1 -0.00085 0.00000 0.00286
Mg2 -0.00092 0.00000 -0.00030
Mg3 0.00085 0.00000 -0.03075
Mg4 -0.00079 0.00000 -0.00001
Mg5 -0.00206 0.00000 0.00082
Zn1 0.01533 0.00000 0.15113
Zn2 -0.00042 0.00000 0.00838
Zn3 0.00138 0.00000 -0.00053
Zn4 0.00623 0.00000 -0.03353

Zn2 moved by 0.01495 -0.00120 0.00001
O1 0.05230 -0.01159 -0.01883
O2 0.07672 0.00020 -0.03462
F1 0.05408 0.00028 0.03841
F2 0.00279 0.00004 -0.00261
F3 -0.00692 0.00000 -0.00139
F4 -0.00732 -0.00001 -0.00156
F5 -0.00506 0.00000 -0.00129
F6 -0.00684 0.00000 -0.00237
F7 -0.00467 -0.00002 0.00060
F8 -0.00722 0.00000 0.00138
F9 -0.00714 0.00000 0.00145
F10 -0.00221 0.00000 0.00281
F11 -0.00666 -0.00001 -0.00025
F12 -0.00520 0.00000 -0.00093
F13 -0.00521 0.00000 0.00112
F14 -0.00549 0.00000 0.00121
Mg1 0.01248 0.00000 0.00043
Mg2 0.01229 0.00000 -0.00008
Mg3 0.01205 0.00000 -0.00073
Mg4 0.01246 0.00000 -0.00001
Mg5 0.01147 0.00000 0.00126
Zn1 0.01707 0.00005 -0.00026
Zn2 -0.15601 0.01194 0.02543
Zn3 -0.00472 -0.00022 0.00744
Zn4 -0.03305 -0.00066 -0.01662

Zn2 moved by -0.01495 0.00120 -0.00001
O1 -0.05184 0.01115 0.01823
O2 -0.08041 -0.00033 0.03755
F1 -0.05145 -0.00019 -0.03366
F2 -0.00276 -0.00004 0.00269
F3 0.00546 0.00000 0.00221
F4 0.00487 -0.00001 0.00098
F5 0.00714 0.00000 0.00125
F6 0.00517 0.00000 0.00065
F7 0.00625 0.00002 -0.00198
F8 0.00498 0.00000 -0.00109
F9 0.00507 0.00000 -0.00101
F10 0.00055 0.00001 -0.00365
F11 0.00772 0.00001 -0.00002
F12 0.00698 0.00000 0.00175
F13 0.00699 0.00000 -0.00133
F14 0.00674 0.00000 -0.00139
Mg1 -0.01191 0.00000 -0.00012
Mg2 -0.01204 0.00000 -0.00053
Mg3 -0.01197 0.00000 -0.00050
Mg4 -0.01195 0.00000 0.00037
Mg5 -0.01346 0.00000 0.00058
Zn1 -0.01920 -0.00005 0.00155
Zn2 0.15632 -0.01147 -0.03277
Zn3 0.00870 0.00020 -0.00572
Zn4 0.03407 0.00070 0.01596

Zn2 moved by -0.00006 0.00000 0.01500
O1 -0.01804 0.00000 0.06905
O2 -0.05470 0.00000 0.04055
F1 0.04660 0.00000 0.03323
F2 -0.00550 0.00000 0.00300
F3 -0.00130 0.00000 0.00017
F4 -0.00084 -0.00001 -0.00021
F5 0.00142 0.00000 0.00006
F6 -0.00018 0.00000 -0.00095
F7 0.00303 0.00000 -0.00086
F8 -0.00080 0.00000 0.00010
F9 -0.00062 0.00000 0.00016
F10 0.00488 0.00000 -0.00290
F11 -0.00174 0.00000 -0.00156
F12 0.00138 0.00000 0.00040
F13 0.00128 0.00000 -0.00018
F14 0.00083 0.00000 -0.00011
Mg1 -0.00050 0.00000 0.00007
Mg2 -0.00064 0.00000 -0.00050
Mg3 -0.00061 0.00000 0.00013
Mg4 -0.00053 0.00000 0.00021
Mg5 -0.00227 0.00000 0.00298
Zn1 -0.00314 0.00000 -0.00735
Zn2 0.02814 0.00000 -0.22128
Zn3 -0.01182 0.00000 0.03506
Zn4 0.01570 0.00000 0.05073

Zn2 moved by 0.00006 0.00000 -0.01500
O1 0.02023 0.00000 -0.07223
O2 0.05158 0.00000 -0.03983
F1 -0.04251 0.00000 -0.02903
F2 0.00577 0.00000 -0.00302
F3 -0.00016 0.00000 0.00065
F4 -0.00161 -0.00001 -0.00036
F5 0.00067 0.00000 -0.00009
F6 -0.00148 0.00000 -0.00077
F7 -0.00143 0.00000 -0.00051
F8 -0.00143 0.00000 0.00019
F9 -0.00144 0.00000 0.00028
F10 -0.00664 0.00000 0.00195
F11 0.00279 0.00000 0.00130
F12 0.00040 0.00000 0.00042
F13 0.00050 0.00000 -0.00004
F14 0.00043 0.00000 -0.00007
Mg1 0.00106 0.00000 0.00023
Mg2 0.00088 0.00000 -0.00012
Mg3 0.00069 0.00000 -0.00135
Mg4 0.00103 0.00000 0.00015
Mg5 0.00027 0.00000 -0.00113
Zn1 0.00126 0.00000 0.00855
Zn2 -0.03157 0.00000 0.21939
Zn3 0.01634 0.00000 -0.03316
Zn4 -0.01562 0.00000 -0.05142

Zn3 moved by 0.01495 -0.00120 0.00001
O1 0.08668 -0.00013 -0.03246
O2 -0.00807 -0.00003 -0.00121
F1 0.03943 -0.00306 0.02852
F2 -0.00824 0.00001 0.00267
F3 -0.01081 0.00000 -0.00248
F4 -0.01124 -0.00001 -0.00238
F5 -0.00901 0.00000 -0.00212
F6 -0.01048 0.00000 -0.00449
F7 -0.00871 0.00000 0.00183
F8 -0.01113 0.00000 0.00218
F9 -0.01105 0.00000 0.00226
F10 0.06607 -0.00423 0.02776
F11 0.06324 -0.00012 -0.02735
F12 -0.00913 0.00000 -0.00177
F13 -0.00915 0.00000 0.00190
F14 -0.00979 -0.00001 0.00239
Mg1 0.02034 0.00000 0.00061
Mg2 0.02005 0.00000 -0.00019
Mg3 0.01978 0.00000 -0.00091
Mg4 0.02032 0.00000 -0.00011
Mg5 0.02920 -0.00039 0.00600
Zn1 0.01677 0.00000 0.00139
Zn2 -0.00794 -0.00020 -0.01352
Zn3 -0.27623 0.00812 0.00932
Zn4 0.01910 0.00005 0.00217

Zn3 moved by -0.01495 0.00120 -0.00001
O1 -0.09174 0.00001 0.03500
O2 0.00853 0.00003 0.00016
F1 -0.03847 0.00334 -0.02744
F2 0.00846 -0.00001 -0.00266
F3 0.00933 0.00000 0.00329
F4 0.00877 -0.00001 0.00180
F5 0.01108 0.00000 0.00208
F6 0.00877 0.00000 0.00273
F7 0.01030 0.00000 -0.00319
F8 0.00888 0.00000 -0.00188
F9 0.00896 0.00000 -0.00182
F10 -0.06760 0.00368 -0.02746
F11 -0.05748 0.00020 0.02428
F12 0.01090 0.00000 0.00259
F13 0.01091 0.00000 -0.00212
F14 0.01104 0.00001 -0.00256
Mg1 -0.01974 0.00000 -0.00031
Mg2 -0.01978 0.00000 -0.00042
Mg3 -0.01967 0.00000 -0.00031
Mg4 -0.01978 0.00000 0.00047
Mg5 -0.03086 0.00036 -0.00413
Zn1 -0.01865 0.00000 -0.00019
Zn2 0.00547 0.00022 0.01457
Zn3 0.28102 -0.00778 -0.00962
Zn4 -0.01865 -0.00005 -0.00286

Zn3 moved by -0.00006 0.00000 0.01500
O1 -0.02892 0.00000 0.02171
O2 -0.00354 0.00000 -0.00029
F1 0.00422 0.00000 0.02790
F2 0.00295 0.00000 -0.00107
F3 -0.00019 0.00000 0.00058
F4 -0.00091 -0.00001 -0.00020
F5 0.00154 0.00000 0.00014
F6 -0.00296 0.00000 0.00154
F7 0.00074 0.00000 -0.00074
F8 -0.00078 0.00000 0.00007
F9 -0.00092 0.00000 -0.00007
F10 0.01975 0.00000 0.03570
F11 -0.01618 0.00000 0.02493
F12 0.00120 0.00000 0.00051
F13 0.00123 0.00000 -0.00018
F14 0.00293 0.00000 -0.00094
Mg1 -0.00037 0.00000 0.00016
Mg2 -0.00061 0.00000 0.00144
Mg3 -0.00063 0.00000 -0.00076
Mg4 -0.00040 0.00000 0.00005
Mg5 0.00347 0.00000 -0.02005
Zn1 -0.00131 0.00000 0.00203
Zn2 0.00507 0.00000 0.03457
Zn3 0.01309 0.00000 -0.11860
Zn4 0.00153 0.00000 -0.00842

Zn3 moved by 0.00006 0.00000 -0.01500
O1 0.02865 0.00000 -0.02273
O2 0.00406 0.00000 -0.00082
F1 -0.00494 0.00000 -0.02786
F2 -0.00271 0.00000 0.00106
F3 -0.00125 0.00000 0.00024
F4 -0.00153 -0.00001 -0.00037
F5 0.00057 0.00000 -0.00017
F6 0.00130 0.00000 -0.00325
F7 0.00087 0.00000 -0.00063
F8 -0.00145 0.00000 0.00022
F9 -0.00114 0.00000 0.00050
F10 -0.02047 0.00000 -0.03642
F11 0.01834 0.00000 -0.02543
F12 0.00060 0.00000 0.00032
F13 0.00057 0.00000 -0.00004
F14 -0.00166 0.00000 0.00075
Mg1 0.00091 0.00000 0.00014
Mg2 0.00083 0.00000 -0.00205
Mg3 0.00068 0.00000 -0.00046
Mg4 0.00088 0.00000 0.00031
Mg5 -0.00563 0.00000 0.02191
Zn1 -0.00061 0.00000 -0.00084
Zn2 -0.00815 0.00000 -0.03380
Zn3 -0.00793 0.00000 0.12164
Zn4 -0.00078 0.00000 0.00778

Zn4 moved by 0.01495 -0.00120 0.00001
O1 0.08154 0.00037 0.03963
O2 0.05312 -0.01143 0.01957
F1 0.00299 0.00004 0.00304
F2 0.04828 0.00021 -0.03366
F3 -0.00728 -0.00001 -0.00070
F4 -0.00728 -0.00001 -0.00155
F5 -0.00500 0.00000 -0.00128
F6 -0.00684 0.00000 -0.00235
F7 0.00006 -0.00002 -0.00369
F8 -0.00723 0.00000 0.00140
F9 -0.00709 0.00000 0.00143
F10 -0.00670 -0.00001 -0.00039
F11 -0.00639 0.00000 0.00033
F12 -0.00504 0.00000 -0.00096
F13 -0.00516 0.00000 0.00111
F14 -0.00542 0.00000 0.00120
Mg1 0.01238 0.00000 0.00038
Mg2 0.01219 0.00000 -0.00006
Mg3 0.01302 0.00001 -0.00038
Mg4 0.01236 0.00000 0.00000
Mg5 0.01150 0.00000 0.00097
Zn1 -0.00784 -0.00019 -0.00517
Zn2 -0.03509 -0.00069 0.01594
Zn3 0.02110 0.00006 0.00218
Zn4 -0.15618 0.01166 -0.03702

Zn4 moved by -0.01495 0.00120 -0.00001
O1 -0.07619 -0.00023 -0.03686
O2 -0.05180 0.01189 -0.01994
F1 -0.00235 -0.00004 -0.00144
F2 -0.05000 -0.00031 0.03669
F3 0.00583 0.00001 0.00149
F4 0.00485 -0.00001 0.00098
F5 0.00712 0.00000 0.00125
F6 0.00520 0.00000 0.00063
F7 0.00141 0.00002 0.00242
F8 0.00502 0.00000 -0.00111
F9 0.00505 0.00000 -0.00100
F10 0.00495 0.00002 -0.00056
F11 0.00746 0.00000 -0.00060
F12 0.00686 0.00000 0.00179
F13 0.00697 0.00000 -0.00134
F14 0.00670 0.00000 -0.00138
Mg1 -0.01187 0.00000 -0.00008
Mg2 -0.01200 0.00000 -0.00056
Mg3 -0.01303 0.00000 -0.00082
Mg4 -0.01191 0.00000 0.00037
Mg5 -0.01356 0.00000 0.00088
Zn1 0.00617 0.00020 0.00625
Zn2 0.03206 0.00067 -0.01507
Zn3 -0.01666 -0.00005 -0.00026
Zn4 0.15373 -0.01216 0.02827

Zn4 moved by -0.00006 0.00000 0.01500
O1 0.05737 0.00000 0.04334
O2 0.01944 0.00000 0.06976
F1 0.00555 0.00000 0.00366
F2 -0.04458 0.00000 0.03330
F3 0.00272 0.00000 0.00138
F4 -0.00158 -0.00001 -0.00035
F5 0.00067 0.00000 -0.00009
F6 -0.00127 0.00000 -0.00091
F7 -0.00505 0.00000 -0.00079
F8 -0.00119 0.00000 0.00008
F9 -0.00141 0.00000 0.00029
F10 -0.00306 0.00000 -0.00002
F11 0.00079 0.00000 0.00020
F12 0.00011 0.00000 0.00072
F13 0.00048 0.00000 -0.00007
F14 0.00030 0.00000 -0.00003
Mg1 0.00103 0.00000 0.00043
Mg2 0.00087 0.00000 -0.00025
Mg3 0.00016 0.00000 -0.00370
Mg4 0.00101 0.00000 0.00015
Mg5 -0.00011 0.00000 0.00043
Zn1 0.01188 0.00000 0.03388
Zn2 -0.01728 0.00000 0.05138
Zn3 0.00454 0.00000 -0.00718
Zn4 -0.03138 0.00000 -0.22559

Zn4 moved by 0.00006 0.00000 -0.01500
O1 -0.05235 0.00000 -0.04268
O2 -0.01990 0.00000 -0.07262
F1 -0.00514 0.00000 -0.00215
F2 0.04112 0.00000 -0.03040
F3 -0.00414 0.00000 -0.00056
F4 -0.00085 0.00000 -0.00022
F5 0.00144 0.00000 0.00006
F6 -0.00037 0.00000 -0.00081
F7 0.00663 0.00000 -0.00059
F8 -0.00102 0.00000 0.00021
F9 -0.00063 0.00000 0.00014
F10 0.00129 0.00000 -0.00092
F11 0.00028 0.00000 -0.00046
F12 0.00170 0.00000 0.00012
F13 0.00132 0.00000 -0.00016
F14 0.00098 0.00000 -0.00016
Mg1 -0.00052 0.00000 -0.00012
Mg2 -0.00067 0.00000 -0.00037
Mg3 -0.00013 0.00000 0.00247
Mg4 -0.00055 0.00000 0.00022
Mg5 -0.00194 0.00000 0.00141
Zn1 -0.01409 0.00000 -0.03259
Zn2 0.01519 0.00000 -0.05052
Zn3 -0.00037 0.00000 0.00901
Zn4 0.03271 0.00000 0.22167
```

### The modes' shifts

Each relaxed mode's eigenvector was applied to the two cells' dynamical matrices, which gives its frequency in each to first order and keeps the modes paired. The bulk modulus from the two cells is 2.4406/0.02400 = 101.7 GPa. For the highest mode the slope is (608.57 − 588.53)/2.4406 = 8.21 cm⁻¹ per GPa, and its Grüneisen parameter, the modulus times the slope over the frequency, is 101.7 × 8.21/598.5 = 1.39. An error bar is half the difference between the slopes from squeezing and from stretching, so it holds both the noise and the curvature.

| cm⁻¹ | Symmetry | Squeezed | Stretched | Slope (cm⁻¹ per GPa) | Grüneisen parameter | Kinetic energy and motion |
| --- | --- | --- | --- | --- | --- | --- |
| 49.07 | A″ | 48.98 | 48.89 | 0.04 ± 0.12 | 0.07 | Zn 48%, F 38% |
| 49.80 | A′ | 49.65 | 49.98 | -0.14 ± 0.02 | -0.28 | F 42%, Zn 34%, Mg 20% |
| 58.09 | A″ | 58.08 | 57.67 | 0.17 ± 0.19 | 0.29 | Zn 42%, F 31%, Mg 19% |
| 78.92 | A′ | 79.66 | 78.18 | 0.61 ± 0.02 | 0.78 | F 49%, Zn 34%, Mg 16% |
| 91.62 | A′ | 88.29 | 94.94 | -2.73 ± 0.07 | -3.03 | F 94% |
| 95.07 | A″ | 94.85 | 95.14 | -0.12 ± 0.06 | -0.13 | Zn 62%, F 25% |
| 97.89 | A′ | 99.57 | 96.26 | 1.35 ± 0.02 | 1.41 | F 45%, Zn 31%, Mg 20% |
| 103.48 | A″ | 102.99 | 103.52 | -0.22 ± 0.19 | -0.21 | Zn 48%, F 27%, Mg 18% |
| 114.23 | A′ | 114.63 | 113.91 | 0.30 ± 0.03 | 0.26 | F 59%, Zn 26% |
| 116.94 | A′ | 117.65 | 116.27 | 0.57 ± 0.01 | 0.49 | F 60%, Zn 23%, Mg 16% |
| 121.03 | A′ | 121.25 | 120.91 | 0.14 ± 0.04 | 0.12 | F 67%, Zn 25% |
| 121.96 | A″ | 121.44 | 122.07 | -0.26 ± 0.16 | -0.22 | Zn 59%, F 24% |
| 128.69 | A′ | 128.76 | 128.68 | 0.03 ± 0.02 | 0.02 | F 55%, Zn 36% |
| 148.65 | A″ | 149.51 | 147.79 | 0.71 ± 0.02 | 0.48 | F 49%, Mg 37% |
| 148.75 | A′ | 150.06 | 147.50 | 1.05 ± 0.01 | 0.72 | F 51%, Zn 45% |
| 177.32 | A′ | 178.32 | 176.38 | 0.79 ± 0.01 | 0.46 | F 49%, Zn 45% |
| 178.34 | A″ | 179.08 | 177.08 | 0.82 ± 0.24 | 0.47 | F 50%, Mg 45% |
| 188.56 | A′ | 190.66 | 186.56 | 1.68 ± 0.01 | 0.91 | F 51%, Zn 37% |
| 193.63 | A′ | 196.03 | 191.30 | 1.94 ± 0.02 | 1.02 | F 46%, Zn 41% |
| 197.46 | A′ | 199.05 | 195.93 | 1.28 ± 0.01 | 0.66 | F 58%, Zn 22%, Mg 19% |
| 201.55 | A″ | 202.20 | 200.35 | 0.76 ± 0.24 | 0.38 | Mg 52%, F 47% |
| 202.48 | A′ | 203.02 | 202.01 | 0.41 ± 0.02 | 0.21 | F 66%, Zn 28% |
| 227.33 | A″ | 232.28 | 222.34 | 4.07 ± 0.12 | 1.82 | F 88% |
| 227.70 | A′ | 229.42 | 226.05 | 1.38 ± 0.01 | 0.62 | F 62%, Zn 29% |
| 236.02 | A″ | 240.60 | 231.41 | 3.77 ± 0.11 | 1.62 | F 97% |
| 236.26 | A′ | 238.78 | 233.82 | 2.03 ± 0.02 | 0.87 | F 51%, Zn 37% |
| 248.53 | A′ | 250.34 | 246.77 | 1.46 ± 0.03 | 0.60 | F 63%, Zn 21% |
| 251.21 | A′ | 252.38 | 250.07 | 0.95 ± 0.02 | 0.38 | F 66%, Mg 28% |
| 263.25 | A′ | 265.32 | 261.19 | 1.69 ± 0.05 | 0.65 | F 71%, Mg 26% |
| 267.23 | A′ | 270.26 | 264.19 | 2.49 ± 0.07 | 0.95 | F 61%, Zn 20%, Mg 19% |
| 268.84 | A′ | 271.51 | 266.26 | 2.15 ± 0.02 | 0.81 | F 68%, Zn 23% |
| 278.56 | A″ | 283.13 | 274.03 | 3.73 ± 0.09 | 1.36 | F 89% |
| 279.52 | A′ | 282.89 | 276.26 | 2.72 ± 0.03 | 0.99 | F 67%, Mg 19% |
| 287.95 | A″ | 293.58 | 282.27 | 4.63 ± 0.15 | 1.64 | F 98%; stretches Mg–F |
| 291.22 | A″ | 296.74 | 285.65 | 4.54 ± 0.14 | 1.59 | F 95%; stretches Mg–F |
| 293.99 | A′ | 297.19 | 290.88 | 2.59 ± 0.03 | 0.89 | F 84% |
| 295.50 | A″ | 301.08 | 289.80 | 4.62 ± 0.17 | 1.59 | F 96%; stretches Mg–F |
| 298.42 | A″ | 304.15 | 292.65 | 4.71 ± 0.14 | 1.61 | F 98%; stretches Mg–F |
| 300.29 | A′ | 304.64 | 296.04 | 3.52 ± 0.06 | 1.19 | F 49%, Zn 34%, Mg 16% |
| 312.29 | A″ | 318.43 | 306.17 | 5.02 ± 0.13 | 1.64 | F 82% |
| 319.75 | A″ | 322.94 | 316.61 | 2.59 ± 0.05 | 0.82 | F 83% |
| 334.15 | A′ | 337.30 | 331.09 | 2.54 ± 0.03 | 0.77 | F 90% |
| 355.54 | A′ | 358.84 | 352.34 | 2.67 ± 0.04 | 0.76 | F 51%, Mg 44% |
| 362.84 | A′ | 367.55 | 358.23 | 3.82 ± 0.06 | 1.07 | F 49%, Mg 47% |
| 373.39 | A′ | 378.42 | 368.47 | 4.08 ± 0.07 | 1.11 | F 57%, Mg 36% |
| 385.46 | A′ | 391.77 | 379.25 | 5.13 ± 0.10 | 1.35 | F 61%, Mg 26% |
| 387.60 | A′ | 395.21 | 380.12 | 6.18 ± 0.12 | 1.62 | F 56%, Mg 34% |
| 393.95 | A′ | 400.27 | 387.73 | 5.14 ± 0.09 | 1.33 | F 56%, Mg 40%; stretches Mg–F |
| 397.62 | A″ | 406.22 | 389.04 | 7.04 ± 0.18 | 1.80 | Mg 59%, F 41%; stretches Mg–F |
| 404.51 | A″ | 413.05 | 395.99 | 6.99 ± 0.18 | 1.76 | Mg 55%, F 45%; stretches Mg–F |
| 412.44 | A″ | 420.77 | 404.18 | 6.80 ± 0.15 | 1.68 | Mg 50%, F 50%; stretches Mg–F |
| 412.96 | A′ | 419.30 | 406.69 | 5.17 ± 0.11 | 1.27 | F 47%, Mg 40% |
| 417.91 | A′ | 426.94 | 408.98 | 7.36 ± 0.15 | 1.79 | Mg 66%, F 31%; stretches Mg–F |
| 418.51 | A″ | 426.44 | 410.66 | 6.47 ± 0.14 | 1.57 | F 53%, Mg 47%; stretches Mg–F |
| 421.23 | A″ | 430.57 | 411.97 | 7.62 ± 0.17 | 1.84 | F 55%, Mg 45%; stretches Mg–F |
| 423.95 | A′ | 431.92 | 416.05 | 6.51 ± 0.14 | 1.56 | F 71% |
| 435.16 | A′ | 445.08 | 425.32 | 8.10 ± 0.18 | 1.89 | F 68%, Mg 29%; stretches Mg–F |
| 446.97 | A′ | 456.71 | 437.28 | 7.96 ± 0.19 | 1.81 | F 66%, Mg 33%; stretches Mg–F |
| 454.20 | A′ | 465.04 | 443.41 | 8.87 ± 0.21 | 1.98 | F 68%, Mg 32%; stretches Mg–F |
| 460.22 | A′ | 472.30 | 448.22 | 9.87 ± 0.23 | 2.18 | F 69%, Mg 30%; stretches Mg–F |
| 466.02 | A′ | 473.95 | 458.18 | 6.46 ± 0.14 | 1.41 | F 62%, Mg 22%; stretches Mg–F |
| 479.14 | A″ | 486.30 | 472.08 | 5.83 ± 0.11 | 1.24 | O 83%, Zn 15%; stretches Zn–O |
| 491.51 | A′ | 499.03 | 484.01 | 6.15 ± 0.16 | 1.27 | O 80%; stretches Zn–O |
| 503.33 | A′ | 511.43 | 495.35 | 6.59 ± 0.13 | 1.33 | F 74%; stretches Mg–F |
| 521.86 | A″ | 529.50 | 514.32 | 6.22 ± 0.13 | 1.21 | O 86%; stretches Zn–O |
| 525.21 | A′ | 534.38 | 516.17 | 7.46 ± 0.14 | 1.44 | F 75%; stretches Mg–F |
| 541.96 | A′ | 548.85 | 535.13 | 5.62 ± 0.13 | 1.05 | O 72%, F 20%; stretches Zn–O |
| 548.34 | A′ | 557.95 | 538.90 | 7.81 ± 0.14 | 1.45 | F 64%, Mg 25%; stretches Mg–F |
| 560.95 | A′ | 569.19 | 552.84 | 6.70 ± 0.12 | 1.22 | O 72%, F 19%; stretches Zn–O |
| 576.94 | A′ | 586.83 | 567.23 | 8.03 ± 0.13 | 1.42 | F 50%, Mg 36%; stretches Mg–F |
| 592.41 | A′ | 601.38 | 583.61 | 7.28 ± 0.13 | 1.25 | O 48%, F 24%, Mg 19%; stretches Zn–O and Mg–F |
| 598.46 | A′ | 608.57 | 588.53 | 8.21 ± 0.14 | 1.39 | F 49%, Mg 48%; stretches Mg–F |

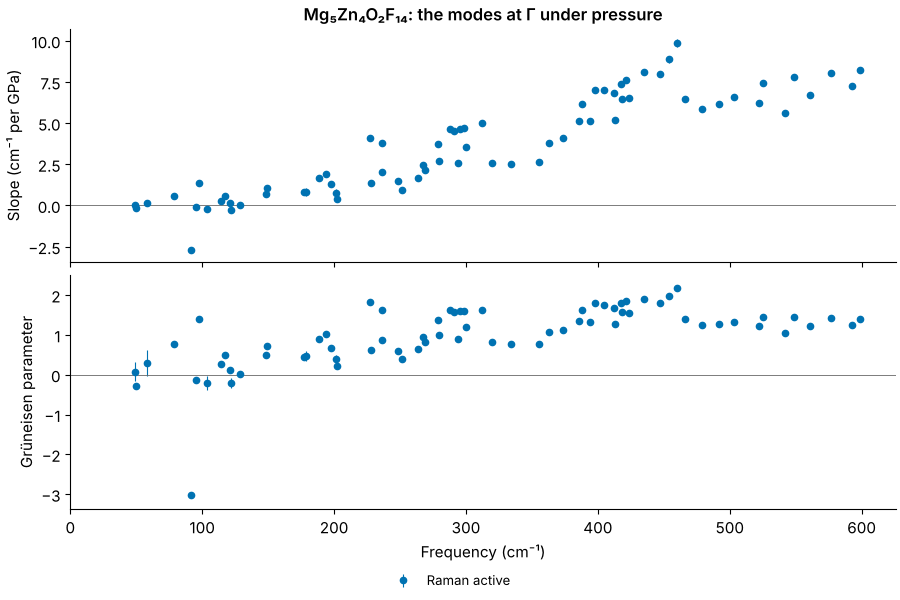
The slope with pressure (top) and the Grüneisen parameter (bottom) of each mode at Γ of polymorph F1 of Mg5Zn4O2F14. An error bar is half the difference between the slopes from squeezing and from stretching.

The error bars are numerical, and rounded up. They leave out the functional's own error, which is usually the larger, and all effects of temperature.


```
Our DFT code, r²SCAN+rVV10, the forces in the squeezed cell: 25 atoms (Cm at rest), 8×5×2 k-points, 500 eV, 3 s (median of 101 runs) on one NVIDIA H100 GPU
Our DFT code, r²SCAN+rVV10, the forces in the stretched cell: 25 atoms (Cm at rest), 8×5×2 k-points, 500 eV, 3 s (median of 101 runs) on one NVIDIA H100 GPU
```

## Optical properties of Mg5Zn4O2F14 in polymorph F1

Values are for ordering F1-1 (Cm) alone. It stands for 99% of this polymorph's weight at 300 K, which includes any orderings that have no DFT of their own.

#### Set-up

The cell has 25 atoms, and these vectors in Å, which fix the axes x, y and z and all fractional coordinates: a₁ = (0.0000, 3.0910, 0.0000); a₂ = (-0.0148, 0.0000, 4.6588); a₃ = (19.3444, -1.5455, -0.0199). The ground state is that of r²SCAN+rVV10 in VASP, at 600 eV on an 8×5×2 mesh, with 168 valence electrons.

```
       N       E                     dE             d eps       ncg     rms          rms(c)
DAV:   1    -0.184943980099E+03   -0.18494E+03   -0.35983E+00 12764   0.185E+01    0.123E+00
DAV:   2    -0.184942246611E+03    0.17335E-02   -0.21705E-01 15364   0.613E+00    0.715E-01
DAV:   3    -0.184937467090E+03    0.47795E-02   -0.42554E-02 14996   0.481E+00    0.321E-01
DAV:   4    -0.184936929153E+03    0.53794E-03   -0.86277E-03 15556   0.204E+00    0.199E-01
DAV:   5    -0.184936296667E+03    0.63249E-03   -0.25055E-03 15812   0.629E-01    0.427E-02
DAV:   6    -0.184936211116E+03    0.85551E-04   -0.35049E-04 15788   0.604E-01    0.323E-02
DAV:   7    -0.184936173675E+03    0.37441E-04   -0.10312E-04 14124   0.489E-01    0.939E-03
DAV:   8    -0.184936163184E+03    0.10490E-04   -0.17390E-05  8348   0.379E-01    0.891E-03
DAV:   9    -0.184936164434E+03   -0.12491E-05   -0.14957E-04 13796   0.167E-01    0.150E-02
DAV:  10    -0.184936167427E+03   -0.29931E-05   -0.38763E-05  7756   0.614E-02
   1 F= -.18493617E+03 E0= -.18493617E+03  d E =-.228835E-19
```

Its density was then held while many empty bands were found on other meshes. ε₂ is the sum of the squared dipoles of all the vertical transitions at each energy, integrated by tetrahedra, and ε₁ follows from it by the Kramers–Kronig relation. This treats electrons and holes as independent, so it has no excitons, no local fields and no transitions that need a phonon. These are the optical run's main settings.

```
ENCUT = 600
NBANDS = 176
ISMEAR = -5
SIGMA = 0.03
METAGGA = R2SCAN
LUSE_VDW = True
BPARAM = 11.95
CPARAM = 0.0093
ICHARG = 11
LOPTICS = True
OMEGAMAX = 120
NEDOS = 12001
CSHIFT = 1e-06
```

#### Convergence

On the 7×4×1 mesh VASP's real part begins with the static tensor:

```
  frequency dependent      REAL DIELECTRIC FUNCTION (independent particle, no local field effects) density-density
     E(ev)        X           Y           Z          XY          YZ          ZX
    0.000000    2.187114    2.251128    2.205553   -0.000000    0.000000    0.001272
```

On the 9×6×2 mesh VASP's real part begins with the static tensor:

```
  frequency dependent      REAL DIELECTRIC FUNCTION (independent particle, no local field effects) density-density
     E(ev)        X           Y           Z          XY          YZ          ZX
    0.000000    2.189563    2.252572    2.208865   -0.000000    0.000000    0.001159
```

| Mesh | Distinct points | Bands | Complete to (eV) | Least direct gap (eV) | ε₁(0) along x | Along y | Along z | Mean |
| --- | --- | --- | --- | --- | --- | --- | --- | --- |
| 7×4×1 | 15 | 176 | 27.39 | 2.545 | 2.187 | 2.251 | 2.206 | 2.215 |
| 9×6×2 | 56 | 176 | 27.36 | 2.545 | 2.190 | 2.253 | 2.209 | 2.217 |

A run is complete up to its top band's lowest level, measured from the valence top. VASP rounds the number of bands up to suit its processors, so two meshes can have unlike numbers. The finer mesh is the one used from here on. As a check, the static limit was also summed directly from the dipoles at the mesh's points, as ε = 1 + (8π e²/V) Σ w r²/ΔE, where r² is the squared dipole as a mean over x, y and z, with e² = 14.400 eV Å, V = 278.57 Å³ and w each point's weight with its spins. That gives 2.224, against 2.217 from VASP. Up to 25 eV, where both runs are complete, this sum is 2.151 on the coarser mesh and 2.147 on the finer. The table shows how this sum and the oscillator strengths build up with the transitions' energy.

| Up to (eV) | ε₁(0) so far | Electrons' worth of strength |
| --- | --- | --- |
| 3 | 1.011 | 0.01 |
| 4 | 1.058 | 0.13 |
| 5 | 1.095 | 0.29 |
| 6 | 1.119 | 0.44 |
| 7 | 1.159 | 0.78 |
| 8 | 1.200 | 1.25 |
| 9 | 1.270 | 2.29 |
| 10 | 1.351 | 3.77 |
| 12 | 1.501 | 7.42 |
| 14 | 1.648 | 12.44 |
| 16 | 1.778 | 18.35 |
| 18 | 1.892 | 25.02 |
| 20 | 2.001 | 32.95 |
| 22 | 2.083 | 40.22 |
| 24 | 2.131 | 45.25 |
| 26 | 2.160 | 48.94 |
| 28 | 2.184 | 52.38 |
| 30 | 2.204 | 55.77 |
| all | 2.224 | 60.24 |

A complete set of bands would give about the cell's 168 electrons, so 108 are missing, all in transitions above 27.36 eV. One electron's strength at the energy ΔE adds (4π e² ħ²/mV)/ΔE² = 4.95 eV²/ΔE² to the static permittivity. So the permittivity here is too low, by at most 108 × 4.95/27.36² = 0.71, and by less as far as those transitions lie higher.

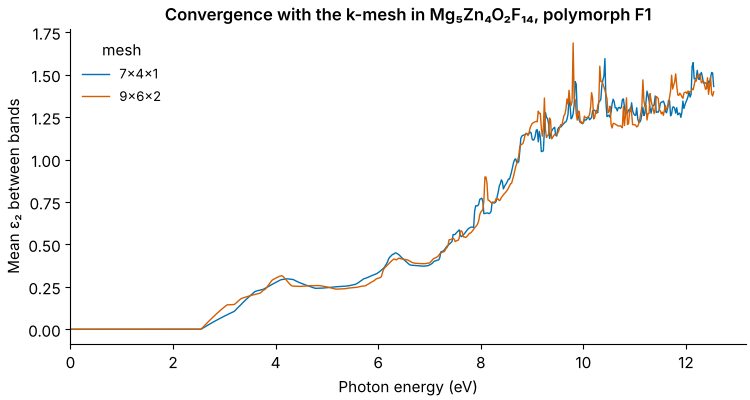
The mean ε₂ of transitions between bands on each k-mesh, as calculated, with no shift and no further smoothing.

#### The gap

The band edges were sought on the finer mesh and in a further run at the held density, at Γ and at the band edges' own points. These are VASP's levels in eV round the gap, where the edges and the least direct gap lie.

```
 k-point     1 :       0.0000    0.0000    0.0000
  band No.  band energies     occupation
     83       0.9402      2.00000
     84       1.5906      2.00000
     85       4.1350      0.00000
     86       6.5118      0.00000
```

So r²SCAN+rVV10 has the valence top at Γ and the conduction bottom at Γ, and its gap is 4.1350 − 1.5906 = 2.544 eV. The least direct gap is 2.544 eV, at Γ.

A semilocal functional tends to make gaps too narrow, so the levels were calculated again in the hybrid HSE06. A gap needs fewer k-points than a spectrum does. It was run at 500 eV on a 5×4×1 mesh, with the band edges' own points added at no weight where the mesh lacks them. r²SCAN was run first with the same settings and no rVV10, to give the starting orbitals and a gap to compare with.

```
 k-point     1 :       0.0000    0.0000    0.0000
  band No.  band energies     occupation
     83       0.9548      2.00000
     84       1.6071      2.00000
     85       4.1974      0.00000
     86       6.5806      0.00000
```

Its gap is 4.1974 − 1.6071 = 2.590 eV, and its least direct gap among these few points 2.590 eV. The hybrid then took these settings and cycles.

```
ENCUT = 500
NBANDS = 92
GGA = PE
LHFCALC = True
HFSCREEN = 0.20787
PRECFOCK = Fast
```

```
       N       E                     dE             d eps       ncg     rms          rms(c)
DAV:   1    -0.148542105848E+03   -0.14854E+03   -0.10539E+00  3800   0.638E+01    0.595E-01
DAV:   2    -0.148591431869E+03   -0.49326E-01   -0.47610E-01  3224   0.586E+00    0.592E-01
DAV:   3    -0.148590771661E+03    0.66021E-03   -0.15998E-02  3124   0.359E+00    0.427E-01
DAV:   4    -0.148590047932E+03    0.72373E-03   -0.51155E-03  2292   0.206E+00    0.285E-01
DAV:   5    -0.148589904986E+03    0.14295E-03   -0.95044E-04  1360   0.742E-01    0.204E-01
DAV:   6    -0.148589914764E+03   -0.97783E-05   -0.12168E-03  1496   0.305E-01    0.142E-01
DAV:   7    -0.148589898540E+03    0.16224E-04   -0.33419E-04  1184   0.211E-01
   1 F= -.14858990E+03 E0= -.14858990E+03  d E =-.248169E-27
```

These are its levels at every point that was run.

```
 k-point     1 :       0.0000    0.0000    0.0000
  band No.  band energies     occupation
     83      -0.0794      2.00000
     84       0.6294      2.00000
     85       4.5978      0.00000
     86       6.9914      0.00000
 k-point     2 :       0.2000    0.0000    0.0000
  band No.  band energies     occupation
     83      -0.5360      2.00000
     84      -0.1870      2.00000
     85       5.8068      0.00000
     86       7.7702      0.00000
 k-point     3 :       0.4000    0.0000    0.0000
  band No.  band energies     occupation
     83      -0.9130      2.00000
     84      -0.5540      2.00000
     85       7.9577      0.00000
     86       8.8862      0.00000
 k-point     4 :       0.0000    0.2500    0.0000
  band No.  band energies     occupation
     83      -0.2941      2.00000
     84       0.4303      2.00000
     85       5.4682      0.00000
     86       7.4594      0.00000
 k-point     5 :       0.2000    0.2500    0.0000
  band No.  band energies     occupation
     83      -0.3418      2.00000
     84      -0.1014      2.00000
     85       6.4515      0.00000
     86       8.2580      0.00000
 k-point     6 :       0.4000    0.2500    0.0000
  band No.  band energies     occupation
     83      -0.6392      2.00000
     84      -0.5429      2.00000
     85       8.2994      0.00000
     86       9.4636      0.00000
 k-point     7 :      -0.4000    0.2500    0.0000
  band No.  band energies     occupation
     83      -0.6393      2.00000
     84      -0.5429      2.00000
     85       8.2993      0.00000
     86       9.4635      0.00000
 k-point     8 :      -0.2000    0.2500    0.0000
  band No.  band energies     occupation
     83      -0.3418      2.00000
     84      -0.1014      2.00000
     85       6.4514      0.00000
     86       8.2584      0.00000
 k-point     9 :       0.0000    0.5000    0.0000
  band No.  band energies     occupation
     83      -0.0354      2.00000
     84      -0.0183      2.00000
     85       7.1746      0.00000
     86       7.2172      0.00000
 k-point    10 :       0.2000    0.5000    0.0000
  band No.  band energies     occupation
     83      -0.2853      2.00000
     84      -0.2553      2.00000
     85       7.9551      0.00000
     86       8.0146      0.00000
 k-point    11 :       0.4000    0.5000    0.0000
  band No.  band energies     occupation
     83      -0.5390      2.00000
     84      -0.4768      2.00000
     85       9.1940      0.00000
     86       9.2705      0.00000
```

The valence top lies at Γ and the conduction bottom at Γ, so the gap is 4.5978 − 0.6294 = 3.968 eV. Among these points the least direct gap is 3.968 eV, at Γ. At the same settings the hybrid thus changes the gap by +1.378 eV. Those settings, with no rVV10, a lower cutoff and fewer points, take the gap from r²SCAN+rVV10's 2.544 to 2.590 eV, which no error bar here covers. Against the gap of the spectrum's own bands, HSE06's lies 3.9684 − 2.5444 = 1.4240 eV higher. Moving all their empty levels up by that puts their least direct gap at 2.544 + 1.424 = 3.97 eV.

For an error bar both were run again on a 4×3×1 mesh. First r²SCAN, then HSE06:

```
 k-point     1 :       0.0000    0.0000    0.0000
  band No.  band energies     occupation
     83       0.9582      2.00000
     84       1.6116      2.00000
     85       4.1993      0.00000
     86       6.5817      0.00000
```

```
 k-point     1 :       0.0000    0.0000    0.0000
  band No.  band energies     occupation
     83      -0.0766      2.00000
     84       0.6293      2.00000
     85       4.6024      0.00000
     86       6.9933      0.00000
```

Here the gaps are 4.1993 − 1.6116 = 2.588 eV and 4.6024 − 0.6293 = 3.973 eV, so the hybrid's change is +1.385 eV. HSE06's gaps on the two meshes differ by |3.9684 − 3.9731| = 0.0047 eV.

Spin–orbit coupling was left out, since no p, d or f shell of arsenic or a heavier element makes up 5% of either band edge.

#### Which transitions are allowed

A transition's oscillator strength along an axis is f = ΔE |r|² / (ħ²/2m), with r the dipole between its two states, read from VASP's file WAVEDER. It is added up over degenerate levels, for one spin. ħ²/2m is 3.810 eV Å². Here and below, physical constants are CODATA's. V1 is the highest filled band and C1 the lowest empty one. Here a transition counts as allowed if f reaches 0.05 along some axis, as forbidden if it stays under 0.001, and as weak in between. These are the lowest at the points of the further run, among those from at most the 11 highest filled bands to at most the 7 lowest empty ones, with r²SCAN+rVV10's own energies.

At Γ:

| ΔE (eV) | From | To | r² along x, y, z (Å²) | f along x | f along y | f along z | Kind |
| --- | --- | --- | --- | --- | --- | --- | --- |
| 2.544 | V1 (O p 61% and Zn d 33%) | C1 (Zn s 53%, O s 19% and F p 11%) | 0.0000, 1.6835, 0.0000 | 0.0000 | 1.1243 | 0.0000 | allowed |
| 3.195 | V2 (O p 47%, Zn d 35% and F p 13%) | C1 (Zn s 53%, O s 19% and F p 11%) | 0.0000, 0.0000, 1.2413 | 0.0000 | 0.0000 | 1.0409 | allowed |
| 3.737 | V3 (O p 55% and Zn d 29%) | C1 (Zn s 53%, O s 19% and F p 11%) | 0.0000, 0.0001, 0.0000 | 0.0000 | 0.0001 | 0.0000 | forbidden |
| 3.765 | V4 (Zn d 38%, O p 36% and F p 18%) | C1 (Zn s 53%, O s 19% and F p 11%) | 0.4995, 0.0000, 0.0023 | 0.4936 | 0.0000 | 0.0023 | allowed |
| 4.274 | V5 (Zn d 43%, F p 27% and O p 23%) | C1 (Zn s 53%, O s 19% and F p 11%) | 0.0546, 0.0000, 0.0119 | 0.0613 | 0.0000 | 0.0133 | allowed |
| 4.277 | V6 (F p 55% and Zn d 43%) | C1 (Zn s 53%, O s 19% and F p 11%) | 0.0000, 0.0077, 0.0000 | 0.0000 | 0.0086 | 0.0000 | weak |
| 4.465 | V7 (F p 38%, Zn d 37% and O p 20%) | C1 (Zn s 53%, O s 19% and F p 11%) | 0.0028, 0.0000, 0.0905 | 0.0033 | 0.0000 | 0.1060 | allowed |
| 4.530 | V8 (F p 51% and Zn d 46%) | C1 (Zn s 53%, O s 19% and F p 11%) | 0.0000, 0.0054, 0.0000 | 0.0000 | 0.0064 | 0.0000 | weak |
| 4.921 | V1 (O p 61% and Zn d 33%) | C2 (Zn s 39%, O p 20% and F s 17%) | 0.0000, 0.0010, 0.0000 | 0.0000 | 0.0013 | 0.0000 | weak |
| 4.937 | V9 (F p 78% and Zn d 11%) | C1 (Zn s 53%, O s 19% and F p 11%) | 0.0369, 0.0000, 0.0145 | 0.0478 | 0.0000 | 0.0188 | weak |
| 5.080 | V10 (F p 98%) | C1 (Zn s 53%, O s 19% and F p 11%) | 0.0000, 0.0000, 0.0052 | 0.0000 | 0.0000 | 0.0069 | weak |
| 5.187 | V11 (F p 92%) | C1 (Zn s 53%, O s 19% and F p 11%) | 0.0330, 0.0000, 0.0238 | 0.0449 | 0.0000 | 0.0325 | weak |

The lowest transition, at Γ, goes from O p 61% and Zn d 33% to Zn s 53%, O s 19% and F p 11%. It is allowed, with f = 1.124 along y.

#### The spectrum

These are rows of VASP's imaginary part, every 0.1 eV and then every 0.5, on the 9×6×2 mesh, from just under the gap, before any shift.

```
  frequency dependent IMAGINARY DIELECTRIC FUNCTION (independent particle, no local field effects) density-density
     E(ev)      X         Y         Z        XY        YZ        ZX
    2.300000    0.000000    0.000000    0.000000    0.000000    0.000000    0.000000
    2.400000    0.000000    0.000000    0.000000    0.000000    0.000000    0.000000
    2.500000    0.000000    0.000000    0.000000    0.000000    0.000000    0.000000
    2.600000    0.000000    0.050375    0.002585   -0.000000   -0.000000   -0.000004
    2.700000    0.000000    0.138133    0.007685   -0.000000   -0.000000   -0.000011
    2.800000    0.000000    0.220312    0.013271   -0.000000   -0.000000   -0.000019
    2.900000    0.000001    0.296912    0.019344   -0.000000   -0.000000   -0.000027
    3.000000    0.000001    0.367934    0.025904   -0.000000   -0.000000   -0.000035
    3.100000    0.000002    0.398943    0.034836   -0.000000   -0.000000   -0.000070
    3.200000    0.000140    0.390383    0.049876   -0.000000   -0.000000   -0.000223
    3.300000    0.003495    0.380692    0.137881   -0.000000   -0.000000   -0.002373
    3.400000    0.007170    0.342677    0.214764   -0.000000   -0.000000   -0.005053
    3.500000    0.011153    0.297624    0.283553   -0.000000   -0.000000   -0.008084
    3.600000    0.015438    0.255006    0.346326   -0.000000   -0.000000   -0.011376
    3.700000    0.020025    0.218209    0.403501   -0.000000   -0.000000   -0.014925
    3.800000    0.103828    0.219662    0.386303   -0.000000   -0.000000   -0.016374
    3.900000    0.243166    0.218446    0.369075    0.000000    0.000000    0.002949
    4.000000    0.328342    0.217918    0.356792    0.000000    0.000000    0.018449
    4.100000    0.375786    0.217884    0.348882    0.000000    0.000000    0.031996
    4.200000    0.334573    0.216067    0.326399    0.000000    0.000000    0.028995
    4.300000    0.277637    0.209285    0.291079    0.000000    0.000000    0.013399
    4.400000    0.277177    0.199817    0.283103    0.000000    0.000000    0.005802
    4.500000    0.284459    0.190977    0.283044    0.000000    0.000000    0.001051
    4.600000    0.293298    0.182724    0.288949    0.000000   -0.000000   -0.004101
    4.700000    0.302649    0.174733    0.294551    0.000000   -0.000000   -0.008427
    4.800000    0.299606    0.172268    0.301695    0.000000   -0.000000   -0.008519
    4.900000    0.308955    0.163159    0.292989    0.000000   -0.000000   -0.006890
    5.000000    0.322706    0.156811    0.270486    0.000000   -0.000000   -0.006706
    5.100000    0.317793    0.153734    0.254270    0.000000   -0.000000   -0.001372
    5.200000    0.314262    0.151321    0.244351    0.000000    0.000000   -0.000209
    5.300000    0.318349    0.149851    0.245448    0.000000   -0.000000   -0.001475
    5.400000    0.328335    0.149184    0.249151    0.000000   -0.000000   -0.002538
    5.500000    0.332807    0.149648    0.252340    0.000000    0.000000    0.000399
    5.600000    0.337699    0.150979    0.256028    0.000000    0.000000    0.003148
    5.700000    0.346736    0.159530    0.257465    0.000000    0.000000    0.003282
    5.800000    0.355838    0.180208    0.259983    0.000000    0.000000    0.000105
    5.900000    0.368940    0.213801    0.266413    0.000000   -0.000000   -0.005664
    6.000000    0.378070    0.236468    0.288240    0.000000   -0.000000   -0.012654
    6.100000    0.397446    0.290093    0.364822    0.000000   -0.000000   -0.003727
    6.200000    0.425621    0.336507    0.390821    0.000000    0.000000    0.004275
    6.300000    0.458547    0.375813    0.405589    0.000000    0.000000    0.014670
    6.400000    0.466438    0.368024    0.422194    0.000000    0.000000    0.012692
    6.500000    0.459262    0.386717    0.391615    0.000000    0.000000    0.017747
    6.600000    0.463418    0.393522    0.355180    0.000000    0.000000    0.022087
    6.700000    0.459820    0.373645    0.336968    0.000000    0.000000    0.024025
    6.800000    0.448466    0.364477    0.348015    0.000000    0.000000    0.019748
    6.900000    0.440628    0.357842    0.360726    0.000000    0.000000    0.015583
    7.000000    0.443781    0.359197    0.369700    0.000000    0.000000    0.008917
    7.100000    0.456336    0.391469    0.409746    0.000000    0.000000    0.012925
    7.200000    0.478307    0.441340    0.413088    0.000000    0.000000    0.011223
    7.300000    0.500602    0.468444    0.419004    0.000000    0.000000    0.009288
    7.400000    0.621018    0.460251    0.502079    0.000000    0.000000    0.007176
    7.500000    0.511631    0.454556    0.584181    0.000000    0.000000    0.003798
    7.600000    0.526616    0.554291    0.651849   -0.000000    0.000000    0.012360
    7.700000    0.506395    0.491351    0.621606    0.000000    0.000000    0.005458
    7.800000    0.535821    0.523395    0.637612    0.000000    0.000000    0.016528
    7.900000    0.600330    0.537081    0.669776    0.000000    0.000000    0.015720
    8.000000    0.696746    0.676525    0.697262    0.000000    0.000000    0.005328
    8.100000    0.731427    0.776389    1.184208   -0.000000    0.000000    0.002501
    8.200000    0.740171    0.738145    0.762126    0.000000   -0.000000   -0.021232
    8.300000    0.794939    0.774949    0.781390    0.000000   -0.000000   -0.050326
    8.400000    0.770191    0.782983    0.775379   -0.000000   -0.000000   -0.056075
    8.500000    0.774880    0.796851    0.867032   -0.000000   -0.000000   -0.016886
    8.600000    0.805324    0.804760    0.968870    0.000000    0.000000    0.028931
    8.700000    0.947378    0.880751    1.101259    0.000000    0.000000    0.042894
    8.800000    1.064793    0.895766    1.311217    0.000000    0.000000    0.091090
    8.900000    1.133300    1.000165    1.352627    0.000000    0.000000    0.058168
    9.000000    1.172469    1.093277    1.376042    0.000000   -0.000000   -0.043681
    9.100000    1.187416    1.130096    1.355517    0.000000   -0.000000   -0.074315
    9.200000    1.083344    1.114159    1.259746   -0.000000   -0.000000   -0.047381
    9.300000    1.145647    1.133776    1.148130    0.000000   -0.000000   -0.037751
    9.400000    1.167436    1.101386    1.121561    0.000000   -0.000000   -0.010575
    9.500000    1.193935    1.158356    1.113064    0.000000    0.000000    0.001969
    9.600000    1.264812    1.266059    1.159442   -0.000000   -0.000000   -0.043028
    9.700000    1.357936    1.451421    1.174391   -0.000000    0.000000    0.003231
    9.800000    2.869464    1.843914    1.409669    0.000000   -0.000000   -0.607452
    9.900000    1.414084    1.368418    1.131544    0.000000    0.000000    0.130968
   10.000000    1.132951    1.405617    1.092422   -0.000000    0.000000    0.013112
   10.100000    1.191845    1.417829    1.152188   -0.000000   -0.000000   -0.009477
   10.200000    1.219920    1.385796    1.110357   -0.000000   -0.000000   -0.004125
   10.300000    1.241721    1.479440    1.300159   -0.000000   -0.000000   -0.008289
   10.400000    1.296916    1.499806    1.486109   -0.000000   -0.000000   -0.035109
   10.500000    1.202907    1.358060    1.296257   -0.000000   -0.000000   -0.012611
   10.600000    1.207153    1.300627    1.147920   -0.000000   -0.000000   -0.048981
   10.700000    1.235116    1.249891    1.106480   -0.000000   -0.000000   -0.021479
   10.800000    1.244085    1.268643    1.096180   -0.000000    0.000000    0.025163
   10.900000    1.299555    1.271952    1.273829    0.000000   -0.000000   -0.019907
   11.000000    1.249875    1.301603    1.075608   -0.000000   -0.000000   -0.002530
   11.100000    1.314100    1.289255    1.081719    0.000000    0.000000    0.022522
   11.200000    1.312565    1.313902    1.309708   -0.000000    0.000000    0.021588
   11.300000    1.808522    1.349768    1.200082    0.000000    0.000000    0.092459
   11.400000    1.224260    1.325165    1.269479   -0.000000    0.000000    0.025269
   11.500000    1.383488    1.282488    1.197744    0.000000    0.000000    0.017327
   11.600000    1.360060    1.306510    1.300623    0.000000    0.000000    0.015352
   11.700000    1.382952    1.378658    1.451215    0.000000   -0.000000   -0.010090
   11.800000    1.465505    1.596937    1.485833   -0.000000   -0.000000   -0.016974
   11.900000    1.396530    1.505978    1.235861   -0.000000    0.000000    0.039029
   12.000000    1.395551    1.535503    1.260545   -0.000000    0.000000    0.023528
   12.100000    1.474242    1.460409    1.264999    0.000000    0.000000    0.009106
   12.200000    1.468894    1.546597    1.322343   -0.000000    0.000000    0.047479
   12.300000    1.357001    1.535516    1.432285   -0.000000    0.000000    0.023500
   12.400000    1.397230    1.475000    1.366016   -0.000000    0.000000    0.002473
   12.500000    1.411744    1.490661    1.254860   -0.000000   -0.000000   -0.004346
   13.000000    1.554895    1.582127    1.394908   -0.000000   -0.000000   -0.028266
   13.500000    1.346208    1.789622    1.551059   -0.000000   -0.000000   -0.034142
   14.000000    1.516504    1.917640    1.675152   -0.000000    0.000000    0.048745
   14.500000    1.465695    1.814462    1.483563   -0.000000    0.000000    0.048376
   15.000000    1.376006    1.757365    1.412928   -0.000000    0.000000    0.014726
   15.500000    1.399864    1.666302    1.444314   -0.000000   -0.000000   -0.033080
   16.000000    1.353934    1.850674    1.449274   -0.000000   -0.000000   -0.049512
   16.500000    1.301564    1.996644    1.250103   -0.000000   -0.000000   -0.016376
   17.000000    1.435861    1.627475    1.321260   -0.000000    0.000000    0.047293
   17.500000    1.756494    1.590981    1.471012    0.000000   -0.000000   -0.002131
   18.000000    1.694586    1.426115    1.648045    0.000000   -0.000000   -0.020830
   18.500000    1.709151    1.438404    1.832698    0.000000   -0.000000   -0.011971
   19.000000    1.610745    1.348629    1.824673    0.000000   -0.000000   -0.039253
   19.500000    1.618919    1.386707    1.737581    0.000000   -0.000000   -0.001552
   20.000000    1.641006    1.597822    1.701649    0.000000    0.000000    0.007500
   20.500000    1.639770    1.412252    1.595884    0.000000   -0.000000   -0.012277
   21.000000    1.443913    1.334414    1.287390    0.000000   -0.000000   -0.054187
   21.500000    1.198545    1.176117    1.142085    0.000000   -0.000000   -0.044271
   22.000000    1.120488    1.050850    1.031417    0.000000    0.000000    0.023164
   22.500000    0.980967    0.961378    0.919818    0.000000    0.000000    0.023160
   23.000000    0.819696    0.899077    0.834307   -0.000000    0.000000    0.021998
   23.500000    0.786571    0.758628    0.747796    0.000000   -0.000000   -0.001278
```

Every transition under 30 eV was moved up by the 1.424 eV that brings the gap to HSE06's, with its dipole kept, and ε₁ was found again. That takes the mean static permittivity from 2.22 to 2.08, with principal values from 2.06 to 2.11.

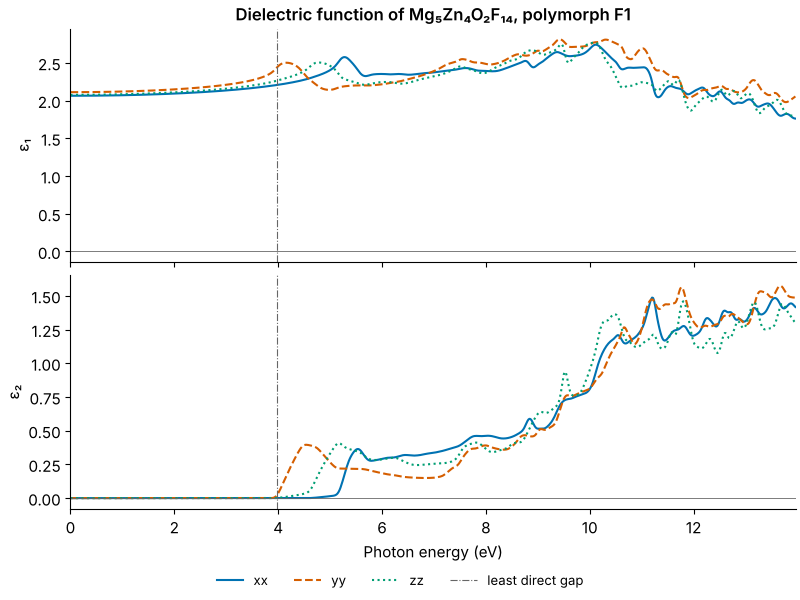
The real (top) and imaginary (bottom) diagonal parts of the dielectric tensor from independent transitions in r²SCAN+rVV10, moved up by 1.42 eV to HSE06's gap, smoothed by 0.05 eV.

The table gives the tensor that results, in the axes above, each value as a mean over 0.02 eV. The complex index is n + ik = √ε, the absorption coefficient is α = 4πk/λ, and the reflectance face on is |(√ε − 1)/(√ε + 1)|². In the table n, k and α are those of the mean of the tensor's diagonal, and R is the mean over its three principal polarisations.

| Energy (eV) | ε₁ xx | ε₁ yy | ε₁ zz | ε₁ xz | ε₂ xx | ε₂ yy | ε₂ zz | ε₂ xz | n | k | α (1/µm) | R (%) |
| --- | --- | --- | --- | --- | --- | --- | --- | --- | --- | --- | --- | --- |
| 0.0 | 2.06 | 2.11 | 2.08 | 0.00 | 0.00 | 0.00 | 0.00 | 0.00 | 1.443 | 0.000 | 0.00 | 3.3 |
| 0.5 | 2.07 | 2.11 | 2.08 | 0.00 | 0.00 | 0.00 | 0.00 | 0.00 | 1.444 | 0.000 | 0.00 | 3.3 |
| 1.0 | 2.07 | 2.12 | 2.08 | 0.00 | 0.00 | 0.00 | 0.00 | 0.00 | 1.446 | 0.000 | 0.00 | 3.3 |
| 1.5 | 2.08 | 2.13 | 2.09 | 0.00 | 0.00 | 0.00 | 0.00 | 0.00 | 1.450 | 0.000 | 0.00 | 3.4 |
| 2.0 | 2.09 | 2.15 | 2.11 | 0.00 | 0.00 | 0.00 | 0.00 | 0.00 | 1.455 | 0.000 | 0.00 | 3.4 |
| 2.5 | 2.11 | 2.17 | 2.13 | 0.00 | 0.00 | 0.00 | 0.00 | 0.00 | 1.462 | 0.000 | 0.00 | 3.5 |
| 3.0 | 2.13 | 2.21 | 2.16 | 0.00 | 0.00 | 0.00 | 0.00 | 0.00 | 1.472 | 0.000 | 0.00 | 3.6 |
| 3.1 | 2.14 | 2.22 | 2.16 | 0.00 | 0.00 | 0.00 | 0.00 | 0.00 | 1.475 | 0.000 | 0.00 | 3.7 |
| 3.2 | 2.15 | 2.23 | 2.17 | 0.00 | 0.00 | 0.00 | 0.00 | 0.00 | 1.477 | 0.000 | 0.00 | 3.7 |
| 3.3 | 2.15 | 2.24 | 2.18 | 0.00 | 0.00 | 0.00 | 0.00 | 0.00 | 1.480 | 0.000 | 0.00 | 3.7 |
| 3.4 | 2.16 | 2.25 | 2.19 | 0.00 | 0.00 | 0.00 | 0.00 | 0.00 | 1.483 | 0.000 | 0.00 | 3.8 |
| 3.5 | 2.17 | 2.27 | 2.20 | 0.00 | 0.00 | 0.00 | 0.00 | 0.00 | 1.487 | 0.000 | 0.00 | 3.8 |
| 3.6 | 2.17 | 2.29 | 2.21 | 0.00 | 0.00 | 0.00 | 0.00 | 0.00 | 1.491 | 0.000 | 0.00 | 3.9 |
| 3.7 | 2.18 | 2.31 | 2.22 | 0.00 | 0.00 | 0.00 | 0.00 | 0.00 | 1.496 | 0.000 | 0.00 | 3.9 |
| 3.8 | 2.19 | 2.34 | 2.23 | 0.00 | 0.00 | 0.00 | 0.00 | 0.00 | 1.501 | 0.000 | 0.00 | 4.0 |
| 3.9 | 2.20 | 2.38 | 2.25 | 0.00 | 0.00 | 0.00 | 0.00 | 0.00 | 1.509 | 0.000 | 0.00 | 4.1 |
| 4.0 | 2.21 | 2.46 | 2.27 | 0.00 | 0.00 | 0.03 | 0.00 | 0.00 | 1.521 | 0.003 | 0.13 | 4.3 |
| 4.1 | 2.22 | 2.50 | 2.29 | 0.00 | 0.00 | 0.12 | 0.01 | 0.00 | 1.528 | 0.014 | 0.56 | 4.4 |
| 4.2 | 2.23 | 2.50 | 2.31 | 0.00 | 0.00 | 0.20 | 0.01 | 0.00 | 1.532 | 0.023 | 0.99 | 4.4 |
| 4.3 | 2.24 | 2.48 | 2.33 | 0.00 | 0.00 | 0.28 | 0.02 | 0.00 | 1.534 | 0.032 | 1.41 | 4.5 |
| 4.4 | 2.26 | 2.44 | 2.35 | 0.00 | 0.00 | 0.35 | 0.02 | 0.00 | 1.533 | 0.041 | 1.82 | 4.5 |
| 4.5 | 2.27 | 2.35 | 2.39 | 0.00 | 0.00 | 0.40 | 0.03 | 0.00 | 1.529 | 0.047 | 2.15 | 4.5 |
| 4.6 | 2.29 | 2.28 | 2.44 | 0.00 | 0.00 | 0.39 | 0.04 | 0.00 | 1.530 | 0.048 | 2.22 | 4.5 |
| 4.7 | 2.32 | 2.23 | 2.50 | 0.00 | 0.00 | 0.38 | 0.12 | 0.00 | 1.533 | 0.055 | 2.60 | 4.5 |
| 4.8 | 2.34 | 2.17 | 2.51 | 0.00 | 0.01 | 0.35 | 0.20 | 0.00 | 1.530 | 0.061 | 2.95 | 4.5 |
| 4.9 | 2.37 | 2.15 | 2.49 | 0.00 | 0.01 | 0.31 | 0.27 | -0.01 | 1.529 | 0.064 | 3.17 | 4.5 |
| 5.0 | 2.40 | 2.14 | 2.46 | 0.00 | 0.01 | 0.27 | 0.33 | -0.01 | 1.529 | 0.067 | 3.38 | 4.5 |
| 5.1 | 2.45 | 2.15 | 2.41 | 0.01 | 0.02 | 0.22 | 0.39 | -0.01 | 1.531 | 0.069 | 3.56 | 4.5 |
| 5.2 | 2.56 | 2.18 | 2.30 | 0.02 | 0.06 | 0.22 | 0.41 | -0.02 | 1.534 | 0.076 | 3.99 | 4.6 |
| 5.3 | 2.59 | 2.19 | 2.28 | 0.03 | 0.21 | 0.22 | 0.37 | 0.00 | 1.536 | 0.087 | 4.66 | 4.6 |
| 5.4 | 2.52 | 2.20 | 2.26 | 0.03 | 0.31 | 0.22 | 0.36 | 0.02 | 1.528 | 0.097 | 5.32 | 4.5 |
| 5.5 | 2.44 | 2.20 | 2.24 | 0.02 | 0.37 | 0.22 | 0.35 | 0.03 | 1.518 | 0.103 | 5.73 | 4.4 |
| 5.6 | 2.34 | 2.20 | 2.21 | 0.00 | 0.35 | 0.22 | 0.33 | 0.03 | 1.503 | 0.100 | 5.68 | 4.2 |
| 5.7 | 2.32 | 2.20 | 2.21 | -0.02 | 0.29 | 0.21 | 0.30 | 0.02 | 1.500 | 0.089 | 5.12 | 4.1 |
| 5.8 | 2.35 | 2.20 | 2.23 | -0.01 | 0.28 | 0.20 | 0.28 | 0.01 | 1.505 | 0.084 | 4.96 | 4.2 |
| 5.9 | 2.35 | 2.21 | 2.24 | -0.01 | 0.28 | 0.19 | 0.28 | 0.00 | 1.507 | 0.084 | 5.01 | 4.2 |
| 6.0 | 2.35 | 2.22 | 2.25 | -0.01 | 0.29 | 0.18 | 0.29 | 0.00 | 1.509 | 0.084 | 5.13 | 4.2 |
| 6.1 | 2.35 | 2.23 | 2.25 | -0.01 | 0.30 | 0.18 | 0.29 | -0.01 | 1.510 | 0.085 | 5.26 | 4.2 |
| 6.2 | 2.35 | 2.24 | 2.24 | 0.00 | 0.30 | 0.17 | 0.30 | -0.01 | 1.511 | 0.085 | 5.35 | 4.3 |
| 6.3 | 2.35 | 2.25 | 2.23 | 0.00 | 0.31 | 0.17 | 0.30 | -0.01 | 1.511 | 0.085 | 5.42 | 4.3 |
| 6.4 | 2.35 | 2.26 | 2.22 | 0.00 | 0.32 | 0.16 | 0.28 | -0.01 | 1.512 | 0.083 | 5.39 | 4.3 |
| 6.5 | 2.34 | 2.28 | 2.23 | 0.01 | 0.32 | 0.15 | 0.26 | 0.00 | 1.514 | 0.080 | 5.30 | 4.3 |
| 6.6 | 2.34 | 2.30 | 2.25 | 0.00 | 0.31 | 0.15 | 0.25 | 0.00 | 1.518 | 0.078 | 5.22 | 4.3 |
| 6.7 | 2.35 | 2.32 | 2.27 | 0.00 | 0.32 | 0.15 | 0.25 | 0.00 | 1.524 | 0.078 | 5.30 | 4.4 |
| 6.8 | 2.36 | 2.34 | 2.29 | 0.00 | 0.32 | 0.15 | 0.25 | 0.00 | 1.529 | 0.079 | 5.41 | 4.5 |
| 6.9 | 2.37 | 2.36 | 2.31 | 0.01 | 0.33 | 0.15 | 0.25 | 0.00 | 1.533 | 0.080 | 5.57 | 4.5 |
| 7.0 | 2.37 | 2.39 | 2.32 | 0.01 | 0.34 | 0.15 | 0.25 | 0.00 | 1.539 | 0.080 | 5.70 | 4.6 |
| 7.1 | 2.38 | 2.42 | 2.34 | 0.00 | 0.34 | 0.16 | 0.26 | 0.00 | 1.545 | 0.082 | 5.90 | 4.7 |
| 7.2 | 2.39 | 2.47 | 2.36 | 0.00 | 0.35 | 0.17 | 0.26 | 0.00 | 1.553 | 0.084 | 6.13 | 4.8 |
| 7.3 | 2.40 | 2.49 | 2.38 | 0.00 | 0.37 | 0.21 | 0.26 | 0.00 | 1.560 | 0.089 | 6.62 | 4.9 |
| 7.4 | 2.41 | 2.51 | 2.42 | 0.00 | 0.38 | 0.23 | 0.28 | -0.01 | 1.566 | 0.095 | 7.15 | 5.0 |
| 7.5 | 2.42 | 2.56 | 2.47 | 0.02 | 0.39 | 0.26 | 0.33 | -0.01 | 1.580 | 0.103 | 7.86 | 5.2 |
| 7.6 | 2.43 | 2.55 | 2.43 | 0.02 | 0.42 | 0.33 | 0.39 | 0.00 | 1.576 | 0.120 | 9.21 | 5.2 |
| 7.7 | 2.43 | 2.52 | 2.41 | 0.02 | 0.45 | 0.37 | 0.40 | 0.01 | 1.572 | 0.129 | 10.11 | 5.2 |
| 7.8 | 2.40 | 2.50 | 2.40 | 0.01 | 0.46 | 0.36 | 0.41 | 0.01 | 1.566 | 0.132 | 10.45 | 5.1 |
| 7.9 | 2.40 | 2.50 | 2.36 | 0.01 | 0.46 | 0.38 | 0.40 | 0.02 | 1.561 | 0.133 | 10.61 | 5.1 |
| 8.0 | 2.39 | 2.48 | 2.36 | 0.01 | 0.46 | 0.40 | 0.36 | 0.02 | 1.559 | 0.131 | 10.60 | 5.0 |
| 8.1 | 2.39 | 2.48 | 2.40 | 0.00 | 0.46 | 0.38 | 0.34 | 0.02 | 1.561 | 0.126 | 10.31 | 5.0 |
| 8.2 | 2.39 | 2.49 | 2.44 | 0.00 | 0.45 | 0.37 | 0.34 | 0.02 | 1.567 | 0.124 | 10.29 | 5.1 |
| 8.3 | 2.41 | 2.51 | 2.47 | -0.01 | 0.44 | 0.36 | 0.36 | 0.02 | 1.574 | 0.123 | 10.33 | 5.2 |
| 8.4 | 2.43 | 2.54 | 2.50 | -0.01 | 0.44 | 0.36 | 0.37 | 0.01 | 1.584 | 0.123 | 10.46 | 5.3 |
| 8.5 | 2.46 | 2.59 | 2.53 | 0.00 | 0.45 | 0.38 | 0.41 | 0.01 | 1.595 | 0.130 | 11.21 | 5.5 |
| 8.6 | 2.48 | 2.62 | 2.55 | -0.01 | 0.47 | 0.42 | 0.41 | 0.01 | 1.603 | 0.136 | 11.82 | 5.6 |
| 8.7 | 2.51 | 2.60 | 2.60 | -0.01 | 0.49 | 0.47 | 0.41 | 0.01 | 1.609 | 0.142 | 12.50 | 5.7 |
| 8.8 | 2.55 | 2.59 | 2.66 | -0.02 | 0.61 | 0.46 | 0.48 | 0.01 | 1.621 | 0.160 | 14.31 | 6.0 |
| 8.9 | 2.40 | 2.62 | 2.67 | -0.01 | 0.58 | 0.45 | 0.56 | 0.00 | 1.610 | 0.165 | 14.92 | 5.8 |
| 9.0 | 2.49 | 2.70 | 2.65 | 0.00 | 0.50 | 0.48 | 0.62 | 0.01 | 1.625 | 0.165 | 15.04 | 6.0 |
| 9.1 | 2.51 | 2.64 | 2.59 | -0.01 | 0.51 | 0.50 | 0.63 | 0.01 | 1.616 | 0.169 | 15.55 | 5.9 |
| 9.2 | 2.58 | 2.70 | 2.63 | 0.00 | 0.54 | 0.52 | 0.64 | 0.01 | 1.632 | 0.173 | 16.12 | 6.2 |
| 9.3 | 2.63 | 2.74 | 2.65 | -0.02 | 0.59 | 0.54 | 0.67 | 0.02 | 1.645 | 0.181 | 17.09 | 6.4 |
| 9.4 | 2.65 | 2.85 | 2.70 | -0.03 | 0.68 | 0.63 | 0.69 | 0.01 | 1.664 | 0.201 | 19.14 | 6.8 |
| 9.5 | 2.61 | 2.80 | 2.86 | -0.03 | 0.72 | 0.75 | 1.13 | 0.00 | 1.680 | 0.259 | 24.91 | 7.3 |
| 9.6 | 2.58 | 2.69 | 2.50 | -0.03 | 0.73 | 0.77 | 0.76 | -0.01 | 1.626 | 0.232 | 22.56 | 6.4 |
| 9.7 | 2.60 | 2.72 | 2.59 | -0.04 | 0.74 | 0.76 | 0.75 | -0.02 | 1.640 | 0.229 | 22.55 | 6.6 |
| 9.8 | 2.61 | 2.71 | 2.65 | 0.01 | 0.76 | 0.77 | 0.75 | -0.06 | 1.646 | 0.231 | 22.96 | 6.7 |
| 9.9 | 2.62 | 2.71 | 2.72 | 0.05 | 0.77 | 0.80 | 0.84 | -0.03 | 1.657 | 0.243 | 24.34 | 6.9 |
| 10.0 | 2.68 | 2.74 | 2.75 | 0.06 | 0.80 | 0.81 | 0.95 | 0.01 | 1.670 | 0.256 | 25.93 | 7.2 |
| 10.1 | 2.76 | 2.78 | 2.77 | 0.03 | 0.91 | 0.87 | 1.07 | 0.04 | 1.687 | 0.282 | 28.88 | 7.6 |
| 10.2 | 2.71 | 2.76 | 2.72 | 0.01 | 1.04 | 0.90 | 1.31 | 0.10 | 1.683 | 0.322 | 33.29 | 7.8 |
| 10.3 | 2.64 | 2.81 | 2.53 | -0.08 | 1.12 | 0.99 | 1.35 | 0.07 | 1.668 | 0.345 | 36.05 | 7.9 |
| 10.4 | 2.57 | 2.79 | 2.48 | -0.10 | 1.17 | 1.07 | 1.35 | -0.03 | 1.657 | 0.361 | 38.07 | 7.8 |
| 10.5 | 2.52 | 2.76 | 2.32 | -0.05 | 1.18 | 1.12 | 1.37 | -0.07 | 1.635 | 0.374 | 39.84 | 7.7 |
| 10.6 | 2.34 | 2.68 | 2.14 | 0.00 | 1.17 | 1.15 | 1.29 | -0.05 | 1.591 | 0.378 | 40.62 | 7.2 |
| 10.7 | 2.43 | 2.46 | 2.19 | 0.02 | 1.13 | 1.14 | 1.15 | -0.05 | 1.578 | 0.361 | 39.13 | 6.9 |
| 10.8 | 2.42 | 2.45 | 2.17 | 0.04 | 1.16 | 1.14 | 1.13 | -0.02 | 1.574 | 0.363 | 39.77 | 6.8 |
| 10.9 | 2.43 | 2.64 | 2.22 | 0.02 | 1.19 | 1.14 | 1.11 | 0.00 | 1.599 | 0.359 | 39.69 | 7.1 |
| 11.0 | 2.43 | 2.69 | 2.25 | 0.00 | 1.25 | 1.22 | 1.13 | -0.02 | 1.611 | 0.373 | 41.59 | 7.4 |
| 11.1 | 2.45 | 2.65 | 2.23 | 0.04 | 1.43 | 1.43 | 1.17 | 0.00 | 1.617 | 0.416 | 46.79 | 7.9 |
| 11.2 | 2.49 | 2.55 | 2.27 | -0.08 | 1.43 | 1.44 | 1.15 | 0.02 | 1.615 | 0.414 | 47.03 | 7.8 |
| 11.3 | 2.07 | 2.38 | 2.11 | 0.08 | 1.24 | 1.39 | 1.10 | 0.05 | 1.533 | 0.404 | 46.30 | 6.8 |
| 11.4 | 2.09 | 2.41 | 2.19 | -0.03 | 1.14 | 1.41 | 1.10 | 0.02 | 1.543 | 0.394 | 45.48 | 6.8 |
| 11.5 | 2.18 | 2.33 | 2.26 | -0.01 | 1.19 | 1.42 | 1.14 | -0.01 | 1.555 | 0.401 | 46.79 | 7.0 |
| 11.6 | 2.18 | 2.28 | 2.08 | -0.02 | 1.29 | 1.51 | 1.30 | 0.04 | 1.541 | 0.444 | 52.15 | 7.4 |
| 11.7 | 2.15 | 2.35 | 2.36 | 0.00 | 1.23 | 1.45 | 1.23 | -0.02 | 1.569 | 0.416 | 49.39 | 7.3 |
| 11.8 | 2.14 | 2.07 | 2.08 | -0.03 | 1.30 | 1.55 | 1.50 | -0.05 | 1.524 | 0.475 | 56.85 | 7.6 |
| 11.9 | 2.06 | 2.02 | 1.86 | 0.02 | 1.20 | 1.38 | 1.30 | 0.00 | 1.473 | 0.439 | 52.90 | 6.6 |
| 12.0 | 2.13 | 2.07 | 1.93 | 0.00 | 1.21 | 1.32 | 1.10 | -0.09 | 1.486 | 0.406 | 49.40 | 6.3 |
| 12.1 | 2.15 | 2.11 | 1.97 | 0.04 | 1.23 | 1.25 | 1.11 | -0.03 | 1.496 | 0.401 | 49.12 | 6.4 |
| 12.2 | 2.20 | 2.15 | 2.05 | 0.06 | 1.45 | 1.29 | 1.12 | -0.04 | 1.520 | 0.423 | 52.34 | 6.9 |
| 12.3 | 2.05 | 2.15 | 2.08 | -0.03 | 1.25 | 1.24 | 1.15 | 0.02 | 1.502 | 0.403 | 50.23 | 6.5 |
| 12.4 | 2.04 | 2.17 | 1.97 | 0.00 | 1.25 | 1.28 | 1.08 | 0.00 | 1.491 | 0.404 | 50.77 | 6.4 |
| 12.5 | 2.15 | 2.19 | 2.13 | 0.02 | 1.29 | 1.29 | 1.05 | 0.01 | 1.521 | 0.397 | 50.34 | 6.6 |
| 12.6 | 1.97 | 2.11 | 2.08 | 0.04 | 1.38 | 1.41 | 1.32 | 0.02 | 1.503 | 0.456 | 58.21 | 7.1 |
| 12.7 | 2.09 | 2.20 | 2.11 | 0.01 | 1.34 | 1.33 | 1.14 | 0.02 | 1.518 | 0.419 | 53.90 | 6.8 |
| 12.8 | 1.94 | 2.11 | 2.14 | -0.02 | 1.25 | 1.33 | 1.24 | 0.03 | 1.498 | 0.426 | 55.21 | 6.7 |
| 12.9 | 1.95 | 2.10 | 1.95 | 0.03 | 1.32 | 1.33 | 1.27 | 0.01 | 1.481 | 0.441 | 57.63 | 6.7 |
| 13.0 | 2.03 | 2.15 | 2.10 | -0.02 | 1.31 | 1.30 | 1.25 | 0.02 | 1.508 | 0.426 | 56.17 | 6.8 |
| 13.1 | 2.04 | 2.29 | 2.11 | -0.02 | 1.37 | 1.31 | 1.40 | -0.01 | 1.531 | 0.444 | 59.00 | 7.3 |
| 13.2 | 1.95 | 2.29 | 1.90 | 0.00 | 1.43 | 1.47 | 1.46 | 0.00 | 1.510 | 0.482 | 64.42 | 7.6 |
| 13.3 | 1.96 | 2.13 | 1.83 | 0.04 | 1.35 | 1.56 | 1.26 | 0.03 | 1.482 | 0.469 | 63.16 | 7.1 |
| 13.4 | 1.96 | 2.09 | 1.93 | 0.00 | 1.37 | 1.54 | 1.27 | 0.03 | 1.488 | 0.469 | 63.67 | 7.1 |
| 13.5 | 1.93 | 2.08 | 1.95 | -0.01 | 1.48 | 1.46 | 1.25 | 0.01 | 1.485 | 0.470 | 64.35 | 7.1 |
| 13.6 | 1.84 | 2.10 | 2.04 | 0.03 | 1.50 | 1.56 | 1.32 | 0.02 | 1.494 | 0.489 | 67.43 | 7.5 |
| 13.7 | 1.78 | 1.98 | 1.91 | -0.05 | 1.39 | 1.58 | 1.50 | 0.02 | 1.467 | 0.509 | 70.67 | 7.5 |
| 13.8 | 1.83 | 1.97 | 1.81 | -0.01 | 1.41 | 1.49 | 1.36 | -0.07 | 1.451 | 0.489 | 68.43 | 7.1 |
| 13.9 | 1.77 | 2.02 | 1.78 | 0.00 | 1.51 | 1.50 | 1.41 | -0.03 | 1.454 | 0.507 | 71.39 | 7.4 |
| 14.0 | 1.77 | 2.08 | 1.81 | 0.02 | 1.42 | 1.57 | 1.28 | 0.01 | 1.457 | 0.489 | 69.36 | 7.1 |
| 14.5 | 1.63 | 1.93 | 1.83 | -0.01 | 1.48 | 1.52 | 1.39 | -0.02 | 1.435 | 0.510 | 75.02 | 7.3 |
| 15.0 | 1.55 | 1.79 | 1.79 | 0.04 | 1.31 | 1.91 | 1.57 | -0.01 | 1.424 | 0.560 | 85.20 | 8.0 |
| 15.5 | 1.61 | 1.56 | 1.55 | 0.02 | 1.32 | 1.84 | 1.63 | 0.05 | 1.381 | 0.578 | 90.77 | 8.0 |
| 16.0 | 1.54 | 1.40 | 1.38 | -0.06 | 1.55 | 1.86 | 1.49 | 0.04 | 1.345 | 0.608 | 98.63 | 8.4 |
| 16.5 | 1.39 | 1.27 | 1.34 | -0.07 | 1.38 | 1.74 | 1.41 | -0.03 | 1.294 | 0.583 | 97.54 | 7.6 |
| 17.0 | 1.37 | 1.39 | 1.39 | -0.02 | 1.33 | 1.71 | 1.45 | -0.04 | 1.308 | 0.572 | 98.51 | 7.5 |
| 17.5 | 1.39 | 1.27 | 1.24 | 0.02 | 1.38 | 1.89 | 1.45 | -0.05 | 1.292 | 0.609 | 107.94 | 8.1 |
| 18.0 | 1.49 | 0.79 | 1.26 | 0.03 | 1.27 | 2.01 | 1.25 | 0.01 | 1.244 | 0.607 | 110.75 | 8.3 |
| 18.5 | 1.47 | 0.76 | 1.43 | 0.00 | 1.43 | 1.51 | 1.36 | 0.01 | 1.245 | 0.576 | 107.96 | 7.7 |
| 19.0 | 1.33 | 0.83 | 1.43 | 0.00 | 1.69 | 1.58 | 1.52 | 0.00 | 1.263 | 0.633 | 121.82 | 8.8 |
| 19.5 | 1.16 | 0.75 | 1.31 | -0.02 | 1.66 | 1.39 | 1.70 | -0.01 | 1.221 | 0.648 | 128.01 | 9.0 |
| 20.0 | 0.95 | 0.76 | 1.09 | -0.02 | 1.73 | 1.45 | 1.81 | -0.03 | 1.192 | 0.697 | 141.30 | 9.9 |
| 20.5 | 0.84 | 0.75 | 0.86 | -0.05 | 1.65 | 1.39 | 1.82 | -0.06 | 1.148 | 0.706 | 146.67 | 10.2 |
| 21.0 | 0.73 | 0.75 | 0.60 | 0.04 | 1.63 | 1.37 | 1.72 | 0.01 | 1.098 | 0.717 | 152.59 | 10.7 |
| 21.5 | 0.60 | 0.54 | 0.45 | -0.02 | 1.64 | 1.57 | 1.66 | 0.02 | 1.058 | 0.768 | 167.30 | 12.3 |
| 22.0 | 0.44 | 0.44 | 0.26 | -0.05 | 1.63 | 1.42 | 1.54 | -0.06 | 0.989 | 0.774 | 172.51 | 13.2 |
| 22.5 | 0.18 | 0.29 | 0.21 | -0.01 | 1.37 | 1.34 | 1.27 | -0.05 | 0.887 | 0.750 | 171.01 | 14.0 |
| 23.0 | 0.22 | 0.23 | 0.21 | 0.06 | 1.20 | 1.18 | 1.15 | -0.03 | 0.843 | 0.700 | 163.14 | 13.3 |
| 23.5 | 0.17 | 0.21 | 0.21 | 0.03 | 1.11 | 1.07 | 1.06 | 0.02 | 0.805 | 0.670 | 159.69 | 13.2 |
| 24.0 | 0.15 | 0.18 | 0.17 | 0.03 | 0.99 | 0.94 | 0.91 | 0.02 | 0.751 | 0.631 | 153.38 | 13.3 |
| 24.5 | 0.17 | 0.17 | 0.19 | 0.00 | 0.80 | 0.89 | 0.80 | 0.02 | 0.715 | 0.581 | 144.32 | 12.8 |
| 25.0 | 0.18 | 0.13 | 0.22 | 0.01 | 0.75 | 0.73 | 0.71 | 0.00 | 0.680 | 0.536 | 135.81 | 12.6 |

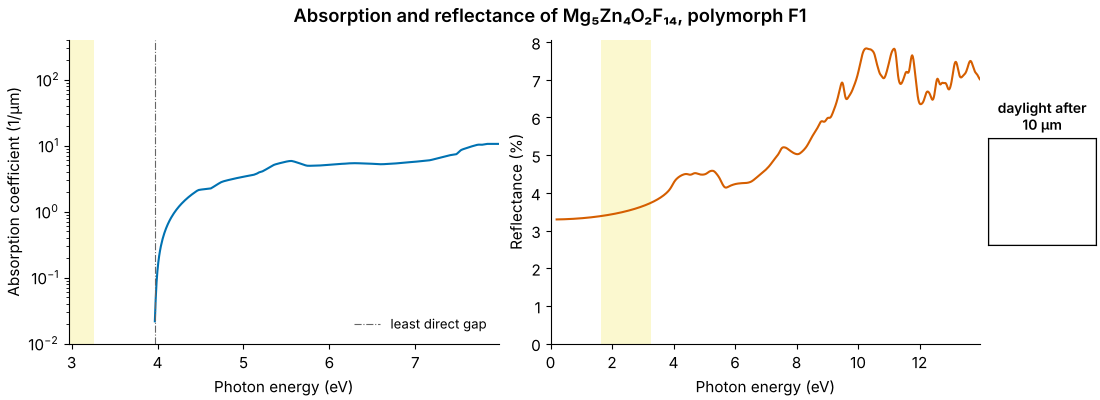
The absorption coefficient of the mean permittivity (left), and the reflectance face on as a mean over polarisations, smoothed by 0.05 eV (middle), moved up by 1.42 eV to HSE06's gap. Yellow marks the visible range. The square is the colour of daylight after 10 µm of the crystal, with no loss to reflection.

Daylight that has passed 10 µm of the crystal has the CIELAB coordinates L* 100, a* 0, b* 0, which is colourless. With no shift it has L* 99, a* -26, b* 93, which is yellow. Daylight and the eye are the CIE's standards, D65 and the observer of 1931. Excitons, which are left out, absorb below the gap, and so could colour it.

These are the most prominent peaks of the mean ε₂ between bands below 14 eV, after smoothing by 0.1 eV. The shares are those of the transitions within 0.25 eV of each, by the shells on which they start and end.

| Energy (eV) | ε₂ | Largest shares |
| --- | --- | --- |
| 11.78 | 1.37 | F p → Zn s 17%, F p → F p 11% and Zn d → Zn s 9% |

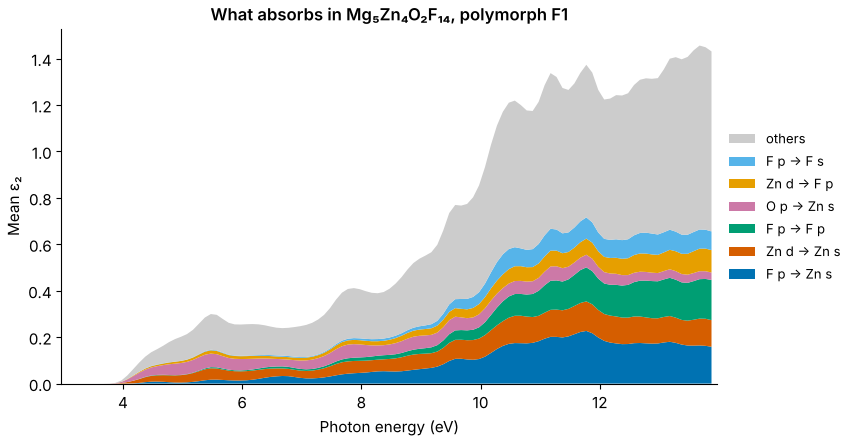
The mean ε₂, moved up by 1.42 eV to HSE06's gap, smoothed by 0.1 eV and split by the shells on which its transitions start and end. The shares are those at the coarser mesh's points, by the states' weights in the atoms' spheres.

#### Energy loss and films

A fast electron loses energy in proportion to −Im(1/ε), which peaks at a plasmon, where ε₁ passes through zero. A peak at which ε₁ stays far from zero comes from transitions between bands, and the main plasmon can lie above the range shown. Local fields, which are left out, move such peaks, and transitions above 30 eV count here only by their static part. The curve is highest near the end of its range, and isn't reliable there, since local fields can damp such a rise strongly and the calculated bands are running out.

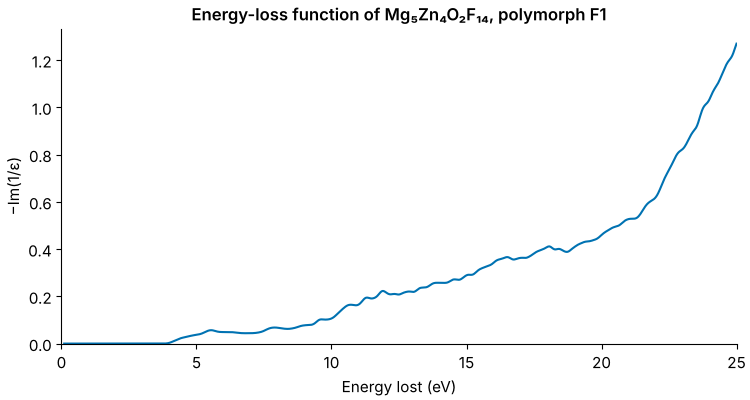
The loss function of the mean permittivity, as fast electrons would see it at small angles, moved up by 1.42 eV to HSE06's gap, smoothed by 0.1 eV.

A free-standing film of thickness d passes the share |(1 − r²) e^(iδ) / (1 − r² e^(2iδ))|² of the light, with r = (√ε − 1)/(√ε + 1) and δ = 2π √ε d/λ. The table gives it in %, for the mean permittivity.

| Wavelength (nm) | 50 nm | 200 nm | 1000 nm |
| --- | --- | --- | --- |
| 193 | 72.3 | 31.8 | 0.4 |
| 248 | 73.9 | 44.5 | 3.1 |
| 355 | 86.6 | 89.3 | 87.6 |
| 405 | 88.4 | 86.6 | 91.6 |
| 486 | 90.9 | 94.9 | 99.9 |
| 589 | 93.2 | 100.0 | 99.5 |
| 656 | 94.3 | 98.2 | 87.7 |
| 1064 | 97.6 | 87.7 | 92.2 |
| 1550 | 98.8 | 89.3 | 97.6 |
| 2500 | 99.5 | 94.1 | 97.0 |

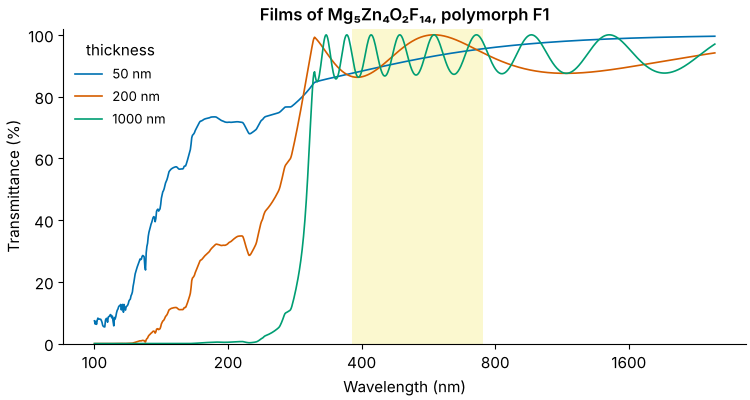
The transmittance of free-standing films of fine grains, with their interference fringes, moved up by 1.42 eV to HSE06's gap. Yellow marks the visible range.

#### Refractive index

Under the gap the principal indices are the roots of the tensor's eigenvalues, and the birefringence is the greatest less the least. The lattice's part, which lowers the index in the infrared, is left out.

| Wavelength (nm) | Least | Middle | Greatest | Mean | Birefringence |
| --- | --- | --- | --- | --- | --- |
| 355 | 1.471 | 1.483 | 1.506 | 1.487 | 0.035 |
| 405 | 1.462 | 1.470 | 1.488 | 1.473 | 0.026 |
| 486 | 1.453 | 1.460 | 1.475 | 1.463 | 0.022 |
| 589 | 1.448 | 1.453 | 1.467 | 1.456 | 0.020 |
| 656 | 1.445 | 1.451 | 1.464 | 1.453 | 0.019 |
| 1064 | 1.440 | 1.444 | 1.457 | 1.447 | 0.017 |
| 1550 | 1.438 | 1.442 | 1.455 | 1.445 | 0.017 |
| 2500 | 1.437 | 1.441 | 1.454 | 1.444 | 0.017 |
| 5000 | 1.437 | 1.441 | 1.453 | 1.443 | 0.017 |

The Abbe number is (n₅₈₉ − 1)/(n₄₈₆ − n₆₅₆) = 0.4560/0.00941 = 48. Infrared phonons and excitons, which are missing, would both lower it.

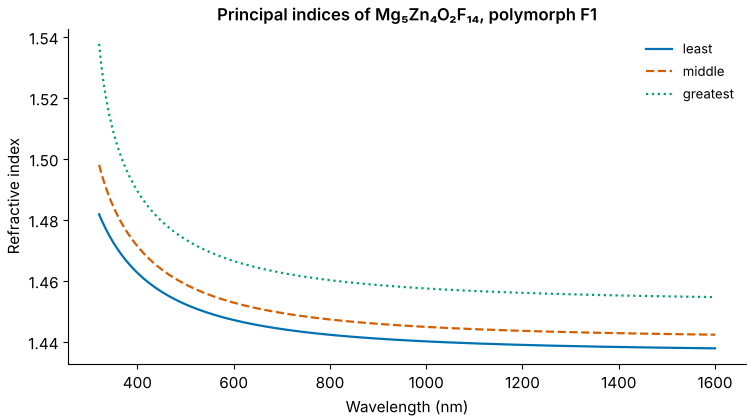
The three principal refractive indices where the crystal doesn't absorb by direct transitions, moved up by 1.42 eV to HSE06's gap. The lattice's part is left out.

Up to 2.98 eV the mean permittivity fits Sellmeier's form n² = 1.7283 + 0.3550 λ²/(λ² − 0.03246), with λ in µm, and misses by 5.9e-05 as a root mean square. From it come the group index, n − λ dn/dλ, and the dispersion of the group velocity, λ³/(2πc²) d²n/dλ². The lattice's part, which turns the dispersion negative in the infrared, is left out.

| Wavelength (nm) | Index | Group index | Dispersion (fs²/mm) |
| --- | --- | --- | --- |
| 486 | 1.463 | 1.508 | 139 |
| 589 | 1.456 | 1.484 | 98 |
| 656 | 1.453 | 1.475 | 83 |
| 1064 | 1.447 | 1.454 | 44 |
| 1550 | 1.445 | 1.448 | 29 |
| 2500 | 1.444 | 1.445 | 17 |

#### Excitons

The band structure's run gave the edges' curvatures along x, y and z, as inverse masses in units of the free electron's: 0.000, 2.121, 0.472 for holes and 0.042, 2.562, 2.362 for electrons. Their means are 0.864 and 1.655, so the reduced mass is μ = 1/(0.864 + 1.655) = 0.397. With the electronic permittivity ε = 2.08, the hydrogen model binds an exciton by 13.606 eV × μ/ε² = 1244 meV, at a radius of 0.529 Å × ε/μ = 2.8 Å. That radius is under 8 Å, the least at which the model is trusted here, so the number only says that the exciton is tightly bound.

#### As a solar absorber

A film of thickness d with a mirror behind it absorbs the share 1 − exp(−2αd) of each energy in the standard spectrum AM1.5G (ASTM G173, 1000 W/m²), which gives its short-circuit current J. Its dark current is taken as the emission of a perfect absorber with its gap of 3.9684 eV, without spin–orbit coupling, at 300 K: J₀ = 2πq (kT)³ (x² + 2x + 2) exp(−x)/(h³c²) = 1.41e-60 mA/cm², with q the electron's charge and x the gap over kT. So a weak edge lowers the current, and isn't allowed to raise the open-circuit voltage, V = kT ln(J/J₀ + 1)/q. The efficiency is the greatest power on the diode's curve, J × V × the fill factor, over the sunlight's. All the sunlight above the gap would give 0.0 mA/cm² and 0.0%, which is Shockley and Queisser's limit. Defects, reflection and transport are left out.

| Thickness (nm) | J (mA/cm²) | Share of the light above the gap (%) | V (V) | Fill factor | Efficiency (%) |
| --- | --- | --- | --- | --- | --- |
| 50 | 0.00 | 2 | 3.338 | 0.955 | 0.0 |
| 100 | 0.00 | 3 | 3.356 | 0.955 | 0.0 |
| 200 | 0.00 | 7 | 3.373 | 0.955 | 0.0 |
| 500 | 0.00 | 15 | 3.394 | 0.956 | 0.0 |
| 1000 | 0.00 | 27 | 3.409 | 0.956 | 0.0 |
| 2000 | 0.00 | 44 | 3.421 | 0.956 | 0.0 |
| 5000 | 0.01 | 68 | 3.433 | 0.956 | 0.0 |

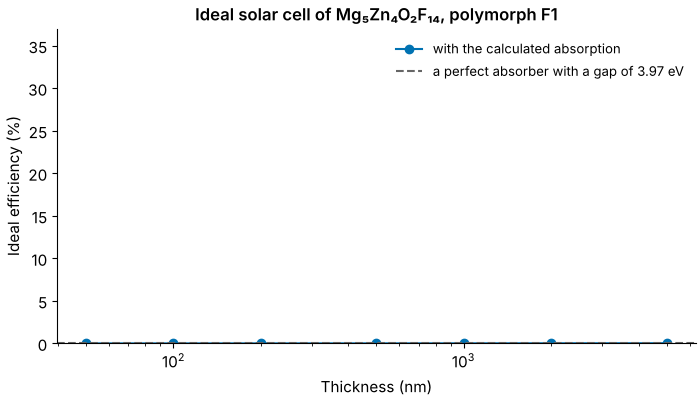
An ideal solar cell's efficiency against the film's thickness, with two passes of the light and a perfect absorber's dark current.

#### Error bars

Each value was found again from the coarser mesh's spectrum, and with the gap raised by its own error bar. Its error bar is the root of the sum of the two changes' squares. That covers the sampling of the Brillouin zone alone. The last column has each value with r²SCAN+rVV10's own gap, and so shows how much it hangs on the functional. Neither covers excitons, local fields or the lattice's motion.

|  | Finer mesh | Coarser mesh | Gap raised by its error bar | ± | With no shift |
| --- | --- | --- | --- | --- | --- |
| Mean electronic permittivity after the shift | 2.083 | 2.082 | 2.083 | 0.001 | 2.217 |
| Least principal permittivity | 2.063 | 2.061 | 2.063 | 0.002 | 2.190 |
| Greatest principal permittivity | 2.111 | 2.111 | 2.110 | 0.000 | 2.253 |
| Mean index at 589 nm | 1.4560 | 1.4553 | 1.4558 | 0.0007 | 1.5156 |
| Birefringence at 589 nm without local fields | 0.0195 | 0.0199 | 0.0195 | 0.0004 | 0.0371 |
| Abbe number | 48.5 | 50.1 | 48.5 | 1.7 | – |
| Energy at which absorption first reaches 1 per µm (eV) | 4.203 | 4.370 | 4.208 | 0.167 | 2.902 |
| Absorption 0.5 eV above the least direct gap (1/µm) | 2.09 | 1.24 | 2.09 | 0.85 | 1.41 |
| Absorption 1 eV above the least direct gap (1/µm) | 3.31 | 3.41 | 3.32 | 0.09 | 2.33 |
| Ideal solar efficiency of a 500 nm film (%) | 0.00 | 0.00 | 0.00 | 0.00 | 6.15 |
| Ideal solar efficiency of a 2 µm film (%) | 0.01 | 0.01 | 0.01 | 0.00 | 9.72 |
| Solar limit of a perfect absorber with the same gap (%) | 0.03 | 0.03 | 0.03 | 0.00 | 11.72 |
| Reflectance at 589 nm (%) | 3.45 | 3.44 | 3.45 | 0.01 | 4.20 |

The error bar of HSE06's gaps is the 0.0047 eV between its two meshes, and covers the mesh alone.

#### Limits

The shift rests on HSE06. Another hybrid can give another gap, which the error bars don't cover.

The exciton's radius is too small for the hydrogen model, so its binding is only a rough size.

Local fields differ between the axes, so they can change the birefringence by far more than its error bar here. A self-consistent response to a field includes them, and this spectrum doesn't.



Further known sources of error: the limited number of empty bands.

## Carrier masses, polarons and mobility of Mg5Zn4O2F14 (F1)

The bands are VASP's, in r²SCAN, with a Hubbard U where the polymorph has one.

The values are those of one ordering, F1-1, which stands for 99% of the polymorph at 300 K. The other orderings are left out, and so is the scattering by disorder.

### The bands

The cell, in Å, is the one relaxed in r²SCAN+rVV10, with 25 atoms. Tensors below are in its Cartesian frame, directions in square brackets are the nearest short multiples of its vectors, within 8°, and k-points are fractions of its reciprocal vectors.

```
    0.0000     3.0910     0.0000
   -0.0148     0.0000     4.6588
   19.3444    -1.5455    -0.0199
```

The density was found in r²SCAN without spin–orbit coupling, in VASP, with plane waves to 500 eV on an 8×6×8 mesh. rVV10, which serves the forces, is left out.

VASP printed these iterations, with the energy, its change and the residuals:

```
       N       E                     dE             d eps       ncg     rms          rms(c)
DAV:   1    -0.191255802033E+03   -0.19126E+03   -0.39378E+00 39360   0.198E+01    0.210E+00
DAV:   2    -0.191148399323E+03    0.10740E+00   -0.46913E-01 38416   0.161E+01    0.687E-01
DAV:   3    -0.191144136941E+03    0.42624E-02   -0.41746E-02 44968   0.419E+00    0.402E-01
DAV:   4    -0.191143153363E+03    0.98358E-03   -0.62239E-03 45800   0.203E+00    0.176E-01
DAV:   5    -0.191142703698E+03    0.44966E-03   -0.16465E-03 39344   0.504E-01    0.320E-02
DAV:   6    -0.191142629497E+03    0.74201E-04   -0.16123E-04 24728   0.190E-01    0.129E-02
DAV:   7    -0.191142615559E+03    0.13937E-04   -0.51278E-05 19224   0.226E-01    0.649E-03
DAV:   8    -0.191142610214E+03    0.53453E-05   -0.26005E-05 18768   0.170E-01    0.493E-03
DAV:   9    -0.191142609923E+03    0.29053E-06   -0.46062E-05 17400   0.110E-01
   1 F= -.19114261E+03 E0= -.19114261E+03  d E =-.417660E-26
```

Transport needs the bands' slopes within a few kT of each edge, which a uniform mesh smooths over where a valley is narrow. So the levels were found on a 14×10×14 mesh. No band bends sharply enough near an edge to need a finer spacing there. The mesh has 534 distinct k-points. 4 valence and 1 conduction bands come within 1.2 eV of the edges, and BoltzTraP2 fitted each by a Fourier series that reaches 500 Å in real space.

These are the levels in eV that VASP returned at the 160 k-points that come nearest to either edge, with the nearest first. V1 is the highest valence level and C1 the lowest conduction level.

| k | V3 | V2 | V1 | C1 |
| --- | --- | --- | --- | --- |
| (0, 0, 0) | 0.4130 | 0.9538 | 1.6057 | 4.1976 |
| (0, 0, 0.071) | 0.4130 | 0.9538 | 1.6058 | 4.1977 |
| (0, 0, 0.143) | 0.4130 | 0.9538 | 1.6057 | 4.1979 |
| (0, 0, 0.214) | 0.4131 | 0.9538 | 1.6057 | 4.1982 |
| (0, 0, 0.286) | 0.4132 | 0.9538 | 1.6057 | 4.1986 |
| (0, 0, 0.357) | 0.4132 | 0.9537 | 1.6057 | 4.1989 |
| (0, 0, 0.429) | 0.4132 | 0.9537 | 1.6057 | 4.1991 |
| (0, 0, 0.5) | 0.4132 | 0.9537 | 1.6057 | 4.1992 |
| (0, 0.1, 0.429) | 0.5100 | 0.8811 | 1.5733 | 4.3566 |
| (0, 0.1, 0.5) | 0.5100 | 0.8813 | 1.5733 | 4.3567 |
| (0, 0.1, 0) | 0.5103 | 0.8811 | 1.5732 | 4.3552 |
| (0, 0.1, 0.071) | 0.5101 | 0.8811 | 1.5732 | 4.3553 |
| (0, 0.1, 0.143) | 0.5101 | 0.8811 | 1.5732 | 4.3555 |
| (0, 0.1, 0.214) | 0.5100 | 0.8812 | 1.5732 | 4.3558 |
| (0, 0.1, 0.286) | 0.5100 | 0.8811 | 1.5732 | 4.3561 |
| (0, 0.1, 0.357) | 0.5099 | 0.8811 | 1.5732 | 4.3564 |
| (0, 0.1, −0.429) | 0.5100 | 0.8812 | 1.5732 | 4.3566 |
| (0, 0.1, −0.357) | 0.5101 | 0.8812 | 1.5732 | 4.3564 |
| (0, 0.1, −0.286) | 0.5103 | 0.8812 | 1.5732 | 4.3561 |
| (0, 0.1, −0.214) | 0.5103 | 0.8811 | 1.5732 | 4.3557 |
| (0, 0.1, −0.143) | 0.5103 | 0.8811 | 1.5732 | 4.3555 |
| (0, 0.1, −0.071) | 0.5103 | 0.8810 | 1.5732 | 4.3553 |
| (0, 0.2, 0) | 0.6942 | 0.7256 | 1.4802 | 4.7769 |
| (0, 0.2, 0.071) | 0.6942 | 0.7256 | 1.4802 | 4.7770 |
| (0, 0.2, −0.071) | 0.6943 | 0.7257 | 1.4802 | 4.7770 |
| (0, 0.2, 0.143) | 0.6941 | 0.7256 | 1.4801 | 4.7771 |
| (0, 0.2, 0.214) | 0.6941 | 0.7256 | 1.4801 | 4.7773 |
| (0, 0.2, −0.429) | 0.6942 | 0.7256 | 1.4801 | 4.7778 |
| (0, 0.2, −0.286) | 0.6943 | 0.7257 | 1.4801 | 4.7775 |
| (0, 0.2, −0.214) | 0.6943 | 0.7256 | 1.4801 | 4.7773 |
| (0, 0.2, −0.143) | 0.6943 | 0.7257 | 1.4801 | 4.7771 |
| (0, 0.2, 0.286) | 0.6940 | 0.7256 | 1.4800 | 4.7775 |
| (0, 0.2, 0.357) | 0.6940 | 0.7256 | 1.4800 | 4.7777 |
| (0, 0.2, 0.429) | 0.6940 | 0.7256 | 1.4800 | 4.7778 |
| (0, 0.2, 0.5) | 0.6941 | 0.7256 | 1.4800 | 4.7778 |
| (0, 0.2, −0.357) | 0.6942 | 0.7257 | 1.4800 | 4.7777 |
| (0.071, 0, 0) | 0.4184 | 0.9062 | 1.4491 | 4.3913 |
| (0.071, 0, 0.286) | 0.4182 | 0.9061 | 1.4491 | 4.3922 |
| (0.071, 0, 0.357) | 0.4182 | 0.9062 | 1.4491 | 4.3924 |
| (0.071, 0, 0.429) | 0.4182 | 0.9062 | 1.4491 | 4.3925 |
| (0.071, 0, 0.071) | 0.4183 | 0.9062 | 1.4490 | 4.3914 |
| (0.071, 0, 0.143) | 0.4183 | 0.9062 | 1.4490 | 4.3916 |
| (0.071, 0, 0.214) | 0.4182 | 0.9062 | 1.4490 | 4.3919 |
| (0.071, 0.1, 0) | 0.5321 | 0.8305 | 1.4337 | 4.5367 |
| (0.071, 0.1, 0.071) | 0.5319 | 0.8305 | 1.4337 | 4.5368 |
| (0.071, 0.1, 0.143) | 0.5319 | 0.8305 | 1.4337 | 4.5370 |
| (0.071, 0.1, −0.286) | 0.5320 | 0.8305 | 1.4337 | 4.5373 |
| (0.071, 0.1, −0.214) | 0.5321 | 0.8305 | 1.4337 | 4.5370 |
| (0.071, 0.1, −0.143) | 0.5321 | 0.8305 | 1.4337 | 4.5368 |
| (0.071, 0.1, −0.071) | 0.5320 | 0.8305 | 1.4337 | 4.5367 |
| (0.071, 0.1, 0.214) | 0.5318 | 0.8304 | 1.4336 | 4.5372 |
| (0.071, 0.1, 0.286) | 0.5318 | 0.8304 | 1.4336 | 4.5375 |
| (0.071, 0.1, 0.357) | 0.5318 | 0.8305 | 1.4336 | 4.5377 |
| (0.071, 0.1, 0.429) | 0.5318 | 0.8305 | 1.4336 | 4.5378 |
| (0.071, 0.1, 0.5) | 0.5318 | 0.8305 | 1.4336 | 4.5378 |
| (0.071, 0.1, −0.429) | 0.5319 | 0.8305 | 1.4336 | 4.5377 |
| (0.071, 0.1, −0.357) | 0.5320 | 0.8305 | 1.4336 | 4.5375 |
| (0.071, 0.2, 0.214) | 0.6610 | 0.7164 | 1.3685 | 4.9339 |
| (0.071, 0.2, 0.286) | 0.6609 | 0.7163 | 1.3685 | 4.9341 |
| (0.071, 0.2, 0) | 0.6609 | 0.7164 | 1.3684 | 4.9336 |
| (0.071, 0.2, 0.071) | 0.6609 | 0.7163 | 1.3684 | 4.9336 |
| (0.071, 0.2, 0.143) | 0.6610 | 0.7164 | 1.3684 | 4.9338 |
| (0.071, 0.2, 0.357) | 0.6609 | 0.7164 | 1.3684 | 4.9342 |
| (0.071, 0.2, 0.429) | 0.6609 | 0.7164 | 1.3684 | 4.9343 |
| (0.071, 0.2, 0.5) | 0.6609 | 0.7164 | 1.3684 | 4.9343 |
| (0.071, 0.2, −0.429) | 0.6609 | 0.7164 | 1.3684 | 4.9342 |
| (0.071, 0.2, −0.357) | 0.6610 | 0.7164 | 1.3684 | 4.9341 |
| (0.071, 0.2, −0.286) | 0.6609 | 0.7164 | 1.3684 | 4.9339 |
| (0.071, 0.2, −0.214) | 0.6609 | 0.7165 | 1.3684 | 4.9337 |
| (0.071, 0.2, −0.143) | 0.6609 | 0.7165 | 1.3684 | 4.9336 |
| (0.071, 0.2, −0.071) | 0.6609 | 0.7164 | 1.3684 | 4.9335 |
| (0, 0.3, −0.071) | 0.6259 | 0.8277 | 1.3368 | 5.3651 |
| (0, 0.3, 0) | 0.6260 | 0.8277 | 1.3367 | 5.3651 |
| (0, 0.3, 0.071) | 0.6259 | 0.8276 | 1.3367 | 5.3651 |
| (0, 0.3, 0.143) | 0.6259 | 0.8276 | 1.3367 | 5.3652 |
| (0, 0.3, 0.214) | 0.6259 | 0.8276 | 1.3367 | 5.3652 |
| (0, 0.3, 0.286) | 0.6259 | 0.8277 | 1.3367 | 5.3653 |
| (0, 0.3, 0.357) | 0.6259 | 0.8278 | 1.3367 | 5.3654 |
| (0, 0.3, 0.429) | 0.6259 | 0.8278 | 1.3367 | 5.3655 |
| (0, 0.3, 0.5) | 0.6259 | 0.8278 | 1.3367 | 5.3655 |
| (0, 0.3, −0.429) | 0.6259 | 0.8277 | 1.3367 | 5.3655 |
| (0, 0.3, −0.357) | 0.6259 | 0.8277 | 1.3367 | 5.3655 |
| (0, 0.3, −0.286) | 0.6259 | 0.8277 | 1.3367 | 5.3654 |
| (0, 0.3, −0.214) | 0.6259 | 0.8277 | 1.3367 | 5.3653 |
| (0, 0.3, −0.143) | 0.6260 | 0.8278 | 1.3367 | 5.3652 |
| (0.071, 0.3, 0.071) | 0.5459 | 0.8301 | 1.2444 | 5.5000 |
| (0.071, 0.3, 0.143) | 0.5459 | 0.8301 | 1.2444 | 5.5002 |
| (0.071, 0.3, 0.214) | 0.5460 | 0.8301 | 1.2444 | 5.5003 |
| (0.071, 0.3, 0.286) | 0.5460 | 0.8301 | 1.2444 | 5.5004 |
| (0.071, 0.3, 0.357) | 0.5460 | 0.8302 | 1.2444 | 5.5005 |
| (0.071, 0.3, 0.429) | 0.5460 | 0.8302 | 1.2444 | 5.5005 |
| (0.071, 0.3, 0.5) | 0.5460 | 0.8302 | 1.2444 | 5.5005 |
| (0.071, 0.3, −0.429) | 0.5460 | 0.8302 | 1.2444 | 5.5004 |
| (0.071, 0.3, −0.357) | 0.5459 | 0.8301 | 1.2444 | 5.5003 |
| (0.071, 0.3, −0.286) | 0.5459 | 0.8302 | 1.2444 | 5.5002 |
| (0.071, 0.3, −0.214) | 0.5459 | 0.8302 | 1.2444 | 5.5001 |
| (0.071, 0.3, −0.143) | 0.5459 | 0.8301 | 1.2444 | 5.5000 |
| (0.071, 0.3, −0.071) | 0.5459 | 0.8301 | 1.2444 | 5.5000 |
| (0.071, 0.3, 0) | 0.5459 | 0.8301 | 1.2443 | 5.5000 |
| (0, 0.4, 0) | 0.7840 | 0.8388 | 1.1597 | 6.0371 |
| (0, 0.4, 0.071) | 0.7840 | 0.8388 | 1.1596 | 6.0371 |
| (0, 0.4, 0.143) | 0.7840 | 0.8388 | 1.1596 | 6.0372 |
| (0, 0.4, 0.214) | 0.7840 | 0.8388 | 1.1596 | 6.0372 |
| (0, 0.4, −0.071) | 0.7840 | 0.8388 | 1.1596 | 6.0370 |
| (0, 0.4, 0.286) | 0.7839 | 0.8388 | 1.1595 | 6.0373 |
| (0, 0.4, 0.357) | 0.7839 | 0.8388 | 1.1595 | 6.0373 |
| (0, 0.4, 0.429) | 0.7840 | 0.8389 | 1.1595 | 6.0374 |
| (0, 0.4, 0.5) | 0.7839 | 0.8389 | 1.1595 | 6.0374 |
| (0, 0.4, −0.429) | 0.7839 | 0.8389 | 1.1595 | 6.0374 |
| (0, 0.4, −0.357) | 0.7840 | 0.8389 | 1.1595 | 6.0373 |
| (0, 0.4, −0.286) | 0.7840 | 0.8389 | 1.1595 | 6.0372 |
| (0, 0.4, −0.214) | 0.7840 | 0.8388 | 1.1595 | 6.0372 |
| (0, 0.4, −0.143) | 0.7840 | 0.8388 | 1.1595 | 6.0371 |
| (0.143, 0.1, 0) | 0.5671 | 0.6477 | 1.1329 | 5.0017 |
| (0.143, 0.1, 0.071) | 0.5671 | 0.6477 | 1.1329 | 5.0018 |
| (0.143, 0.1, 0.143) | 0.5671 | 0.6477 | 1.1329 | 5.0020 |
| (0.143, 0.1, 0.214) | 0.5671 | 0.6477 | 1.1329 | 5.0021 |
| (0.143, 0.1, 0.286) | 0.5671 | 0.6477 | 1.1329 | 5.0022 |
| (0.143, 0.1, 0.357) | 0.5670 | 0.6477 | 1.1329 | 5.0023 |
| (0.143, 0.1, 0.429) | 0.5671 | 0.6478 | 1.1329 | 5.0023 |
| (0.143, 0.1, 0.5) | 0.5671 | 0.6478 | 1.1329 | 5.0022 |
| (0.143, 0.1, −0.429) | 0.5671 | 0.6478 | 1.1329 | 5.0022 |
| (0.143, 0.1, −0.286) | 0.5671 | 0.6478 | 1.1329 | 5.0020 |
| (0.143, 0.1, −0.214) | 0.5671 | 0.6478 | 1.1329 | 5.0018 |
| (0.143, 0.1, −0.143) | 0.5671 | 0.6478 | 1.1329 | 5.0017 |
| (0.143, 0.1, −0.071) | 0.5671 | 0.6477 | 1.1329 | 5.0017 |
| (0.143, 0.1, −0.357) | 0.5671 | 0.6478 | 1.1328 | 5.0021 |
| (0.143, 0.2, 0) | 0.4832 | 0.7124 | 1.1297 | 5.3462 |
| (0.143, 0.2, 0.071) | 0.4832 | 0.7124 | 1.1297 | 5.3463 |
| (0.143, 0.2, 0.143) | 0.4832 | 0.7124 | 1.1297 | 5.3464 |
| (0.143, 0.2, 0.214) | 0.4832 | 0.7124 | 1.1297 | 5.3465 |
| (0.143, 0.2, 0.286) | 0.4832 | 0.7124 | 1.1297 | 5.3465 |
| (0.143, 0.2, 0.357) | 0.4833 | 0.7125 | 1.1297 | 5.3466 |
| (0.143, 0.2, 0.429) | 0.4832 | 0.7125 | 1.1297 | 5.3466 |
| (0.143, 0.2, 0.5) | 0.4832 | 0.7125 | 1.1297 | 5.3466 |
| (0.143, 0.2, −0.429) | 0.4832 | 0.7124 | 1.1297 | 5.3465 |
| (0.143, 0.2, −0.357) | 0.4832 | 0.7124 | 1.1297 | 5.3464 |
| (0.143, 0.2, −0.286) | 0.4832 | 0.7125 | 1.1297 | 5.3464 |
| (0.143, 0.2, −0.214) | 0.4832 | 0.7124 | 1.1297 | 5.3463 |
| (0.143, 0.2, −0.143) | 0.4832 | 0.7125 | 1.1297 | 5.3462 |
| (0.143, 0.2, −0.071) | 0.4832 | 0.7124 | 1.1297 | 5.3462 |
| (0.143, 0, 0.214) | 0.4915 | 0.7327 | 1.1095 | 4.8802 |
| (0.143, 0, 0.286) | 0.4915 | 0.7328 | 1.1095 | 4.8804 |
| (0.143, 0, 0.357) | 0.4915 | 0.7328 | 1.1095 | 4.8805 |
| (0.143, 0, 0.429) | 0.4915 | 0.7328 | 1.1095 | 4.8805 |
| (0.143, 0, 0) | 0.4914 | 0.7326 | 1.1094 | 4.8798 |
| (0.143, 0, 0.071) | 0.4915 | 0.7327 | 1.1094 | 4.8799 |
| (0.143, 0, 0.143) | 0.4915 | 0.7327 | 1.1094 | 4.8800 |
| (0.143, 0, −0.071) | 0.4914 | 0.7326 | 1.1094 | 4.8798 |
| (0.071, 0.4, 0.071) | 0.6483 | 0.8565 | 1.0781 | 6.1587 |
| (0.071, 0.4, 0.143) | 0.6483 | 0.8565 | 1.0781 | 6.1587 |
| (0.071, 0.4, 0.214) | 0.6483 | 0.8565 | 1.0781 | 6.1588 |
| (0.071, 0.4, 0.286) | 0.6483 | 0.8565 | 1.0781 | 6.1589 |
| (0.071, 0.4, 0.357) | 0.6482 | 0.8565 | 1.0781 | 6.1589 |
| (0.071, 0.4, 0.429) | 0.6482 | 0.8564 | 1.0781 | 6.1589 |
| (0.071, 0.4, 0.5) | 0.6482 | 0.8564 | 1.0781 | 6.1589 |
| (0.071, 0.4, −0.429) | 0.6482 | 0.8565 | 1.0781 | 6.1589 |
| (0.071, 0.4, −0.357) | 0.6483 | 0.8565 | 1.0781 | 6.1589 |
| (0.071, 0.4, −0.286) | 0.6482 | 0.8565 | 1.0781 | 6.1588 |
| (0.071, 0.4, −0.214) | 0.6482 | 0.8565 | 1.0781 | 6.1587 |

BoltzTraP2 returned 1.6058 eV for the valence band's top and 4.1976 eV for the conduction band's bottom. Their difference is a gap of 2.592 eV, against 2.542 eV in the run that relaxed the cell, which had rVV10 and other settings. A semilocal gap is too narrow, and a hybrid functional widens it by mixing in exact exchange. In separate runs in our DFT code, the dielectric-dependent hybrid of r²SCAN made this state's gap 4.240 eV wider than r²SCAN did, so for transport the two sides were moved that much further apart. That matters only for carriers that heat excites across it, and leaves the masses as they are.

A series can swing between its points, so 20 further k-points beside the edges were calculated and kept out of the fit:

| k | V1 calculated | V1 fitted | C1 calculated | C1 fitted |
| --- | --- | --- | --- | --- |
| (0.002, −0.007, −0.005) | 1.6054 | 1.6054 | 4.1986 | 4.1987 |
| (−0.011, −0.005, 0.019) | 1.6014 | 1.6014 | 4.2031 | 4.2032 |
| (−0.007, 0.019, −0.013) | 1.6029 | 1.6028 | 4.2055 | 4.2060 |
| (−0.029, 0.035, 0.045) | 1.5739 | 1.5737 | 4.2515 | 4.2530 |
| (0.002, −0.007, 0.066) | 1.6055 | 1.6055 | 4.1987 | 4.1988 |
| (−0.011, −0.005, 0.091) | 1.6014 | 1.6015 | 4.2032 | 4.2034 |
| (−0.007, 0.019, 0.058) | 1.6029 | 1.6028 | 4.2055 | 4.2060 |
| (−0.029, 0.035, 0.117) | 1.5739 | 1.5737 | 4.2516 | 4.2532 |
| (0.002, −0.007, 0.138) | 1.6054 | 1.6054 | 4.1989 | 4.1989 |
| (−0.011, −0.005, 0.162) | 1.6014 | 1.6014 | 4.2034 | 4.2036 |
| (−0.007, 0.019, 0.13) | 1.6028 | 1.6028 | 4.2057 | 4.2062 |
| (−0.029, 0.035, 0.188) | 1.5739 | 1.5737 | 4.2519 | 4.2534 |
| (0.002, −0.007, 0.209) | 1.6054 | 1.6054 | 4.1992 | 4.1992 |
| (−0.011, −0.005, 0.234) | 1.6014 | 1.6014 | 4.2038 | 4.2039 |
| (−0.007, 0.019, 0.201) | 1.6029 | 1.6028 | 4.2060 | 4.2065 |
| (−0.029, 0.035, 0.26) | 1.5739 | 1.5737 | 4.2522 | 4.2537 |
| (0.002, −0.007, 0.281) | 1.6054 | 1.6054 | 4.1996 | 4.1996 |
| (−0.011, −0.005, 0.305) | 1.6014 | 1.6014 | 4.2041 | 4.2043 |
| (−0.007, 0.019, 0.272) | 1.6029 | 1.6028 | 4.2064 | 4.2068 |
| (−0.029, 0.035, 0.331) | 1.5739 | 1.5737 | 4.2526 | 4.2540 |

Over all the bands, weighted by how near each level is to its edge, the root mean square miss is 0.5 meV. The series doesn't overshoot the calculated edges.

### Valleys and band edges

A valley is a minimum of a band's distance from the gap. Minima with a barrier of under 15 meV between them count as one valley, which is placed at a point of symmetry if it holds one, and its depth is that of its lowest point. These lie within 0.3 eV of their edge. Copies are those that symmetry makes, less any that are joined in that way, and more copies or bands hold more carriers at the same energy.

| Carriers | k | Depth (eV) | Copies | Bands |
| --- | --- | --- | --- | --- |
| holes | (0, 0, 0.5) | 0.000 | 1 | 1 |
| electrons | (0, 0, 0) | 0.000 | 1 | 1 |

The highest valence band is 1.14 eV wide among the calculated points, and the lowest conduction band 4.80 eV.

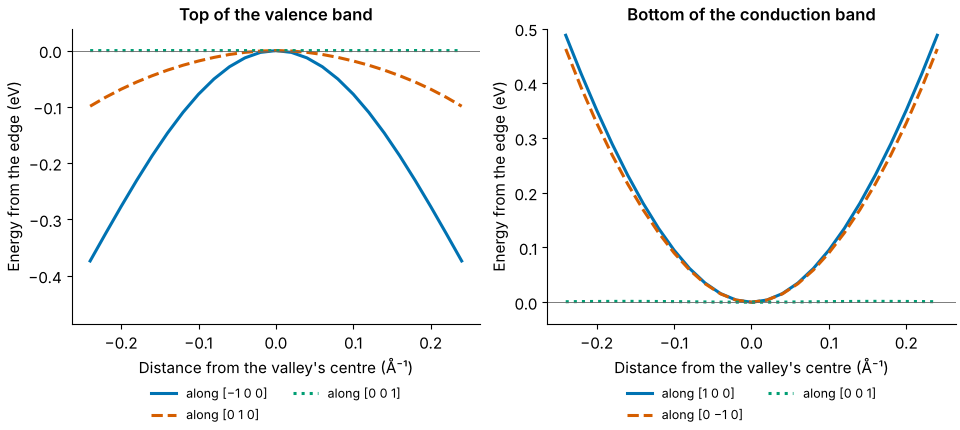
The interpolated bands of Mg5Zn4O2F14 (F1) near each edge, in r²SCAN, along the three principal axes of that side's conductivity. Thick lines are the band at the edge, and thin ones any of the next three that come into view. The two panels have their own scales.

The band at the holes' edge, in eV from that edge, through k = (0, 0, 0.5):

| Distance (Å⁻¹) | Along [−1 0 0] | Along [0 1 0] | Along [0 0 1] |
| --- | --- | --- | --- |
| −0.24 | −0.3738 | −0.0989 | −0.0001 |
| −0.22 | −0.3250 | −0.0830 | −0.0001 |
| −0.20 | −0.2771 | −0.0687 | −0.0001 |
| −0.18 | −0.2309 | −0.0560 | 0.0000 |
| −0.16 | −0.1871 | −0.0448 | −0.0001 |
| −0.14 | −0.1465 | −0.0348 | 0.0000 |
| −0.12 | −0.1098 | −0.0261 | −0.0001 |
| −0.10 | −0.0776 | −0.0186 | −0.0001 |
| −0.08 | −0.0505 | −0.0122 | −0.0001 |
| −0.06 | −0.0288 | −0.0070 | −0.0001 |
| −0.04 | −0.0130 | −0.0032 | −0.0001 |
| −0.02 | −0.0033 | −0.0009 | −0.0001 |
| 0.00 | −0.0001 | −0.0001 | −0.0001 |
| 0.02 | −0.0033 | −0.0009 | −0.0001 |
| 0.04 | −0.0130 | −0.0032 | −0.0001 |
| 0.06 | −0.0288 | −0.0070 | −0.0001 |
| 0.08 | −0.0505 | −0.0122 | −0.0001 |
| 0.10 | −0.0776 | −0.0186 | −0.0001 |
| 0.12 | −0.1098 | −0.0261 | −0.0001 |
| 0.14 | −0.1465 | −0.0348 | 0.0000 |
| 0.16 | −0.1871 | −0.0448 | −0.0001 |
| 0.18 | −0.2309 | −0.0560 | 0.0000 |
| 0.20 | −0.2771 | −0.0687 | −0.0001 |
| 0.22 | −0.3250 | −0.0830 | −0.0001 |
| 0.24 | −0.3738 | −0.0989 | −0.0001 |

Its rise is its mean move away from the gap at ±0.04 Å⁻¹, and a parabola has m/mₑ = 3.81 eV Å² × k² over that rise. These masses are the fitted series' at this one point, and the next section's average over all the warm carriers.

| Along | Rise (meV) | Mass (mₑ) |
| --- | --- | --- |
| [−1 0 0] | 12.90 | 0.47 |
| [0 1 0] | 3.10 | 2.0 |
| [0 0 1] | 0.00 | flat |

The band at the electrons' edge, in eV from that edge, through k = (0, 0, 0):

| Distance (Å⁻¹) | Along [1 0 0] | Along [0 −1 0] | Along [0 0 1] |
| --- | --- | --- | --- |
| −0.24 | 0.4879 | 0.4629 | 0.0009 |
| −0.22 | 0.4174 | 0.3921 | 0.0012 |
| −0.20 | 0.3511 | 0.3275 | 0.0014 |
| −0.18 | 0.2893 | 0.2690 | 0.0015 |
| −0.16 | 0.2324 | 0.2162 | 0.0016 |
| −0.14 | 0.1808 | 0.1689 | 0.0015 |
| −0.12 | 0.1349 | 0.1268 | 0.0013 |
| −0.10 | 0.0951 | 0.0901 | 0.0011 |
| −0.08 | 0.0617 | 0.0589 | 0.0008 |
| −0.06 | 0.0351 | 0.0338 | 0.0005 |
| −0.04 | 0.0158 | 0.0153 | 0.0002 |
| −0.02 | 0.0040 | 0.0039 | 0.0001 |
| 0.00 | 0.0000 | 0.0000 | 0.0000 |
| 0.02 | 0.0040 | 0.0039 | 0.0001 |
| 0.04 | 0.0158 | 0.0153 | 0.0002 |
| 0.06 | 0.0351 | 0.0338 | 0.0005 |
| 0.08 | 0.0617 | 0.0589 | 0.0008 |
| 0.10 | 0.0951 | 0.0901 | 0.0011 |
| 0.12 | 0.1349 | 0.1268 | 0.0013 |
| 0.14 | 0.1808 | 0.1689 | 0.0015 |
| 0.16 | 0.2324 | 0.2162 | 0.0016 |
| 0.18 | 0.2893 | 0.2690 | 0.0015 |
| 0.20 | 0.3511 | 0.3275 | 0.0014 |
| 0.22 | 0.4174 | 0.3921 | 0.0012 |
| 0.24 | 0.4879 | 0.4629 | 0.0009 |

Its rises and masses are found in the same way.

| Along | Rise (meV) | Mass (mₑ) |
| --- | --- | --- |
| [1 0 0] | 15.80 | 0.39 |
| [0 −1 0] | 15.30 | 0.40 |
| [0 0 1] | 0.20 | flat |

### Effective masses

The mass that counts for conduction averages over every valley and band that the carriers occupy. With one time τ between collisions, σ = ne²τ/m, so the calculated σ/τ and n give the tensor 1/m without any knowledge of τ.

For holes at 300 K, BoltzTraP2 returned these densities and conductivities, with σ/τ in 10¹⁶ S/(m s):

| Fermi level into the band (eV) | Holes per cm³ | xx | xy | xz | yy | yz | zz |
| --- | --- | --- | --- | --- | --- | --- | --- |
| −0.220 | 1.16×10¹⁶ | 0.0000 | 0.0000 | 0.0000 | 0.0632 | 0.0000 | 0.0143 |
| −0.200 | 2.51×10¹⁶ | 0.0000 | 0.0000 | −0.0001 | 0.1370 | 0.0000 | 0.0309 |
| −0.180 | 5.44×10¹⁶ | 0.0000 | 0.0000 | −0.0002 | 0.2969 | 0.0000 | 0.0670 |
| −0.160 | 1.18×10¹⁷ | 0.0000 | 0.0000 | −0.0005 | 0.6432 | 0.0000 | 0.1452 |
| −0.140 | 2.55×10¹⁷ | 0.0000 | 0.0000 | −0.0010 | 1.3926 | 0.0000 | 0.3143 |
| −0.120 | 5.52×10¹⁷ | 0.0000 | 0.0000 | −0.0022 | 3.0109 | 0.0000 | 0.6796 |
| −0.100 | 1.19×10¹⁸ | 0.0000 | 0.0000 | −0.0046 | 6.4901 | 0.0000 | 1.4649 |
| −0.080 | 2.55×10¹⁸ | 0.0001 | 0.0000 | −0.0099 | 13.9008 | 0.0000 | 3.1376 |
| −0.060 | 5.40×10¹⁸ | 0.0001 | 0.0000 | −0.0210 | 29.3838 | 0.0000 | 6.6322 |
| −0.040 | 1.11×10¹⁹ | 0.0002 | 0.0000 | −0.0433 | 60.5127 | 0.0000 | 13.6587 |
| −0.020 | 2.20×10¹⁹ | 0.0004 | 0.0000 | −0.0851 | 118.8670 | 0.0001 | 26.8397 |
| 0.000 | 4.04×10¹⁹ | 0.0007 | 0.0000 | −0.1554 | 216.8100 | 0.0001 | 49.0265 |
| +0.020 | 6.77×10¹⁹ | 0.0011 | 0.0000 | −0.2588 | 359.4070 | 0.0001 | 81.6223 |

Between those rows, the 1.0×10¹⁷ holes per cm³ of a net doping of 10¹⁷ have this σ/τ, in the same unit:

```
    0.0000     0.0000    -0.0004
    0.0000     0.5456     0.0000
   -0.0004     0.0000     0.1232
```

Dividing by ne²/mₑ = 0.2818, also in that unit, gives 1/m in 1/mₑ:

```
    0.000     0.000    -0.001
    0.000     1.936     0.000
   -0.001     0.000     0.437
```

Its principal masses are 0.52 along [1 0 0], 2.3 along [0 1 0] and over 30 along [0 0 1]. The conductivity mass of grains side by side is their harmonic mean, 1.26 mₑ. The Fermi level lies 0.164 eV from the edge, inside the gap, where one parabolic band of free electrons would hold 4.36×10¹⁶ per cm³. The density-of-states mass is therefore (1.00×10¹⁷/4.36×10¹⁶)^(2/3) = 1.74 mₑ.

With four different tenths of the k-points left out of the fit, though never the two at the edges, the conductivity mass is 1.264, 1.264, 1.264 and 1.264. Its largest change, 8.7×10⁻⁵ mₑ, is taken as the error from the sampling.

For electrons at 300 K, BoltzTraP2 returned these densities and conductivities, with σ/τ in 10¹⁶ S/(m s):

| Fermi level into the band (eV) | Electrons per cm³ | xx | xy | xz | yy | yz | zz |
| --- | --- | --- | --- | --- | --- | --- | --- |
| −0.190 | 1.40×10¹⁶ | 0.0000 | 0.0000 | −0.0003 | 0.0981 | 0.0000 | 0.0932 |
| −0.170 | 3.02×10¹⁶ | 0.0000 | 0.0000 | −0.0006 | 0.2126 | 0.0000 | 0.2019 |
| −0.150 | 6.55×10¹⁶ | 0.0001 | 0.0000 | −0.0014 | 0.4604 | 0.0000 | 0.4372 |
| −0.130 | 1.42×10¹⁷ | 0.0002 | 0.0000 | −0.0030 | 0.9962 | 0.0000 | 0.9461 |
| −0.110 | 3.06×10¹⁷ | 0.0005 | 0.0000 | −0.0065 | 2.1515 | 0.0000 | 2.0433 |
| −0.090 | 6.58×10¹⁷ | 0.0011 | 0.0000 | −0.0139 | 4.6269 | 0.0000 | 4.3937 |
| −0.070 | 1.40×10¹⁸ | 0.0022 | 0.0000 | −0.0297 | 9.8617 | 0.0000 | 9.3630 |
| −0.050 | 2.94×10¹⁸ | 0.0045 | 0.0000 | −0.0621 | 20.6412 | 0.0001 | 19.5904 |
| −0.030 | 5.95×10¹⁸ | 0.0085 | 0.0000 | −0.1254 | 41.7319 | 0.0001 | 39.5792 |
| −0.010 | 1.14×10¹⁹ | 0.0145 | 0.0000 | −0.2388 | 79.5324 | 0.0002 | 75.3317 |
| +0.010 | 2.00×10¹⁹ | 0.0215 | 0.0000 | −0.4172 | 139.2530 | 0.0001 | 131.6170 |
| +0.030 | 3.19×10¹⁹ | 0.0277 | 0.0000 | −0.6600 | 220.9790 | −0.0004 | 208.2230 |
| +0.050 | 4.65×10¹⁹ | 0.0321 | 0.0000 | −0.9507 | 319.5170 | −0.0012 | 299.9060 |
| +0.070 | 6.28×10¹⁹ | 0.0349 | 0.0000 | −1.2687 | 428.2770 | −0.0016 | 400.2170 |
| +0.090 | 8.03×10¹⁹ | 0.0366 | 0.0000 | −1.5991 | 542.2390 | −0.0010 | 504.4240 |
| +0.110 | 9.84×10¹⁹ | 0.0376 | 0.0000 | −1.9336 | 658.4100 | 0.0003 | 609.9380 |

Between those rows, the 1.0×10¹⁷ electrons per cm³ of a net doping of 10¹⁷ have this σ/τ, in the same unit:

```
    0.0002     0.0000    -0.0021
    0.0000     0.7028     0.0000
   -0.0021     0.0000     0.6675
```

Dividing by ne²/mₑ = 0.2818, also in that unit, gives 1/m in 1/mₑ:

```
    0.001     0.000    -0.008
    0.000     2.494     0.000
   -0.008     0.000     2.369
```

Its principal masses are 0.40 along [1 0 0], 0.42 along [0 1 0] and over 30 along [0 0 1]. The conductivity mass of grains side by side is their harmonic mean, 0.617 mₑ. The Fermi level lies 0.139 eV from the edge, inside the gap, where one parabolic band of free electrons would hold 1.16×10¹⁷ per cm³. The density-of-states mass is therefore (1.00×10¹⁷/1.16×10¹⁷)^(2/3) = 0.908 mₑ.

With four different tenths of the k-points left out of the fit, though never the two at the edges, the conductivity mass is 0.6168, 0.6169, 0.6168 and 0.6169. Its largest change, 2.9×10⁻⁵ mₑ, is taken as the error from the sampling. BoltzTraP2's four fits and sums, for both carriers, took 558 s on 60 CPUs (Intel Xeon).

Hotter carriers reach further from the edge, where a band is no longer a parabola and other valleys begin:

| Carriers | T (K) | Lightest | Middle | Heaviest | Conductivity mass | Density-of-states mass |
| --- | --- | --- | --- | --- | --- | --- |
| holes | 300 | 0.516 | 2.29 | over 30 | 1.26 | 1.74 |
| holes | 600 | 0.561 | 2.38 | over 30 | 1.36 | 1.42 |
| holes | 900 | 0.613 | 2.47 | over 30 | 1.47 | 1.28 |
| electrons | 300 | 0.401 | 0.422 | over 30 | 0.617 | 0.908 |
| electrons | 600 | 0.414 | 0.442 | over 30 | 0.641 | 0.740 |
| electrons | 900 | 0.426 | 0.457 | over 30 | 0.662 | 0.657 |

### Polarons

A carrier in a polar crystal polarises the ions round it, and drags that cloud along. The coupling comes from the gap between the electronic permittivity ε∞ and the static one ε₀, which were calculated with the infrared response:

```
    2.227     0.000     0.001
    0.000     2.420     0.000
    0.001     0.000     2.348
```

```
    6.414     0.000     0.110
    0.000     5.793     0.000
    0.110     0.000     5.826
```

For long waves along x, y and z the longitudinal modes are the zeros of ε(ω), and each contributes a part of 1/ε∞ − 1/ε₀, here divided by three for the mean over the directions. The strongest are:

| Wave along | Energy (meV) | Frequency (THz) | Part of 1/ε∞ − 1/ε₀ |
| --- | --- | --- | --- |
| y | 73.9 | 17.87 | 0.0674 |
| z | 74.1 | 17.91 | 0.0616 |
| x | 75.9 | 18.35 | 0.0503 |
| x | 72.8 | 17.61 | 0.0108 |
| x | 35.2 | 8.52 | 0.0063 |
| y | 56.2 | 13.58 | 0.0057 |
| y | 41.8 | 10.11 | 0.0042 |
| z | 35.3 | 8.54 | 0.0041 |
| x | 26.8 | 6.47 | 0.0040 |
| z | 37.8 | 9.13 | 0.0039 |
| x | 54.8 | 13.26 | 0.0036 |
| x | 71.3 | 17.25 | 0.0033 |
| x | 60.8 | 14.69 | 0.0030 |
| z | 34.1 | 8.23 | 0.0027 |
| x | 34.3 | 8.30 | 0.0027 |
| x | 49.8 | 12.03 | 0.0016 |
| z | 59.9 | 14.49 | 0.0013 |
| z | 33.0 | 7.97 | 0.0012 |
| x | 28.5 | 6.90 | 0.0012 |
| x | 74.1 | 17.93 | 0.0011 |
| x | 31.4 | 7.60 | 0.0011 |
| x | 67.0 | 16.19 | 0.0011 |

All of them add up to 0.2627. They are replaced by the one phonon that a slow carrier would absorb as often, which is 58.4 meV at 300 K.

For holes, with their conductivity mass at 300 K, Fröhlich's coupling is α = (1/ε∞ − 1/ε₀) √(m Ry/ħω) = 0.2627 × √(1.26 × 13.606/0.0584) = 4.51. Feynman's model ties the carrier by a spring to a second particle that stands for the cloud, and chooses its two frequencies v and w, in units of ω, to make the energy least. At 0 K they are 3.83 and 2.26, which binds the polaron by 283 meV. At 300 K the free energy is least for 5.55 and 2.49. The length √(ħ/mω) is 10.2 Å, so the radius is 10.2 × √(3v/(2(v² − w²))) = 5.9 Å. That is only a few atoms, so the continuum is marginal. The mass rises by a factor of about (v/w)² = 4.96, and Hellwarth and Biaggio's formula gives a mobility of 2.5 cm²/(V s).

For electrons, with their conductivity mass at 300 K, Fröhlich's coupling is α = (1/ε∞ − 1/ε₀) √(m Ry/ħω) = 0.2627 × √(0.617 × 13.606/0.0584) = 3.15. Feynman's model ties the carrier by a spring to a second particle that stands for the cloud, and chooses its two frequencies v and w, in units of ω, to make the energy least. At 0 K they are 3.45 and 2.53, which binds the polaron by 193 meV. At 300 K the free energy is least for 4.66 and 2.85. The length √(ħ/mω) is 14.5 Å, so the radius is 14.5 × √(3v/(2(v² − w²))) = 10 Å. That spans many atoms, so the continuum applies. The mass rises by a factor of about (v/w)² = 2.67, and Hellwarth and Biaggio's formula gives a mobility of 11 cm²/(V s).

| Carriers | T (K) | Phonon (meV) | α | v | w | Radius (Å) | Mobility (cm²/(V s)) |
| --- | --- | --- | --- | --- | --- | --- | --- |
| holes | 300 | 58.4 | 4.51 | 5.55 | 2.49 | 5.9 | 2.5 |
| holes | 600 | 60.4 | 4.43 | 8.29 | 4.56 | 5.1 | 1.2 |
| holes | 900 | 60.7 | 4.42 | 11.22 | 6.93 | 4.6 | none |
| electrons | 300 | 58.4 | 3.15 | 4.66 | 2.85 | 10 | 11 |
| electrons | 600 | 60.4 | 3.10 | 7.34 | 5.02 | 8.8 | 5.1 |
| electrons | 900 | 60.7 | 3.09 | 10.21 | 7.46 | 8.0 | 4.0 |

The model takes one round, parabolic band, with its mass at 300 K in every row, and one phonon, and leaves out the short-range pull of the lattice, which can trap a carrier even where the radius is large. Unlike the Boltzmann solver below, it allows for a collision that only deflects a carrier slightly, and doesn't follow hot carriers into other parts of the bands.

### Deformation potentials

A sound wave scatters a carrier by moving its level. So the cell was stretched and sheared by 1% in each of the six ways, which takes 6 distinct runs, and every level was followed on a 7×5×7 mesh, without spin–orbit coupling. The atoms shift with each strain, as they would in a sound wave, by the linear response of the potential PET-MAD, at most 0.064 Å here. Without rVV10 the cell isn't quite at rest, so a strain can lower the energy. A periodic cell has no vacuum to measure from, so levels are measured from the mean electrostatic potential at the atoms' cores. The table has the highest valence and lowest conduction levels on that mesh.

For the unstrained cell VASP printed:

```
       N       E                     dE             d eps       ncg     rms          rms(c)
DAV:   1    -0.191254491748E+03   -0.19125E+03   -0.39469E+00 42488   0.198E+01    0.210E+00
DAV:   2    -0.191147220903E+03    0.10727E+00   -0.46893E-01 41448   0.161E+01    0.688E-01
DAV:   3    -0.191143306151E+03    0.39148E-02   -0.41842E-02 48688   0.421E+00    0.402E-01
DAV:   4    -0.191142387983E+03    0.91817E-03   -0.60689E-03 49528   0.205E+00    0.175E-01
DAV:   5    -0.191141939003E+03    0.44898E-03   -0.16458E-03 42792   0.505E-01    0.314E-02
DAV:   6    -0.191141858804E+03    0.80199E-04   -0.17569E-04 27360   0.177E-01    0.130E-02
DAV:   7    -0.191141845484E+03    0.13320E-04   -0.37484E-05 20064   0.223E-01    0.564E-03
DAV:   8    -0.191141838390E+03    0.70948E-05   -0.24586E-05 20056   0.158E-01    0.445E-03
DAV:   9    -0.191141835936E+03    0.24537E-05   -0.27124E-05 18464   0.131E-01
   1 F= -.19114184E+03 E0= -.19114184E+03  d E =-.475364E-20
```

Its potentials at the cores, in eV, are O −121.3436, O −121.3233, F −119.7990, F −119.8909, F −119.5751, F −119.4612, F −119.4598, F −119.4545, F −119.8187, F −119.4677, F −119.4680, F −119.3290, F −119.1069, F −119.5245, F −119.4750, F −119.4715, Mg −40.2966, Mg −40.2712, Mg −40.3613, Mg −40.2822, Mg −40.1847, Zn −69.8149, Zn −69.9396, Zn −69.6605 and Zn −69.9488. A shift in the table is the change in a level less the change in their mean.

| Strain | Energy change (meV) | Core potential (eV) | Valence top (eV) | Conduction bottom (eV) | Top's shift (meV) | Bottom's shift (meV) |
| --- | --- | --- | --- | --- | --- | --- |
| none | 0.0 | −95.8691 | 1.6024 | 4.1944 | 0.0 | 0.0 |
| +xx | −7.9 | −95.9510 | 1.5031 | 4.0543 | −17.4 | −58.2 |
| +yy | −2.5 | −95.9422 | 1.4848 | 4.0879 | −44.6 | −33.5 |
| +zz | −9.3 | −95.9510 | 1.5246 | 4.0944 | +4.0 | −18.2 |
| +yz | 4.0 | −95.8688 | 1.6012 | 4.1938 | −1.5 | −0.9 |
| +xz | 3.2 | −95.8676 | 1.6097 | 4.2006 | +5.7 | +4.6 |
| +xy | 3.3 | −95.8692 | 1.6057 | 4.1985 | +3.3 | +4.1 |

A deformation potential is the size of a level's shift over the strain. AMSET takes each level's own. To sum them up, each level counts by exp(−ΔE/30 meV), where ΔE is its distance from the edge. These levels have 99% of the weight at the holes' edge, with their potentials in eV:

| Level | k | ΔE (meV) | Weight | xx | yy | zz | yz | xz | xy |
| --- | --- | --- | --- | --- | --- | --- | --- | --- | --- |
| V1 | (0, 0, 0) | 0 | 0.139 | 1.75 | 4.46 | 0.39 | 0.16 | 0.57 | 0.33 |
| V1 | (0, 0, 0.143) | 0 | 0.139 | 1.74 | 4.46 | 0.40 | 0.16 | 0.57 | 0.33 |
| V1 | (0, 0, 0.286) | 0 | 0.139 | 1.74 | 4.46 | 0.40 | 0.15 | 0.56 | 0.33 |
| V1 | (0, 0, 0.429) | 0 | 0.139 | 1.76 | 4.46 | 0.40 | 0.15 | 0.57 | 0.33 |
| V1 | (0, 0, −0.429) | 0 | 0.139 | 1.76 | 4.46 | 0.40 | 0.15 | 0.57 | 0.33 |
| V1 | (0, 0, −0.286) | 0 | 0.139 | 1.74 | 4.46 | 0.40 | 0.15 | 0.56 | 0.33 |
| V1 | (0, 0, −0.143) | 0 | 0.139 | 1.74 | 4.46 | 0.40 | 0.16 | 0.57 | 0.33 |
| V1 | (0, 0.2, 0) | 126 | 0.002 | 1.57 | 4.50 | 0.58 | 0.13 | 0.58 | 0.37 |
| V1 | (0, −0.2, 0) | 126 | 0.002 | 1.57 | 4.50 | 0.58 | 0.13 | 0.58 | 0.37 |
| V1 | (0, 0.2, 0.143) | 126 | 0.002 | 1.56 | 4.50 | 0.59 | 0.12 | 0.58 | 0.38 |
| V1 | (0, 0.2, −0.429) | 126 | 0.002 | 1.55 | 4.50 | 0.59 | 0.13 | 0.57 | 0.38 |
| V1 | (0, 0.2, −0.143) | 126 | 0.002 | 1.56 | 4.49 | 0.59 | 0.12 | 0.58 | 0.38 |
| V1 | (0, −0.2, 0.143) | 126 | 0.002 | 1.56 | 4.49 | 0.59 | 0.12 | 0.58 | 0.38 |
| V1 | (0, −0.2, 0.429) | 126 | 0.002 | 1.55 | 4.50 | 0.59 | 0.13 | 0.57 | 0.38 |
| V1 | (0, −0.2, −0.143) | 126 | 0.002 | 1.56 | 4.50 | 0.59 | 0.12 | 0.58 | 0.38 |
| V1 | (0, 0.2, 0.286) | 126 | 0.002 | 1.55 | 4.49 | 0.60 | 0.11 | 0.59 | 0.39 |

The mean over all the levels is:

```
    1.75     0.33     0.57
    0.33     4.46     0.16
    0.57     0.16     0.41
```

These levels have 100% of the weight at the electrons' edge, with their potentials in eV:

| Level | k | ΔE (meV) | Weight | xx | yy | zz | yz | xz | xy |
| --- | --- | --- | --- | --- | --- | --- | --- | --- | --- |
| C1 | (0, 0, 0) | 0 | 0.147 | 5.82 | 3.35 | 1.82 | 0.09 | 0.46 | 0.41 |
| C1 | (0, 0, 0.143) | 0 | 0.145 | 5.82 | 3.35 | 1.83 | 0.10 | 0.46 | 0.41 |
| C1 | (0, 0, −0.143) | 0 | 0.145 | 5.82 | 3.35 | 1.83 | 0.10 | 0.46 | 0.41 |
| C1 | (0, 0, 0.286) | 1 | 0.142 | 5.83 | 3.35 | 1.83 | 0.10 | 0.45 | 0.41 |
| C1 | (0, 0, −0.286) | 1 | 0.142 | 5.83 | 3.35 | 1.83 | 0.10 | 0.45 | 0.41 |
| C1 | (0, 0, 0.429) | 1 | 0.140 | 5.83 | 3.35 | 1.82 | 0.09 | 0.46 | 0.42 |
| C1 | (0, 0, −0.429) | 1 | 0.140 | 5.83 | 3.35 | 1.82 | 0.09 | 0.46 | 0.42 |

The mean over all the levels is:

```
    5.83     0.41     0.46
    0.41     3.35     0.10
    0.46     0.10     1.82
```

### Mobility from the Boltzmann equation

AMSET 0.6.0 sums each state's rate of scattering into all the others, weighted by the overlaps of their orbitals (from the strained runs' mesh, without spin–orbit coupling), and then solves the Boltzmann equation with each state's own time. It counts polar optical phonons, from the permittivities and the one effective phonon above; sound waves, from the deformation potentials and the elastic constants; their piezoelectric fields; and ionised dopants, screened by the carriers. The carriers aren't allowed to screen the phonons' fields. To shorten its table of energies, AMSET is given a gap of 25 kT at most, which shows in the Fermi levels that it prints and lets heat excite too many carriers. That can spoil the conductivity and the Seebeck coefficient of the lightest doping, of which only the mobility is used. The elastic constants from the calculation of the elasticity, in GPa, were:

```
  156.2    74.7    89.1     0.0    -3.1     0.0
   74.7   195.7    71.5     0.0    -1.4     0.0
   89.1    71.5   127.3     0.0     0.0     0.0
    0.0     0.0     0.0    41.9     0.0     0.3
   -3.1    -1.4     0.0     0.0    44.1     0.0
    0.0     0.0     0.0     0.3     0.0    38.7
```

The piezoelectric constants from the calculation of the infrared response, in C/m², with rows for x, y and z and columns for the strains xx, yy, zz, yz, xz and xy, were:

```
    0.007     0.014    -0.009     0.000     0.096     0.000
    0.000     0.000     0.000    -0.209     0.000     0.008
    0.079    -0.220    -0.058     0.000    -0.055     0.000
```

For holes at 300 K the rates were summed on a 67×45×67 mesh. Its first doping is so light that it stands for the pure crystal, and a negative one means electrons. AMSET printed:

```
DOS parameters:
  ├── emin: -0.66 eV
  ├── emax: 1.26 eV
  ├── dos weight: 2
  └── n points: 444
Generating tetrahedral DOS:
  └── time: 3.9012 s
Intrinsic DOS Fermi level: 0.3231 eV
Calculated Fermi levels:
  conc [cm⁻³]    temp [K]    E_fermi [eV]
-------------  ----------  --------------
     1.00e+15         300          0.2818
     3.00e+17         300          0.1346
     1.00e+18         300          0.1033
     3.00e+18         300          0.0745
     1.00e+19         300          0.0419
     3.00e+19         300          0.0090
     1.00e+20         300         -0.0393
     3.00e+20         300         -0.1255
Calculated Fermi–Dirac cut-offs:
  ├── min: -0.420 eV
  └── max: 0.789 eV
Scattering mechanisms to be calculated: ADP, IMP, PIE, POP
Initializing deformation potential interpolator
Inverse screening length (β) and impurity concentration (Nᵢᵢ):
  conc [cm⁻³]    temp [K]    β² [a₀⁻²]    Nᵢᵢ [cm⁻³]
-------------  ----------  -----------  ------------
     1.00e+15         300     3.36e-07      1.00e+15
     3.00e+17         300     9.76e-05      3.00e+17
     1.00e+18         300     3.23e-04      1.00e+18
     3.00e+18         300     9.54e-04      3.00e+18
     1.00e+19         300     3.01e-03      1.00e+19
     3.00e+19         300     7.73e-03      3.00e+19
     1.00e+20         300     1.62e-02      1.00e+20
     3.00e+20         300     2.15e-02      3.00e+20
Initializing POP scattering
  ├── average N_po: 0.1166
  ├── ω_po: 88.73 2π THz
  └── ħω: 0.0584 eV
Forking 16 processes to calculate scattering
  └── time: 2.4804 s
Scattering information:
  └── # ir k-points: 51272
Calculating rates for spin-up band 1
  ├── # k-points within Fermi–Dirac cut-offs: 40401
  └── time: 3982.1696 s
Calculating rates for spin-up band 2
  ├── # k-points within Fermi–Dirac cut-offs: 4709
  └── time: 195.2066 s
Interpolating missing scattering rates
  └── time: 0.3524 s
Filling scattering rates [s⁻¹] outside FD cutoffs with:
  conc [cm⁻³]    temp [K]       ADP       IMP       PIE       POP
-------------  ----------  --------  --------  --------  --------
     1.00e+15         300  7.65e+12  4.41e+10  9.74e+11  5.80e+14
     3.00e+17         300  7.65e+12  1.33e+12  9.74e+11  5.80e+14
     1.00e+18         300  7.65e+12  3.06e+12  9.74e+11  5.80e+14
     3.00e+18         300  7.65e+12  6.41e+12  9.74e+11  5.80e+14
     1.00e+19         300  7.65e+12  1.32e+13  9.74e+11  5.79e+14
     3.00e+19         300  7.65e+12  2.34e+13  9.74e+11  5.77e+14
     1.00e+20         300  7.65e+12  4.56e+13  9.74e+11  5.71e+14
     3.00e+20         300  7.65e+12  1.08e+14  9.74e+11  5.55e+14
Calculating conductivity, Seebeck, and electronic thermal conductivity
  └── time: 1.8240 s
Calculating overall mobility
  └── time: 1.2502 s
Average conductivity (σ), Seebeck (S) and mobility (μ) results:
  conc [cm⁻³]    temp [K]    σ [S/m]    S [µV/K]    μ [cm²/Vs]
-------------  ----------  ---------  ----------  ------------
     1.00e+15         300   1.40e-01    3.32e+02           8.3
     3.00e+17         300   3.41e+01    5.50e+02           7.1
     1.00e+18         300   1.00e+02    4.49e+02           6.3
     3.00e+18         300   2.56e+02    3.55e+02           5.3
     1.00e+19         300   7.01e+02    2.53e+02           4.4
     3.00e+19         300   1.72e+03    1.60e+02           3.6
     1.00e+20         300   3.94e+03    8.25e+01           2.5
     3.00e+20         300   1.01e+04    4.56e+01           2.1
```

Without the dopants' scattering, the mobility that it returned for the pure crystal is, in cm²/(V s):

```
    0.00     0.00    -0.01
    0.00    20.32     0.00
   -0.01     0.00     4.69
```

Its mean is 8.34, and a coarser mesh of 51×35×51 gives 9.38. Single entries are less sure, and any that symmetry forbids come from the mesh. By how much the mobility falls as each cause's rates rise, the scattering is 90% by polar optical phonons, 7% by sound waves' deformation of the bands and 3% by sound waves' piezoelectric fields. With a mass of 1.26 mₑ the time between collisions is τ = μm/e = 6.0 fs. The thermal speed √(3kT/m) is 1.0 Å/fs, so the free path is 6.2 Å. That is only a few atomic spacings, so band transport is doubtful here. AMSET's two meshes together took 5566 s on 16 CPUs (AMD EPYC).

| Holes per cm³ | Fermi level into the band (eV) | μ xx | μ yy | μ zz | Mean μ | Mean without the dopants' scattering |
| --- | --- | --- | --- | --- | --- | --- |
| 3×10¹⁷ | −0.135 | 7.37×10⁻⁵ | 17.3 | 3.96 | 7.10 | 8.31 |
| 10¹⁸ | −0.103 | 6.69×10⁻⁵ | 15.2 | 3.55 | 6.26 | 8.26 |
| 3×10¹⁸ | −0.074 | 5.94×10⁻⁵ | 12.8 | 3.14 | 5.32 | 8.11 |
| 10¹⁹ | −0.042 | 4.97×10⁻⁵ | 10.4 | 2.70 | 4.38 | 7.61 |
| 3×10¹⁹ | −0.009 | 3.71×10⁻⁵ | 8.48 | 2.27 | 3.59 | 6.33 |
| 10²⁰ | +0.039 | 2.11×10⁻⁵ | 5.78 | 1.60 | 2.46 | 3.66 |
| 3×10²⁰ | +0.126 | 1.70×10⁻⁵ | 4.91 | 1.36 | 2.09 | 3.01 |

For holes at 600 K the rates were summed on a 51×35×51 mesh. Its first doping is so light that it stands for the pure crystal, and a negative one means electrons. AMSET printed:

```
Average conductivity (σ), Seebeck (S) and mobility (μ) results:
  conc [cm⁻³]    temp [K]    σ [S/m]    S [µV/K]    μ [cm²/Vs]
-------------  ----------  ---------  ----------  ------------
     1.00e+15         600   3.61e-02    7.85e+01           1.8
     3.00e+17         600   8.50e+00    6.18e+02           1.8
     1.00e+18         600   2.74e+01    5.16e+02           1.7
     3.00e+18         600   7.81e+01    4.23e+02           1.6
     1.00e+19         600   2.38e+02    3.23e+02           1.5
     3.00e+19         600   6.41e+02    2.34e+02           1.3
     1.00e+20         600   1.79e+03    1.46e+02           1.1
     3.00e+20         600   4.60e+03    8.14e+01           1.0
```

Without the dopants' scattering, the mobility that it returned for the pure crystal is, in cm²/(V s):

```
    0.00     0.00     0.00
    0.00     4.56     0.00
    0.00     0.00     0.94
```

Its mean is 1.83, and a coarser mesh of 41×27×41 gives 1.58. By how much the mobility falls as each cause's rates rise, the scattering is 95% by polar optical phonons, 4% by sound waves' deformation of the bands and 1% by sound waves' piezoelectric fields. With a mass of 1.36 mₑ the time between collisions is τ = μm/e = 1.4 fs. The thermal speed √(3kT/m) is 1.4 Å/fs, so the free path is 2.0 Å. That is no more than an atomic spacing, so the Boltzmann equation has failed here, and the value shows only that the mobility is low. AMSET's two meshes together took 5004 s on 16 CPUs (AMD EPYC).

| Holes per cm³ | Fermi level into the band (eV) | μ xx | μ yy | μ zz | Mean μ | Mean without the dopants' scattering |
| --- | --- | --- | --- | --- | --- | --- |
| 3×10¹⁷ | −0.308 | 1.51×10⁻⁵ | 4.41 | 0.899 | 1.77 | 1.83 |
| 10¹⁸ | −0.245 | 1.47×10⁻⁵ | 4.27 | 0.872 | 1.71 | 1.82 |
| 3×10¹⁸ | −0.188 | 1.40×10⁻⁵ | 4.04 | 0.836 | 1.63 | 1.81 |
| 10¹⁹ | −0.125 | 1.29×10⁻⁵ | 3.68 | 0.785 | 1.49 | 1.77 |
| 3×10¹⁹ | −0.064 | 1.13×10⁻⁵ | 3.27 | 0.730 | 1.33 | 1.65 |
| 10²⁰ | +0.014 | 8.80×10⁻⁶ | 2.71 | 0.652 | 1.12 | 1.36 |
| 3×10²⁰ | +0.118 | 7.20×10⁻⁶ | 2.27 | 0.599 | 0.957 | 1.11 |

For holes at 900 K the rates were summed on a 33×21×33 mesh. Its first doping is so light that it stands for the pure crystal, and a negative one means electrons. AMSET printed:

```
Average conductivity (σ), Seebeck (S) and mobility (μ) results:
  conc [cm⁻³]    temp [K]    σ [S/m]    S [µV/K]    μ [cm²/Vs]
-------------  ----------  ---------  ----------  ------------
     1.00e+15         900   2.25e-02   -1.41e+02           0.9
     3.00e+17         900   4.26e+00    6.69e+02           0.9
     1.00e+18         900   1.40e+01    5.66e+02           0.9
     3.00e+18         900   4.10e+01    4.73e+02           0.9
     1.00e+19         900   1.31e+02    3.72e+02           0.8
     3.00e+19         900   3.69e+02    2.81e+02           0.8
     1.00e+20         900   1.12e+03    1.85e+02           0.7
     3.00e+20         900   3.02e+03    1.06e+02           0.6
     1.00e+21         900   8.15e+03    5.75e+01           0.5
```

Without the dopants' scattering, the mobility that it returned for the pure crystal is, in cm²/(V s):

```
    0.00     0.00     0.00
    0.00     2.18     0.00
    0.00     0.00     0.51
```

Its mean is 0.898, and a coarser mesh of 25×17×25 gives 1.04. By how much the mobility falls as each cause's rates rise, the scattering is 97% by polar optical phonons, 2% by sound waves' deformation of the bands and 1% by sound waves' piezoelectric fields. With a mass of 1.47 mₑ the time between collisions is τ = μm/e = 0.75 fs. The thermal speed √(3kT/m) is 1.7 Å/fs, so the free path is 1.3 Å. That is no more than an atomic spacing, so the Boltzmann equation has failed here, and the value shows only that the mobility is low. AMSET's two meshes together took 10678 s on 16 CPUs (Intel Xeon).

| Holes per cm³ | Fermi level into the band (eV) | μ xx | μ yy | μ zz | Mean μ | Mean without the dopants' scattering |
| --- | --- | --- | --- | --- | --- | --- |
| 3×10¹⁷ | −0.494 | 7.72×10⁻⁶ | 2.15 | 0.504 | 0.886 | 0.898 |
| 10¹⁸ | −0.401 | 7.61×10⁻⁶ | 2.12 | 0.498 | 0.874 | 0.897 |
| 3×10¹⁸ | −0.315 | 7.44×10⁻⁶ | 2.07 | 0.489 | 0.854 | 0.894 |
| 10¹⁹ | −0.220 | 7.10×10⁻⁶ | 1.97 | 0.474 | 0.816 | 0.883 |
| 3×10¹⁹ | −0.131 | 6.59×10⁻⁶ | 1.85 | 0.455 | 0.768 | 0.856 |
| 10²⁰ | −0.024 | 5.69×10⁻⁶ | 1.68 | 0.426 | 0.702 | 0.784 |
| 3×10²⁰ | +0.102 | 4.70×10⁻⁶ | 1.49 | 0.396 | 0.628 | 0.691 |
| 10²¹ | +0.342 | 3.95×10⁻⁶ | 1.15 | 0.371 | 0.508 | 0.562 |

For electrons at 300 K the rates were summed on an 85×57×85 mesh. Its first doping is so light that it stands for the pure crystal, and a negative one means electrons. AMSET printed:

```
DOS parameters:
  ├── emin: -0.54 eV
  ├── emax: 1.36 eV
  ├── dos weight: 2
  └── n points: 442
Generating tetrahedral DOS:
  └── time: 10.6608 s
Intrinsic DOS Fermi level: 0.3231 eV
Calculated Fermi levels:
  conc [cm⁻³]    temp [K]    E_fermi [eV]
-------------  ----------  --------------
    -1.00e+15         300          0.3901
    -3.00e+17         300          0.5373
    -1.00e+18         300          0.5688
    -3.00e+18         300          0.5984
    -1.00e+19         300          0.6336
    -3.00e+19         300          0.6749
    -1.00e+20         300          0.7593
Calculated Fermi–Dirac cut-offs:
  ├── min: -0.096 eV
  └── max: 1.057 eV
Scattering mechanisms to be calculated: ADP, IMP, PIE, POP
Initializing deformation potential interpolator
Inverse screening length (β) and impurity concentration (Nᵢᵢ):
  conc [cm⁻³]    temp [K]    β² [a₀⁻²]    Nᵢᵢ [cm⁻³]
-------------  ----------  -----------  ------------
    -1.00e+15         300     3.36e-07      1.00e+15
    -3.00e+17         300     9.72e-05      3.00e+17
    -1.00e+18         300     3.19e-04      1.00e+18
    -3.00e+18         300     9.17e-04      3.00e+18
    -1.00e+19         300     2.64e-03      1.00e+19
    -3.00e+19         300     5.48e-03      3.00e+19
    -1.00e+20         300     7.79e-03      1.00e+20
Initializing POP scattering
  ├── average N_po: 0.1166
  ├── ω_po: 88.73 2π THz
  └── ħω: 0.0584 eV
Forking 16 processes to calculate scattering
  └── time: 4.0548 s
Scattering information:
  └── # ir k-points: 104189
Calculating rates for spin-up band 1
  ├── # k-points within Fermi–Dirac cut-offs: 19635
  └── time: 2179.3975 s
Calculating rates for spin-up band 2
  ├── # k-points within Fermi–Dirac cut-offs: 25755
  └── time: 2427.8152 s
Interpolating missing scattering rates
  └── time: 0.3334 s
Filling scattering rates [s⁻¹] outside FD cutoffs with:
  conc [cm⁻³]    temp [K]       ADP       IMP       PIE       POP
-------------  ----------  --------  --------  --------  --------
    -1.00e+15         300  8.73e+12  8.58e+10  1.18e+12  3.41e+14
    -3.00e+17         300  8.73e+12  2.68e+12  1.18e+12  3.41e+14
    -1.00e+18         300  8.73e+12  6.17e+12  1.18e+12  3.41e+14
    -3.00e+18         300  8.73e+12  1.26e+13  1.18e+12  3.41e+14
    -1.00e+19         300  8.73e+12  2.53e+13  1.18e+12  3.41e+14
    -3.00e+19         300  8.73e+12  4.79e+13  1.18e+12  3.42e+14
    -1.00e+20         300  8.73e+12  1.23e+14  1.18e+12  3.40e+14
Calculating conductivity, Seebeck, and electronic thermal conductivity
  └── time: 3.1276 s
Calculating overall mobility
  └── time: 2.2733 s
Average conductivity (σ), Seebeck (S) and mobility (μ) results:
  conc [cm⁻³]    temp [K]    σ [S/m]    S [µV/K]    μ [cm²/Vs]
-------------  ----------  ---------  ----------  ------------
    -1.00e+15         300   4.37e-01   -9.55e+02          26.7
    -3.00e+17         300   1.09e+02   -4.81e+02          22.6
    -1.00e+18         300   3.17e+02   -3.80e+02          19.8
    -3.00e+18         300   8.08e+02   -2.86e+02          16.8
    -1.00e+19         300   2.17e+03   -1.81e+02          13.5
    -3.00e+19         300   4.63e+03   -9.08e+01           9.6
    -1.00e+20         300   1.10e+04   -4.17e+01           6.9
```

Without the dopants' scattering, the mobility that it returned for the pure crystal is, in cm²/(V s):

```
    0.01     0.00    -0.12
    0.00    41.98     0.00
   -0.12     0.00    39.06
```

Its mean is 27.0, and a coarser mesh of 67×45×67 gives 25.8. By how much the mobility falls as each cause's rates rise, the scattering is 85% by polar optical phonons, 13% by sound waves' deformation of the bands and 3% by sound waves' piezoelectric fields. With a mass of 0.617 mₑ the time between collisions is τ = μm/e = 9.5 fs. The thermal speed √(3kT/m) is 1.5 Å/fs, so the free path is 14 Å. AMSET's two meshes together took 6736 s on 16 CPUs (AMD EPYC).

| Electrons per cm³ | Fermi level into the band (eV) | μ xx | μ yy | μ zz | Mean μ | Mean without the dopants' scattering |
| --- | --- | --- | --- | --- | --- | --- |
| 3×10¹⁷ | −0.109 | 0.00794 | 35.2 | 32.6 | 22.6 | 26.9 |
| 10¹⁸ | −0.077 | 0.00670 | 30.9 | 28.5 | 19.8 | 26.5 |
| 3×10¹⁸ | −0.048 | 0.00553 | 26.2 | 24.2 | 16.8 | 25.5 |
| 10¹⁹ | −0.013 | 0.00404 | 21.1 | 19.4 | 13.5 | 22.4 |
| 3×10¹⁹ | +0.029 | 0.00204 | 15.1 | 13.8 | 9.63 | 15.3 |
| 10²⁰ | +0.113 | 5.85×10⁻⁴ | 10.7 | 9.91 | 6.86 | 9.69 |

For electrons at 600 K the rates were summed on a 61×41×61 mesh. Its first doping is so light that it stands for the pure crystal, and a negative one means electrons. AMSET printed:

```
Average conductivity (σ), Seebeck (S) and mobility (μ) results:
  conc [cm⁻³]    temp [K]    σ [S/m]    S [µV/K]    μ [cm²/Vs]
-------------  ----------  ---------  ----------  ------------
    -1.00e+15         600   9.89e-02   -9.94e+02           5.7
    -3.00e+17         600   2.62e+01   -5.39e+02           5.4
    -1.00e+18         600   8.38e+01   -4.38e+02           5.2
    -3.00e+18         600   2.36e+02   -3.46e+02           4.9
    -1.00e+19         600   7.07e+02   -2.47e+02           4.4
    -3.00e+19         600   1.83e+03   -1.60e+02           3.8
    -1.00e+20         600   5.24e+03   -8.49e+01           3.3
```

Without the dopants' scattering, the mobility that it returned for the pure crystal is, in cm²/(V s):

```
    0.00     0.00    -0.03
    0.00     8.92     0.00
   -0.03     0.00     8.22
```

Its mean is 5.72, and a coarser mesh of 47×31×47 gives 4.83. By how much the mobility falls as each cause's rates rise, the scattering is 93% by polar optical phonons, 6% by sound waves' deformation of the bands and 1% by sound waves' piezoelectric fields. With a mass of 0.641 mₑ the time between collisions is τ = μm/e = 2.1 fs. The thermal speed √(3kT/m) is 2.1 Å/fs, so the free path is 4.3 Å. That is only a few atomic spacings, so band transport is doubtful here. AMSET's two meshes together took 3365 s on 16 CPUs (AMD EPYC).

| Electrons per cm³ | Fermi level into the band (eV) | μ xx | μ yy | μ zz | Mean μ | Mean without the dopants' scattering |
| --- | --- | --- | --- | --- | --- | --- |
| 3×10¹⁷ | −0.256 | 0.00122 | 8.51 | 7.83 | 5.45 | 5.70 |
| 10¹⁸ | −0.193 | 0.00112 | 8.17 | 7.52 | 5.23 | 5.66 |
| 3×10¹⁸ | −0.135 | 0.00100 | 7.67 | 7.06 | 4.91 | 5.56 |
| 10¹⁹ | −0.069 | 8.22×10⁻⁴ | 6.89 | 6.34 | 4.41 | 5.24 |
| 3×10¹⁹ | −0.001 | 5.67×10⁻⁴ | 5.95 | 5.49 | 3.82 | 4.54 |
| 10²⁰ | +0.107 | 2.53×10⁻⁴ | 5.10 | 4.71 | 3.27 | 3.76 |

For electrons at 900 K the rates were summed on a 49×33×49 mesh. Its first doping is so light that it stands for the pure crystal, and a negative one means electrons. AMSET printed:

```
Average conductivity (σ), Seebeck (S) and mobility (μ) results:
  conc [cm⁻³]    temp [K]    σ [S/m]    S [µV/K]    μ [cm²/Vs]
-------------  ----------  ---------  ----------  ------------
    -1.00e+15         900   5.08e-02   -1.01e+03           2.7
    -3.00e+17         900   1.26e+01   -5.95e+02           2.6
    -1.00e+18         900   4.12e+01   -4.93e+02           2.6
    -3.00e+18         900   1.21e+02   -4.01e+02           2.5
    -1.00e+19         900   3.87e+02   -3.01e+02           2.4
    -3.00e+19         900   1.11e+03   -2.11e+02           2.3
    -1.00e+20         900   3.56e+03   -1.21e+02           2.2
    -3.00e+20         900   1.09e+04   -5.24e+01           2.3
```

Without the dopants' scattering, the mobility that it returned for the pure crystal is, in cm²/(V s):

```
    0.00     0.00    -0.01
    0.00     4.04     0.00
   -0.01     0.00     3.97
```

Its mean is 2.67, and a coarser mesh of 39×25×39 gives 3.03. By how much the mobility falls as each cause's rates rise, the scattering is 96% by polar optical phonons, 3% by sound waves' deformation of the bands and 0% by sound waves' piezoelectric fields. With a mass of 0.662 mₑ the time between collisions is τ = μm/e = 1.0 fs. The thermal speed √(3kT/m) is 2.5 Å/fs, so the free path is 2.5 Å. That is no more than an atomic spacing, so the Boltzmann equation has failed here, and the value shows only that the mobility is low. AMSET's two meshes together took 3431 s on 16 CPUs (Intel Xeon).

| Electrons per cm³ | Fermi level into the band (eV) | μ xx | μ yy | μ zz | Mean μ | Mean without the dopants' scattering |
| --- | --- | --- | --- | --- | --- | --- |
| 3×10¹⁷ | −0.417 | 3.90×10⁻⁴ | 3.96 | 3.89 | 2.62 | 2.67 |
| 10¹⁸ | −0.323 | 3.72×10⁻⁴ | 3.90 | 3.82 | 2.57 | 2.66 |
| 3×10¹⁸ | −0.237 | 3.46×10⁻⁴ | 3.81 | 3.72 | 2.51 | 2.65 |
| 10¹⁹ | −0.140 | 3.04×10⁻⁴ | 3.68 | 3.57 | 2.42 | 2.60 |
| 3×10¹⁹ | −0.043 | 2.43×10⁻⁴ | 3.55 | 3.39 | 2.31 | 2.51 |
| 10²⁰ | +0.092 | 1.46×10⁻⁴ | 3.44 | 3.22 | 2.22 | 2.42 |
| 3×10²⁰ | +0.314 | 7.52×10⁻⁵ | 3.48 | 3.34 | 2.27 | 2.54 |

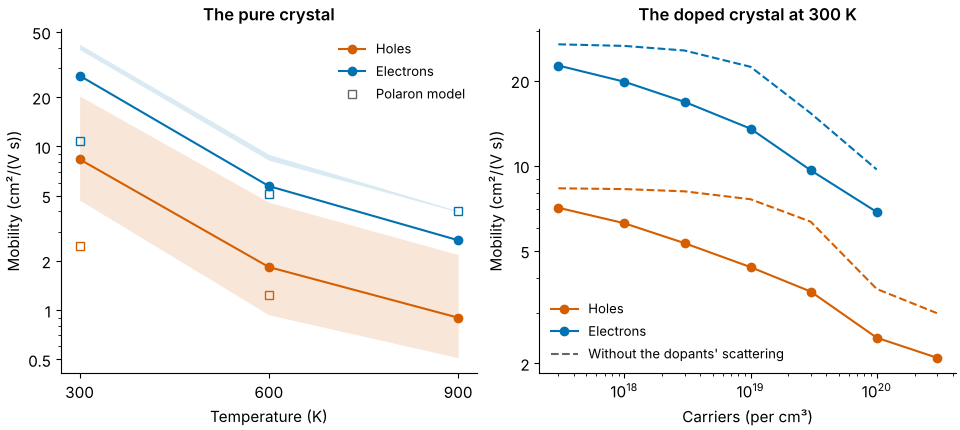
The mobility of holes and electrons in Mg5Zn4O2F14 (F1), from the Boltzmann equation with calculated scattering rates. Lines are means over the three directions, and the shading on the left runs from the worst direction to the best, leaving out any along which the mass is over 3 at 300 K. Open squares are the polaron model's values, which count polar phonons alone and keep the mass at 300 K. On the right each carrier comes from one singly charged dopant. The free path is too short for the Boltzmann equation for holes at 600 and 900 K, and for electrons at 900 K.

### Rates of scattering

A carrier can emit a polar phonon only once it has that much energy, so that rate steps up there. Dopants scatter slow carriers most.

At 300 K AMSET returned these rates for holes, per ps, averaged over the states in each range of energy. The dopants' are for 10¹⁹ per cm³.

| Energy from the edge (eV) | States | Deformation | Dopants | Piezoelectric | Polar phonons |
| --- | --- | --- | --- | --- | --- |
| 0.006 | 737 | 5.99 | 222 | 6.80 | 115 |
| 0.015 | 402 | 6.12 | 137 | 4.64 | 109 |
| 0.024 | 402 | 6.67 | 102 | 3.68 | 104 |
| 0.033 | 938 | 8.71 | 93.4 | 3.33 | 99.9 |
| 0.043 | 670 | 7.38 | 63.5 | 2.54 | 99.4 |
| 0.054 | 402 | 7.88 | 55.7 | 2.38 | 97.2 |
| 0.065 | 938 | 9.38 | 46.6 | 2.18 | 1220 |
| 0.074 | 670 | 9.48 | 38.6 | 1.93 | 1110 |
| 0.082 | 804 | 8.29 | 35.9 | 1.80 | 921 |
| 0.096 | 268 | 10.1 | 32.4 | 1.83 | 1010 |
| 0.101 | 670 | 6.79 | 27.4 | 1.43 | 808 |
| 0.113 | 938 | 11.2 | 23.2 | 1.52 | 1040 |
| 0.122 | 670 | 8.51 | 21.6 | 1.32 | 910 |
| 0.129 | 804 | 8.64 | 20.9 | 1.32 | 893 |
| 0.137 | 268 | 10.6 | 18.6 | 1.37 | 932 |
| 0.148 | 804 | 8.74 | 18.5 | 1.24 | 847 |
| 0.161 | 670 | 7.32 | 15.4 | 1.07 | 811 |
| 0.171 | 938 | 11.1 | 13.3 | 1.08 | 876 |
| 0.179 | 1072 | 9.73 | 13.2 | 1.07 | 827 |
| 0.190 | 670 | 7.51 | 11.4 | 0.913 | 780 |
| 0.199 | 536 | 9.12 | 12.6 | 1.02 | 789 |
| 0.208 | 804 | 8.51 | 12.0 | 0.973 | 775 |
| 0.221 | 134 | 4.97 | 7.81 | 0.656 | 726 |
| 0.229 | 1072 | 7.75 | 10.9 | 0.881 | 753 |

At 300 K AMSET returned these rates for electrons, per ps, averaged over the states in each range of energy. The dopants' are for 10¹⁹ per cm³.

| Energy from the edge (eV) | States | Deformation | Dopants | Piezoelectric | Polar phonons |
| --- | --- | --- | --- | --- | --- |
| 0.005 | 425 | 10.3 | 162 | 5.83 | 72.4 |
| 0.012 | 340 | 9.47 | 108 | 2.98 | 70.9 |
| 0.026 | 948 | 10.5 | 84.1 | 2.18 | 69.7 |
| 0.029 | 72 | 9.81 | 74.0 | 1.98 | 68.8 |
| 0.045 | 510 | 10.6 | 57.6 | 1.56 | 63.8 |
| 0.054 | 850 | 10.2 | 48.8 | 1.45 | 62.9 |
| 0.070 | 680 | 9.95 | 38.2 | 1.21 | 634 |
| 0.084 | 338 | 10.1 | 32.1 | 1.02 | 670 |
| 0.092 | 1022 | 9.89 | 29.5 | 1.08 | 631 |
| 0.103 | 340 | 9.65 | 25.7 | 0.924 | 647 |
| 0.108 | 340 | 9.82 | 25.3 | 1.00 | 653 |
| 0.124 | 170 | 9.61 | 21.1 | 0.805 | 590 |
| 0.131 | 1190 | 9.74 | 20.5 | 0.860 | 596 |
| 0.142 | 552 | 9.65 | 18.6 | 0.848 | 596 |
| 0.152 | 416 | 9.65 | 17.4 | 0.813 | 574 |
| 0.155 | 52 | 9.80 | 17.2 | 0.838 | 569 |
| 0.169 | 802 | 9.47 | 15.5 | 0.729 | 561 |
| 0.179 | 728 | 9.42 | 14.4 | 0.707 | 560 |
| 0.191 | 222 | 9.75 | 13.3 | 0.748 | 552 |
| 0.195 | 628 | 9.48 | 12.9 | 0.702 | 545 |
| 0.209 | 1020 | 9.54 | 12.1 | 0.680 | 530 |
| 0.220 | 340 | 9.07 | 11.2 | 0.609 | 525 |
| 0.232 | 270 | 9.15 | 10.6 | 0.602 | 526 |

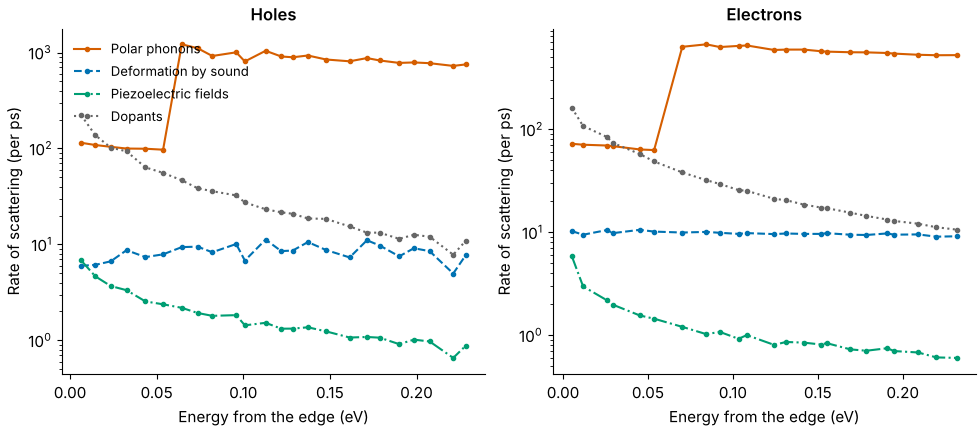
The rates at which holes and electrons in Mg5Zn4O2F14 (F1) are scattered at 300 K, by cause, averaged over the states at each energy. The dopants' rate is for the doping that the table gives.

### The undoped crystal, and its dopants

A band holds carriers as N = 2(m kT/2πħ²)^(3/2) levels at its edge would, with m the density-of-states mass above. Heat then excites nᵢ = √(N_c N_v) exp(−E_g/2kT) of each kind. The gap is 2.592 + 4.240 = 6.832 eV, with the correction from the dielectric-dependent hybrid of r²SCAN, and is kept at its value for atoms at rest. The conductivity is nᵢe times the sum of the two mobilities. Hybrids differ in how much exact exchange they mix in, and so in the gap. In the calculation of this polymorph's optics, HSE06 widens it by 3.968 − 2.544 = 1.424 eV. That would multiply nᵢ at 300 K by exp((4.240 − 1.424) eV/2kT), which is about 4.5×10²³, and shows how uncertain nᵢ is.

| T (K) | N_c (per cm³) | N_v (per cm³) | E_g/2kT | nᵢ (per cm³) | Fermi level above the valence top (eV) | Conductivity (S/cm) |
| --- | --- | --- | --- | --- | --- | --- |
| 300 | 2.17×10¹⁹ | 5.75×10¹⁹ | 132.13 | 1.46×10⁻³⁸ | 3.428 | 8.25×10⁻⁵⁶ |
| 600 | 4.51×10¹⁹ | 1.20×10²⁰ | 66.07 | 1.50×10⁻⁹ | 3.441 | 1.81×10⁻²⁷ |
| 900 | 6.94×10¹⁹ | 1.88×10²⁰ | 44.04 | 8.51 | 3.455 | 4.86×10⁻¹⁸ |

A singly charged acceptor that kept the band's shape would hold one of its holes as a hydrogen atom does. With the mean static permittivity of 6.011, it is bound by 13.606 eV × 1.26/6.011² = 476 meV, at a radius of 0.529 Å × 6.011/1.26 = 2.5 Å. That is under 5 Å, too small for this picture, so the real level depends on the dopant and is likely to be deep.

A singly charged donor that kept the band's shape would hold one of its electrons as a hydrogen atom does. With the mean static permittivity of 6.011, it is bound by 13.606 eV × 0.617/6.011² = 232 meV, at a radius of 0.529 Å × 6.011/0.617 = 5.2 Å. The band is far from round, and a carrier that can't spread along one axis is bound more tightly, so this is rough.

Doping fills the band, which moves the absorption edge up once the Fermi level is inside it, and the free carriers reflect light below their plasma energy ħ√((σ/τ)/(ε_vac ε∞)), where ε_vac is the vacuum's permittivity. Carriers with a mass over 3 are left out. With a mean ε∞ of 2.33, at 300 K:

| Carriers | Per cm³ | Fermi level into the band (eV) | Mean σ/τ (10¹⁶ S/(m s)) | Plasma energy (eV) |
| --- | --- | --- | --- | --- |
| holes | 10¹⁸ | −0.105 | 2.23 | 0.0216 |
| holes | 10¹⁹ | −0.043 | 22.2 | 0.0683 |
| holes | 10²⁰ | +0.038 | 214 | 0.212 |
| holes | 10²¹ | +0.355 | 1380 | 0.538 |
| electrons | 10¹⁸ | −0.079 | 4.57 | 0.0310 |
| electrons | 10¹⁹ | −0.014 | 45.4 | 0.0976 |
| electrons | 10²⁰ | +0.112 | 429 | 0.300 |

### The Hall effect

With one kind of carrier alone, a Hall measurement gives n/r in place of the carriers' density n. With one time between collisions, the factor r is 1 for a single parabolic band, and departs from it where bands are warped or where light and heavy carriers conduct together. The sums were taken on a mesh of 343×225×55. For each carrier, S is the sum of v²(−∂f/∂E) along an axis, in 1/mₑ, and A is that of the slopes times the band's curvature in the plane of two axes, in 1/mₑ². For a field along axis 3, r₃ = A₁₂/(S₁S₂), and likewise for the others. None is given where the carriers would have to move along an axis with a mass over 3, since they would hop. A time that changes with energy would raise r.

For holes, axes 1, 2 and 3 lie along [−1 0 0], [0 1 0] and [0 0 1].

| T (K) | Per cm³ | S₁ | S₂ | S₃ | A₂₃ | A₁₃ | A₁₂ | r₃ |
| --- | --- | --- | --- | --- | --- | --- | --- | --- |
| 300 | 10¹⁷ | 1.937 | 0.4368 | 2.911×10⁻⁶ | 1.255×10⁻⁶ | 7.019×10⁻⁶ | 0.8443 | 1.00 |
| 300 | 10¹⁹ | 1.930 | 0.4352 | 2.597×10⁻⁶ | 1.063×10⁻⁶ | 6.114×10⁻⁶ | 0.8376 | 1.00 |
| 300 | 10²⁰ | 1.857 | 0.4253 | 1.284×10⁻⁶ | 3.528×10⁻⁷ | 2.091×10⁻⁶ | 0.7830 | 0.99 |
| 600 | 10¹⁷ | 1.781 | 0.4208 | 1.460×10⁻⁶ | 5.179×10⁻⁷ | 2.696×10⁻⁶ | 0.7423 | 0.99 |
| 600 | 10¹⁹ | 1.775 | 0.4202 | 1.405×10⁻⁶ | 4.905×10⁻⁷ | 2.533×10⁻⁶ | 0.7383 | 0.99 |
| 600 | 10²⁰ | 1.716 | 0.4149 | 1.074×10⁻⁶ | 3.456×10⁻⁷ | 1.550×10⁻⁶ | 0.7019 | 0.99 |
| 900 | 10¹⁷ | 1.632 | 0.4047 | 1.018×10⁻⁶ | 3.619×10⁻⁷ | 1.636×10⁻⁶ | 0.6528 | 0.99 |
| 900 | 10¹⁹ | 1.626 | 0.4041 | 9.965×10⁻⁷ | 3.536×10⁻⁷ | 1.581×10⁻⁶ | 0.6494 | 0.99 |
| 900 | 10²⁰ | 1.574 | 0.3985 | 8.396×10⁻⁷ | 3.007×10⁻⁷ | 1.200×10⁻⁶ | 0.6178 | 0.98 |

For electrons, axes 1, 2 and 3 lie along [−1 0 0], [0 1 0] and [0 0 1].

| T (K) | Per cm³ | S₁ | S₂ | S₃ | A₂₃ | A₁₃ | A₁₂ | r₃ |
| --- | --- | --- | --- | --- | --- | --- | --- | --- |
| 300 | 10¹⁷ | 2.494 | 2.369 | 5.518×10⁻⁴ | 0.001332 | 0.001435 | 5.913 | 1.00 |
| 300 | 10¹⁹ | 2.483 | 2.353 | 4.411×10⁻⁴ | 0.001053 | 0.001146 | 5.847 | 1.00 |
| 300 | 10²⁰ | 2.372 | 2.196 | 1.118×10⁻⁴ | 2.410×10⁻⁴ | 2.836×10⁻⁴ | 5.211 | 1.00 |
| 600 | 10¹⁷ | 2.414 | 2.262 | 2.622×10⁻⁴ | 6.133×10⁻⁴ | 6.777×10⁻⁴ | 5.473 | 1.00 |
| 600 | 10¹⁹ | 2.406 | 2.251 | 2.338×10⁻⁴ | 5.430×10⁻⁴ | 6.034×10⁻⁴ | 5.426 | 1.00 |
| 600 | 10²⁰ | 2.322 | 2.148 | 9.824×10⁻⁵ | 2.178×10⁻⁴ | 2.501×10⁻⁴ | 4.996 | 1.00 |
| 900 | 10¹⁷ | 2.346 | 2.188 | 1.668×10⁻⁴ | 3.848×10⁻⁴ | 4.294×10⁻⁴ | 5.149 | 1.00 |
| 900 | 10¹⁹ | 2.338 | 2.179 | 1.543×10⁻⁴ | 3.546×10⁻⁴ | 3.969×10⁻⁴ | 5.114 | 1.00 |
| 900 | 10²⁰ | 2.268 | 2.106 | 8.189×10⁻⁵ | 1.846×10⁻⁴ | 2.089×10⁻⁴ | 4.791 | 1.00 |

### Limits

A mass's error bar is its largest change when a tenth of the k-points is left out of the fit. An error bar on a value with calculated scattering is its change on a coarser mesh. That covers the sampling alone, and not the functional or the model. The holes' coupling to polar phonons is α = 4.5, and AMSET's rates are only of the first order in it, so their mobility from the Boltzmann equation is rough. The electrons' coupling to polar phonons is α = 3.2, and AMSET's rates are only of the first order in it, so their mobility from the Boltzmann equation is rough. Along [0 0 1] the holes' mass is over 3, so their motion that way would be by hopping, and band transport's values along it aren't to be believed. Along [0 0 1] the electrons' mass is over 3, so their motion that way would be by hopping, and band transport's values along it aren't to be believed. At 600 and 900 K the holes' free path is no more than an atomic spacing, so the Boltzmann equation fails there, with all that rests on it. At 900 K the electrons' free path is no more than an atomic spacing, so the Boltzmann equation fails there, with all that rests on it. Scattering by optical phonons' short-range forces, by other defects and by grain boundaries is left out, which makes a mobility too high. AMSET counts each collision with a polar phonon in full, though most only deflect a carrier slightly, which makes it too low. These mobilities are of carriers that stay in their bands. One that traps itself on a site hops in every direction, and its band's mobility then doesn't apply. AMSET can't tell whether that happens. Whether the crystal can be doped is a question for its defects.

## The gap against temperature of Mg5Zn4O2F14 in polymorph F1

Structure: F1-1 (Cm), 25 atoms, which stands for 99% of the polymorph's weight at 300 K; these results are for that ordering alone

Atoms move even at 0 K, and that moves the band edges. The shift is found here by freezing the motion. In a supercell every phonon is given its root mean square amplitude at a temperature, with a random sign, and DFT gives the levels of that one arrangement. Each pattern of signs is calculated forward and reversed, which cancels every term that is odd in the displacements, and several patterns show how much is left of the cross terms between modes. The same signs serve at every temperature. Freezing the atoms is sound between levels that lie far more than a phonon's energy apart, and is rough for closer ones.

The levels are from VASP with r²SCAN+rVV10 at a cutoff of 500 eV. The density is summed at the one wave vector (¼, ¼, ¼) of the supercell, which can split degenerate levels a little, and the wave vectors of the band edges are added with no weight. The weighted point alone sets the Fermi level, so the occupations that VASP prints at the others mean nothing, and the edges are found by counting bands. Only differences from the same supercell at rest are used. A single edge's shift is measured from the cell's mean electrostatic potential, and only the gap's is free of that reference.

### The supercells and their phonons

A displaced supercell samples only the phonons whose waves fit it, so it should be wide in every direction. Among the multiples of the cell of its size, the roundest was taken, and a smaller one to show how much the size matters.

| Supercell | Atoms | Rows, in the cell's vectors | Lengths (Å) | Volume (Å³) |
| --- | --- | --- | --- | --- |
| Main | 150 | 0 −2 0; 3 1 0; 0 0 1 | 9.32, 10.38, 19.41 | 1671 |
| Small | 50 | −1 −1 0; −1 1 0; 0 0 −1 | 5.59, 5.59, 19.41 | 557 |

The phonons come from PET-MAD, a potential learned from r²SCAN, which is the one meant here unless another is named, by displacements of 0.02 Å at DFT's lattice. Its atoms were first relaxed, and moved by at most 0.016 Å. The modes are then laid on DFT's own positions. The main supercell has 447 modes besides the translations, all real. Their frequencies in THz are:

```
1.45 1.50 1.73 1.97 1.97 2.25 2.25 2.40 2.41 2.41 2.41 2.58 2.58 2.63 2.80 2.80
2.83 2.92 2.92 2.92 3.00 3.08 3.22 3.22 3.27 3.28 3.28 3.31 3.34 3.34 3.45 3.45
3.48 3.55 3.62 3.63 3.63 3.72 3.74 3.77 3.79 3.79 3.80 3.80 3.91 3.91 3.92 3.95
3.95 3.96 3.97 4.12 4.12 4.33 4.33 4.35 4.35 4.35 4.35 4.35 4.42 4.46 4.53 4.53
4.53 4.53 4.58 4.66 4.66 4.68 4.68 4.76 4.79 4.79 4.81 4.81 4.92 4.92 4.93 4.96
4.96 4.97 4.97 5.03 5.03 5.03 5.05 5.05 5.11 5.11 5.19 5.19 5.22 5.22 5.27 5.29
5.33 5.40 5.40 5.44 5.44 5.47 5.55 5.55 5.61 5.61 5.70 5.71 5.74 5.74 5.78 5.78
5.82 5.82 5.91 5.94 5.95 5.96 5.96 6.01 6.03 6.06 6.11 6.12 6.12 6.13 6.27 6.27
6.30 6.30 6.33 6.33 6.34 6.34 6.39 6.46 6.46 6.47 6.47 6.58 6.61 6.61 6.64 6.64
6.74 6.74 6.75 6.83 6.86 6.86 6.86 6.96 6.96 6.99 6.99 7.05 7.07 7.07 7.08 7.20
7.20 7.21 7.21 7.23 7.29 7.29 7.33 7.33 7.45 7.49 7.56 7.56 7.57 7.57 7.58 7.67
7.68 7.69 7.69 7.75 7.75 7.89 7.90 7.91 7.91 7.96 7.97 7.97 7.97 8.00 8.04 8.05
8.14 8.16 8.18 8.18 8.18 8.18 8.30 8.30 8.33 8.33 8.40 8.42 8.51 8.51 8.51 8.51
8.51 8.57 8.63 8.70 8.79 8.82 8.86 8.86 8.88 8.91 8.92 8.92 8.99 8.99 9.02 9.04
9.04 9.04 9.05 9.23 9.23 9.39 9.39 9.43 9.43 9.47 9.48 9.48 9.53 9.56 9.56 9.62
9.69 9.69 9.69 9.70 9.70 9.74 9.78 9.78 9.81 9.81 9.86 9.86 9.92 9.92 9.94 9.94
9.94 9.99 9.99 10.01 10.04 10.08 10.15 10.15 10.29 10.45 10.45 10.57 10.57 10.58 10.58 10.68
10.68 10.76 10.76 10.76 10.88 10.88 10.95 11.02 11.02 11.10 11.10 11.13 11.25 11.25 11.31 11.36
11.36 11.43 11.51 11.58 11.58 11.62 11.65 11.65 11.69 11.76 11.76 11.81 11.90 11.90 11.97 12.00
12.00 12.06 12.07 12.07 12.11 12.11 12.21 12.24 12.27 12.27 12.30 12.30 12.34 12.42 12.42 12.43
12.43 12.44 12.47 12.47 12.47 12.53 12.63 12.63 12.63 12.64 12.71 12.72 12.77 12.77 12.80 12.80
12.82 12.82 12.87 12.99 12.99 13.08 13.08 13.12 13.19 13.19 13.19 13.22 13.26 13.26 13.43 13.43
13.55 13.55 13.58 13.62 13.65 13.65 13.84 13.84 13.84 13.87 13.88 13.88 13.95 13.97 13.97 14.05
14.05 14.05 14.07 14.07 14.14 14.20 14.20 14.23 14.29 14.30 14.71 14.71 14.82 14.82 14.82 14.86
14.90 14.96 14.96 15.06 15.06 15.10 15.12 15.17 15.17 15.21 15.22 15.22 15.29 15.29 15.30 15.38
15.41 15.41 15.52 15.57 15.57 15.64 15.64 15.68 15.79 15.79 15.83 15.92 15.92 15.92 16.02 16.03
16.03 16.20 16.20 16.23 16.40 16.40 16.42 16.42 16.50 16.50 16.60 16.72 16.78 16.78 16.82 16.82
16.88 16.88 17.06 17.06 17.22 17.22 17.44 17.55 17.55 17.78 17.82 17.93 17.97 18.00 18.00
```

A mode of angular frequency ω has the mean square amplitude σ² = (ħ/2ω) coth(ħω/2kT), in coordinates weighted by the square root of the mass. Summed over the modes, that gives each element's root mean square displacement along one axis, in pm:

| T (K) | O | F | Mg | Zn |
| --- | --- | --- | --- | --- |
| 0 | 5.2 | 5.9 | 4.9 | 4.2 |
| 75 | 5.5 | 6.2 | 5.1 | 4.8 |
| 150 | 6.2 | 7.0 | 5.8 | 6.0 |
| 300 | 7.7 | 9.0 | 7.3 | 8.2 |
| 600 | 10.3 | 12.3 | 9.9 | 11.5 |

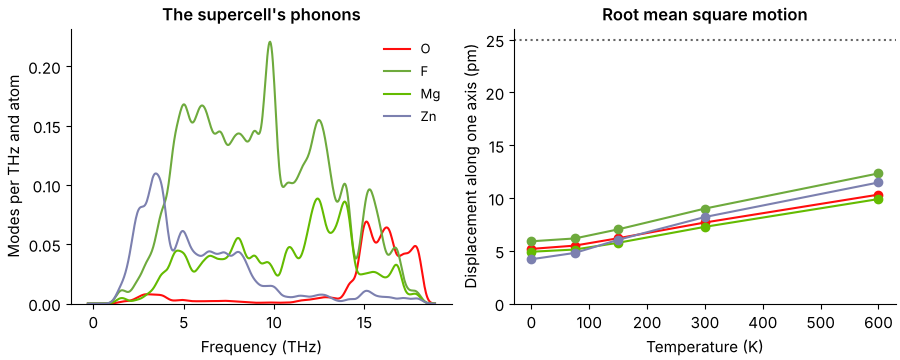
The phonons from which the supercell of 150 atoms is displaced, divided among the elements by their shares of each mode's kinetic energy (left), and each element's harmonic motion (right). Temperatures at which any element passes the dotted line aren't used.

Harmonic motion is taken as a guide only up to 25 pm, and the supercells are displaced as at 0, 300 and 600 K.

### The main supercell, of 150 atoms

At rest its 1008 electrons fill 504 bands. VASP's settings, its cycles and its levels round the gap were:

```
ENCUT = 500
EDIFF = 4.4999999999999996e-05
NBANDS = 639
ISMEAR = 0
SIGMA = 0.02
METAGGA = R2SCAN
LUSE_VDW = True
BPARAM = 11.95
CPARAM = 0.0093
ISYM = -1
```

```
       N       E                     dE             d eps       ncg     rms          rms(c)
DAV:   1    -0.111059473948E+04   -0.11106E+04   -0.24243E+01  4350   0.268E+01    0.461E+00
DAV:   2    -0.111011210638E+04    0.48263E+00   -0.29131E+00  3750   0.222E+01    0.175E+00
DAV:   3    -0.111009012717E+04    0.21979E-01   -0.41259E-01  4200   0.771E+00    0.100E+00
DAV:   4    -0.111008879904E+04    0.13281E-02   -0.86772E-02  4320   0.285E+00    0.510E-01
DAV:   5    -0.111008622377E+04    0.25753E-02   -0.25056E-02  3735   0.132E+00    0.142E-01
DAV:   6    -0.111008594774E+04    0.27604E-03   -0.72532E-03  3810   0.855E-01    0.482E-02
DAV:   7    -0.111008600550E+04   -0.57765E-04   -0.96602E-04  3885   0.305E-01    0.273E-02
DAV:   8    -0.111008600722E+04   -0.17228E-05   -0.62970E-04  3000   0.149E-01    0.132E-02
DAV:   9    -0.111008595787E+04    0.49351E-04   -0.12305E-04  2415   0.111E-01    0.955E-03
DAV:  10    -0.111008591452E+04    0.43354E-04   -0.25284E-05  1860   0.102E-01    0.668E-03
DAV:  11    -0.111008590767E+04    0.68536E-05   -0.51805E-05  1920   0.104E-01    0.508E-03
DAV:  12    -0.111008594521E+04   -0.37548E-04   -0.31300E-04  2700   0.791E-02
   1 F= -.11100859E+04 E0= -.11100859E+04  d E =-.579110E-47
```

```
 k-point     2 :       0.0000    0.0000    0.0000
  band No.  band energies     occupation
    499       0.7864      2.00000
    500       0.7864      2.00000
    501       0.8272      2.00000
    502       0.8272      2.00000
    503       0.9401      2.00000
    504       1.5899      0.00000
    505       4.1348      0.00000
    506       6.5123      0.00000
    507       6.7248      0.00000
    508       6.7248      0.00000
    509       7.2048      0.00000
    510       7.2048      0.00000
```

In the supercell's zone the valence edge lies at Γ, and the conduction edge at Γ. The gap at rest is 4.1348 − 1.5899 = 2.5449 eV, the energy is −1110.0859 eV, and the root mean square force 0.010 eV/Å.

Vibrations mix levels that are closer than a phonon's energy, which here reaches 74 meV. So each edge is followed as the mean of a group of levels, cut off at the widest spacing that starts within 74 meV of the edge and ends beyond 35 meV. That is one level for the valence edge, at 1.5899 eV, and one level for the conduction edge, at 4.1348 eV. Their separation at rest is 2.5449 eV, and its change is taken as the gap's shift.

#### Main supercell at 0 K

Pattern 1, forward: 12 cycles, energy −1105.7033 eV, root mean square force 0.525 eV/Å.

```
 k-point     2 :       0.0000    0.0000    0.0000
  band No.  band energies     occupation
    499       0.7898      2.00000
    500       0.8222      2.00000
    501       0.9047      2.00000
    502       1.0121      2.00000
    503       1.0953      2.00000
    504       1.5903      0.00000
    505       4.0732      0.00000
    506       6.4074      0.00000
    507       6.5243      0.00000
    508       6.6058      0.00000
    509       6.9862      0.00000
    510       7.1031      0.00000
```

Pattern 1, reversed: 12 cycles, energy −1105.6362 eV, root mean square force 0.533 eV/Å.

```
 k-point     2 :       0.0000    0.0000    0.0000
  band No.  band energies     occupation
    499       0.7726      2.00000
    500       0.8389      2.00000
    501       0.8697      2.00000
    502       0.9685      2.00000
    503       1.0502      2.00000
    504       1.6518      0.00000
    505       4.1031      0.00000
    506       6.4208      0.00000
    507       6.6187      0.00000
    508       6.6892      0.00000
    509       7.0377      0.00000
    510       7.0879      0.00000
```

Pattern 2, forward: 13 cycles, energy −1105.7207 eV, root mean square force 0.518 eV/Å.

```
 k-point     2 :       0.0000    0.0000    0.0000
  band No.  band energies     occupation
    499       0.6053      2.00000
    500       0.6946      2.00000
    501       0.7342      2.00000
    502       0.7897      2.00000
    503       0.8564      2.00000
    504       1.4666      0.00000
    505       3.9035      0.00000
    506       6.2311      0.00000
    507       6.3760      0.00000
    508       6.5234      0.00000
    509       6.7985      0.00000
    510       6.9715      0.00000
```

Pattern 2, reversed: 12 cycles, energy −1105.6142 eV, root mean square force 0.535 eV/Å.

```
 k-point     2 :       0.0000    0.0000    0.0000
  band No.  band energies     occupation
    499       1.0072      2.00000
    500       1.0321      2.00000
    501       1.0916      2.00000
    502       1.1379      2.00000
    503       1.2045      2.00000
    504       1.7963      0.00000
    505       4.2717      0.00000
    506       6.5459      0.00000
    507       6.7369      0.00000
    508       6.8423      0.00000
    509       7.0424      0.00000
    510       7.1726      0.00000
```

Pattern 3, forward: 12 cycles, energy −1105.6961 eV, root mean square force 0.509 eV/Å.

```
 k-point     2 :       0.0000    0.0000    0.0000
  band No.  band energies     occupation
    499       0.5557      2.00000
    500       0.6346      2.00000
    501       0.6571      2.00000
    502       0.6759      2.00000
    503       0.7512      2.00000
    504       1.3470      0.00000
    505       3.8512      0.00000
    506       6.2723      0.00000
    507       6.3432      0.00000
    508       6.3650      0.00000
    509       6.7166      0.00000
    510       6.9183      0.00000
```

Pattern 3, reversed: 12 cycles, energy −1105.6504 eV, root mean square force 0.535 eV/Å.

```
 k-point     2 :       0.0000    0.0000    0.0000
  band No.  band energies     occupation
    499       1.0346      2.00000
    500       1.0596      2.00000
    501       1.0941      2.00000
    502       1.1212      2.00000
    503       1.2487      2.00000
    504       1.8870      0.00000
    505       4.3401      0.00000
    506       6.5206      0.00000
    507       6.9101      0.00000
    508       6.9273      0.00000
    509       7.0515      0.00000
    510       7.3477      0.00000
```

| Pattern | Separation, forward (eV) | Reversed (eV) | Their mean (eV) | Less that at rest (meV) | Valence edge's shift (meV) | Conduction edge's shift (meV) |
| --- | --- | --- | --- | --- | --- | --- |
| 1 | 2.4829 | 2.4513 | 2.4671 | −77.8 | +31.1 | −46.6 |
| 2 | 2.4369 | 2.4754 | 2.4562 | −88.8 | +41.5 | −47.2 |
| 3 | 2.5042 | 2.4531 | 2.4787 | −66.3 | +27.1 | −39.2 |

The mean shift of the gap is −77.6 meV, with a standard error of 6.5 meV over the 3 patterns.

#### Main supercell at 300 K

Pattern 1, forward: 12 cycles, energy −1103.0429 eV, root mean square force 0.622 eV/Å.

```
 k-point     2 :       0.0000    0.0000    0.0000
  band No.  band energies     occupation
    499       0.7932      2.00000
    500       0.8363      2.00000
    501       0.9068      2.00000
    502       1.0264      2.00000
    503       1.1339      2.00000
    504       1.5751      0.00000
    505       4.0258      0.00000
    506       6.3064      0.00000
    507       6.4048      0.00000
    508       6.5617      0.00000
    509       6.8888      0.00000
    510       7.0101      0.00000
```

Pattern 1, reversed: 12 cycles, energy −1102.8738 eV, root mean square force 0.636 eV/Å.

```
 k-point     2 :       0.0000    0.0000    0.0000
  band No.  band energies     occupation
    499       0.7785      2.00000
    500       0.8359      2.00000
    501       0.8961      2.00000
    502       1.0188      2.00000
    503       1.0922      2.00000
    504       1.6416      0.00000
    505       4.0833      0.00000
    506       6.3646      0.00000
    507       6.5016      0.00000
    508       6.7043      0.00000
    509       6.9321      0.00000
    510       7.0210      0.00000
```

Pattern 2, forward: 13 cycles, energy −1103.0413 eV, root mean square force 0.611 eV/Å.

```
 k-point     2 :       0.0000    0.0000    0.0000
  band No.  band energies     occupation
    499       0.5953      2.00000
    500       0.6919      2.00000
    501       0.7483      2.00000
    502       0.8082      2.00000
    503       0.8357      2.00000
    504       1.4354      0.00000
    505       3.8329      0.00000
    506       6.1395      0.00000
    507       6.2531      0.00000
    508       6.4431      0.00000
    509       6.6670      0.00000
    510       6.8810      0.00000
```

Pattern 2, reversed: 12 cycles, energy −1102.8866 eV, root mean square force 0.633 eV/Å.

```
 k-point     2 :       0.0000    0.0000    0.0000
  band No.  band energies     occupation
    499       1.0627      2.00000
    500       1.0786      2.00000
    501       1.1625      2.00000
    502       1.2338      2.00000
    503       1.2806      2.00000
    504       1.8471      0.00000
    505       4.2871      0.00000
    506       6.4911      0.00000
    507       6.7005      0.00000
    508       6.8271      0.00000
    509       7.0004      0.00000
    510       7.1563      0.00000
```

Pattern 3, forward: 12 cycles, energy −1102.9900 eV, root mean square force 0.602 eV/Å.

```
 k-point     2 :       0.0000    0.0000    0.0000
  band No.  band energies     occupation
    499       0.5617      2.00000
    500       0.6207      2.00000
    501       0.6576      2.00000
    502       0.6723      2.00000
    503       0.7490      2.00000
    504       1.3243      0.00000
    505       3.8027      0.00000
    506       6.1254      0.00000
    507       6.2795      0.00000
    508       6.3213      0.00000
    509       6.6295      0.00000
    510       6.8341      0.00000
```

Pattern 3, reversed: 12 cycles, energy −1102.9456 eV, root mean square force 0.635 eV/Å.

```
 k-point     2 :       0.0000    0.0000    0.0000
  band No.  band energies     occupation
    499       1.0621      2.00000
    500       1.0945      2.00000
    501       1.1483      2.00000
    502       1.1723      2.00000
    503       1.2903      2.00000
    504       1.9241      0.00000
    505       4.3438      0.00000
    506       6.4767      0.00000
    507       6.8738      0.00000
    508       6.8952      0.00000
    509       7.0084      0.00000
    510       7.2943      0.00000
```

| Pattern | Separation, forward (eV) | Reversed (eV) | Their mean (eV) | Less that at rest (meV) | Valence edge's shift (meV) | Conduction edge's shift (meV) |
| --- | --- | --- | --- | --- | --- | --- |
| 1 | 2.4507 | 2.4417 | 2.4462 | −98.7 | +18.4 | −80.2 |
| 2 | 2.3975 | 2.4400 | 2.4187 | −126.2 | +51.3 | −74.8 |
| 3 | 2.4784 | 2.4197 | 2.4490 | −95.9 | +34.3 | −61.6 |

The mean shift of the gap is −106.9 meV, with a standard error of 9.7 meV over the 3 patterns.

#### Main supercell at 600 K

Pattern 1, forward: 12 cycles, energy −1097.7751 eV, root mean square force 0.833 eV/Å.

```
 k-point     2 :       0.0000    0.0000    0.0000
  band No.  band energies     occupation
    499       0.8338      2.00000
    500       0.8893      2.00000
    501       0.9515      2.00000
    502       1.0765      2.00000
    503       1.2285      2.00000
    504       1.5796      0.00000
    505       3.9543      0.00000
    506       6.0927      0.00000
    507       6.2926      0.00000
    508       6.4363      0.00000
    509       6.7694      0.00000
    510       6.8936      0.00000
```

Pattern 1, reversed: 12 cycles, energy −1097.3583 eV, root mean square force 0.863 eV/Å.

```
 k-point     2 :       0.0000    0.0000    0.0000
  band No.  band energies     occupation
    499       0.7970      2.00000
    500       0.8621      2.00000
    501       0.9442      2.00000
    502       1.0872      2.00000
    503       1.1744      2.00000
    504       1.6371      0.00000
    505       4.0320      0.00000
    506       6.2455      0.00000
    507       6.3519      0.00000
    508       6.6512      0.00000
    509       6.7818      0.00000
    510       6.8983      0.00000
```

Pattern 2, forward: 13 cycles, energy −1097.7004 eV, root mean square force 0.822 eV/Å.

```
 k-point     2 :       0.0000    0.0000    0.0000
  band No.  band energies     occupation
    499       0.5949      2.00000
    500       0.7035      2.00000
    501       0.7955      2.00000
    502       0.8498      2.00000
    503       0.8704      2.00000
    504       1.4087      0.00000
    505       3.7215      0.00000
    506       5.9458      0.00000
    507       6.0866      0.00000
    508       6.3104      0.00000
    509       6.4534      0.00000
    510       6.7600      0.00000
```

Pattern 2, reversed: 12 cycles, energy −1097.4076 eV, root mean square force 0.858 eV/Å.

```
 k-point     2 :       0.0000    0.0000    0.0000
  band No.  band energies     occupation
    499       1.1683      2.00000
    500       1.1744      2.00000
    501       1.2858      2.00000
    502       1.3903      2.00000
    503       1.4183      2.00000
    504       1.9338      0.00000
    505       4.2925      0.00000
    506       6.3925      0.00000
    507       6.6055      0.00000
    508       6.7539      0.00000
    509       6.9442      0.00000
    510       7.1183      0.00000
```

Pattern 3, forward: 13 cycles, energy −1097.6435 eV, root mean square force 0.808 eV/Å.

```
 k-point     2 :       0.0000    0.0000    0.0000
  band No.  band energies     occupation
    499       0.5654      2.00000
    500       0.6059      2.00000
    501       0.6385      2.00000
    502       0.6597      2.00000
    503       0.7427      2.00000
    504       1.2706      0.00000
    505       3.6972      0.00000
    506       5.8888      0.00000
    507       6.1588      0.00000
    508       6.1928      0.00000
    509       6.4428      0.00000
    510       6.6871      0.00000
```

Pattern 3, reversed: 12 cycles, energy −1097.5418 eV, root mean square force 0.862 eV/Å.

```
 k-point     2 :       0.0000    0.0000    0.0000
  band No.  band energies     occupation
    499       1.1490      2.00000
    500       1.1838      2.00000
    501       1.2571      2.00000
    502       1.2954      2.00000
    503       1.4000      2.00000
    504       2.0182      0.00000
    505       4.3623      0.00000
    506       6.4050      0.00000
    507       6.8061      0.00000
    508       6.8522      0.00000
    509       6.9371      0.00000
    510       7.2499      0.00000
```

| Pattern | Separation, forward (eV) | Reversed (eV) | Their mean (eV) | Less that at rest (meV) | Valence edge's shift (meV) | Conduction edge's shift (meV) |
| --- | --- | --- | --- | --- | --- | --- |
| 1 | 2.3747 | 2.3949 | 2.3848 | −160.1 | +18.4 | −141.7 |
| 2 | 2.3128 | 2.3587 | 2.3357 | −209.2 | +81.4 | −127.8 |
| 3 | 2.4266 | 2.3441 | 2.3853 | −159.6 | +54.5 | −105.1 |

The mean shift of the gap is −176.3 meV, with a standard error of 16.4 meV over the 3 patterns.

### The small supercell, of 50 atoms

At rest its 336 electrons fill 168 bands. VASP's settings, its cycles and its levels round the gap were:

```
ENCUT = 500
EDIFF = 1.4999999999999999e-05
NBANDS = 213
ISMEAR = 0
SIGMA = 0.02
METAGGA = R2SCAN
LUSE_VDW = True
BPARAM = 11.95
CPARAM = 0.0093
ISYM = -1
```

```
       N       E                     dE             d eps       ncg     rms          rms(c)
DAV:   1    -0.371460423790E+03   -0.37146E+03   -0.70200E+00  1410   0.203E+01    0.292E+00
DAV:   2    -0.371252775376E+03    0.20765E+00   -0.81563E-01  1335   0.173E+01    0.110E+00
DAV:   3    -0.371242995984E+03    0.97794E-02   -0.16119E-01  1470   0.740E+00    0.565E-01
DAV:   4    -0.371242270735E+03    0.72525E-03   -0.21040E-02  1425   0.326E+00    0.293E-01
DAV:   5    -0.371241074656E+03    0.11961E-02   -0.51609E-03  1410   0.117E+00    0.564E-02
DAV:   6    -0.371240967325E+03    0.10733E-03   -0.14395E-03  1410   0.508E-01    0.278E-02
DAV:   7    -0.371241008230E+03   -0.40905E-04   -0.18898E-04  1470   0.231E-01    0.113E-02
DAV:   8    -0.371240980902E+03    0.27328E-04   -0.36109E-05  1020   0.105E-01    0.771E-03
DAV:   9    -0.371240958055E+03    0.22847E-04   -0.55606E-06   675   0.139E-01    0.399E-03
DAV:  10    -0.371240953841E+03    0.42138E-05   -0.79022E-06   795   0.943E-02    0.226E-03
DAV:  11    -0.371240961658E+03   -0.78164E-05   -0.58641E-05   900   0.442E-02    0.419E-03
DAV:  12    -0.371240964482E+03   -0.28239E-05   -0.68064E-06   630   0.285E-02
   1 F= -.37124096E+03 E0= -.37124096E+03  d E =-.418377E-18
```

```
 k-point     2 :       0.0000    0.0000    0.0000
  band No.  band energies     occupation
    163       0.3356      2.00000
    164       0.3505      2.00000
    165       0.4750      2.00000
    166       0.5757      2.00000
    167       0.8985      0.00190
    168       1.5419      0.00000
    169       4.1127      0.00000
    170       6.4892      0.00000
    171       7.2013      0.00000
    172       8.1877      0.00000
    173       8.3786      0.00000
    174       8.8976      0.00000
```

In the supercell's zone the valence edge lies at Γ, and the conduction edge at Γ. The gap at rest is 4.1127 − 1.5419 = 2.5708 eV, the energy is −371.2410 eV, and the root mean square force 0.026 eV/Å.

Vibrations mix levels that are closer than a phonon's energy, which here reaches 74 meV. So each edge is followed as the mean of a group of levels, cut off at the widest spacing that starts within 74 meV of the edge and ends beyond 35 meV. That is one level for the valence edge, at 1.5419 eV, and one level for the conduction edge, at 4.1127 eV. Their separation at rest is 2.5708 eV, and its change is taken as the gap's shift.

#### Small supercell at 300 K

Pattern 1, forward: 12 cycles, energy −368.8108 eV, root mean square force 0.644 eV/Å.

```
 k-point     2 :       0.0000    0.0000    0.0000
  band No.  band energies     occupation
    163       0.1562      2.00000
    164       0.2762      2.00000
    165       0.2894      2.00000
    166       0.5197      2.00000
    167       0.7758      2.00000
    168       1.3428      0.00000
    169       3.9182      0.00000
    170       6.3501      0.00000
    171       7.1612      0.00000
    172       8.1968      0.00000
    173       8.2121      0.00000
    174       8.5398      0.00000
```

Pattern 1, reversed: 12 cycles, energy −368.8604 eV, root mean square force 0.596 eV/Å.

```
 k-point     2 :       0.0000    0.0000    0.0000
  band No.  band energies     occupation
    163       0.5218      2.00000
    164       0.5894      2.00000
    165       0.6568      2.00000
    166       0.7373      2.00000
    167       1.1256      1.93363
    168       1.8087      0.00000
    169       4.2600      0.00000
    170       6.3173      0.00000
    171       7.0205      0.00000
    172       7.9533      0.00000
    173       8.3088      0.00000
    174       8.8816      0.00000
```

Pattern 2, forward: 12 cycles, energy −368.8478 eV, root mean square force 0.618 eV/Å.

```
 k-point     2 :       0.0000    0.0000    0.0000
  band No.  band energies     occupation
    163       0.1383      2.00000
    164       0.2577      2.00000
    165       0.4290      2.00000
    166       0.5693      2.00000
    167       0.8086      2.00000
    168       1.3468      0.00000
    169       3.9420      0.00000
    170       6.3343      0.00000
    171       7.1424      0.00000
    172       7.9893      0.00000
    173       8.2566      0.00000
    174       8.6597      0.00000
```

Pattern 2, reversed: 12 cycles, energy −368.8769 eV, root mean square force 0.600 eV/Å.

```
 k-point     2 :       0.0000    0.0000    0.0000
  band No.  band energies     occupation
    163       0.4274      2.00000
    164       0.5486      2.00000
    165       0.5837      2.00000
    166       0.8705      2.00000
    167       1.1064      1.99369
    168       1.7261      0.00000
    169       4.1668      0.00000
    170       6.4075      0.00000
    171       6.9731      0.00000
    172       7.9211      0.00000
    173       8.3001      0.00000
    174       8.6056      0.00000
```

| Pattern | Separation, forward (eV) | Reversed (eV) | Their mean (eV) | Less that at rest (meV) | Valence edge's shift (meV) | Conduction edge's shift (meV) |
| --- | --- | --- | --- | --- | --- | --- |
| 1 | 2.5754 | 2.4513 | 2.5133 | −57.5 | +33.8 | −23.6 |
| 2 | 2.5952 | 2.4407 | 2.5180 | −52.8 | −5.5 | −58.3 |

The mean shift of the gap is −55.2 meV, with a standard error of 2.3 meV over the 2 patterns.

### Wider groups of levels

Displacements also make the edge's levels repel those a little further out. That narrows the gap in the real crystal too, but a supercell holds only a few of those levels, and one that happens to lie close can push far too hard. In a flat band the outermost level is also just that of the site which the displacements favour most. The mean of a wider group, cut off at the widest spacing between 0.15 and 0.35 eV from the edge, has none of these effects among its own levels, real or not, though it keeps those with deeper ones, and may take in other bands that move differently. Its difference from the edge's own shift is counted as an error. In the main supercell the wide groups have 1 and 1 of the valence and conduction levels, whose means lie 2.5449 eV apart at rest. In the small supercell the wide groups have 1 and 1 of the valence and conduction levels, whose means lie 2.5708 eV apart at rest.

| Supercell | T (K) | Pattern | Separation, forward (eV) | Reversed (eV) | Their mean less that at rest (meV) |
| --- | --- | --- | --- | --- | --- |
| Main | 0 | 1 | 2.4829 | 2.4513 | −77.8 |
| Main | 0 | 2 | 2.4369 | 2.4754 | −88.8 |
| Main | 0 | 3 | 2.5042 | 2.4531 | −66.3 |
| Main | 300 | 1 | 2.4507 | 2.4417 | −98.7 |
| Main | 300 | 2 | 2.3975 | 2.4400 | −126.2 |
| Main | 300 | 3 | 2.4784 | 2.4197 | −95.9 |
| Main | 600 | 1 | 2.3747 | 2.3949 | −160.1 |
| Main | 600 | 2 | 2.3128 | 2.3587 | −209.2 |
| Main | 600 | 3 | 2.4266 | 2.3441 | −159.6 |
| Small | 300 | 1 | 2.5754 | 2.4513 | −57.5 |
| Small | 300 | 2 | 2.5952 | 2.4407 | −52.8 |

### The amplitudes against DFT's forces

The displaced supercells also test the amplitudes. DFT's forces F do the work W = −F·u against the displacements u, which for harmonic motion is twice the energy E above rest. So 2E − W/2 is the quadratic part of DFT's energy, which should equal the potential's harmonic energy, and W/2 − E is the quartic part.

| T (K) | Pattern | Potential's harmonic energy (eV) | E, mean of the pair (eV) | W, mean of the pair (eV) | Quadratic part (eV) | Quartic part (eV) |
| --- | --- | --- | --- | --- | --- | --- |
| 0 | 1 | 4.348 | 4.416 | 8.903 | 4.381 | 0.035 |
| 0 | 2 | 4.348 | 4.419 | 8.940 | 4.367 | 0.052 |
| 0 | 3 | 4.348 | 4.413 | 8.910 | 4.370 | 0.042 |
| 300 | 1 | 7.006 | 7.128 | 14.418 | 7.046 | 0.081 |
| 300 | 2 | 7.006 | 7.122 | 14.452 | 7.018 | 0.104 |
| 300 | 3 | 7.006 | 7.118 | 14.387 | 7.043 | 0.075 |
| 600 | 1 | 12.201 | 12.519 | 25.557 | 12.260 | 0.259 |
| 600 | 2 | 12.201 | 12.532 | 25.671 | 12.228 | 0.304 |
| 600 | 3 | 12.201 | 12.493 | 25.498 | 12.238 | 0.256 |

The mean work over twice the potential's mean harmonic energy is r = 1.025 at 0 K, r = 1.029 at 300 K and r = 1.048 at 600 K. A ratio above 1, from either part, means that DFT's own amplitudes would be smaller. Their squares, and with them the shift, go as 1/√r at 0 K and nearer to 1/r when warm.

### Polar waves longer than the supercell

A periodic supercell holds no wave longer than itself, and so misses the long-range field of those longitudinal optical phonons, which binds a free electron and a free hole. That part is added by Fröhlich's model, to lowest order, over a sphere of wave vectors with the volume of the supercell's zone. Its radius is q = (6π²/1671)^(1/3) = 0.3284 Å⁻¹. A phonon of energy ħω and strength s moves an edge of mass m into the gap by s (e²k/π) [(n + 1) arctan(q/k) + (n/2) ln|(q − k)/(q + k)|], where k = √(2mω/ħ), n is its Bose occupation and e² = 14.400 eV Å. The second term, for absorption, works against the first, so this part need not grow on warming. Its singularity at q = k is rounded off over a tenth of k.

The phonons and strengths are the poles of the inverse of the direction-averaged permittivity, from this structure's Born charges, modes at Γ and electronic permittivity, ε∞ = 2.332. Those three are taken from the calculation of the permittivity and Born charges, by perturbation theory and finite displacements. The strengths add up to 0.2623, which is 1/ε∞ less the inverse of the static permittivity. The bands' curvatures are second differences of VASP's r²SCAN levels in the relaxed structure, at each edge and 0.05 Å⁻¹ to either side of it:

| Inverse mass (1/mₑ) | Along x | Along y | Along z |
| --- | --- | --- | --- |
| Holes | 0.000 | 2.121 | 0.472 |
| Electrons | 0.042 | 2.562 | 2.362 |

The masses are the inverses of these, and are capped at 50 electron masses. An inverse mass under 0.1 means that the level moves by under 1 meV over that step, or the wrong way, so it shows little more than that the band is flat there. The formula is averaged over 400 directions d, along each of which the inverse mass is the sum of d²/m over x, y and z.

| Phonon (meV) | Strength s | Hole at 0 K (meV) | Electron at 0 K (meV) | Hole at 300 K (meV) | Electron at 300 K (meV) | Hole at 600 K (meV) | Electron at 600 K (meV) |
| --- | --- | --- | --- | --- | --- | --- | --- |
| 6.18 | 0.0004 | 0.1 | 0.1 | 0.6 | 0.4 | 1.1 | 0.8 |
| 7.21 | 0.0003 | 0.1 | 0.1 | 0.4 | 0.3 | 0.8 | 0.6 |
| 9.82 | 0.0012 | 0.5 | 0.4 | 1.3 | 1.0 | 2.3 | 1.8 |
| 12.16 | 0.0005 | 0.3 | 0.2 | 0.5 | 0.4 | 0.9 | 0.7 |
| 14.17 | 0.0002 | 0.1 | 0.1 | 0.2 | 0.2 | 0.3 | 0.3 |
| 14.52 | 0.0004 | 0.2 | 0.1 | 0.3 | 0.3 | 0.6 | 0.5 |
| 15.01 | 0.0001 | 0.1 | 0.0 | 0.1 | 0.1 | 0.2 | 0.1 |
| 15.97 | 0.0002 | 0.1 | 0.1 | 0.2 | 0.1 | 0.3 | 0.2 |
| 18.55 | 0.0016 | 0.8 | 0.6 | 1.4 | 1.1 | 2.1 | 1.7 |
| 22.01 | 0.0002 | 0.1 | 0.1 | 0.2 | 0.2 | 0.3 | 0.2 |
| 23.41 | 0.0002 | 0.1 | 0.1 | 0.2 | 0.1 | 0.3 | 0.2 |
| 24.03 | 0.0002 | 0.1 | 0.1 | 0.1 | 0.1 | 0.2 | 0.2 |
| 24.54 | 0.0003 | 0.2 | 0.1 | 0.3 | 0.2 | 0.4 | 0.3 |
| 25.65 | 0.0051 | 3.1 | 2.3 | 4.1 | 3.3 | 5.9 | 4.9 |
| 28.60 | 0.0026 | 1.7 | 1.2 | 2.1 | 1.7 | 2.9 | 2.5 |
| 29.38 | 0.0009 | 0.6 | 0.4 | 0.7 | 0.6 | 1.0 | 0.9 |
| 30.92 | 0.0002 | 0.2 | 0.1 | 0.2 | 0.1 | 0.2 | 0.2 |
| 31.79 | 0.0041 | 2.7 | 2.0 | 3.2 | 2.6 | 4.3 | 3.6 |
| 33.07 | 0.0023 | 1.5 | 1.1 | 1.8 | 1.4 | 2.4 | 2.0 |
| 33.15 | 0.0006 | 0.4 | 0.3 | 0.5 | 0.4 | 0.7 | 0.6 |
| 33.52 | 0.0036 | 2.4 | 1.8 | 2.8 | 2.2 | 3.7 | 3.1 |
| 34.60 | 0.0002 | 0.1 | 0.1 | 0.1 | 0.1 | 0.2 | 0.1 |
| 34.89 | 0.0032 | 2.2 | 1.6 | 2.6 | 2.0 | 3.3 | 2.8 |
| 35.74 | 0.0004 | 0.3 | 0.2 | 0.3 | 0.3 | 0.4 | 0.3 |
| 36.13 | 0.0002 | 0.1 | 0.1 | 0.2 | 0.1 | 0.2 | 0.2 |
| 36.48 | 0.0002 | 0.1 | 0.1 | 0.2 | 0.1 | 0.2 | 0.2 |
| 36.74 | 0.0009 | 0.6 | 0.5 | 0.7 | 0.6 | 0.9 | 0.8 |
| 37.29 | 0.0006 | 0.4 | 0.3 | 0.5 | 0.4 | 0.6 | 0.5 |
| 39.07 | 0.0014 | 1.0 | 0.7 | 1.1 | 0.9 | 1.4 | 1.2 |
| 40.56 | 0.0090 | 6.4 | 4.8 | 7.2 | 5.7 | 8.9 | 7.5 |
| 41.45 | 0.0003 | 0.2 | 0.2 | 0.3 | 0.2 | 0.3 | 0.3 |
| 44.19 | 0.0007 | 0.5 | 0.4 | 0.5 | 0.4 | 0.6 | 0.5 |
| 45.10 | 0.0007 | 0.5 | 0.4 | 0.5 | 0.4 | 0.6 | 0.5 |
| 46.44 | 0.0006 | 0.5 | 0.3 | 0.5 | 0.4 | 0.6 | 0.5 |
| 47.92 | 0.0002 | 0.2 | 0.1 | 0.2 | 0.1 | 0.2 | 0.2 |
| 48.16 | 0.0004 | 0.3 | 0.2 | 0.3 | 0.2 | 0.4 | 0.3 |
| 50.47 | 0.0024 | 1.8 | 1.4 | 2.0 | 1.5 | 2.3 | 1.9 |
| 51.49 | 0.0007 | 0.5 | 0.4 | 0.6 | 0.5 | 0.7 | 0.6 |
| 52.11 | 0.0005 | 0.4 | 0.3 | 0.4 | 0.3 | 0.5 | 0.4 |
| 52.28 | 0.0002 | 0.2 | 0.1 | 0.2 | 0.2 | 0.2 | 0.2 |
| 53.74 | 0.0018 | 1.4 | 1.1 | 1.5 | 1.2 | 1.7 | 1.4 |
| 54.68 | 0.0069 | 5.4 | 4.2 | 5.7 | 4.5 | 6.5 | 5.5 |
| 55.46 | 0.0004 | 0.3 | 0.2 | 0.3 | 0.3 | 0.4 | 0.3 |
| 56.44 | 0.0004 | 0.3 | 0.2 | 0.3 | 0.3 | 0.4 | 0.3 |
| 57.50 | 0.0005 | 0.4 | 0.3 | 0.4 | 0.4 | 0.5 | 0.4 |
| 58.75 | 0.0022 | 1.8 | 1.4 | 1.8 | 1.5 | 2.1 | 1.7 |
| 60.59 | 0.0016 | 1.3 | 1.0 | 1.4 | 1.1 | 1.5 | 1.3 |
| 62.06 | 0.0018 | 1.5 | 1.1 | 1.5 | 1.2 | 1.7 | 1.4 |
| 64.69 | 0.0002 | 0.2 | 0.1 | 0.2 | 0.1 | 0.2 | 0.2 |
| 65.00 | 0.0013 | 1.0 | 0.8 | 1.1 | 0.9 | 1.2 | 1.0 |
| 67.11 | 0.0015 | 1.2 | 1.0 | 1.3 | 1.0 | 1.4 | 1.2 |
| 67.96 | 0.0005 | 0.4 | 0.3 | 0.4 | 0.3 | 0.5 | 0.4 |
| 69.52 | 0.0009 | 0.7 | 0.6 | 0.7 | 0.6 | 0.8 | 0.7 |
| 71.45 | 0.0048 | 4.1 | 3.2 | 4.2 | 3.3 | 4.5 | 3.8 |
| 73.06 | 0.0399 | 34.0 | 26.6 | 34.6 | 27.5 | 36.9 | 31.3 |
| 74.13 | 0.0108 | 9.2 | 7.2 | 9.4 | 7.5 | 10.0 | 8.4 |
| 74.87 | 0.1387 | 119.2 | 93.4 | 121.0 | 96.4 | 128.6 | 108.9 |
| Sum | 0.2623 | 214.2 | 166.6 | 225.5 | 179.3 | 251.9 | 213.1 |

Both edges move into the gap, so its shift is minus their sum. A band isn't parabolic over the whole sphere, so the sum is repeated with every mass halved and doubled, and the larger change is its error bar.

| T (K) | Shift of the gap (meV) | With the masses halved | Doubled | Error bar |
| --- | --- | --- | --- | --- |
| 0 | −380.7 | −300.4 | −467.2 | 86.5 |
| 300 | −404.8 | −324.1 | −486.0 | 81.3 |
| 600 | −465.0 | −387.0 | −525.4 | 78.0 |

Fröhlich's coupling constant, the sum of s e²k/2ħω averaged over directions, is 5.52 for holes and 3.67 for electrons with these masses. The carriers' calculation uses its own bands' thermally averaged masses and one effective phonon, so its constants differ.

### Thermal expansion

The supercells keep the static lattice. In the calculation of compression and biaxial strain, VASP's relaxations under pressure changed this polymorph's gap by dE/d ln V = −1.80 eV. The calculation of thermal expansion and heat capacity works to first order in the phonons' Grüneisen tensors, in the structure search's learned potential, which isn't PET-MAD. It gave the volume's expansion coefficient, in 10⁻⁶/K, as 5.1 at 100 K, 18.6 at 200 K, 25.8 at 300 K, 29.2 at 400 K and 32.1 at 600 K. That is joined by straight lines from zero at 0 K and integrated. This leaves out the expansion by zero-point motion, and takes the cell to swell in the shape in which it shrinks under pressure.

| T (K) | ΔV/V | Shift of the gap (meV) |
| --- | --- | --- |
| 300 | 0.00366 | −1.80 eV × 0.00366 = −6.6 |
| 600 | 0.01254 | −1.80 eV × 0.01254 = −22.5 |

### Error bars and the sum

The sampling error is the standard error over the patterns. The error from the choice of levels is the difference from the wide groups' mean shifts, of −77.6 meV at 0 K, −106.9 meV at 300 K and −176.3 meV at 600 K. The error from the size is the difference between the two supercells' wide groups at 300 K, |−106.9 − (−55.2)| = 51.8 meV, or that difference's standard error of 9.9 meV if it is more. It includes the smaller supercell's sampling noise and its coarser sum over the electrons' wave vectors, and tests no direction in which the two are equally long. At another temperature it is multiplied by the ratio of the wide groups' shifts, capped at 2. The error from the amplitudes is the shift times |1/√r − 1| at 0 K, and times |1/r − 1| above.

| T (K) | Sampling (meV) | Choice of levels (meV) | Supercell's size, by the wider groups (meV) | Amplitudes (meV) | In quadrature (meV) | DFT's restoring work over the harmonic one |
| --- | --- | --- | --- | --- | --- | --- |
| 0 | 6.5 | 0.0 | 37.6 | 1.0 | 38.1 | 1.03 |
| 300 | 9.7 | 0.0 | 51.8 | 3.0 | 52.7 | 1.03 |
| 600 | 16.4 | 0.0 | 85.3 | 8.1 | 87.3 | 1.05 |

The parts add up as follows, and their bars in quadrature.

| T (K) | In the supercell (meV) | By longer polar waves (meV) | By expansion (meV) | In all (meV) |
| --- | --- | --- | --- | --- |
| 0 | −78 ± 38 | −381 ± 86 | 0 | −459 ± 94 |
| 300 | −107 ± 53 | −405 ± 81 | −7 | −519 ± 97 |
| 600 | −176 ± 87 | −465 ± 78 | −23 | −664 ± 117 |

Between 300 and 600 K the slope is (−664 − (−519))/300 = −0.483 meV/K. The patterns' own slopes in the supercell are −0.205, −0.277 and −0.212 meV/K, with a standard error of 0.023. The errors from the levels, the size and the amplitudes change between those temperatures by 0.000, 0.112 and 0.017 meV/K, and all four in quadrature give ±0.115 meV/K.

If one phonon of energy E did it all, the supercell's shift would be A coth(E/2kT). A least-squares fit to the three temperatures gives A = −78.1 meV and E = 49.1 meV, and misses by at most 1.2 meV. Fitted one at a time, the patterns give 54.8, 47.2 and 46.0 meV, a standard error of 2.8. Fitted in the same way, the wider groups of levels give 49.1. The supercell's mean phonon has 38.9 meV.

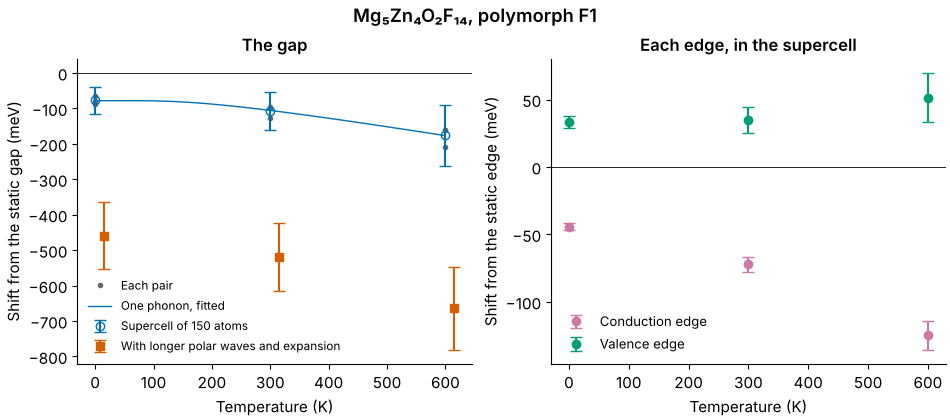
The gap's shift from its value with the atoms at rest, with its error bars (left), and each edge's shift in the main supercell, with its standard error (right). Points of one temperature are set a little apart.

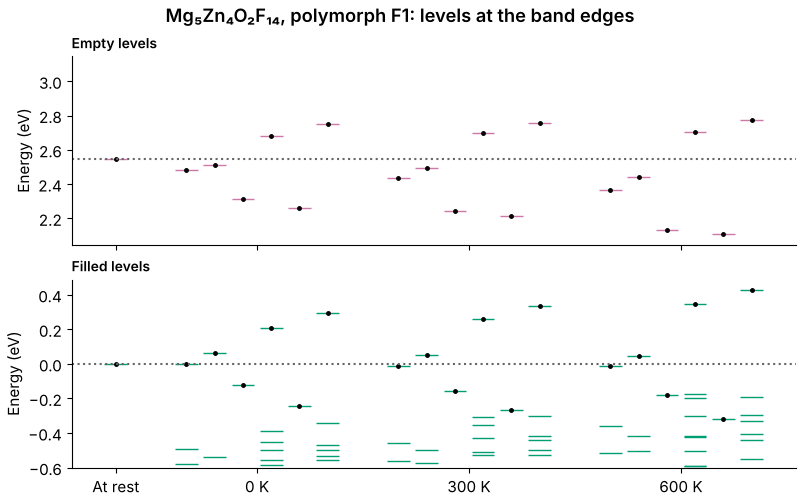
The levels at each band edge's wave vector in the main supercell, at rest and in each displaced arrangement that is used, measured from the highest filled level at rest. Black dots are the means that stand for the edges, and the dotted lines are those at rest.

### Limits

No bar covers the functional's error in the coupling, or the error of the expansion's part. Self-trapping and spin–orbit coupling are left out. Each edge is followed at one wave vector, and another may pass it.

Fröhlich's coupling constant is 5.5 for holes and 3.7 for electrons, from the masses at the very edges and summed over all polar phonons (thermally averaged masses and one effective phonon, as used for mobility, give other values). The longer polar waves are taken only to lowest order, which no bar covers.

The longer polar waves' part is for a free electron and a free hole, and would be smaller for a bound pair. Its bar is from halving and doubling the masses.

The expansion by zero-point motion is left out.

### Wall time and hardware

Phonons by finite displacements in PET-MAD, supercells of 150 and 50 atoms: 137 s of wall time on 16 virtual x86-64 CPUs (AMD EPYC), loading included

## Molecular dynamics of Mg5Zn4O2F14, polymorph F1

Classical molecular dynamics in a learned interatomic potential, by velocity Verlet with stochastic rescaling of the velocities and of the cell, which sample the constant-temperature, constant-pressure ensemble. It asks whether the structure survives heat, where it melts, and how its atoms move. The nuclei are classical, which overstates the heat capacity and the expansion of light or stiffly bound atoms near room temperature, and understates their motion. The potential has no explicit electrons. The runs last tens of picoseconds in small boxes, so surviving them shows that nothing happens quickly, and says nothing of slow decomposition.

Polymorph F1 has several orderings. Only F1-1 was run, and it stands for orderings that have 99% of the weight at 300 K. No run is long enough for the orderings to come to equilibrium, so each keeps the one that it began with unless atoms are seen to move.

### The box

Relaxed again in the learned potential, the cell has 25 atoms, with a = 3.096, b = 4.675 and c = 19.384 Å, α = 90.1°, β = 94.6° and γ = 90.0°. Its volume is 11.189 Å³ per atom, 0.4% more than in r²SCAN+rVV10. This is the smallest cell with its shortest edges, and all directions below refer to it.

| Atom | Element | x | y | z |
| --- | --- | --- | --- | --- |
| 1 | O | 0.2567 | 0.9391 | 0.5134 |
| 2 | O | 0.7109 | 0.4382 | 0.4218 |
| 3 | F | 0.7860 | 0.4800 | 0.5719 |
| 4 | F | 0.1828 | 0.9847 | 0.3656 |
| 5 | F | 0.6262 | 0.9464 | 0.2524 |
| 6 | F | 0.5110 | 0.9354 | 0.0220 |
| 7 | F | 0.4655 | 0.5409 | 0.9311 |
| 8 | F | 0.3933 | 0.9425 | 0.7866 |
| 9 | F | 0.1430 | 0.4546 | 0.2860 |
| 10 | F | 0.0689 | 0.0409 | 0.1379 |
| 11 | F | 0.9525 | 0.0397 | 0.9050 |
| 12 | F | 0.8264 | 0.9423 | 0.6527 |
| 13 | F | 0.3490 | 0.5431 | 0.6980 |
| 14 | F | 0.5829 | 0.5390 | 0.1658 |
| 15 | F | 0.0239 | 0.4364 | 0.0479 |
| 16 | F | 0.9077 | 0.4375 | 0.8155 |
| 17 | Mg | 0.5466 | 0.2390 | 0.0933 |
| 18 | Mg | 0.4298 | 0.2380 | 0.8596 |
| 19 | Mg | 0.1050 | 0.7429 | 0.2100 |
| 20 | Mg | 0.9882 | 0.7383 | 0.9765 |
| 21 | Mg | 0.8719 | 0.7325 | 0.7437 |
| 22 | Zn | 0.6650 | 0.2370 | 0.3300 |
| 23 | Zn | 0.7506 | 0.1776 | 0.5012 |
| 24 | Zn | 0.3022 | 0.7417 | 0.6043 |
| 25 | Zn | 0.2173 | 0.6755 | 0.4346 |

It was repeated 4×3×1 times, which gives 300 atoms and a box 12.3 Å wide at its narrowest. The time step was 2 fs, set by the lightest atom.

### Heating until it flows

Three independent runs began at 100 K and were heated at 20 K/ps at zero pressure, with the cell free to change size and shape. The first run's table has every element. Each row is a mean over 2 ps. An element's order is the projection of its 20 strongest Bragg amplitudes on those of the crystal at rest, Re Σ F(hkl) F₀(hkl)* / Σ |F₀(hkl)|². Vibration lowers it gently, and melting takes it to 0. Its move is the mean squared shift, in Å², of its atoms' mean positions since two rows before. The order counts as lost from where its mean over the atoms stays under 0.25, which sliding layers or turning groups can bring about too. The box flows from where every element's move stays over 1.5 Å².

| T (K) | Enthalpy (meV/atom) | V (Å³/atom) | O order | F order | Mg order | Zn order | Mean order | O move | F move | Mg move | Zn move |
| --- | --- | --- | --- | --- | --- | --- | --- | --- | --- | --- | --- |
| 120 | 0.0 | 11.231 | 0.99 | 0.99 | 0.99 | 0.99 | 0.99 | 0.00 | 0.00 | 0.00 | 0.00 |
| 160 | 10.4 | 11.252 | 0.99 | 0.98 | 0.99 | 0.99 | 0.99 | 0.00 | 0.00 | 0.00 | 0.00 |
| 200 | 21.9 | 11.254 | 0.99 | 0.97 | 0.99 | 0.99 | 0.98 | 0.00 | 0.00 | 0.00 | 0.00 |
| 240 | 31.5 | 11.287 | 0.99 | 0.97 | 0.99 | 0.99 | 0.98 | 0.00 | 0.00 | 0.00 | 0.00 |
| 280 | 39.0 | 11.282 | 0.99 | 0.97 | 0.98 | 0.98 | 0.97 | 0.00 | 0.00 | 0.00 | 0.00 |
| 320 | 54.1 | 11.304 | 0.99 | 0.95 | 0.98 | 0.98 | 0.96 | 0.00 | 0.00 | 0.00 | 0.00 |
| 360 | 63.5 | 11.318 | 0.98 | 0.95 | 0.98 | 0.98 | 0.96 | 0.00 | 0.00 | 0.00 | 0.00 |
| 400 | 77.0 | 11.389 | 0.98 | 0.94 | 0.98 | 0.97 | 0.96 | 0.00 | 0.00 | 0.00 | 0.00 |
| 440 | 89.5 | 11.386 | 0.98 | 0.94 | 0.97 | 0.97 | 0.95 | 0.00 | 0.00 | 0.00 | 0.00 |
| 480 | 99.5 | 11.408 | 0.98 | 0.93 | 0.97 | 0.96 | 0.94 | 0.00 | 0.00 | 0.00 | 0.00 |
| 520 | 102.5 | 11.423 | 0.97 | 0.93 | 0.97 | 0.96 | 0.95 | 0.00 | 0.00 | 0.00 | 0.00 |
| 560 | 118.9 | 11.446 | 0.97 | 0.92 | 0.96 | 0.96 | 0.94 | 0.00 | 0.00 | 0.00 | 0.00 |
| 600 | 127.5 | 11.441 | 0.97 | 0.91 | 0.96 | 0.96 | 0.93 | 0.00 | 0.00 | 0.00 | 0.00 |
| 640 | 136.2 | 11.459 | 0.97 | 0.91 | 0.96 | 0.95 | 0.93 | 0.00 | 0.00 | 0.00 | 0.00 |
| 680 | 147.1 | 11.488 | 0.97 | 0.91 | 0.95 | 0.95 | 0.93 | 0.00 | 0.00 | 0.00 | 0.00 |
| 720 | 160.5 | 11.467 | 0.97 | 0.90 | 0.95 | 0.95 | 0.93 | 0.00 | 0.00 | 0.00 | 0.00 |
| 760 | 177.4 | 11.524 | 0.96 | 0.89 | 0.95 | 0.94 | 0.92 | 0.00 | 0.00 | 0.00 | 0.00 |
| 800 | 177.5 | 11.520 | 0.97 | 0.90 | 0.95 | 0.95 | 0.92 | 0.00 | 0.00 | 0.00 | 0.00 |
| 840 | 192.0 | 11.556 | 0.96 | 0.88 | 0.94 | 0.94 | 0.91 | 0.00 | 0.00 | 0.00 | 0.00 |
| 880 | 206.1 | 11.606 | 0.96 | 0.88 | 0.94 | 0.93 | 0.91 | 0.00 | 0.00 | 0.00 | 0.00 |
| 920 | 215.3 | 11.596 | 0.96 | 0.87 | 0.94 | 0.94 | 0.90 | 0.00 | 0.00 | 0.00 | 0.00 |
| 960 | 225.3 | 11.589 | 0.96 | 0.86 | 0.93 | 0.92 | 0.89 | 0.00 | 0.00 | 0.00 | 0.00 |
| 1000 | 231.1 | 11.616 | 0.96 | 0.87 | 0.93 | 0.92 | 0.90 | 0.00 | 0.00 | 0.00 | 0.00 |
| 1040 | 249.5 | 11.671 | 0.96 | 0.85 | 0.93 | 0.93 | 0.89 | 0.00 | 0.00 | 0.00 | 0.00 |
| 1080 | 264.1 | 11.739 | 0.95 | 0.84 | 0.92 | 0.92 | 0.88 | 0.00 | 0.00 | 0.00 | 0.00 |
| 1120 | 278.0 | 11.739 | 0.94 | 0.83 | 0.91 | 0.90 | 0.87 | 0.00 | 0.00 | 0.00 | 0.00 |
| 1160 | 287.5 | 11.740 | 0.94 | 0.84 | 0.91 | 0.90 | 0.87 | 0.00 | 0.00 | 0.00 | 0.00 |
| 1200 | 298.0 | 11.793 | 0.95 | 0.81 | 0.91 | 0.89 | 0.85 | 0.00 | 0.00 | 0.00 | 0.00 |
| 1240 | 291.6 | 11.766 | 0.94 | 0.82 | 0.91 | 0.90 | 0.86 | 0.00 | 0.00 | 0.00 | 0.00 |
| 1280 | 298.8 | 11.785 | 0.94 | 0.81 | 0.90 | 0.91 | 0.86 | 0.00 | 0.00 | 0.00 | 0.00 |
| 1320 | 331.8 | 11.892 | 0.93 | 0.80 | 0.90 | 0.88 | 0.84 | 0.00 | 0.00 | 0.01 | 0.01 |
| 1360 | 339.5 | 11.840 | 0.93 | 0.80 | 0.89 | 0.88 | 0.84 | 0.00 | 0.00 | 0.00 | 0.00 |
| 1400 | 351.6 | 11.978 | 0.94 | 0.78 | 0.90 | 0.88 | 0.83 | 0.00 | 0.00 | 0.00 | 0.01 |
| 1440 | 368.8 | 11.896 | 0.93 | 0.78 | 0.89 | 0.88 | 0.83 | 0.00 | 0.01 | 0.00 | 0.01 |
| 1480 | 383.9 | 11.992 | 0.92 | 0.77 | 0.88 | 0.87 | 0.82 | 0.00 | 0.00 | 0.00 | 0.01 |
| 1520 | 377.3 | 11.927 | 0.92 | 0.78 | 0.89 | 0.85 | 0.82 | 0.01 | 0.01 | 0.00 | 0.01 |
| 1560 | 389.7 | 11.957 | 0.92 | 0.76 | 0.89 | 0.86 | 0.82 | 0.01 | 0.01 | 0.01 | 0.02 |
| 1600 | 410.6 | 12.070 | 0.92 | 0.75 | 0.87 | 0.86 | 0.80 | 0.01 | 0.01 | 0.01 | 0.01 |
| 1640 | 422.6 | 12.186 | 0.91 | 0.72 | 0.85 | 0.85 | 0.78 | 0.00 | 0.01 | 0.01 | 0.02 |
| 1680 | 421.1 | 12.104 | 0.91 | 0.76 | 0.87 | 0.85 | 0.81 | 0.00 | 0.01 | 0.01 | 0.01 |
| 1720 | 464.6 | 12.186 | 0.89 | 0.70 | 0.83 | 0.80 | 0.76 | 0.01 | 0.01 | 0.04 | 0.07 |
| 1760 | 473.8 | 12.278 | 0.90 | 0.68 | 0.82 | 0.82 | 0.75 | 0.00 | 0.01 | 0.01 | 0.01 |
| 1800 | 508.7 | 12.363 | 0.88 | 0.66 | 0.78 | 0.78 | 0.72 | 0.01 | 0.02 | 0.15 | 0.10 |
| 1840 | 545.2 | 12.523 | 0.88 | 0.60 | 0.74 | 0.75 | 0.68 | 0.01 | 0.04 | 0.08 | 0.05 |
| 1880 | 555.2 | 12.626 | 0.83 | 0.59 | 0.73 | 0.65 | 0.65 | 0.07 | 0.08 | 0.33 | 0.22 |
| 1920 | 587.9 | 12.864 | 0.70 | 0.42 | 0.61 | 0.49 | 0.49 | 0.28 | 0.62 | 0.62 | 0.65 |
| 1960 | 657.7 | 14.197 | 0.32 | 0.04 | 0.11 | 0.18 | 0.10 | 1.87 | 6.40 | 3.75 | 2.77 |
| 2000 | 688.0 | 14.623 | 0.11 | 0.01 | 0.02 | 0.08 | 0.03 | 5.28 | 13.21 | 10.21 | 7.21 |
| 2040 | 716.3 | 15.085 | 0.04 | -0.01 | 0.03 | 0.04 | 0.01 | 6.68 | 17.09 | 12.90 | 10.79 |
| 2080 | 747.8 | 15.220 | 0.05 | -0.01 | 0.03 | 0.04 | 0.01 | 6.27 | 19.55 | 14.38 | 10.55 |
| 2120 | 771.2 | 15.370 | 0.07 | 0.00 | 0.01 | 0.02 | 0.01 | 9.29 | 20.76 | 12.87 | 14.08 |
| 2160 | 786.7 | 15.917 | 0.04 | 0.00 | 0.00 | -0.03 | 0.00 | 13.65 | 26.46 | 15.72 | 16.77 |

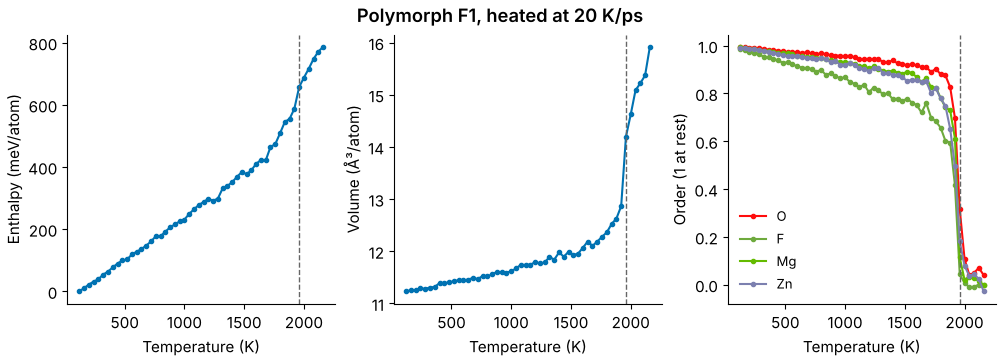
The enthalpy (from the first point), volume and each element's order as polymorph F1 is heated at 20 K/ps in the learned potential. The dashed line, at 1960 K, is where the order's mean over the atoms falls under 0.25 for good.

Heated at 20 K/ps, the crystal lost its order at about 1960 K and flowed from there. A perfect crystal with no surface superheats at this rate, so it would melt below where it flowed.

Another run, with the order's mean over the atoms, and the least move among the elements:

| T (K) | Enthalpy (meV/atom) | V (Å³/atom) | Mean order | Move |
| --- | --- | --- | --- | --- |
| 120 | 0.0 | 11.229 | 0.99 | 0.00 |
| 160 | 10.3 | 11.266 | 0.98 | 0.00 |
| 200 | 20.2 | 11.231 | 0.98 | 0.00 |
| 240 | 31.5 | 11.301 | 0.97 | 0.00 |
| 280 | 43.3 | 11.306 | 0.97 | 0.00 |
| 320 | 52.7 | 11.326 | 0.97 | 0.00 |
| 360 | 62.3 | 11.316 | 0.96 | 0.00 |
| 400 | 70.3 | 11.345 | 0.96 | 0.00 |
| 440 | 86.1 | 11.367 | 0.95 | 0.00 |
| 480 | 93.5 | 11.345 | 0.95 | 0.00 |
| 520 | 107.8 | 11.395 | 0.94 | 0.00 |
| 560 | 119.4 | 11.422 | 0.94 | 0.00 |
| 600 | 128.6 | 11.436 | 0.94 | 0.00 |
| 640 | 137.5 | 11.518 | 0.93 | 0.00 |
| 680 | 153.9 | 11.506 | 0.92 | 0.00 |
| 720 | 155.5 | 11.491 | 0.92 | 0.00 |
| 760 | 170.4 | 11.552 | 0.92 | 0.00 |
| 800 | 181.0 | 11.558 | 0.92 | 0.00 |
| 840 | 191.7 | 11.553 | 0.91 | 0.00 |
| 880 | 206.5 | 11.627 | 0.91 | 0.00 |
| 920 | 203.1 | 11.548 | 0.91 | 0.00 |
| 960 | 230.7 | 11.662 | 0.89 | 0.00 |
| 1000 | 241.1 | 11.688 | 0.89 | 0.00 |
| 1040 | 250.9 | 11.628 | 0.89 | 0.00 |
| 1080 | 262.7 | 11.715 | 0.88 | 0.00 |
| 1120 | 273.2 | 11.775 | 0.86 | 0.00 |
| 1160 | 285.4 | 11.704 | 0.86 | 0.00 |
| 1200 | 298.1 | 11.754 | 0.87 | 0.00 |
| 1240 | 309.9 | 11.826 | 0.86 | 0.00 |
| 1280 | 304.6 | 11.856 | 0.86 | 0.00 |
| 1320 | 329.2 | 11.768 | 0.85 | 0.00 |
| 1360 | 343.3 | 11.965 | 0.84 | 0.00 |
| 1400 | 346.5 | 11.912 | 0.84 | 0.00 |
| 1440 | 394.9 | 11.991 | 0.79 | 0.01 |
| 1480 | 386.9 | 11.931 | 0.81 | 0.01 |
| 1520 | 392.7 | 11.966 | 0.80 | 0.01 |
| 1560 | 400.3 | 12.025 | 0.80 | 0.01 |
| 1600 | 413.3 | 12.101 | 0.78 | 0.01 |
| 1640 | 436.9 | 12.142 | 0.78 | 0.00 |
| 1680 | 435.5 | 12.080 | 0.77 | 0.01 |
| 1720 | 455.7 | 12.147 | 0.75 | 0.01 |
| 1760 | 466.5 | 12.209 | 0.76 | 0.02 |
| 1800 | 481.9 | 12.310 | 0.72 | 0.02 |
| 1840 | 505.8 | 12.245 | 0.73 | 0.02 |
| 1880 | 513.4 | 12.252 | 0.72 | 0.02 |
| 1920 | 569.6 | 12.699 | 0.63 | 0.06 |
| 1960 | 646.0 | 13.274 | 0.33 | 0.68 |
| 2000 | 698.2 | 14.513 | 0.04 | 4.72 |
| 2040 | 736.5 | 14.794 | 0.03 | 7.44 |
| 2080 | 739.8 | 15.304 | 0.03 | 7.48 |
| 2120 | 779.1 | 14.928 | 0.01 | 10.18 |
| 2160 | 775.1 | 15.105 | 0.00 | 14.26 |

Another run, with the order's mean over the atoms, and the least move among the elements:

| T (K) | Enthalpy (meV/atom) | V (Å³/atom) | Mean order | Move |
| --- | --- | --- | --- | --- |
| 120 | 0.0 | 11.232 | 0.99 | 0.00 |
| 160 | 9.9 | 11.260 | 0.98 | 0.00 |
| 200 | 21.8 | 11.271 | 0.98 | 0.00 |
| 240 | 30.7 | 11.271 | 0.98 | 0.00 |
| 280 | 42.7 | 11.294 | 0.97 | 0.00 |
| 320 | 52.5 | 11.305 | 0.97 | 0.00 |
| 360 | 63.8 | 11.345 | 0.96 | 0.00 |
| 400 | 70.1 | 11.366 | 0.96 | 0.00 |
| 440 | 82.2 | 11.322 | 0.95 | 0.00 |
| 480 | 94.6 | 11.355 | 0.95 | 0.00 |
| 520 | 110.2 | 11.443 | 0.94 | 0.00 |
| 560 | 117.2 | 11.475 | 0.94 | 0.00 |
| 600 | 127.8 | 11.479 | 0.93 | 0.00 |
| 640 | 139.2 | 11.501 | 0.93 | 0.00 |
| 680 | 150.9 | 11.505 | 0.92 | 0.00 |
| 720 | 152.4 | 11.476 | 0.93 | 0.00 |
| 760 | 164.5 | 11.528 | 0.92 | 0.00 |
| 800 | 178.4 | 11.528 | 0.91 | 0.00 |
| 840 | 190.3 | 11.570 | 0.91 | 0.00 |
| 880 | 207.0 | 11.578 | 0.90 | 0.00 |
| 920 | 207.4 | 11.595 | 0.91 | 0.00 |
| 960 | 230.6 | 11.618 | 0.90 | 0.00 |
| 1000 | 238.6 | 11.624 | 0.89 | 0.00 |
| 1040 | 251.9 | 11.685 | 0.88 | 0.00 |
| 1080 | 263.1 | 11.701 | 0.87 | 0.00 |
| 1120 | 261.7 | 11.738 | 0.88 | 0.00 |
| 1160 | 286.9 | 11.758 | 0.86 | 0.00 |
| 1200 | 289.4 | 11.801 | 0.87 | 0.00 |
| 1240 | 306.0 | 11.854 | 0.86 | 0.00 |
| 1280 | 332.7 | 11.859 | 0.84 | 0.00 |
| 1320 | 338.0 | 11.923 | 0.84 | 0.00 |
| 1360 | 332.8 | 11.862 | 0.84 | 0.00 |
| 1400 | 359.0 | 11.978 | 0.83 | 0.00 |
| 1440 | 354.4 | 11.896 | 0.83 | 0.00 |
| 1480 | 376.4 | 11.962 | 0.81 | 0.00 |
| 1520 | 392.8 | 12.016 | 0.81 | 0.00 |
| 1560 | 413.0 | 12.060 | 0.80 | 0.00 |
| 1600 | 427.0 | 12.169 | 0.79 | 0.01 |
| 1640 | 432.6 | 12.117 | 0.77 | 0.01 |
| 1680 | 442.5 | 12.190 | 0.77 | 0.01 |
| 1720 | 456.4 | 12.190 | 0.76 | 0.01 |
| 1760 | 480.1 | 12.380 | 0.76 | 0.01 |
| 1800 | 491.7 | 12.254 | 0.75 | 0.01 |
| 1840 | 496.7 | 12.233 | 0.74 | 0.03 |
| 1880 | 531.8 | 12.485 | 0.72 | 0.02 |
| 1920 | 563.1 | 12.758 | 0.63 | 0.05 |
| 1960 | 615.9 | 13.019 | 0.33 | 0.61 |
| 2000 | 719.6 | 14.289 | 0.05 | 3.66 |
| 2040 | 730.2 | 15.063 | 0.00 | 6.95 |
| 2080 | 731.0 | 15.317 | 0.01 | 9.00 |
| 2120 | 737.2 | 15.420 | 0.01 | 9.31 |
| 2160 | 774.4 | 15.855 | 0.02 | 10.62 |

Read in the same way, the runs give:

| Run | Order lost (K) | Flows (K) |
| --- | --- | --- |
| 1 | 1960 | 1960 |
| 2 | 2000 | 2000 |
| 3 | 2000 | 2000 |

Over 3 independent heating runs the order was lost at 1987 ± 20 K. That error is the runs' scatter, and leaves out the potential's own. It is the standard error of the mean, or half the step between rows if that is larger.

### The crystal beside its own melt

A second copy of the box was melted, and cooled to 1400 K. That melt and the crystal were each followed there for 8 ps at zero pressure. The enthalpy is from the crystal at rest. Errors are from five blocks, and are doubled, since blocks so short are correlated.

|  | Enthalpy (meV/atom) | V (Å³/atom) |
| --- | --- | --- |
| Crystal | 387.0 ± 12.1 | 11.924 ± 0.069 |
| Melt | 554.8 ± 5.4 | 13.673 ± 0.130 |

So the heat of melting at that temperature is 554.8 − 387.0 = 168 ± 13 meV per atom, and the volume changes by 13.673/11.924 − 1 = 15%. A melt that is thick at that temperature may not have had time to settle, which those errors leave out.

A surface takes away the barrier to melting, so such a melt was stacked on a slab of the crystal 25.6 Å thick, cut across the a axis where that leaves the least dipole. That gave 900 atoms, 41.2 Å long, with two interfaces of 281 Å². Copies settled for 4 ps at each temperature and then ran for 40 ps at zero pressure. Melting takes up heat and freezing gives it out, so the enthalpy shows which side grows. The table has it in meV per atom, from the mean of each run's first three values.

| Time (ps) | 1120 K | 1260 K | 1400 K | 1540 K | 1680 K | 1820 K |
| --- | --- | --- | --- | --- | --- | --- |
| 1 | 6.5 | 5.0 | -2.9 | -7.0 | -15.1 | -3.9 |
| 3 | -0.6 | -0.9 | -0.4 | -3.6 | -0.2 | -4.0 |
| 5 | -5.9 | -4.1 | 3.3 | 10.6 | 15.2 | 7.9 |
| 7 | -12.6 | -3.1 | 3.1 | 11.5 | 26.1 | 9.3 |
| 9 | -4.9 | -1.9 | 2.4 | 10.4 | 22.3 | -0.5 |
| 11 | -4.0 | -3.1 | 7.7 | 19.7 | 22.7 | 8.9 |
| 13 | -2.4 | -0.3 | 1.3 | 48.3 | 20.1 | 22.3 |
| 15 | -4.1 | -7.8 | -8.1 | 46.8 | 23.6 | 13.1 |
| 17 | -3.3 | -7.1 | 2.2 | 40.6 | 26.0 | 10.7 |
| 19 | -1.9 | -2.6 | 9.4 | 51.2 | 26.0 | 13.1 |
| 21 | -5.6 | -5.5 | 2.4 | 53.1 | 30.5 | 16.2 |
| 23 | -14.3 | -1.7 | 14.6 | 58.5 | 30.4 | 14.2 |
| 25 | -11.2 | -10.2 | 13.2 | 62.1 | 34.3 | 18.6 |
| 27 | -12.9 | -4.7 | 10.2 | 62.7 | 38.7 | 15.6 |
| 29 | -12.6 | -6.0 | 21.3 | 60.4 | 20.9 | 19.9 |
| 31 | -16.5 | -15.0 | 14.5 | 62.8 | 17.7 | 36.0 |
| 33 | -18.1 | -10.2 | 9.7 | 69.4 | 25.5 | 25.4 |
| 35 | -12.3 | -10.7 | 12.5 | 64.6 | 33.5 | 19.7 |
| 37 | -15.3 | -17.1 | 21.7 | 69.9 | 30.1 | 16.9 |
| 39 | -13.7 | -17.3 | 23.8 | 62.0 | 21.6 | 13.6 |

The mean of the last three values, over the heat of melting of 168 meV per atom, is the run's rise, which is about the share of the box that melted between those times. It misses what melted sooner, so it can be small in a hot run whose slab has gone. Its error is from the scatter between successive values, taken 1.6 times since they are correlated. The table also gives the share of each element's atoms in the slab that ended within 1.5 Å of where they began, and the share of the melt's atoms within 0.7 Å of the crystal's lattice, carried on beyond its faces, at the start and at the end. A run melts if its rise is over 6% and over twice its error. If instead no element kept 30% of its places, its slab counts as gone, by melting while it settled, provided that a colder run melted. Otherwise it has only left its places, as sliding would do too. It grows if half the melt ends on the lattice, or if the enthalpy fell by 6% and the share on the lattice rose by 10 points, since a cold melt also gives out heat by relaxing.

| T (K) | Rise (%) | O kept (%) | F kept (%) | Mg kept (%) | Zn kept (%) | Melt on the lattice (%) | Verdict |
| --- | --- | --- | --- | --- | --- | --- | --- |
| 1120 | -8 ± 2 | 94 | 94 | 94 | 97 | 10 to 24 | grows |
| 1260 | -9 ± 2 | 92 | 90 | 93 | 90 | 16 to 30 | grows |
| 1400 | 12 ± 4 | 71 | 57 | 71 | 68 | 9 to 8 | melts |
| 1540 | 39 ± 4 | 2 | 2 | 2 | 1 | 5 to 4 | melts |
| 1680 | 17 ± 4 | 0 | 0 | 2 | 2 | 10 to 5 | melts |
| 1820 | 10 ± 4 | 2 | 0 | 1 | 1 | 5 to 4 | melts |

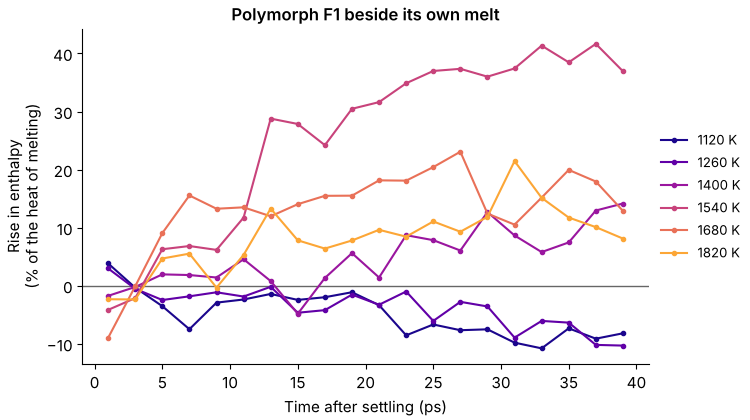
The enthalpy of a box of polymorph F1 and its melt against time, at 6 temperatures, from each run's start and as a share of the heat of melting. A rising line is melting, and a falling one is growth or a relaxing melt. A level line is a slab that neither melts nor grows, or one that has already gone.

Beside its own melt it grew at 1260 K and melted from 1400 K, so the potential's melting point lies between the two. A complex crystal grows far more slowly than it melts, and a slab this thin can melt a little below the bulk. This is melting to a liquid of the same composition, and a real sample may first split into other compounds, which takes longer than any of these runs.

### Runs at fixed temperatures

Independent runs began from the crystal at rest. Each settled for 10 ps and was measured for 20 ps at zero pressure, and then ran for 20 ps in its mean cell with a weak thermostat, so that the vibrations are undisturbed. The temperatures were chosen from the runs above. The enthalpy is measured from the crystal at rest, and errors are from five blocks.

| T set (K) | T found (K) | Enthalpy (meV/atom) | V (Å³/atom) | a (Å) | b (Å) | c (Å) | α (°) | β (°) | γ (°) |
| --- | --- | --- | --- | --- | --- | --- | --- | --- | --- |
| 300 | 304 | 79.7 ± 1.1 | 11.305 ± 0.004 | 3.112 ± 0.002 | 4.696 ± 0.003 | 19.402 ± 0.010 | 90.19 ± 0.06 | 94.48 ± 0.06 | 89.89 ± 0.07 |
| 550 | 546 | 144.8 ± 1.6 | 11.426 ± 0.006 | 3.128 ± 0.003 | 4.701 ± 0.012 | 19.487 ± 0.033 | 90.04 ± 0.04 | 94.53 ± 0.07 | 89.97 ± 0.08 |
| 800 | 806 | 215.6 ± 1.6 | 11.541 ± 0.011 | 3.140 ± 0.001 | 4.718 ± 0.004 | 19.545 ± 0.036 | 90.36 ± 0.12 | 94.68 ± 0.12 | 89.89 ± 0.07 |
| 1050 | 1044 | 283.7 ± 2.0 | 11.708 ± 0.008 | 3.147 ± 0.003 | 4.750 ± 0.005 | 19.642 ± 0.010 | 90.29 ± 0.19 | 94.44 ± 0.09 | 90.15 ± 0.11 |
| 1300 | 1294 | 357.6 ± 2.5 | 11.886 ± 0.017 | 3.170 ± 0.005 | 4.764 ± 0.007 | 19.747 ± 0.013 | 90.30 ± 0.15 | 94.81 ± 0.18 | 89.91 ± 0.11 |

A run that is still changing shows a drift. These are successive tenths of each measured stretch, as the enthalpy in meV per atom and V in Å³ per atom.

| Tenth | 300 K | 550 K | 800 K | 1050 K | 1300 K |
| --- | --- | --- | --- | --- | --- |
| 1 | 80.3, 11.301 | 138.0, 11.411 | 218.7, 11.484 | 286.9, 11.698 | 368.9, 11.769 |
| 2 | 85.2, 11.300 | 142.4, 11.415 | 215.2, 11.577 | 286.6, 11.765 | 355.1, 11.899 |
| 3 | 79.5, 11.311 | 151.0, 11.428 | 220.1, 11.454 | 288.8, 11.742 | 357.7, 11.928 |
| 4 | 80.0, 11.307 | 148.0, 11.408 | 213.4, 11.554 | 284.2, 11.688 | 351.5, 11.883 |
| 5 | 81.3, 11.319 | 147.2, 11.437 | 218.5, 11.557 | 282.2, 11.717 | 356.0, 11.902 |
| 6 | 81.8, 11.324 | 144.0, 11.412 | 221.7, 11.551 | 271.0, 11.673 | 343.4, 11.837 |
| 7 | 76.2, 11.274 | 144.3, 11.437 | 204.3, 11.541 | 275.7, 11.645 | 366.0, 11.897 |
| 8 | 76.9, 11.320 | 147.7, 11.459 | 216.4, 11.586 | 288.7, 11.723 | 350.5, 11.878 |
| 9 | 75.0, 11.275 | 145.9, 11.432 | 221.6, 11.596 | 282.5, 11.719 | 357.1, 11.966 |
| 10 | 81.0, 11.324 | 139.6, 11.423 | 206.2, 11.514 | 290.3, 11.714 | 369.7, 11.898 |

Straight lines were put through the runs at 300, 550, 800, 1050 and 1300 K. They take the two coldest runs, and further ones for as long as the framework stands, no element diffuses and the relaxed frame stays within 3 meV per atom of the coldest's (below). A line's slope is Σ (T − T̄) y / Σ (T − T̄)², where T is the temperature found and Σ (T − T̄)² = 614133 K². With y = ln V, the volume's expansion is 30.838/614133 = 50 ± 3 × 10⁻⁶/K. The same for a, b and c gives 17 ± 2, 16 ± 2 and 17 ± 1 × 10⁻⁶/K. With y the enthalpy in meV, the heat capacity is 172146/614133 = 0.2803 meV/K per atom, or 3.25 ± 0.04 k. The errors are from the blocks' errors, or from the points' scatter about the line where that is larger. These are means over that range with classical nuclei, and a classical harmonic crystal has exactly 3 k.

### Whether it survives

The last frame of each run was relaxed at 0 K, cell and all. A crystal that only vibrated returns to its starting energy, one that gathered defects ends above it, and an end below it is a lower structure or distortion that this box can hold. The framework counts as standing if the order's mean over the atoms is over 0.2 and some element's is over 0.3.

| T (K) | O order | F order | Mg order | Zn order | Mean order | Relaxed energy (meV/atom) | Relaxed V (Å³/atom) | Atoms off their sites |
| --- | --- | --- | --- | --- | --- | --- | --- | --- |
| 300 | 0.99 | 0.96 | 0.98 | 0.98 | 0.97 | 0.0 | 11.188 | 0 |
| 550 | 0.98 | 0.93 | 0.96 | 0.97 | 0.94 | 0.0 | 11.189 | 0 |
| 800 | 0.96 | 0.88 | 0.94 | 0.93 | 0.90 | 0.0 | 11.189 | 0 |
| 1050 | 0.95 | 0.85 | 0.92 | 0.92 | 0.89 | 0.0 | 11.189 | 0 |
| 1300 | 0.94 | 0.81 | 0.90 | 0.89 | 0.85 | 0.0 | 11.189 | 0 |

The framework stood for 50 ps at 300, 550, 800, 1050 and 1300 K. Relaxed at 0 K, the last frame from 300, 550, 800, 1050 and 1300 K returned to the starting structure. No element's own diffusion was resolved while the framework stood.

### Thermal motion

The atoms' paths were followed over the last 40 ps of each run.

The mean squared displacement of O, in Å²:

| Time (ps) | 300 K | 550 K | 800 K | 1050 K | 1300 K |
| --- | --- | --- | --- | --- | --- |
| 0.05 | 0.018 | 0.034 | 0.053 | 0.074 | 0.098 |
| 0.10 | 0.038 | 0.070 | 0.102 | 0.135 | 0.168 |
| 0.15 | 0.043 | 0.080 | 0.115 | 0.151 | 0.192 |
| 0.25 | 0.035 | 0.070 | 0.103 | 0.142 | 0.196 |
| 0.45 | 0.030 | 0.055 | 0.082 | 0.114 | 0.164 |
| 0.75 | 0.029 | 0.060 | 0.086 | 0.117 | 0.148 |
| 1.35 | 0.030 | 0.059 | 0.087 | 0.118 | 0.162 |
| 2.30 | 0.031 | 0.059 | 0.090 | 0.123 | 0.161 |
| 4.00 | 0.031 | 0.059 | 0.086 | 0.120 | 0.157 |
| 6.00 | 0.031 | 0.059 | 0.088 | 0.119 | 0.164 |
| 8.00 | 0.025 | 0.057 | 0.088 | 0.129 | 0.171 |
| 10.00 | 0.028 | 0.060 | 0.087 | 0.124 | 0.166 |
| 12.00 | 0.030 | 0.055 | 0.085 | 0.131 | 0.161 |
| 14.00 | 0.030 | 0.056 | 0.091 | 0.128 | 0.152 |
| 16.00 | 0.029 | 0.057 | 0.089 | 0.120 | 0.167 |

The mean squared displacement of F, in Å²:

| Time (ps) | 300 K | 550 K | 800 K | 1050 K | 1300 K |
| --- | --- | --- | --- | --- | --- |
| 0.05 | 0.049 | 0.089 | 0.135 | 0.177 | 0.221 |
| 0.10 | 0.061 | 0.112 | 0.174 | 0.235 | 0.308 |
| 0.15 | 0.053 | 0.099 | 0.154 | 0.212 | 0.283 |
| 0.25 | 0.046 | 0.086 | 0.134 | 0.186 | 0.257 |
| 0.45 | 0.046 | 0.085 | 0.134 | 0.185 | 0.255 |
| 0.75 | 0.048 | 0.090 | 0.135 | 0.187 | 0.243 |
| 1.35 | 0.044 | 0.084 | 0.131 | 0.183 | 0.250 |
| 2.30 | 0.049 | 0.089 | 0.137 | 0.184 | 0.250 |
| 4.00 | 0.046 | 0.088 | 0.133 | 0.183 | 0.254 |
| 6.00 | 0.047 | 0.087 | 0.137 | 0.187 | 0.257 |
| 8.00 | 0.045 | 0.088 | 0.130 | 0.186 | 0.255 |
| 10.00 | 0.047 | 0.088 | 0.138 | 0.185 | 0.251 |
| 12.00 | 0.047 | 0.085 | 0.135 | 0.190 | 0.266 |
| 14.00 | 0.046 | 0.086 | 0.136 | 0.191 | 0.248 |
| 16.00 | 0.046 | 0.085 | 0.135 | 0.176 | 0.260 |

The mean squared displacement of Mg, in Å²:

| Time (ps) | 300 K | 550 K | 800 K | 1050 K | 1300 K |
| --- | --- | --- | --- | --- | --- |
| 0.05 | 0.033 | 0.061 | 0.092 | 0.124 | 0.156 |
| 0.10 | 0.040 | 0.074 | 0.115 | 0.160 | 0.213 |
| 0.15 | 0.037 | 0.070 | 0.110 | 0.156 | 0.212 |
| 0.25 | 0.028 | 0.054 | 0.087 | 0.125 | 0.180 |
| 0.45 | 0.033 | 0.060 | 0.095 | 0.133 | 0.185 |
| 0.75 | 0.031 | 0.060 | 0.093 | 0.132 | 0.175 |
| 1.35 | 0.031 | 0.058 | 0.092 | 0.129 | 0.178 |
| 2.30 | 0.034 | 0.062 | 0.095 | 0.130 | 0.179 |
| 4.00 | 0.031 | 0.059 | 0.095 | 0.130 | 0.179 |
| 6.00 | 0.031 | 0.058 | 0.096 | 0.134 | 0.187 |
| 8.00 | 0.029 | 0.062 | 0.095 | 0.133 | 0.187 |
| 10.00 | 0.031 | 0.058 | 0.095 | 0.128 | 0.176 |
| 12.00 | 0.031 | 0.058 | 0.098 | 0.140 | 0.187 |
| 14.00 | 0.032 | 0.057 | 0.095 | 0.131 | 0.198 |
| 16.00 | 0.032 | 0.060 | 0.099 | 0.135 | 0.184 |

The mean squared displacement of Zn, in Å²:

| Time (ps) | 300 K | 550 K | 800 K | 1050 K | 1300 K |
| --- | --- | --- | --- | --- | --- |
| 0.05 | 0.021 | 0.039 | 0.057 | 0.074 | 0.092 |
| 0.10 | 0.046 | 0.089 | 0.130 | 0.173 | 0.220 |
| 0.15 | 0.055 | 0.108 | 0.160 | 0.217 | 0.282 |
| 0.25 | 0.045 | 0.093 | 0.142 | 0.199 | 0.281 |
| 0.45 | 0.038 | 0.071 | 0.109 | 0.152 | 0.220 |
| 0.75 | 0.037 | 0.081 | 0.116 | 0.161 | 0.211 |
| 1.35 | 0.035 | 0.076 | 0.114 | 0.161 | 0.224 |
| 2.30 | 0.039 | 0.077 | 0.121 | 0.170 | 0.224 |
| 4.00 | 0.041 | 0.078 | 0.113 | 0.159 | 0.224 |
| 6.00 | 0.039 | 0.080 | 0.117 | 0.158 | 0.224 |
| 8.00 | 0.032 | 0.077 | 0.113 | 0.177 | 0.232 |
| 10.00 | 0.037 | 0.083 | 0.113 | 0.172 | 0.223 |
| 12.00 | 0.039 | 0.073 | 0.116 | 0.166 | 0.225 |
| 14.00 | 0.039 | 0.077 | 0.115 | 0.172 | 0.227 |
| 16.00 | 0.038 | 0.081 | 0.115 | 0.165 | 0.223 |

U is the variance of an atom's position along one direction, for the atoms that kept to one site, with their mean position over each picosecond within 1 Å of it, and B = 8π²U is the thermal factor that diffraction would measure. Their errors are from the scatter among copies of one site, and from how far the run was off its temperature, and are doubled, since the copies don't move independently. The counts and the furthest move compare an atom's mean position in the last picosecond with that in the first, so they leave out vibration and fast turning. D is a sixth of the slope of the mean squared displacement, between a tenth and four tenths of the run. It is resolved if it's over three times its error, from resampling the atoms, and ten atoms went beyond 2 Å, or if it's over twice its error and five went beyond 6 Å. The element then diffuses if two went beyond 6 Å, and otherwise D is an upper limit. Short of that, it changes place if any atom went beyond 2 Å, and strays if over a quarter of its atoms didn't keep to one site. Otherwise it vibrates, off its site if half its atoms ended over 0.5 Å from any.

| T (K) | Element | Atoms | Kept one site | Median from a site (Å) | U (Å²) | B (Å²) | Over 2 Å | Over 6 Å | Furthest (Å) | D (cm²/s) | Verdict |
| --- | --- | --- | --- | --- | --- | --- | --- | --- | --- | --- | --- |
| 300 | O | 24 | 24 | 0.01 | 0.0052 ± 0.0002 | 0.41 ± 0.02 | 0 | 0 | 0.0 | not resolved | vibrates |
| 300 | F | 168 | 168 | 0.01 | 0.0079 ± 0.0002 | 0.62 ± 0.02 | 0 | 0 | 0.1 | not resolved | vibrates |
| 300 | Mg | 60 | 60 | 0.01 | 0.0053 ± 0.0002 | 0.42 ± 0.01 | 0 | 0 | 0.0 | not resolved | vibrates |
| 300 | Zn | 48 | 48 | 0.01 | 0.0065 ± 0.0002 | 0.51 ± 0.02 | 0 | 0 | 0.0 | not resolved | vibrates |
| 550 | O | 24 | 24 | 0.02 | 0.0098 ± 0.0002 | 0.77 ± 0.02 | 0 | 0 | 0.1 | not resolved | vibrates |
| 550 | F | 168 | 168 | 0.02 | 0.0146 ± 0.0002 | 1.15 ± 0.02 | 0 | 0 | 0.1 | not resolved | vibrates |
| 550 | Mg | 60 | 60 | 0.02 | 0.0099 ± 0.0002 | 0.78 ± 0.01 | 0 | 0 | 0.1 | not resolved | vibrates |
| 550 | Zn | 48 | 48 | 0.03 | 0.0128 ± 0.0003 | 1.01 ± 0.02 | 0 | 0 | 0.1 | not resolved | vibrates |
| 800 | O | 24 | 24 | 0.03 | 0.0146 ± 0.0003 | 1.16 ± 0.02 | 0 | 0 | 0.1 | not resolved | vibrates |
| 800 | F | 168 | 168 | 0.03 | 0.0228 ± 0.0004 | 1.80 ± 0.03 | 0 | 0 | 0.1 | not resolved | vibrates |
| 800 | Mg | 60 | 60 | 0.02 | 0.0157 ± 0.0003 | 1.24 ± 0.02 | 0 | 0 | 0.1 | not resolved | vibrates |
| 800 | Zn | 48 | 48 | 0.03 | 0.0195 ± 0.0004 | 1.54 ± 0.03 | 0 | 0 | 0.2 | not resolved | vibrates |
| 1050 | O | 24 | 24 | 0.03 | 0.0200 ± 0.0004 | 1.58 ± 0.03 | 0 | 0 | 0.1 | not resolved | vibrates |
| 1050 | F | 168 | 168 | 0.04 | 0.0312 ± 0.0004 | 2.47 ± 0.03 | 0 | 0 | 0.2 | not resolved | vibrates |
| 1050 | Mg | 60 | 60 | 0.03 | 0.0220 ± 0.0003 | 1.74 ± 0.03 | 0 | 0 | 0.1 | not resolved | vibrates |
| 1050 | Zn | 48 | 48 | 0.05 | 0.0270 ± 0.0005 | 2.13 ± 0.04 | 0 | 0 | 0.1 | not resolved | vibrates |
| 1300 | O | 24 | 24 | 0.05 | 0.0271 ± 0.0005 | 2.14 ± 0.04 | 0 | 0 | 0.1 | not resolved | vibrates |
| 1300 | F | 168 | 168 | 0.05 | 0.0422 ± 0.0005 | 3.33 ± 0.04 | 0 | 0 | 0.3 | not resolved | vibrates |
| 1300 | Mg | 60 | 60 | 0.04 | 0.0302 ± 0.0004 | 2.39 ± 0.03 | 0 | 0 | 0.1 | not resolved | vibrates |
| 1300 | Zn | 48 | 48 | 0.05 | 0.0377 ± 0.0009 | 2.98 ± 0.07 | 0 | 0 | 0.8 | not resolved | vibrates |

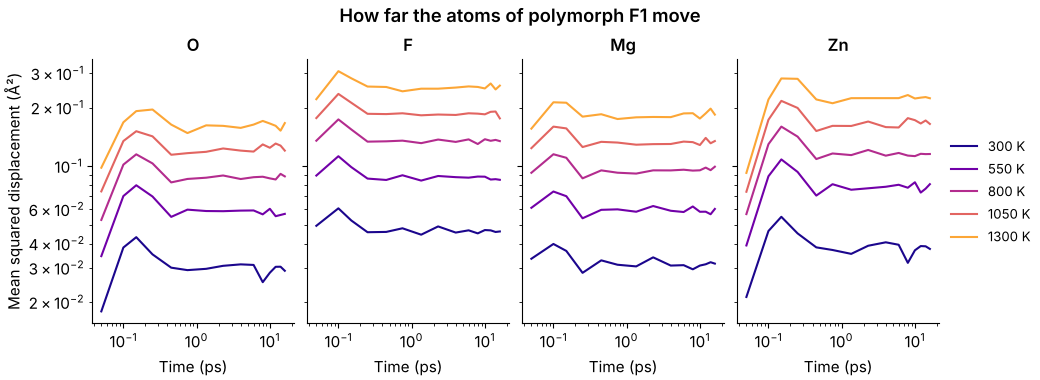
Each element's mean squared displacement against time in polymorph F1, with no defects put in. A level line is bounded motion, such as vibration or a group's turning, and one that keeps rising is hopping, diffusion or the sliding of layers or chains.

### Radial distributions

g(r) is the density of one element's atoms at a distance r from another's, over their mean density. It was gathered in the mean cell in steps of 0.05 Å, and is printed in steps of 0.1 Å from the first that isn't empty.

At 300 K:

| r (Å) | O–O | O–F | O–Mg | O–Zn | F–F | F–Mg | F–Zn | Mg–Mg | Mg–Zn | Zn–Zn |
| --- | --- | --- | --- | --- | --- | --- | --- | --- | --- | --- |
| 1.75 | 0 | 0 | 0 | 0.10 | 0 | 0.01 | 0 | 0 | 0 | 0 |
| 1.85 | 0 | 0 | 0 | 12.13 | 0 | 1.59 | 0.34 | 0 | 0 | 0 |
| 1.95 | 0 | 0 | 0 | 33.24 | 0 | 10.71 | 3.42 | 0 | 0 | 0 |
| 2.05 | 0 | 0 | 0 | 12.10 | 0 | 9.47 | 5.17 | 0 | 0 | 0 |
| 2.15 | 0 | 0 | 0 | 1.21 | 0 | 2.03 | 2.19 | 0 | 0 | 0 |
| 2.25 | 0 | 0 | 0 | 0.06 | 0 | 0.19 | 0.39 | 0 | 0 | 0 |
| 2.35 | 0 | 0 | 0 | 0 | 0.04 | 0.01 | 0.04 | 0 | 0 | 0 |
| 2.45 | 0 | 0 | 0 | 0 | 0.56 | 0 | 0 | 0 | 0 | 0 |
| 2.55 | 0 | 0.03 | 0 | 0 | 1.59 | 0 | 0 | 0 | 0 | 0 |
| 2.65 | 0 | 0.23 | 0 | 0 | 2.28 | 0 | 0.01 | 0 | 0 | 0 |
| 2.75 | 0 | 1.24 | 0 | 0 | 3.70 | 0 | 0.03 | 0 | 0 | 0 |
| 2.85 | 0.09 | 2.22 | 0 | 0 | 4.24 | 0 | 0.11 | 0 | 0.01 | 0.19 |
| 2.95 | 1.83 | 2.30 | 0 | 0 | 3.03 | 0.01 | 0.27 | 0.50 | 0.12 | 2.52 |
| 3.05 | 8.82 | 2.24 | 0 | 0 | 2.09 | 0.05 | 0.51 | 3.61 | 0.84 | 9.13 |
| 3.15 | 12.25 | 2.32 | 0 | 0 | 1.71 | 0.19 | 0.61 | 4.12 | 1.02 | 12.08 |
| 3.25 | 16.26 | 1.40 | 0 | 0 | 1.11 | 0.41 | 0.57 | 1.01 | 0.28 | 8.84 |
| 3.35 | 17.19 | 0.36 | 0 | 0.05 | 0.70 | 0.80 | 0.47 | 0.24 | 0.06 | 4.72 |
| 3.45 | 6.82 | 0.04 | 0 | 0.49 | 0.44 | 1.31 | 0.47 | 2.36 | 0.16 | 1.76 |
| 3.55 | 0.63 | 0 | 0 | 2.77 | 0.21 | 1.89 | 0.79 | 7.83 | 0.90 | 1.88 |
| 3.65 | 0.03 | 0 | 0 | 6.74 | 0.08 | 2.48 | 1.16 | 8.41 | 1.31 | 3.10 |
| 3.75 | 0.01 | 0.02 | 0 | 7.65 | 0.06 | 1.93 | 1.20 | 2.99 | 0.82 | 2.40 |
| 3.85 | 0 | 0.14 | 0 | 5.34 | 0.32 | 0.86 | 0.82 | 0.31 | 0.15 | 0.71 |
| 3.95 | 0 | 0.53 | 0 | 4.31 | 0.90 | 0.92 | 0.66 | 0.01 | 0.02 | 0.07 |
| 4.05 | 0 | 0.72 | 0 | 4.45 | 1.00 | 1.69 | 0.71 | 0 | 0.02 | 0.01 |
| 4.15 | 0 | 0.70 | 0 | 3.78 | 0.58 | 1.98 | 0.71 | 0.01 | 0.06 | 0.02 |
| 4.25 | 0 | 0.62 | 0 | 1.72 | 0.35 | 1.31 | 0.56 | 0.06 | 0.13 | 0.13 |
| 4.35 | 0.01 | 0.42 | 0.06 | 0.39 | 0.48 | 0.70 | 0.51 | 0.30 | 0.21 | 0.64 |
| 4.45 | 0.40 | 0.24 | 0.25 | 0.05 | 0.83 | 1.00 | 0.64 | 1.00 | 0.24 | 1.54 |
| 4.55 | 1.74 | 0.16 | 0.67 | 0.06 | 1.16 | 1.70 | 0.94 | 1.57 | 0.24 | 2.54 |
| 4.65 | 3.35 | 0.12 | 0.91 | 0.61 | 1.31 | 2.13 | 1.26 | 1.80 | 0.16 | 2.82 |
| 4.75 | 3.07 | 0.10 | 0.92 | 2.52 | 1.23 | 2.34 | 1.48 | 1.34 | 0.06 | 1.86 |
| 4.85 | 1.28 | 0.31 | 0.81 | 3.83 | 1.35 | 1.86 | 1.39 | 0.56 | 0.02 | 0.83 |
| 4.95 | 0.35 | 0.75 | 0.37 | 3.22 | 1.63 | 0.82 | 0.89 | 0.10 | 0.04 | 0.17 |
| 5.05 | 0.02 | 1.32 | 0.05 | 2.97 | 1.73 | 0.22 | 0.55 | 0.01 | 0.12 | 0.03 |
| 5.15 | 0.02 | 1.40 | 0.01 | 2.69 | 1.80 | 0.10 | 0.44 | 0.01 | 0.24 | 0.20 |
| 5.25 | 0.15 | 1.51 | 0.08 | 1.57 | 1.61 | 0.18 | 0.37 | 0.12 | 0.56 | 0.97 |
| 5.35 | 1.95 | 1.57 | 0.37 | 0.55 | 1.23 | 0.65 | 0.45 | 0.75 | 0.94 | 2.46 |
| 5.45 | 5.92 | 1.55 | 0.58 | 0.10 | 1.05 | 1.41 | 0.69 | 1.93 | 1.24 | 3.86 |
| 5.55 | 9.06 | 1.38 | 0.37 | 0.02 | 1.26 | 1.41 | 0.84 | 4.02 | 1.11 | 4.47 |
| 5.65 | 7.85 | 1.29 | 0.11 | 0.14 | 1.35 | 0.99 | 0.85 | 5.79 | 1.12 | 4.00 |
| 5.75 | 3.33 | 1.01 | 0.12 | 0.91 | 1.24 | 0.90 | 0.82 | 4.15 | 0.86 | 2.92 |
| 5.85 | 0.63 | 0.95 | 0.35 | 2.42 | 0.94 | 1.19 | 0.90 | 1.23 | 0.47 | 1.78 |
| 5.95 | 0.10 | 0.95 | 0.62 | 3.59 | 0.55 | 1.52 | 1.00 | 0.13 | 0.36 | 1.84 |

At 550 K:

| r (Å) | O–O | O–F | O–Mg | O–Zn | F–F | F–Mg | F–Zn | Mg–Mg | Mg–Zn | Zn–Zn |
| --- | --- | --- | --- | --- | --- | --- | --- | --- | --- | --- |
| 1.75 | 0 | 0 | 0 | 0.62 | 0 | 0.10 | 0.02 | 0 | 0 | 0 |
| 1.85 | 0 | 0 | 0 | 13.54 | 0 | 2.72 | 0.71 | 0 | 0 | 0 |
| 1.95 | 0 | 0 | 0 | 27.97 | 0 | 9.08 | 3.33 | 0 | 0 | 0 |
| 2.05 | 0 | 0 | 0 | 13.77 | 0 | 8.02 | 4.18 | 0 | 0 | 0 |
| 2.15 | 0 | 0 | 0 | 2.80 | 0 | 3.19 | 2.31 | 0 | 0 | 0 |
| 2.25 | 0 | 0 | 0 | 0.34 | 0.01 | 0.79 | 0.78 | 0 | 0 | 0 |
| 2.35 | 0 | 0 | 0 | 0.03 | 0.11 | 0.14 | 0.19 | 0 | 0 | 0 |
| 2.45 | 0 | 0.01 | 0 | 0.02 | 0.68 | 0.02 | 0.05 | 0 | 0 | 0 |
| 2.55 | 0 | 0.09 | 0 | 0 | 1.54 | 0 | 0.01 | 0 | 0 | 0 |
| 2.65 | 0 | 0.44 | 0 | 0 | 2.55 | 0 | 0.04 | 0 | 0 | 0.02 |
| 2.75 | 0.02 | 1.21 | 0 | 0 | 3.33 | 0 | 0.06 | 0 | 0 | 0.04 |
| 2.85 | 0.32 | 2.03 | 0 | 0 | 3.55 | 0.01 | 0.15 | 0.06 | 0.02 | 0.68 |
| 2.95 | 2.07 | 2.23 | 0 | 0 | 3.11 | 0.04 | 0.28 | 0.74 | 0.17 | 3.29 |
| 3.05 | 7.75 | 2.25 | 0 | 0 | 2.33 | 0.10 | 0.48 | 2.83 | 0.69 | 7.81 |
| 3.15 | 13.03 | 1.98 | 0 | 0 | 1.75 | 0.21 | 0.53 | 3.56 | 0.80 | 10.24 |
| 3.25 | 15.63 | 1.39 | 0 | 0.04 | 1.18 | 0.47 | 0.52 | 1.79 | 0.50 | 9.38 |
| 3.35 | 14.99 | 0.68 | 0 | 0.21 | 0.77 | 0.82 | 0.50 | 0.89 | 0.15 | 5.22 |
| 3.45 | 7.96 | 0.14 | 0 | 1.03 | 0.45 | 1.23 | 0.60 | 2.93 | 0.32 | 2.76 |
| 3.55 | 2.20 | 0.04 | 0 | 3.07 | 0.27 | 1.69 | 0.78 | 6.31 | 0.73 | 2.06 |
| 3.65 | 0.27 | 0.02 | 0 | 5.28 | 0.16 | 2.06 | 1.00 | 7.12 | 1.05 | 2.51 |
| 3.75 | 0.03 | 0.07 | 0 | 6.57 | 0.14 | 1.89 | 1.05 | 3.85 | 0.80 | 2.14 |
| 3.85 | 0 | 0.20 | 0 | 6.06 | 0.38 | 1.36 | 0.92 | 1.14 | 0.36 | 1.10 |
| 3.95 | 0 | 0.43 | 0 | 4.94 | 0.78 | 1.21 | 0.73 | 0.26 | 0.09 | 0.32 |
| 4.05 | 0 | 0.64 | 0 | 4.39 | 0.86 | 1.48 | 0.69 | 0.02 | 0.05 | 0.08 |
| 4.15 | 0 | 0.65 | 0 | 3.29 | 0.65 | 1.60 | 0.66 | 0.02 | 0.06 | 0.09 |
| 4.25 | 0.01 | 0.58 | 0.01 | 1.98 | 0.51 | 1.30 | 0.59 | 0.12 | 0.11 | 0.25 |
| 4.35 | 0.20 | 0.44 | 0.09 | 0.77 | 0.55 | 1.03 | 0.56 | 0.40 | 0.18 | 0.69 |
| 4.45 | 0.55 | 0.28 | 0.29 | 0.25 | 0.81 | 1.13 | 0.68 | 0.89 | 0.21 | 1.45 |
| 4.55 | 1.66 | 0.19 | 0.54 | 0.19 | 1.03 | 1.56 | 0.93 | 1.39 | 0.21 | 2.38 |
| 4.65 | 2.82 | 0.16 | 0.79 | 0.84 | 1.22 | 1.94 | 1.20 | 1.63 | 0.18 | 2.41 |
| 4.75 | 2.63 | 0.19 | 0.92 | 2.19 | 1.25 | 2.06 | 1.35 | 1.30 | 0.10 | 1.80 |
| 4.85 | 1.78 | 0.38 | 0.81 | 3.34 | 1.36 | 1.76 | 1.28 | 0.67 | 0.05 | 1.06 |
| 4.95 | 0.53 | 0.73 | 0.45 | 3.36 | 1.53 | 1.13 | 0.97 | 0.24 | 0.07 | 0.38 |
| 5.05 | 0.11 | 1.09 | 0.14 | 2.99 | 1.66 | 0.47 | 0.69 | 0.10 | 0.14 | 0.17 |
| 5.15 | 0.06 | 1.35 | 0.05 | 2.52 | 1.70 | 0.22 | 0.48 | 0.04 | 0.27 | 0.42 |
| 5.25 | 0.53 | 1.45 | 0.12 | 1.69 | 1.60 | 0.27 | 0.44 | 0.25 | 0.48 | 1.18 |
| 5.35 | 2.22 | 1.56 | 0.29 | 0.83 | 1.37 | 0.65 | 0.49 | 0.76 | 0.84 | 2.21 |
| 5.45 | 5.12 | 1.50 | 0.40 | 0.25 | 1.24 | 1.13 | 0.64 | 1.96 | 1.07 | 3.30 |
| 5.55 | 7.58 | 1.40 | 0.37 | 0.13 | 1.23 | 1.28 | 0.80 | 3.46 | 1.17 | 4.04 |
| 5.65 | 7.60 | 1.32 | 0.26 | 0.35 | 1.25 | 1.14 | 0.84 | 4.60 | 1.07 | 3.82 |
| 5.75 | 4.00 | 1.14 | 0.19 | 0.92 | 1.15 | 1.03 | 0.86 | 4.14 | 0.86 | 3.07 |
| 5.85 | 1.48 | 0.98 | 0.30 | 2.10 | 0.94 | 1.15 | 0.89 | 2.18 | 0.60 | 2.28 |
| 5.95 | 0.49 | 0.87 | 0.47 | 2.98 | 0.65 | 1.34 | 0.91 | 0.71 | 0.51 | 1.89 |

At 800 K:

| r (Å) | O–O | O–F | O–Mg | O–Zn | F–F | F–Mg | F–Zn | Mg–Mg | Mg–Zn | Zn–Zn |
| --- | --- | --- | --- | --- | --- | --- | --- | --- | --- | --- |
| 1.65 | 0 | 0 | 0 | 0.02 | 0 | 0 | 0 | 0 | 0 | 0 |
| 1.75 | 0 | 0 | 0 | 1.14 | 0 | 0.38 | 0.08 | 0 | 0 | 0 |
| 1.85 | 0 | 0 | 0 | 14.45 | 0 | 3.55 | 1.04 | 0 | 0 | 0 |
| 1.95 | 0 | 0 | 0 | 23.99 | 0 | 7.78 | 3.20 | 0 | 0 | 0 |
| 2.05 | 0 | 0 | 0 | 14.46 | 0 | 6.94 | 3.56 | 0 | 0 | 0 |
| 2.15 | 0 | 0 | 0 | 4.18 | 0 | 3.50 | 2.12 | 0 | 0 | 0 |
| 2.25 | 0 | 0 | 0 | 0.84 | 0.02 | 1.37 | 0.96 | 0 | 0 | 0 |
| 2.35 | 0 | 0.01 | 0 | 0.17 | 0.24 | 0.40 | 0.40 | 0 | 0 | 0 |
| 2.45 | 0 | 0.03 | 0 | 0.02 | 0.76 | 0.12 | 0.15 | 0 | 0 | 0 |
| 2.55 | 0 | 0.23 | 0 | 0.01 | 1.63 | 0.03 | 0.08 | 0 | 0 | 0.01 |
| 2.65 | 0 | 0.59 | 0 | 0 | 2.54 | 0.01 | 0.09 | 0 | 0 | 0.05 |
| 2.75 | 0.07 | 1.20 | 0 | 0 | 3.05 | 0.02 | 0.11 | 0.02 | 0 | 0.26 |
| 2.85 | 0.75 | 1.80 | 0 | 0 | 3.22 | 0.03 | 0.20 | 0.23 | 0.06 | 1.37 |
| 2.95 | 3.44 | 2.11 | 0 | 0 | 2.93 | 0.07 | 0.31 | 0.89 | 0.22 | 3.86 |
| 3.05 | 6.97 | 2.13 | 0 | 0 | 2.42 | 0.16 | 0.39 | 2.35 | 0.56 | 6.80 |
| 3.15 | 11.29 | 1.85 | 0 | 0.03 | 1.78 | 0.28 | 0.46 | 2.90 | 0.66 | 8.98 |
| 3.25 | 14.07 | 1.35 | 0 | 0.16 | 1.31 | 0.45 | 0.52 | 2.22 | 0.52 | 8.31 |
| 3.35 | 13.41 | 0.78 | 0 | 0.64 | 0.82 | 0.79 | 0.57 | 1.84 | 0.34 | 5.95 |
| 3.45 | 9.04 | 0.35 | 0 | 1.46 | 0.51 | 1.18 | 0.59 | 3.15 | 0.42 | 3.56 |
| 3.55 | 4.17 | 0.11 | 0 | 2.85 | 0.33 | 1.58 | 0.79 | 5.29 | 0.61 | 2.45 |
| 3.65 | 1.03 | 0.06 | 0 | 4.44 | 0.22 | 1.79 | 0.93 | 5.74 | 0.86 | 2.22 |
| 3.75 | 0.17 | 0.11 | 0 | 5.95 | 0.24 | 1.84 | 0.96 | 4.06 | 0.75 | 1.83 |
| 3.85 | 0.01 | 0.25 | 0 | 5.74 | 0.43 | 1.58 | 0.89 | 1.98 | 0.47 | 1.32 |
| 3.95 | 0 | 0.45 | 0 | 5.17 | 0.67 | 1.39 | 0.78 | 0.63 | 0.20 | 0.60 |
| 4.05 | 0.01 | 0.57 | 0 | 4.29 | 0.76 | 1.38 | 0.70 | 0.21 | 0.10 | 0.30 |
| 4.15 | 0.02 | 0.56 | 0.01 | 3.25 | 0.70 | 1.35 | 0.66 | 0.13 | 0.07 | 0.28 |
| 4.25 | 0.10 | 0.52 | 0.03 | 2.32 | 0.59 | 1.28 | 0.61 | 0.19 | 0.13 | 0.49 |
| 4.35 | 0.28 | 0.43 | 0.12 | 1.15 | 0.64 | 1.21 | 0.63 | 0.49 | 0.13 | 0.83 |
| 4.45 | 0.73 | 0.34 | 0.28 | 0.49 | 0.77 | 1.31 | 0.74 | 0.89 | 0.19 | 1.40 |
| 4.55 | 1.49 | 0.23 | 0.50 | 0.45 | 0.95 | 1.54 | 0.97 | 1.20 | 0.20 | 1.83 |
| 4.65 | 2.32 | 0.22 | 0.73 | 1.00 | 1.11 | 1.76 | 1.11 | 1.28 | 0.16 | 1.93 |
| 4.75 | 2.17 | 0.26 | 0.79 | 2.04 | 1.25 | 1.85 | 1.22 | 1.13 | 0.13 | 1.59 |
| 4.85 | 1.78 | 0.42 | 0.72 | 2.95 | 1.37 | 1.64 | 1.19 | 0.77 | 0.08 | 1.23 |
| 4.95 | 0.94 | 0.70 | 0.52 | 3.25 | 1.48 | 1.21 | 0.99 | 0.45 | 0.11 | 0.74 |
| 5.05 | 0.44 | 1.03 | 0.27 | 2.92 | 1.59 | 0.72 | 0.78 | 0.22 | 0.17 | 0.53 |
| 5.15 | 0.45 | 1.23 | 0.14 | 2.40 | 1.62 | 0.42 | 0.58 | 0.18 | 0.29 | 0.67 |
| 5.25 | 0.96 | 1.43 | 0.20 | 1.67 | 1.60 | 0.39 | 0.53 | 0.39 | 0.51 | 1.28 |
| 5.35 | 2.48 | 1.49 | 0.26 | 1.02 | 1.44 | 0.65 | 0.54 | 0.94 | 0.74 | 2.07 |
| 5.45 | 4.19 | 1.49 | 0.39 | 0.55 | 1.32 | 0.97 | 0.62 | 1.82 | 0.94 | 2.95 |
| 5.55 | 6.05 | 1.43 | 0.32 | 0.34 | 1.25 | 1.16 | 0.74 | 3.09 | 1.03 | 3.58 |
| 5.65 | 6.28 | 1.33 | 0.30 | 0.56 | 1.20 | 1.14 | 0.79 | 3.78 | 1.00 | 3.49 |
| 5.75 | 4.74 | 1.10 | 0.29 | 1.12 | 1.09 | 1.10 | 0.83 | 3.65 | 0.84 | 3.03 |
| 5.85 | 2.51 | 1.01 | 0.35 | 1.83 | 0.91 | 1.15 | 0.85 | 2.58 | 0.72 | 2.59 |
| 5.95 | 1.36 | 0.89 | 0.43 | 2.38 | 0.73 | 1.23 | 0.87 | 1.32 | 0.66 | 2.13 |

At 1050 K:

| r (Å) | O–O | O–F | O–Mg | O–Zn | F–F | F–Mg | F–Zn | Mg–Mg | Mg–Zn | Zn–Zn |
| --- | --- | --- | --- | --- | --- | --- | --- | --- | --- | --- |
| 1.65 | 0 | 0 | 0 | 0.05 | 0 | 0.03 | 0 | 0 | 0 | 0 |
| 1.75 | 0 | 0 | 0 | 2.19 | 0 | 0.67 | 0.14 | 0 | 0 | 0 |
| 1.85 | 0 | 0 | 0 | 14.24 | 0 | 3.82 | 1.30 | 0 | 0 | 0 |
| 1.95 | 0 | 0 | 0 | 22.12 | 0 | 6.96 | 2.98 | 0 | 0 | 0 |
| 2.05 | 0 | 0 | 0 | 13.73 | 0 | 6.25 | 3.12 | 0 | 0 | 0 |
| 2.15 | 0 | 0 | 0 | 4.95 | 0.01 | 3.67 | 2.08 | 0 | 0 | 0 |
| 2.25 | 0 | 0 | 0 | 1.76 | 0.05 | 1.69 | 1.10 | 0 | 0 | 0 |
| 2.35 | 0 | 0.01 | 0 | 0.49 | 0.27 | 0.70 | 0.52 | 0 | 0 | 0 |
| 2.45 | 0 | 0.10 | 0 | 0.12 | 0.84 | 0.26 | 0.25 | 0 | 0 | 0.01 |
| 2.55 | 0 | 0.29 | 0 | 0.02 | 1.61 | 0.10 | 0.14 | 0 | 0 | 0 |
| 2.65 | 0.06 | 0.66 | 0 | 0.01 | 2.39 | 0.04 | 0.13 | 0 | 0 | 0.09 |
| 2.75 | 0.18 | 1.29 | 0 | 0 | 2.90 | 0.03 | 0.16 | 0.04 | 0.02 | 0.41 |
| 2.85 | 1.21 | 1.63 | 0 | 0.01 | 3.04 | 0.05 | 0.22 | 0.23 | 0.06 | 1.69 |
| 2.95 | 2.73 | 1.93 | 0 | 0.01 | 2.85 | 0.08 | 0.33 | 1.18 | 0.24 | 3.93 |
| 3.05 | 7.17 | 1.98 | 0 | 0.02 | 2.40 | 0.16 | 0.38 | 2.17 | 0.46 | 6.22 |
| 3.15 | 10.89 | 1.75 | 0 | 0.10 | 1.87 | 0.28 | 0.44 | 2.59 | 0.61 | 8.23 |
| 3.25 | 13.55 | 1.43 | 0 | 0.23 | 1.34 | 0.49 | 0.49 | 2.27 | 0.50 | 7.93 |
| 3.35 | 12.69 | 0.91 | 0 | 0.63 | 0.91 | 0.79 | 0.54 | 2.20 | 0.45 | 6.14 |
| 3.45 | 9.34 | 0.48 | 0 | 1.54 | 0.63 | 1.10 | 0.65 | 3.15 | 0.43 | 4.10 |
| 3.55 | 4.90 | 0.19 | 0 | 2.69 | 0.41 | 1.44 | 0.75 | 4.44 | 0.62 | 2.72 |
| 3.65 | 1.65 | 0.11 | 0 | 4.33 | 0.29 | 1.68 | 0.87 | 5.07 | 0.76 | 2.11 |
| 3.75 | 0.50 | 0.13 | 0 | 5.35 | 0.28 | 1.72 | 0.90 | 4.08 | 0.65 | 1.80 |
| 3.85 | 0.05 | 0.28 | 0 | 5.36 | 0.46 | 1.62 | 0.87 | 2.51 | 0.46 | 1.37 |
| 3.95 | 0.01 | 0.37 | 0 | 5.21 | 0.64 | 1.47 | 0.80 | 1.16 | 0.29 | 0.81 |
| 4.05 | 0 | 0.55 | 0.01 | 4.31 | 0.71 | 1.40 | 0.71 | 0.50 | 0.18 | 0.54 |
| 4.15 | 0 | 0.54 | 0.03 | 3.50 | 0.66 | 1.31 | 0.65 | 0.22 | 0.10 | 0.42 |
| 4.25 | 0.16 | 0.50 | 0.06 | 2.39 | 0.63 | 1.27 | 0.63 | 0.26 | 0.12 | 0.48 |
| 4.35 | 0.28 | 0.41 | 0.11 | 1.51 | 0.68 | 1.26 | 0.69 | 0.45 | 0.15 | 0.86 |
| 4.45 | 0.71 | 0.34 | 0.29 | 0.80 | 0.75 | 1.38 | 0.78 | 0.73 | 0.17 | 1.31 |
| 4.55 | 1.17 | 0.29 | 0.43 | 0.67 | 0.91 | 1.56 | 0.93 | 1.05 | 0.19 | 1.54 |
| 4.65 | 1.94 | 0.26 | 0.63 | 1.13 | 1.06 | 1.69 | 1.07 | 1.13 | 0.16 | 1.75 |
| 4.75 | 2.11 | 0.29 | 0.65 | 1.90 | 1.21 | 1.78 | 1.19 | 1.14 | 0.13 | 1.58 |
| 4.85 | 1.82 | 0.46 | 0.72 | 2.71 | 1.33 | 1.59 | 1.16 | 0.91 | 0.14 | 1.36 |
| 4.95 | 1.24 | 0.69 | 0.54 | 3.09 | 1.46 | 1.24 | 1.00 | 0.59 | 0.11 | 0.89 |
| 5.05 | 0.72 | 0.96 | 0.39 | 2.79 | 1.56 | 0.86 | 0.79 | 0.31 | 0.18 | 0.74 |
| 5.15 | 0.56 | 1.18 | 0.25 | 2.36 | 1.59 | 0.57 | 0.67 | 0.31 | 0.31 | 0.79 |
| 5.25 | 0.86 | 1.32 | 0.17 | 1.78 | 1.55 | 0.49 | 0.58 | 0.45 | 0.50 | 1.33 |
| 5.35 | 2.28 | 1.45 | 0.25 | 1.23 | 1.45 | 0.64 | 0.56 | 1.00 | 0.68 | 1.94 |
| 5.45 | 4.15 | 1.44 | 0.30 | 0.69 | 1.37 | 0.84 | 0.62 | 1.73 | 0.86 | 2.75 |
| 5.55 | 5.43 | 1.38 | 0.35 | 0.52 | 1.26 | 1.04 | 0.70 | 2.60 | 0.92 | 3.14 |
| 5.65 | 5.74 | 1.33 | 0.32 | 0.59 | 1.18 | 1.12 | 0.78 | 3.33 | 0.98 | 3.38 |
| 5.75 | 4.92 | 1.17 | 0.31 | 0.97 | 1.07 | 1.12 | 0.80 | 3.38 | 0.87 | 3.02 |
| 5.85 | 3.19 | 1.08 | 0.35 | 1.59 | 0.94 | 1.15 | 0.84 | 2.70 | 0.77 | 2.64 |
| 5.95 | 1.76 | 0.89 | 0.37 | 2.14 | 0.80 | 1.19 | 0.85 | 1.78 | 0.72 | 2.37 |

At 1300 K:

| r (Å) | O–O | O–F | O–Mg | O–Zn | F–F | F–Mg | F–Zn | Mg–Mg | Mg–Zn | Zn–Zn |
| --- | --- | --- | --- | --- | --- | --- | --- | --- | --- | --- |
| 1.65 | 0 | 0 | 0 | 0.12 | 0 | 0.05 | 0.01 | 0 | 0 | 0 |
| 1.75 | 0 | 0 | 0 | 2.88 | 0 | 0.92 | 0.30 | 0 | 0 | 0 |
| 1.85 | 0 | 0 | 0 | 14.07 | 0 | 3.91 | 1.43 | 0 | 0 | 0 |
| 1.95 | 0 | 0 | 0 | 20.17 | 0 | 6.39 | 2.78 | 0 | 0 | 0 |
| 2.05 | 0 | 0 | 0 | 13.65 | 0 | 5.68 | 2.79 | 0 | 0 | 0 |
| 2.15 | 0 | 0 | 0 | 5.89 | 0.01 | 3.62 | 1.89 | 0 | 0 | 0 |
| 2.25 | 0 | 0.01 | 0 | 2.17 | 0.10 | 1.93 | 1.18 | 0 | 0 | 0 |
| 2.35 | 0 | 0.05 | 0 | 0.68 | 0.38 | 0.96 | 0.66 | 0 | 0 | 0 |
| 2.45 | 0 | 0.16 | 0 | 0.26 | 0.89 | 0.42 | 0.38 | 0 | 0 | 0 |
| 2.55 | 0 | 0.33 | 0 | 0.14 | 1.61 | 0.20 | 0.25 | 0 | 0 | 0.05 |
| 2.65 | 0.03 | 0.74 | 0 | 0.03 | 2.29 | 0.11 | 0.19 | 0.01 | 0 | 0.15 |
| 2.75 | 0.31 | 1.20 | 0 | 0.04 | 2.66 | 0.08 | 0.22 | 0.07 | 0.03 | 0.70 |
| 2.85 | 0.94 | 1.49 | 0 | 0.01 | 2.85 | 0.09 | 0.25 | 0.31 | 0.07 | 1.78 |
| 2.95 | 3.14 | 1.73 | 0 | 0.03 | 2.75 | 0.11 | 0.27 | 0.98 | 0.23 | 3.79 |
| 3.05 | 7.07 | 1.98 | 0 | 0.05 | 2.37 | 0.21 | 0.35 | 1.79 | 0.42 | 5.88 |
| 3.15 | 10.31 | 1.70 | 0 | 0.12 | 1.88 | 0.31 | 0.43 | 2.39 | 0.49 | 7.90 |
| 3.25 | 12.34 | 1.32 | 0 | 0.35 | 1.43 | 0.51 | 0.50 | 2.55 | 0.51 | 7.33 |
| 3.35 | 12.72 | 0.96 | 0 | 0.72 | 1.04 | 0.77 | 0.52 | 2.53 | 0.46 | 6.17 |
| 3.45 | 9.06 | 0.59 | 0 | 1.63 | 0.69 | 1.04 | 0.62 | 3.13 | 0.49 | 4.45 |
| 3.55 | 5.35 | 0.34 | 0 | 2.62 | 0.48 | 1.28 | 0.68 | 4.12 | 0.60 | 3.01 |
| 3.65 | 2.76 | 0.20 | 0 | 3.93 | 0.38 | 1.51 | 0.81 | 4.57 | 0.69 | 2.25 |
| 3.75 | 0.97 | 0.22 | 0 | 4.73 | 0.37 | 1.66 | 0.91 | 4.04 | 0.61 | 1.71 |
| 3.85 | 0.25 | 0.29 | 0 | 5.07 | 0.48 | 1.66 | 0.87 | 2.70 | 0.52 | 1.39 |
| 3.95 | 0.05 | 0.39 | 0 | 5.26 | 0.61 | 1.52 | 0.79 | 1.50 | 0.35 | 0.97 |
| 4.05 | 0.02 | 0.45 | 0.01 | 4.51 | 0.65 | 1.46 | 0.73 | 0.77 | 0.21 | 0.73 |
| 4.15 | 0.02 | 0.48 | 0.02 | 3.59 | 0.68 | 1.34 | 0.72 | 0.41 | 0.13 | 0.56 |
| 4.25 | 0.19 | 0.48 | 0.07 | 2.58 | 0.68 | 1.25 | 0.67 | 0.41 | 0.13 | 0.66 |
| 4.35 | 0.41 | 0.43 | 0.13 | 1.69 | 0.67 | 1.32 | 0.70 | 0.48 | 0.12 | 0.91 |
| 4.45 | 0.72 | 0.34 | 0.25 | 1.05 | 0.76 | 1.39 | 0.78 | 0.69 | 0.16 | 1.15 |
| 4.55 | 1.20 | 0.30 | 0.38 | 0.89 | 0.89 | 1.48 | 0.90 | 0.89 | 0.16 | 1.41 |
| 4.65 | 1.71 | 0.29 | 0.58 | 1.21 | 1.01 | 1.61 | 1.02 | 1.09 | 0.17 | 1.65 |
| 4.75 | 1.77 | 0.37 | 0.65 | 1.75 | 1.15 | 1.64 | 1.11 | 1.04 | 0.16 | 1.51 |
| 4.85 | 1.69 | 0.49 | 0.69 | 2.75 | 1.29 | 1.54 | 1.11 | 0.85 | 0.16 | 1.22 |
| 4.95 | 1.37 | 0.67 | 0.54 | 2.92 | 1.39 | 1.30 | 1.01 | 0.67 | 0.16 | 1.12 |
| 5.05 | 0.93 | 0.89 | 0.41 | 2.71 | 1.50 | 0.99 | 0.88 | 0.49 | 0.22 | 0.88 |
| 5.15 | 0.76 | 1.08 | 0.31 | 2.35 | 1.56 | 0.74 | 0.73 | 0.41 | 0.32 | 0.97 |
| 5.25 | 1.16 | 1.27 | 0.25 | 1.79 | 1.53 | 0.62 | 0.63 | 0.54 | 0.43 | 1.27 |
| 5.35 | 2.14 | 1.39 | 0.29 | 1.21 | 1.48 | 0.68 | 0.61 | 0.91 | 0.59 | 1.94 |
| 5.45 | 3.45 | 1.45 | 0.30 | 0.90 | 1.40 | 0.82 | 0.61 | 1.58 | 0.73 | 2.45 |
| 5.55 | 4.68 | 1.32 | 0.30 | 0.69 | 1.31 | 0.99 | 0.68 | 2.33 | 0.89 | 2.89 |
| 5.65 | 5.58 | 1.29 | 0.31 | 0.70 | 1.20 | 1.07 | 0.73 | 2.90 | 0.88 | 3.11 |
| 5.75 | 4.63 | 1.22 | 0.34 | 1.06 | 1.08 | 1.09 | 0.79 | 3.10 | 0.88 | 3.06 |
| 5.85 | 3.63 | 1.06 | 0.33 | 1.38 | 0.96 | 1.14 | 0.82 | 2.65 | 0.87 | 2.77 |
| 5.95 | 2.45 | 0.97 | 0.37 | 1.95 | 0.83 | 1.14 | 0.85 | 2.03 | 0.75 | 2.44 |

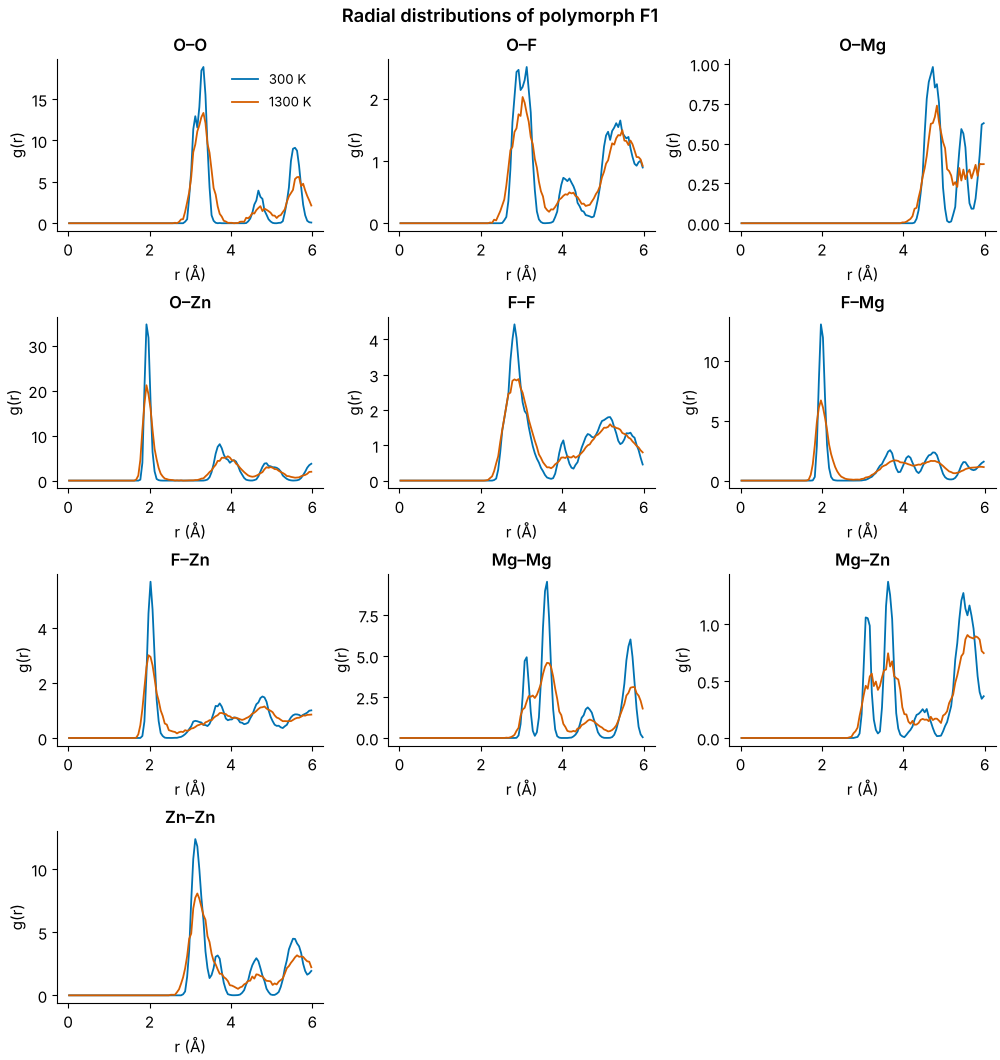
The radial distribution of each pair of elements in polymorph F1, at 300 and 1300 K.

The number of neighbours is the integral of 4πr²ρ g(r) out to the minimum after the first peak, on the finer steps. A peak under 0.8 doesn't count, and a pair is left out unless g(r), smoothed, then falls to under 1 and under 0.6 of the peak within the range gathered.

| T (K) | Pair | Peak (Å) | Height | Minimum (Å) | Of the second round the first | Of the first round the second |
| --- | --- | --- | --- | --- | --- | --- |
| 300 | O–O | 3.33 | 18.9 | 3.90 | 6.00 | 6.00 |
| 550 | O–O | 3.33 | 16.4 | 3.90 | 6.00 | 6.00 |
| 800 | O–O | 3.28 | 14.1 | 4.00 | 6.00 | 6.00 |
| 1050 | O–O | 3.28 | 14.6 | 4.10 | 6.00 | 6.00 |
| 1300 | O–O | 3.33 | 13.3 | 4.10 | 6.00 | 6.00 |
| 300 | O–F | 2.93 | 2.5 | 3.65 | 7.00 | 1.00 |
| 550 | O–F | 2.98 | 2.3 | 3.65 | 7.01 | 1.00 |
| 800 | O–F | 3.03 | 2.2 | 3.70 | 7.04 | 1.01 |
| 1050 | O–F | 3.03 | 2.0 | 3.70 | 7.06 | 1.01 |
| 1300 | O–F | 3.03 | 2.0 | 3.70 | 7.04 | 1.01 |
| 300 | O–Mg | 4.73 | 1.0 | 5.15 | 2.00 | 0.80 |
| 550 | O–Mg | 4.78 | 0.9 | 5.20 | 2.02 | 0.81 |
| 300 | O–Zn | 1.93 | 34.7 | 2.45 | 4.00 | 2.00 |
| 550 | O–Zn | 1.93 | 28.6 | 2.60 | 4.00 | 2.00 |
| 800 | O–Zn | 1.93 | 24.7 | 2.70 | 4.00 | 2.00 |
| 1050 | O–Zn | 1.98 | 23.0 | 2.85 | 4.00 | 2.00 |
| 1300 | O–Zn | 1.93 | 21.2 | 2.85 | 4.00 | 2.00 |
| 300 | F–F | 2.83 | 4.4 | 3.70 | 11.42 | 11.42 |
| 550 | F–F | 2.83 | 3.6 | 3.70 | 11.37 | 11.37 |
| 800 | F–F | 2.88 | 3.2 | 3.70 | 11.31 | 11.31 |
| 1050 | F–F | 2.88 | 3.0 | 3.70 | 11.26 | 11.26 |
| 1300 | F–F | 2.93 | 2.9 | 3.70 | 11.16 | 11.16 |
| 300 | F–Mg | 1.98 | 13.0 | 2.60 | 2.14 | 6.00 |
| 550 | F–Mg | 1.98 | 10.1 | 2.60 | 2.14 | 6.00 |
| 800 | F–Mg | 1.98 | 8.3 | 2.70 | 2.14 | 6.00 |
| 1050 | F–Mg | 1.98 | 7.3 | 2.75 | 2.14 | 6.00 |
| 1300 | F–Mg | 1.98 | 6.7 | 2.85 | 2.15 | 6.03 |
| 300 | F–Zn | 2.02 | 5.7 | 2.55 | 0.86 | 3.00 |
| 550 | F–Zn | 2.02 | 4.4 | 2.60 | 0.86 | 3.00 |
| 800 | F–Zn | 2.02 | 3.8 | 2.65 | 0.86 | 3.02 |
| 1050 | F–Zn | 1.98 | 3.3 | 2.65 | 0.86 | 3.02 |
| 1300 | F–Zn | 1.98 | 3.0 | 2.70 | 0.88 | 3.06 |
| 300 | Mg–Mg | 3.12 | 4.9 | 3.35 | 2.01 | 2.01 |
| 1050 | Mg–Mg | 3.68 | 5.1 | 4.20 | 8.43 | 8.43 |
| 1300 | Mg–Mg | 3.62 | 4.6 | 4.25 | 8.47 | 8.47 |
| 300 | Mg–Zn | 3.08 | 1.1 | 3.40 | 0.40 | 0.50 |
| 550 | Mg–Zn | 3.62 | 1.1 | 4.10 | 1.21 | 1.52 |
| 300 | Zn–Zn | 3.12 | 12.4 | 4.10 | 9.00 | 9.00 |
| 550 | Zn–Zn | 3.23 | 10.5 | 4.15 | 9.01 | 9.01 |
| 800 | Zn–Zn | 3.18 | 9.2 | 4.15 | 9.03 | 9.03 |
| 1050 | Zn–Zn | 3.23 | 8.6 | 4.20 | 9.09 | 9.09 |
| 1300 | Zn–Zn | 3.18 | 8.1 | 4.20 | 9.07 | 9.07 |

### Vibrational spectra

Each element's spectrum is the power of the Fourier transform of its velocities, in overlapping windows of 4 ps, with the frequencies corrected for the time step. For comparison the 900 harmonic modes of the same box were found at 0 K by finite displacements, up to 18.7 THz, and none is imaginary beyond 0.3i THz. The difference between the two is from expansion and anharmonic motion.

The spectrum of O in 1/THz, smoothed by a Gaussian of σ = 0.15 THz, up to 21.4 THz and without the empty rows:

| THz | Harmonic | 300 K | 550 K | 800 K | 1050 K | 1300 K |
| --- | --- | --- | --- | --- | --- | --- |
| 0.12 | 0.004 | 0.000 | 0.000 | 0.000 | 0.000 | 0.000 |
| 0.88 | 0.000 | 0.000 | 0.000 | 0.000 | 0.000 | 0.001 |
| 1.12 | 0.000 | 0.001 | 0.001 | 0.001 | 0.002 | 0.003 |
| 1.38 | 0.002 | 0.004 | 0.003 | 0.005 | 0.005 | 0.008 |
| 1.62 | 0.009 | 0.007 | 0.007 | 0.009 | 0.008 | 0.011 |
| 1.88 | 0.010 | 0.008 | 0.012 | 0.013 | 0.011 | 0.013 |
| 2.12 | 0.017 | 0.010 | 0.015 | 0.018 | 0.015 | 0.016 |
| 2.38 | 0.015 | 0.012 | 0.017 | 0.020 | 0.018 | 0.021 |
| 2.62 | 0.020 | 0.024 | 0.023 | 0.023 | 0.021 | 0.024 |
| 2.88 | 0.035 | 0.034 | 0.026 | 0.023 | 0.021 | 0.021 |
| 3.12 | 0.021 | 0.028 | 0.024 | 0.020 | 0.021 | 0.020 |
| 3.38 | 0.024 | 0.023 | 0.028 | 0.023 | 0.023 | 0.022 |
| 3.62 | 0.026 | 0.023 | 0.028 | 0.026 | 0.025 | 0.023 |
| 3.88 | 0.024 | 0.024 | 0.023 | 0.025 | 0.024 | 0.021 |
| 4.12 | 0.026 | 0.024 | 0.019 | 0.022 | 0.020 | 0.019 |
| 4.38 | 0.019 | 0.019 | 0.017 | 0.019 | 0.018 | 0.017 |
| 4.62 | 0.016 | 0.015 | 0.016 | 0.016 | 0.016 | 0.016 |
| 4.88 | 0.013 | 0.014 | 0.015 | 0.014 | 0.015 | 0.016 |
| 5.12 | 0.014 | 0.013 | 0.014 | 0.012 | 0.014 | 0.016 |
| 5.38 | 0.013 | 0.010 | 0.011 | 0.012 | 0.013 | 0.015 |
| 5.62 | 0.009 | 0.009 | 0.010 | 0.011 | 0.012 | 0.014 |
| 5.88 | 0.008 | 0.009 | 0.010 | 0.010 | 0.012 | 0.014 |
| 6.12 | 0.008 | 0.010 | 0.010 | 0.010 | 0.012 | 0.014 |
| 6.38 | 0.009 | 0.009 | 0.010 | 0.010 | 0.011 | 0.014 |
| 6.62 | 0.006 | 0.008 | 0.010 | 0.011 | 0.011 | 0.014 |
| 6.88 | 0.007 | 0.009 | 0.010 | 0.011 | 0.012 | 0.013 |
| 7.12 | 0.010 | 0.009 | 0.010 | 0.011 | 0.012 | 0.014 |
| 7.38 | 0.007 | 0.009 | 0.011 | 0.012 | 0.012 | 0.015 |
| 7.62 | 0.007 | 0.011 | 0.011 | 0.012 | 0.012 | 0.015 |
| 7.88 | 0.013 | 0.012 | 0.011 | 0.011 | 0.013 | 0.015 |
| 8.12 | 0.010 | 0.009 | 0.009 | 0.010 | 0.012 | 0.015 |
| 8.38 | 0.006 | 0.007 | 0.008 | 0.010 | 0.012 | 0.015 |
| 8.62 | 0.005 | 0.006 | 0.008 | 0.010 | 0.012 | 0.015 |
| 8.88 | 0.007 | 0.006 | 0.008 | 0.010 | 0.012 | 0.017 |
| 9.12 | 0.003 | 0.005 | 0.008 | 0.011 | 0.014 | 0.018 |
| 9.38 | 0.002 | 0.005 | 0.009 | 0.011 | 0.015 | 0.019 |
| 9.62 | 0.003 | 0.006 | 0.009 | 0.012 | 0.017 | 0.021 |
| 9.88 | 0.004 | 0.006 | 0.010 | 0.013 | 0.018 | 0.022 |
| 10.12 | 0.004 | 0.007 | 0.011 | 0.014 | 0.019 | 0.024 |
| 10.38 | 0.004 | 0.008 | 0.012 | 0.016 | 0.020 | 0.026 |
| 10.62 | 0.005 | 0.009 | 0.014 | 0.018 | 0.021 | 0.027 |
| 10.88 | 0.004 | 0.010 | 0.015 | 0.020 | 0.023 | 0.030 |
| 11.12 | 0.007 | 0.011 | 0.017 | 0.021 | 0.024 | 0.031 |
| 11.38 | 0.006 | 0.012 | 0.018 | 0.024 | 0.027 | 0.033 |
| 11.62 | 0.009 | 0.014 | 0.020 | 0.027 | 0.032 | 0.038 |
| 11.88 | 0.013 | 0.015 | 0.023 | 0.029 | 0.037 | 0.044 |
| 12.12 | 0.011 | 0.018 | 0.026 | 0.032 | 0.040 | 0.047 |
| 12.38 | 0.013 | 0.022 | 0.027 | 0.037 | 0.044 | 0.052 |
| 12.62 | 0.016 | 0.026 | 0.031 | 0.041 | 0.052 | 0.062 |
| 12.88 | 0.026 | 0.031 | 0.035 | 0.047 | 0.062 | 0.070 |
| 13.12 | 0.038 | 0.033 | 0.039 | 0.054 | 0.074 | 0.079 |
| 13.38 | 0.043 | 0.033 | 0.045 | 0.062 | 0.087 | 0.096 |
| 13.62 | 0.038 | 0.039 | 0.056 | 0.076 | 0.099 | 0.110 |
| 13.88 | 0.029 | 0.046 | 0.073 | 0.097 | 0.125 | 0.121 |
| 14.12 | 0.041 | 0.057 | 0.105 | 0.127 | 0.149 | 0.133 |
| 14.38 | 0.040 | 0.096 | 0.156 | 0.155 | 0.153 | 0.135 |
| 14.62 | 0.037 | 0.191 | 0.203 | 0.163 | 0.154 | 0.135 |
| 14.88 | 0.113 | 0.272 | 0.205 | 0.167 | 0.154 | 0.144 |
| 15.12 | 0.308 | 0.244 | 0.185 | 0.166 | 0.157 | 0.154 |
| 15.38 | 0.287 | 0.201 | 0.183 | 0.164 | 0.156 | 0.154 |
| 15.62 | 0.181 | 0.213 | 0.191 | 0.173 | 0.150 | 0.148 |
| 15.88 | 0.250 | 0.198 | 0.177 | 0.175 | 0.146 | 0.146 |
| 16.12 | 0.234 | 0.171 | 0.162 | 0.167 | 0.145 | 0.146 |
| 16.38 | 0.140 | 0.177 | 0.152 | 0.156 | 0.150 | 0.143 |
| 16.62 | 0.224 | 0.156 | 0.140 | 0.155 | 0.153 | 0.132 |
| 16.88 | 0.238 | 0.125 | 0.142 | 0.156 | 0.144 | 0.122 |
| 17.12 | 0.102 | 0.154 | 0.146 | 0.154 | 0.140 | 0.124 |
| 17.38 | 0.073 | 0.184 | 0.148 | 0.151 | 0.130 | 0.110 |
| 17.62 | 0.247 | 0.160 | 0.167 | 0.147 | 0.113 | 0.084 |
| 17.88 | 0.147 | 0.147 | 0.175 | 0.120 | 0.088 | 0.063 |
| 18.12 | 0.168 | 0.161 | 0.131 | 0.076 | 0.058 | 0.050 |
| 18.38 | 0.217 | 0.130 | 0.071 | 0.045 | 0.040 | 0.041 |
| 18.62 | 0.213 | 0.062 | 0.037 | 0.030 | 0.031 | 0.033 |
| 18.88 | 0.039 | 0.023 | 0.022 | 0.023 | 0.025 | 0.027 |
| 19.12 | 0.001 | 0.012 | 0.016 | 0.019 | 0.021 | 0.023 |
| 19.38 | 0.000 | 0.008 | 0.013 | 0.016 | 0.017 | 0.020 |
| 19.62 | 0.000 | 0.006 | 0.011 | 0.014 | 0.015 | 0.018 |
| 19.88 | 0.000 | 0.005 | 0.009 | 0.012 | 0.014 | 0.017 |
| 20.12 | 0.000 | 0.005 | 0.008 | 0.011 | 0.012 | 0.015 |
| 20.38 | 0.000 | 0.004 | 0.007 | 0.010 | 0.011 | 0.014 |
| 20.62 | 0.000 | 0.004 | 0.007 | 0.008 | 0.010 | 0.013 |
| 20.88 | 0.000 | 0.004 | 0.006 | 0.008 | 0.009 | 0.011 |
| 21.12 | 0.000 | 0.003 | 0.005 | 0.007 | 0.009 | 0.010 |
| 21.38 | 0.000 | 0.003 | 0.005 | 0.007 | 0.008 | 0.009 |

The spectrum of F in 1/THz, smoothed by a Gaussian of σ = 0.15 THz, up to 21.4 THz and without the empty rows:

| THz | Harmonic | 300 K | 550 K | 800 K | 1050 K | 1300 K |
| --- | --- | --- | --- | --- | --- | --- |
| 0.12 | 0.005 | 0.000 | 0.000 | 0.000 | 0.000 | 0.000 |
| 0.62 | 0.000 | 0.000 | 0.000 | 0.000 | 0.000 | 0.001 |
| 0.88 | 0.000 | 0.000 | 0.000 | 0.001 | 0.001 | 0.002 |
| 1.12 | 0.000 | 0.001 | 0.001 | 0.002 | 0.003 | 0.005 |
| 1.38 | 0.003 | 0.006 | 0.003 | 0.006 | 0.005 | 0.009 |
| 1.62 | 0.008 | 0.008 | 0.006 | 0.008 | 0.008 | 0.011 |
| 1.88 | 0.007 | 0.006 | 0.008 | 0.009 | 0.010 | 0.013 |
| 2.12 | 0.009 | 0.006 | 0.012 | 0.012 | 0.014 | 0.016 |
| 2.38 | 0.011 | 0.008 | 0.015 | 0.016 | 0.017 | 0.022 |
| 2.62 | 0.012 | 0.015 | 0.017 | 0.020 | 0.021 | 0.029 |
| 2.88 | 0.025 | 0.025 | 0.023 | 0.025 | 0.029 | 0.037 |
| 3.12 | 0.023 | 0.029 | 0.030 | 0.032 | 0.038 | 0.043 |
| 3.38 | 0.033 | 0.032 | 0.039 | 0.042 | 0.046 | 0.049 |
| 3.62 | 0.041 | 0.037 | 0.046 | 0.052 | 0.055 | 0.060 |
| 3.88 | 0.045 | 0.053 | 0.055 | 0.065 | 0.066 | 0.072 |
| 4.12 | 0.065 | 0.079 | 0.071 | 0.086 | 0.083 | 0.087 |
| 4.38 | 0.096 | 0.100 | 0.091 | 0.099 | 0.093 | 0.095 |
| 4.62 | 0.099 | 0.095 | 0.090 | 0.089 | 0.089 | 0.094 |
| 4.88 | 0.068 | 0.077 | 0.077 | 0.078 | 0.086 | 0.092 |
| 5.12 | 0.067 | 0.070 | 0.080 | 0.080 | 0.089 | 0.093 |
| 5.38 | 0.077 | 0.079 | 0.088 | 0.089 | 0.094 | 0.100 |
| 5.62 | 0.091 | 0.095 | 0.094 | 0.097 | 0.103 | 0.112 |
| 5.88 | 0.090 | 0.105 | 0.105 | 0.104 | 0.111 | 0.113 |
| 6.12 | 0.102 | 0.107 | 0.112 | 0.103 | 0.110 | 0.106 |
| 6.38 | 0.103 | 0.096 | 0.103 | 0.095 | 0.101 | 0.104 |
| 6.62 | 0.071 | 0.084 | 0.095 | 0.092 | 0.096 | 0.104 |
| 6.88 | 0.073 | 0.086 | 0.094 | 0.093 | 0.098 | 0.104 |
| 7.12 | 0.093 | 0.093 | 0.095 | 0.099 | 0.102 | 0.103 |
| 7.38 | 0.096 | 0.097 | 0.098 | 0.107 | 0.104 | 0.102 |
| 7.62 | 0.095 | 0.098 | 0.102 | 0.108 | 0.100 | 0.098 |
| 7.88 | 0.100 | 0.094 | 0.103 | 0.103 | 0.096 | 0.092 |
| 8.12 | 0.090 | 0.088 | 0.102 | 0.096 | 0.093 | 0.087 |
| 8.38 | 0.078 | 0.089 | 0.094 | 0.092 | 0.089 | 0.083 |
| 8.62 | 0.099 | 0.090 | 0.087 | 0.089 | 0.085 | 0.082 |
| 8.88 | 0.117 | 0.085 | 0.085 | 0.084 | 0.084 | 0.081 |
| 9.12 | 0.069 | 0.081 | 0.086 | 0.084 | 0.083 | 0.080 |
| 9.38 | 0.062 | 0.087 | 0.087 | 0.086 | 0.082 | 0.080 |
| 9.62 | 0.087 | 0.095 | 0.089 | 0.085 | 0.080 | 0.079 |
| 9.88 | 0.103 | 0.097 | 0.085 | 0.080 | 0.079 | 0.077 |
| 10.12 | 0.118 | 0.090 | 0.078 | 0.077 | 0.080 | 0.075 |
| 10.38 | 0.100 | 0.075 | 0.074 | 0.077 | 0.079 | 0.074 |
| 10.62 | 0.062 | 0.068 | 0.076 | 0.077 | 0.078 | 0.073 |
| 10.88 | 0.053 | 0.073 | 0.076 | 0.076 | 0.076 | 0.069 |
| 11.12 | 0.070 | 0.077 | 0.076 | 0.076 | 0.071 | 0.065 |
| 11.38 | 0.069 | 0.075 | 0.075 | 0.075 | 0.068 | 0.064 |
| 11.62 | 0.057 | 0.077 | 0.074 | 0.074 | 0.066 | 0.062 |
| 11.88 | 0.074 | 0.082 | 0.073 | 0.069 | 0.064 | 0.058 |
| 12.12 | 0.086 | 0.081 | 0.070 | 0.062 | 0.063 | 0.055 |
| 12.38 | 0.096 | 0.074 | 0.068 | 0.060 | 0.060 | 0.054 |
| 12.62 | 0.084 | 0.070 | 0.064 | 0.058 | 0.055 | 0.051 |
| 12.88 | 0.066 | 0.070 | 0.059 | 0.055 | 0.051 | 0.048 |
| 13.12 | 0.075 | 0.062 | 0.053 | 0.051 | 0.049 | 0.046 |
| 13.38 | 0.076 | 0.050 | 0.049 | 0.046 | 0.047 | 0.045 |
| 13.62 | 0.062 | 0.045 | 0.047 | 0.044 | 0.044 | 0.044 |
| 13.88 | 0.039 | 0.045 | 0.045 | 0.045 | 0.042 | 0.041 |
| 14.12 | 0.041 | 0.042 | 0.042 | 0.045 | 0.041 | 0.038 |
| 14.38 | 0.045 | 0.043 | 0.043 | 0.040 | 0.038 | 0.035 |
| 14.62 | 0.036 | 0.048 | 0.043 | 0.036 | 0.034 | 0.032 |
| 14.88 | 0.038 | 0.051 | 0.039 | 0.034 | 0.031 | 0.030 |
| 15.12 | 0.055 | 0.044 | 0.035 | 0.030 | 0.028 | 0.028 |
| 15.38 | 0.075 | 0.035 | 0.030 | 0.027 | 0.026 | 0.026 |
| 15.62 | 0.039 | 0.030 | 0.028 | 0.025 | 0.025 | 0.024 |
| 15.88 | 0.029 | 0.027 | 0.025 | 0.023 | 0.024 | 0.022 |
| 16.12 | 0.021 | 0.025 | 0.023 | 0.021 | 0.021 | 0.019 |
| 16.38 | 0.026 | 0.022 | 0.021 | 0.018 | 0.018 | 0.017 |
| 16.62 | 0.026 | 0.018 | 0.018 | 0.016 | 0.017 | 0.016 |
| 16.88 | 0.021 | 0.015 | 0.015 | 0.015 | 0.015 | 0.014 |
| 17.12 | 0.010 | 0.013 | 0.012 | 0.013 | 0.012 | 0.013 |
| 17.38 | 0.009 | 0.011 | 0.011 | 0.011 | 0.010 | 0.011 |
| 17.62 | 0.009 | 0.009 | 0.010 | 0.010 | 0.009 | 0.010 |
| 17.88 | 0.006 | 0.007 | 0.008 | 0.009 | 0.009 | 0.009 |
| 18.12 | 0.007 | 0.006 | 0.007 | 0.008 | 0.008 | 0.008 |
| 18.38 | 0.002 | 0.004 | 0.006 | 0.006 | 0.007 | 0.007 |
| 18.62 | 0.001 | 0.004 | 0.005 | 0.006 | 0.006 | 0.007 |
| 18.88 | 0.000 | 0.003 | 0.004 | 0.005 | 0.006 | 0.006 |
| 19.12 | 0.000 | 0.002 | 0.004 | 0.005 | 0.005 | 0.006 |
| 19.38 | 0.000 | 0.002 | 0.003 | 0.004 | 0.005 | 0.005 |
| 19.62 | 0.000 | 0.002 | 0.003 | 0.004 | 0.004 | 0.005 |
| 19.88 | 0.000 | 0.002 | 0.003 | 0.004 | 0.004 | 0.004 |
| 20.12 | 0.000 | 0.002 | 0.002 | 0.003 | 0.004 | 0.004 |
| 20.38 | 0.000 | 0.002 | 0.002 | 0.003 | 0.003 | 0.004 |
| 20.62 | 0.000 | 0.001 | 0.002 | 0.003 | 0.003 | 0.003 |
| 20.88 | 0.000 | 0.001 | 0.002 | 0.002 | 0.003 | 0.003 |
| 21.12 | 0.000 | 0.001 | 0.002 | 0.002 | 0.003 | 0.003 |
| 21.38 | 0.000 | 0.001 | 0.002 | 0.002 | 0.002 | 0.003 |

The spectrum of Mg in 1/THz, smoothed by a Gaussian of σ = 0.15 THz, up to 21.4 THz and without the empty rows:

| THz | Harmonic | 300 K | 550 K | 800 K | 1050 K | 1300 K |
| --- | --- | --- | --- | --- | --- | --- |
| 0.12 | 0.006 | 0.000 | 0.000 | 0.000 | 0.000 | 0.000 |
| 0.62 | 0.000 | 0.000 | 0.000 | 0.000 | 0.000 | 0.001 |
| 0.88 | 0.000 | 0.000 | 0.000 | 0.001 | 0.001 | 0.002 |
| 1.12 | 0.000 | 0.001 | 0.001 | 0.002 | 0.003 | 0.006 |
| 1.38 | 0.003 | 0.006 | 0.003 | 0.006 | 0.006 | 0.010 |
| 1.62 | 0.008 | 0.008 | 0.006 | 0.008 | 0.007 | 0.011 |
| 1.88 | 0.006 | 0.005 | 0.006 | 0.007 | 0.008 | 0.011 |
| 2.12 | 0.004 | 0.005 | 0.010 | 0.010 | 0.012 | 0.015 |
| 2.38 | 0.011 | 0.007 | 0.014 | 0.015 | 0.017 | 0.021 |
| 2.62 | 0.010 | 0.013 | 0.017 | 0.020 | 0.021 | 0.029 |
| 2.88 | 0.020 | 0.023 | 0.023 | 0.026 | 0.031 | 0.039 |
| 3.12 | 0.022 | 0.030 | 0.033 | 0.036 | 0.044 | 0.047 |
| 3.38 | 0.039 | 0.033 | 0.042 | 0.047 | 0.052 | 0.055 |
| 3.62 | 0.039 | 0.039 | 0.049 | 0.056 | 0.058 | 0.062 |
| 3.88 | 0.052 | 0.054 | 0.057 | 0.064 | 0.065 | 0.065 |
| 4.12 | 0.058 | 0.066 | 0.063 | 0.068 | 0.069 | 0.069 |
| 4.38 | 0.063 | 0.071 | 0.065 | 0.067 | 0.068 | 0.072 |
| 4.62 | 0.065 | 0.065 | 0.061 | 0.063 | 0.067 | 0.075 |
| 4.88 | 0.051 | 0.058 | 0.061 | 0.064 | 0.067 | 0.072 |
| 5.12 | 0.060 | 0.055 | 0.066 | 0.063 | 0.061 | 0.066 |
| 5.38 | 0.056 | 0.051 | 0.058 | 0.056 | 0.055 | 0.064 |
| 5.62 | 0.043 | 0.048 | 0.048 | 0.052 | 0.056 | 0.068 |
| 5.88 | 0.034 | 0.049 | 0.049 | 0.055 | 0.062 | 0.072 |
| 6.12 | 0.043 | 0.055 | 0.058 | 0.060 | 0.068 | 0.074 |
| 6.38 | 0.056 | 0.058 | 0.064 | 0.067 | 0.072 | 0.080 |
| 6.62 | 0.053 | 0.059 | 0.067 | 0.073 | 0.079 | 0.089 |
| 6.88 | 0.060 | 0.066 | 0.077 | 0.083 | 0.092 | 0.098 |
| 7.12 | 0.071 | 0.085 | 0.095 | 0.103 | 0.105 | 0.103 |
| 7.38 | 0.102 | 0.106 | 0.113 | 0.113 | 0.105 | 0.100 |
| 7.62 | 0.118 | 0.113 | 0.113 | 0.104 | 0.094 | 0.089 |
| 7.88 | 0.118 | 0.101 | 0.096 | 0.087 | 0.081 | 0.078 |
| 8.12 | 0.092 | 0.080 | 0.077 | 0.072 | 0.074 | 0.075 |
| 8.38 | 0.061 | 0.065 | 0.066 | 0.065 | 0.069 | 0.074 |
| 8.62 | 0.050 | 0.062 | 0.063 | 0.065 | 0.068 | 0.072 |
| 8.88 | 0.061 | 0.061 | 0.060 | 0.065 | 0.071 | 0.069 |
| 9.12 | 0.059 | 0.054 | 0.060 | 0.067 | 0.074 | 0.070 |
| 9.38 | 0.040 | 0.054 | 0.062 | 0.069 | 0.074 | 0.074 |
| 9.62 | 0.044 | 0.058 | 0.062 | 0.069 | 0.077 | 0.080 |
| 9.88 | 0.050 | 0.060 | 0.064 | 0.071 | 0.083 | 0.083 |
| 10.12 | 0.058 | 0.067 | 0.072 | 0.078 | 0.088 | 0.082 |
| 10.38 | 0.058 | 0.079 | 0.085 | 0.087 | 0.090 | 0.081 |
| 10.62 | 0.067 | 0.087 | 0.094 | 0.092 | 0.092 | 0.082 |
| 10.88 | 0.088 | 0.088 | 0.099 | 0.097 | 0.092 | 0.079 |
| 11.12 | 0.094 | 0.095 | 0.107 | 0.101 | 0.089 | 0.076 |
| 11.38 | 0.082 | 0.109 | 0.111 | 0.101 | 0.085 | 0.076 |
| 11.62 | 0.096 | 0.120 | 0.108 | 0.096 | 0.082 | 0.074 |
| 11.88 | 0.117 | 0.123 | 0.102 | 0.086 | 0.077 | 0.069 |
| 12.12 | 0.144 | 0.111 | 0.094 | 0.078 | 0.074 | 0.068 |
| 12.38 | 0.143 | 0.091 | 0.088 | 0.077 | 0.070 | 0.066 |
| 12.62 | 0.117 | 0.086 | 0.085 | 0.078 | 0.065 | 0.062 |
| 12.88 | 0.079 | 0.090 | 0.082 | 0.077 | 0.064 | 0.059 |
| 13.12 | 0.096 | 0.085 | 0.078 | 0.072 | 0.066 | 0.058 |
| 13.38 | 0.100 | 0.079 | 0.074 | 0.067 | 0.066 | 0.058 |
| 13.62 | 0.095 | 0.083 | 0.071 | 0.066 | 0.060 | 0.056 |
| 13.88 | 0.086 | 0.089 | 0.064 | 0.062 | 0.054 | 0.053 |
| 14.12 | 0.092 | 0.083 | 0.058 | 0.055 | 0.051 | 0.050 |
| 14.38 | 0.106 | 0.070 | 0.053 | 0.049 | 0.048 | 0.046 |
| 14.62 | 0.085 | 0.058 | 0.047 | 0.045 | 0.043 | 0.043 |
| 14.88 | 0.051 | 0.049 | 0.043 | 0.042 | 0.040 | 0.042 |
| 15.12 | 0.050 | 0.040 | 0.040 | 0.039 | 0.038 | 0.041 |
| 15.38 | 0.063 | 0.034 | 0.037 | 0.038 | 0.037 | 0.038 |
| 15.62 | 0.033 | 0.033 | 0.037 | 0.036 | 0.036 | 0.035 |
| 15.88 | 0.024 | 0.035 | 0.036 | 0.035 | 0.035 | 0.031 |
| 16.12 | 0.026 | 0.037 | 0.035 | 0.032 | 0.032 | 0.028 |
| 16.38 | 0.035 | 0.036 | 0.032 | 0.028 | 0.028 | 0.026 |
| 16.62 | 0.045 | 0.031 | 0.029 | 0.025 | 0.025 | 0.024 |
| 16.88 | 0.044 | 0.026 | 0.024 | 0.024 | 0.023 | 0.022 |
| 17.12 | 0.015 | 0.023 | 0.021 | 0.021 | 0.020 | 0.020 |
| 17.38 | 0.023 | 0.020 | 0.018 | 0.018 | 0.017 | 0.017 |
| 17.62 | 0.023 | 0.016 | 0.016 | 0.016 | 0.015 | 0.015 |
| 17.88 | 0.013 | 0.013 | 0.013 | 0.014 | 0.014 | 0.014 |
| 18.12 | 0.015 | 0.010 | 0.011 | 0.012 | 0.013 | 0.013 |
| 18.38 | 0.003 | 0.007 | 0.009 | 0.011 | 0.012 | 0.012 |
| 18.62 | 0.001 | 0.006 | 0.008 | 0.010 | 0.011 | 0.011 |
| 18.88 | 0.000 | 0.005 | 0.007 | 0.009 | 0.010 | 0.009 |
| 19.12 | 0.000 | 0.004 | 0.006 | 0.008 | 0.008 | 0.008 |
| 19.38 | 0.000 | 0.004 | 0.006 | 0.008 | 0.008 | 0.007 |
| 19.62 | 0.000 | 0.004 | 0.006 | 0.007 | 0.007 | 0.007 |
| 19.88 | 0.000 | 0.004 | 0.005 | 0.006 | 0.006 | 0.006 |
| 20.12 | 0.000 | 0.003 | 0.004 | 0.005 | 0.006 | 0.006 |
| 20.38 | 0.000 | 0.003 | 0.004 | 0.005 | 0.005 | 0.006 |
| 20.62 | 0.000 | 0.003 | 0.003 | 0.004 | 0.005 | 0.005 |
| 20.88 | 0.000 | 0.002 | 0.003 | 0.004 | 0.004 | 0.005 |
| 21.12 | 0.000 | 0.002 | 0.003 | 0.004 | 0.004 | 0.004 |
| 21.38 | 0.000 | 0.002 | 0.003 | 0.003 | 0.004 | 0.004 |

The spectrum of Zn in 1/THz, smoothed by a Gaussian of σ = 0.15 THz, up to 21.4 THz and without the empty rows:

| THz | Harmonic | 300 K | 550 K | 800 K | 1050 K | 1300 K |
| --- | --- | --- | --- | --- | --- | --- |
| 0.12 | 0.016 | 0.000 | 0.000 | 0.000 | 0.000 | 0.000 |
| 0.38 | 0.001 | 0.000 | 0.000 | 0.000 | 0.001 | 0.001 |
| 0.62 | 0.000 | 0.000 | 0.000 | 0.001 | 0.002 | 0.002 |
| 0.88 | 0.000 | 0.001 | 0.001 | 0.003 | 0.004 | 0.007 |
| 1.12 | 0.000 | 0.006 | 0.004 | 0.011 | 0.013 | 0.022 |
| 1.38 | 0.011 | 0.026 | 0.020 | 0.036 | 0.034 | 0.054 |
| 1.62 | 0.054 | 0.046 | 0.047 | 0.064 | 0.065 | 0.087 |
| 1.88 | 0.060 | 0.060 | 0.081 | 0.102 | 0.097 | 0.110 |
| 2.12 | 0.126 | 0.072 | 0.110 | 0.135 | 0.123 | 0.135 |
| 2.38 | 0.096 | 0.082 | 0.122 | 0.145 | 0.146 | 0.167 |
| 2.62 | 0.115 | 0.161 | 0.161 | 0.171 | 0.166 | 0.189 |
| 2.88 | 0.235 | 0.234 | 0.186 | 0.177 | 0.170 | 0.183 |
| 3.12 | 0.148 | 0.198 | 0.173 | 0.161 | 0.174 | 0.174 |
| 3.38 | 0.156 | 0.166 | 0.194 | 0.185 | 0.189 | 0.179 |
| 3.62 | 0.177 | 0.162 | 0.204 | 0.202 | 0.199 | 0.180 |
| 3.88 | 0.171 | 0.171 | 0.179 | 0.187 | 0.186 | 0.170 |
| 4.12 | 0.175 | 0.177 | 0.151 | 0.165 | 0.160 | 0.151 |
| 4.38 | 0.140 | 0.150 | 0.138 | 0.145 | 0.151 | 0.140 |
| 4.62 | 0.128 | 0.133 | 0.137 | 0.137 | 0.152 | 0.139 |
| 4.88 | 0.125 | 0.144 | 0.134 | 0.129 | 0.140 | 0.138 |
| 5.12 | 0.138 | 0.139 | 0.135 | 0.121 | 0.132 | 0.136 |
| 5.38 | 0.125 | 0.121 | 0.129 | 0.125 | 0.129 | 0.129 |
| 5.62 | 0.123 | 0.123 | 0.125 | 0.119 | 0.117 | 0.115 |
| 5.88 | 0.116 | 0.123 | 0.116 | 0.105 | 0.102 | 0.097 |
| 6.12 | 0.099 | 0.110 | 0.098 | 0.091 | 0.092 | 0.090 |
| 6.38 | 0.089 | 0.091 | 0.086 | 0.083 | 0.084 | 0.089 |
| 6.62 | 0.073 | 0.080 | 0.085 | 0.082 | 0.079 | 0.083 |
| 6.88 | 0.079 | 0.079 | 0.081 | 0.077 | 0.079 | 0.078 |
| 7.12 | 0.090 | 0.073 | 0.077 | 0.073 | 0.083 | 0.080 |
| 7.38 | 0.064 | 0.073 | 0.086 | 0.080 | 0.086 | 0.082 |
| 7.62 | 0.068 | 0.096 | 0.095 | 0.090 | 0.082 | 0.076 |
| 7.88 | 0.127 | 0.111 | 0.094 | 0.088 | 0.074 | 0.066 |
| 8.12 | 0.121 | 0.091 | 0.085 | 0.075 | 0.064 | 0.054 |
| 8.38 | 0.071 | 0.068 | 0.067 | 0.058 | 0.051 | 0.043 |
| 8.62 | 0.064 | 0.057 | 0.052 | 0.043 | 0.038 | 0.036 |
| 8.88 | 0.074 | 0.046 | 0.041 | 0.034 | 0.031 | 0.031 |
| 9.12 | 0.042 | 0.036 | 0.032 | 0.028 | 0.027 | 0.026 |
| 9.38 | 0.024 | 0.033 | 0.028 | 0.025 | 0.024 | 0.023 |
| 9.62 | 0.028 | 0.030 | 0.025 | 0.022 | 0.020 | 0.021 |
| 9.88 | 0.038 | 0.023 | 0.021 | 0.019 | 0.019 | 0.019 |
| 10.12 | 0.032 | 0.018 | 0.018 | 0.017 | 0.018 | 0.017 |
| 10.38 | 0.014 | 0.015 | 0.016 | 0.016 | 0.017 | 0.015 |
| 10.62 | 0.012 | 0.014 | 0.014 | 0.015 | 0.016 | 0.014 |
| 10.88 | 0.012 | 0.013 | 0.013 | 0.014 | 0.014 | 0.013 |
| 11.12 | 0.012 | 0.012 | 0.012 | 0.013 | 0.013 | 0.013 |
| 11.38 | 0.010 | 0.012 | 0.012 | 0.013 | 0.013 | 0.013 |
| 11.62 | 0.011 | 0.012 | 0.012 | 0.013 | 0.013 | 0.013 |
| 11.88 | 0.013 | 0.012 | 0.012 | 0.012 | 0.012 | 0.012 |
| 12.12 | 0.012 | 0.013 | 0.012 | 0.011 | 0.012 | 0.011 |
| 12.38 | 0.012 | 0.012 | 0.011 | 0.011 | 0.011 | 0.011 |
| 12.62 | 0.012 | 0.012 | 0.010 | 0.011 | 0.011 | 0.011 |
| 12.88 | 0.013 | 0.011 | 0.009 | 0.010 | 0.011 | 0.011 |
| 13.12 | 0.013 | 0.009 | 0.009 | 0.010 | 0.011 | 0.011 |
| 13.38 | 0.012 | 0.007 | 0.008 | 0.010 | 0.011 | 0.011 |
| 13.62 | 0.008 | 0.007 | 0.008 | 0.010 | 0.011 | 0.012 |
| 13.88 | 0.004 | 0.006 | 0.008 | 0.011 | 0.013 | 0.012 |
| 14.12 | 0.005 | 0.007 | 0.010 | 0.012 | 0.014 | 0.012 |
| 14.38 | 0.004 | 0.009 | 0.013 | 0.013 | 0.014 | 0.012 |
| 14.62 | 0.004 | 0.016 | 0.017 | 0.014 | 0.013 | 0.011 |
| 14.88 | 0.009 | 0.022 | 0.017 | 0.014 | 0.012 | 0.011 |
| 15.12 | 0.024 | 0.020 | 0.015 | 0.013 | 0.012 | 0.010 |
| 15.38 | 0.023 | 0.016 | 0.013 | 0.011 | 0.011 | 0.010 |
| 15.62 | 0.015 | 0.016 | 0.012 | 0.010 | 0.010 | 0.009 |
| 15.88 | 0.018 | 0.013 | 0.010 | 0.010 | 0.009 | 0.009 |
| 16.12 | 0.013 | 0.009 | 0.008 | 0.009 | 0.009 | 0.009 |
| 16.38 | 0.006 | 0.008 | 0.008 | 0.009 | 0.009 | 0.009 |
| 16.62 | 0.008 | 0.007 | 0.007 | 0.009 | 0.009 | 0.008 |
| 16.88 | 0.010 | 0.006 | 0.008 | 0.009 | 0.009 | 0.008 |
| 17.12 | 0.005 | 0.008 | 0.008 | 0.009 | 0.008 | 0.008 |
| 17.38 | 0.003 | 0.010 | 0.009 | 0.008 | 0.007 | 0.007 |
| 17.62 | 0.011 | 0.009 | 0.009 | 0.008 | 0.007 | 0.006 |
| 17.88 | 0.008 | 0.009 | 0.008 | 0.006 | 0.005 | 0.005 |
| 18.12 | 0.011 | 0.008 | 0.006 | 0.005 | 0.004 | 0.004 |
| 18.38 | 0.009 | 0.006 | 0.004 | 0.003 | 0.004 | 0.004 |
| 18.62 | 0.008 | 0.003 | 0.003 | 0.003 | 0.003 | 0.003 |
| 18.88 | 0.001 | 0.002 | 0.002 | 0.002 | 0.003 | 0.003 |
| 19.12 | 0.000 | 0.001 | 0.002 | 0.002 | 0.002 | 0.002 |
| 19.38 | 0.000 | 0.001 | 0.001 | 0.002 | 0.002 | 0.002 |
| 19.62 | 0.000 | 0.001 | 0.001 | 0.001 | 0.002 | 0.002 |
| 19.88 | 0.000 | 0.001 | 0.001 | 0.001 | 0.002 | 0.002 |
| 20.12 | 0.000 | 0.001 | 0.001 | 0.001 | 0.001 | 0.002 |
| 20.38 | 0.000 | 0.001 | 0.001 | 0.001 | 0.001 | 0.002 |
| 20.62 | 0.000 | 0.000 | 0.001 | 0.001 | 0.001 | 0.001 |
| 20.88 | 0.000 | 0.000 | 0.001 | 0.001 | 0.001 | 0.001 |
| 21.12 | 0.000 | 0.000 | 0.001 | 0.001 | 0.001 | 0.001 |
| 21.38 | 0.000 | 0.000 | 0.001 | 0.001 | 0.001 | 0.001 |

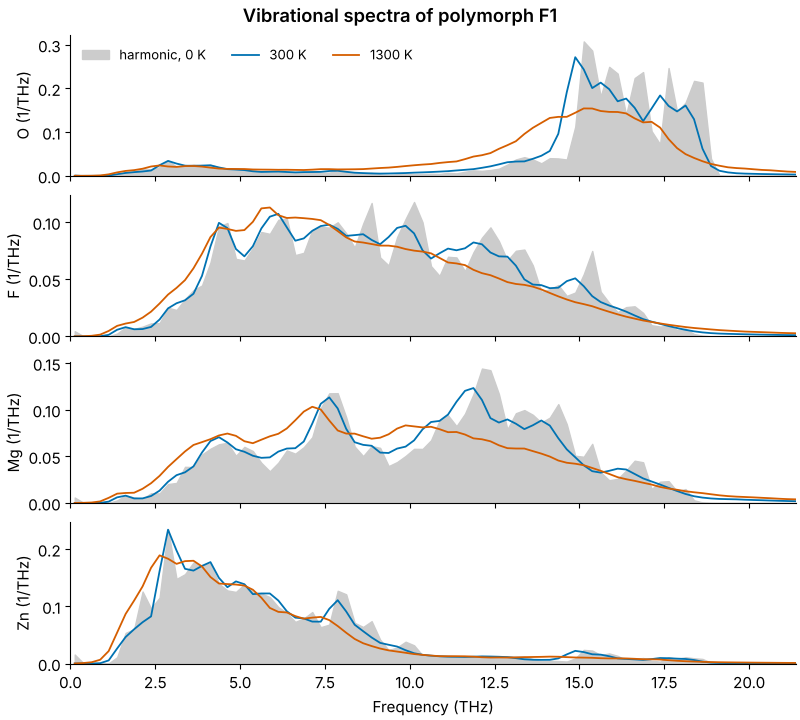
Each element's vibrational spectrum in polymorph F1, from its velocities at 300 and 1300 K, over the harmonic spectrum of the same box at 0 K (grey). Each curve has an area of 1.

Each element's mean frequency is the first moment of its spectrum before smoothing, from 0.2 THz to a quarter above the highest harmonic mode. Broad tails count in it, so it can rise while the peaks fall. The table has it in THz, with the error from the scatter between parts of the run, and its change from the harmonic one.

| Element | Harmonic | 300 K | 550 K | 800 K | 1050 K | 1300 K |
| --- | --- | --- | --- | --- | --- | --- |
| O | 15.04 | 14.77 ± 0.06 (−1.8%) | 14.55 ± 0.04 (−3.3%) | 14.36 ± 0.03 (−4.6%) | 14.15 ± 0.05 (−5.9%) | 13.89 ± 0.06 (−7.7%) |
| F | 9.31 | 9.20 ± 0.07 (−1.1%) | 9.08 ± 0.04 (−2.5%) | 8.96 ± 0.02 (−3.8%) | 8.87 ± 0.03 (−4.7%) | 8.69 ± 0.04 (−6.6%) |
| Mg | 10.33 | 10.17 ± 0.09 (−1.5%) | 9.99 ± 0.02 (−3.4%) | 9.85 ± 0.04 (−4.7%) | 9.70 ± 0.05 (−6.1%) | 9.47 ± 0.06 (−8.4%) |
| Zn | 5.93 | 5.90 ± 0.01 (−0.4%) | 5.78 ± 0.08 (−2.4%) | 5.64 ± 0.04 (−4.9%) | 5.63 ± 0.04 (−4.9%) | 5.48 ± 0.01 (−7.5%) |

## NMR shieldings of Mg5Zn4O2F14, polymorph F1

A magnetic field drives currents in the electrons, whose own field at a nucleus is −σB. The shielding tensor σ has principal values σ₁₁ ≤ σ₂₂ ≤ σ₃₃. Their mean is the isotropic shielding, which places a line under fast spinning. The span σ₃₃ − σ₁₁ and the skew, 3(mean − σ₂₂)/span, give the shape of a powder's line at rest. A spectrum shows shifts and not shieldings, δ = σ(reference) − σ, so each reference here is calculated too.

VASP finds the currents by linear response with gauge-including projectors (GIPAW), at a cutoff of 600 eV and with scalar relativity. It has that response neither for hybrids nor with the kinetic-energy density, so the functional is r²SCAN-L, the form of r²SCAN that takes the density's Laplacian in its place, on the structures as r²SCAN+rVV10 relaxed them. Its gaps are too narrow, which tends to stretch the differences between sites. The k-meshes are moved off Γ, which makes them converge faster, and each crystal is run on two. Their difference is the error bar, which leaves out the functional's error, vibrations and spin–orbit coupling.

VASP lists each atom's tensor without and with the field of the sample's own magnetisation. The first is used here, and that field is added for a sphere from the valence electrons' susceptibility, since spherical cores add nothing to another nucleus's isotropic shielding. VASP has two approximations to that susceptibility, and this is the one called vGv, whereas its own second column takes pGv. The tensors are then averaged over the crystal's symmetry, of which VASP may use only a part.

Ordering of polymorph F1: F1-1, Cm, 25 atoms, standing for orderings with 99% of the polymorph's weight at 300 K.

For reference, MgF2, ZnF2 and ZnO are relaxed in the same way and put through the same calculation. They made up the lowest mixture of competing phases at 0 K in the learned potential of the structure search. DFT may favour another mixture, so a sample that split could hold other phases, with other spectra.

### Mg5Zn4O2F14, polymorph F1, ordering F1-1

Within 0.02 Å its space group is Cm, and its cell of 25 atoms has these vectors in Å, which fix x, y and z: a₁ = (0.0000, 3.0910, 0.0000); a₂ = (-0.0196, 0.0000, 4.6588); a₃ = (19.3444, -1.5455, 0.0000). Each atom's number in VASP's tables for this cell (a supercell has its own), its site and its fractional coordinates are:

```
  1 O1    0.25713 0.93877 0.51426
  2 O2    0.71069 0.43685 0.42138
  3 F1    0.78626 0.47897 0.57252
  4 F2    0.18276 0.98087 0.36552
  5 F3    0.62578 0.95054 0.25156
  6 F4    0.51053 0.93908 0.02106
  7 F5    0.46576 0.53710 0.93152
  8 F6    0.39301 0.94268 0.78603
  9 F7    0.14300 0.45801 0.28600
 10 F8    0.06854 0.03795 0.13709
 11 F9    0.95208 0.03609 0.90415
 12 F10   0.82703 0.94963 0.65406
 13 F11   0.34888 0.53849 0.69776
 14 F12   0.58312 0.53643 0.16625
 15 F13   0.02422 0.44010 0.04844
 16 F14   0.90782 0.43874 0.81564
 17 Mg1   0.54657 0.23927 0.09314
 18 Mg2   0.42968 0.23683 0.85936
 19 Mg3   0.10489 0.74311 0.20979
 20 Mg4   0.98813 0.73805 0.97625
 21 Mg5   0.87174 0.73158 0.74349
 22 Zn1   0.66498 0.23722 0.32997
 23 Zn2   0.75026 0.17762 0.50052
 24 Zn3   0.30250 0.74518 0.60500
 25 Zn4   0.21791 0.67422 0.43583
```

| Site | Atoms in the cell | Neighbours (within 1.2 times either atom's nearest, as they are or scaled by covalent radii, with no atom but hydrogen between; a cation among anions lists only those) |
| --- | --- | --- |
| O1 | 1 | 4 Zn at 1.92–1.98 Å |
| O2 | 1 | 4 Zn at 1.92–1.99 Å |
| F1 | 1 | 3 Zn at 1.97–2.08 Å |
| F2 | 1 | 3 Zn at 1.98–2.07 Å |
| F3 | 1 | 2 Mg at 1.99 Å; 1 Zn at 2.02 Å |
| F4 | 1 | 3 Mg at 1.97–2.00 Å |
| F5 | 1 | 3 Mg at 1.97–2.00 Å |
| F6 | 1 | 3 Mg at 1.97–2.01 Å |
| F7 | 1 | 1 Mg at 1.99 Å; 2 Zn at 2.04 Å |
| F8 | 1 | 3 Mg at 1.97–2.00 Å |
| F9 | 1 | 3 Mg at 1.97–2.01 Å |
| F10 | 1 | 1 Mg at 2.01 Å; 2 Zn at 2.05 Å |
| F11 | 1 | 2 Mg at 1.99 Å; 1 Zn at 2.04 Å |
| F12 | 1 | 3 Mg at 1.97–2.00 Å |
| F13 | 1 | 3 Mg at 1.97–2.00 Å |
| F14 | 1 | 3 Mg at 1.96–2.00 Å |
| Mg1 | 1 | 6 F at 1.97–2.00 Å |
| Mg2 | 1 | 6 F at 1.97–2.01 Å |
| Mg3 | 1 | 6 F at 1.97–2.00 Å |
| Mg4 | 1 | 6 F at 1.97–2.00 Å |
| Mg5 | 1 | 6 F at 1.96–2.01 Å |
| Zn1 | 1 | 1 O at 1.99 Å; 5 F at 2.02–2.07 Å |
| Zn2 | 1 | 3 O at 1.92–1.95 Å; 1 F at 1.97 Å |
| Zn3 | 1 | 1 O at 1.98 Å; 5 F at 2.04–2.08 Å |
| Zn4 | 1 | 3 O at 1.92–1.95 Å; 1 F at 1.98 Å |

The main mesh makes the crystal repeat after at least 23.3 Å, with 80 k-points. On it r²SCAN-L's least direct gap is 2.73 eV. VASP's susceptibility, in 10⁻⁶ cm³ per mole of cells, and its tensors, in ppm, are:

```
Approximate magnetic susceptibility, vGv (10^-6 cm^3/mole)
     1       -162.394315          0.000000         -0.211906
     2          0.000000       -158.940667          0.000000
     3         -0.255626          0.000000       -160.351654

CSA tensor (J. Mason, Solid State Nucl. Magn. Reson. 2, 285 (1993))
  for chemical shielding  (including the isotropic core contribution)
  BDIR labels direction of applied magnetic field (i.e. B0)
  For BDIR==1, B0 along x-axis, etc.
  Induced field listed along cartesian directions for each BDIR
 ------------------------------------------------------------------------------------------
                 EXCLUDING G=0 CONTRIBUTION              INCLUDING G=0 CONTRIBUTION
 ------------------------------------------------------------------------------------------
  ion  BDIR            X           Y           Z                X           Y           Z
          (   iso_shield        span        skew ) (   iso_shield        span        skew )
 ------------------------------------------------------------------------------------------
    1     1     313.5478      0.0000    -17.5883         321.9790      0.0000    -17.5831
          2       0.0000    292.9591      0.0000           0.0000    301.2697      0.0000
          3      -3.0060      0.0000    294.8544          -2.9985      0.0000    303.1834
          (     300.4538     27.8131      0.8084 ) (     308.8107     27.8726      0.8117 )
    2     1     313.6967      0.0000     19.2822         322.1279      0.0000     19.2874
          2       0.0000    287.8214      0.0000           0.0000    296.1320      0.0000
          3       6.2340      0.0000    289.6219           6.2414      0.0000    297.9509
          (     297.0467     35.0809      0.7889 ) (     305.4036     35.1602      0.7911 )
    3     1     319.7136      0.0000      7.0124         328.1448      0.0000      7.0176
          2       0.0000    316.6094      0.0000           0.0000    324.9200      0.0000
          3      13.4842      0.0000    324.6721          13.4917      0.0000    333.0011
          (     320.3317     21.0879      0.5295 ) (     328.6886     21.0764      0.5364 )
    4     1     317.7597      0.0000      1.6206         326.1909      0.0000      1.6258
          2       0.0000    306.8720      0.0000           0.0000    315.1826      0.0000
          3      -4.7243      0.0000    317.2394          -4.7169      0.0000    325.5684
          (     313.9570     12.2011     -0.4841 ) (     322.3140     12.2736     -0.4862 )
    5     1     360.6447      0.0000     22.4309         369.0759      0.0000     22.4361
          2       0.0000    347.2837      0.0000           0.0000    355.5943      0.0000
          3      22.4992      0.0000    349.7092          22.5066      0.0000    358.0382
          (     352.5459     46.2417      0.3414 ) (     360.9028     46.2782      0.3441 )
    6     1     367.1671      0.0000     16.3036         375.5983      0.0000     16.3088
          2       0.0000    362.7434      0.0000           0.0000    371.0540      0.0000
          3      16.2350      0.0000    363.5311          16.2424      0.0000    371.8601
          (     364.4805     32.7411      0.1592 ) (     372.8375     32.7652      0.1633 )
    7     1     367.1600      0.0000     16.2583         375.5912      0.0000     16.2635
          2       0.0000    362.7641      0.0000           0.0000    371.0747      0.0000
          3      16.2027      0.0000    363.4256          16.2102      0.0000    371.7546
          (     364.4499     32.6752      0.1548 ) (     372.8068     32.6995      0.1589 )
    8     1     369.3822      0.0000     20.3292         377.8134      0.0000     20.3344
          2       0.0000    366.3803      0.0000           0.0000    374.6909      0.0000
          3      19.9859      0.0000    370.9955          19.9933      0.0000    379.3244
          (     368.9193     40.3473      0.1888 ) (     377.2763     40.3560      0.1922 )
    9     1     344.5650      0.0000    -21.0673         352.9962      0.0000    -21.0621
          2       0.0000    346.8425      0.0000           0.0000    355.1531      0.0000
          3     -19.9882      0.0000    339.8897         -19.9807      0.0000    348.2187
          (     343.7657     41.3208     -0.2234 ) (     352.1227     41.3200     -0.2200 )
   10     1     367.5048      0.0000    -16.1712         375.9360      0.0000    -16.1660
          2       0.0000    362.3286      0.0000           0.0000    370.6393      0.0000
          3     -15.7920      0.0000    362.2216         -15.7846      0.0000    370.5506
          (     364.0183     32.3968      0.1565 ) (     372.3753     32.4012      0.1607 )
   11     1     367.5309      0.0000    -16.3099         375.9621      0.0000    -16.3047
          2       0.0000    363.2436      0.0000           0.0000    371.5543      0.0000
          3     -16.2496      0.0000    364.3103         -16.2422      0.0000    372.6393
          (     365.0283     32.7184      0.1636 ) (     373.3852     32.7161      0.1679 )
   12     1     336.8998      0.0000      3.4440         345.3310      0.0000      3.4492
          2       0.0000    333.7027      0.0000           0.0000    342.0133      0.0000
          3       0.1736      0.0000    325.9124           0.1811      0.0000    334.2414
          (     332.1716     11.5677     -0.3971 ) (     340.5286     11.6687     -0.3817 )
   13     1     359.4555      0.0000    -12.9224         367.8867      0.0000    -12.9172
          2       0.0000    340.7572      0.0000           0.0000    349.0678      0.0000
          3      -9.9378      0.0000    339.9950          -9.9304      0.0000    348.3240
          (     346.7359     30.0216      0.5974 ) (     355.0928     30.0784      0.6009 )
   14     1     367.9254      0.0000     16.2875         376.3566      0.0000     16.2927
          2       0.0000    364.1352      0.0000           0.0000    372.4458      0.0000
          3      16.6644      0.0000    366.6462          16.6718      0.0000    374.9752
          (     366.2356     32.9768      0.1911 ) (     374.5926     32.9935      0.1952 )
   15     1     367.4910      0.0000    -16.3932         375.9222      0.0000    -16.3880
          2       0.0000    363.2172      0.0000           0.0000    371.5279      0.0000
          3     -16.3654      0.0000    364.3565         -16.3580      0.0000    372.6855
          (     365.0216     32.9083      0.1645 ) (     373.3785     32.9056      0.1687 )
   16     1     368.5179      0.0000    -16.2345         376.9491      0.0000    -16.2294
          2       0.0000    364.9580      0.0000           0.0000    373.2687      0.0000
          3     -16.7830      0.0000    366.7386         -16.7756      0.0000    375.0676
          (     366.7382     33.0655      0.1615 ) (     375.0951     33.0586      0.1657 )
   17     1     563.9626      0.0000      5.7278         572.3938      0.0000      5.7329
          2       0.0000    572.1970      0.0000           0.0000    580.5076      0.0000
          3       5.7784      0.0000    564.7641           5.7859      0.0000    573.0931
          (     566.9746     13.6007     -0.6961 ) (     575.3315     13.5342     -0.7053 )
   18     1     563.9800      0.0000      6.1143         572.4112      0.0000      6.1195
          2       0.0000    571.7775      0.0000           0.0000    580.0881      0.0000
          3       6.1689      0.0000    564.8494           6.1763      0.0000    573.1784
          (     566.8690     13.5198     -0.8216 ) (     575.2259     13.4532     -0.8315 )
   19     1     563.5078      0.0000     -5.1113         571.9390      0.0000     -5.1062
          2       0.0000    573.5227      0.0000           0.0000    581.8334      0.0000
          3      -5.2304      0.0000    564.5170          -5.2230      0.0000    572.8460
          (     567.1825     14.7058     -0.4132 ) (     575.5395     14.6253     -0.4179 )
   20     1     564.1677      0.0000     -5.8054         572.5989      0.0000     -5.8002
          2       0.0000    572.1495      0.0000           0.0000    580.4601      0.0000
          3      -5.8154      0.0000    564.7292          -5.8080      0.0000    573.0582
          (     567.0155     13.5182     -0.7213 ) (     575.3724     13.4402     -0.7287 )
   21     1     566.8795      0.0000     -4.7809         575.3107      0.0000     -4.7757
          2       0.0000    570.2272      0.0000           0.0000    578.5378      0.0000
          3      -4.9337      0.0000    555.2643          -4.9263      0.0000    563.5933
          (     564.1237     16.7264     -0.8106 ) (     572.4806     16.6922     -0.8227 )
   22     1    1835.2782      0.0000     61.4045        1843.7094      0.0000     61.4097
          2       0.0000   1769.7204      0.0000           0.0000   1778.0311      0.0000
          3      64.2336      0.0000   1758.0717          64.2411      0.0000   1766.4007
          (    1787.6901    147.4645      0.3656 ) (    1796.0471    147.5288      0.3664 )
   23     1    1342.8713      0.0000   -121.3521        1351.3025      0.0000   -121.3469
          2       0.0000   1558.4490      0.0000           0.0000   1566.7597      0.0000
          3    -119.4422      0.0000   1492.6995        -119.4348      0.0000   1501.0285
          (    1464.6733    283.6025     -0.9920 ) (    1473.0302    283.5378     -0.9917 )
   24     1    1855.4548      0.0000    -61.7351        1863.8860      0.0000    -61.7299
          2       0.0000   1740.9633      0.0000           0.0000   1749.2740      0.0000
          3     -63.5251      0.0000   1700.8410         -63.5177      0.0000   1709.1700
          (    1765.7531    198.9863      0.3737 ) (    1774.1100    199.0578      0.3743 )
   25     1    1328.6917      0.0000    122.2335        1337.1229      0.0000    122.2387
          2       0.0000   1557.5899      0.0000           0.0000   1565.9005      0.0000
          3     120.1136      0.0000   1486.8505         120.1210      0.0000   1495.1795
          (    1457.7107    294.5136     -0.9652 ) (    1466.0677    294.4214     -0.9655 )
```

The susceptibility's mean is -160.6. For a cell of 278.6 Å³ that is -0.957×10⁻⁶ by volume, so the sample's own field adds −(8π/3) × (-0.957) = 8.02 ppm. Atom 1's tensor without that term has the diagonal 313.55, 292.96, 294.85, whose mean is 300.45. With the term, and averaged over like atoms, O1 has 308.47 ppm. Like atoms differ by at most 0.00 ppm before they are averaged.

| Site | σ₁₁ | σ₂₂ | σ₃₃ | Isotropic |
| --- | --- | --- | --- | --- |
| O1 | 298.3 | 300.9 | 326.2 | 308.5 |
| O2 | 292.1 | 295.8 | 327.3 | 305.1 |
| F1 | 319.7 | 324.5 | 340.8 | 328.3 |
| F2 | 314.8 | 324.0 | 327.1 | 322.0 |
| F3 | 340.1 | 355.2 | 386.4 | 360.6 |
| F4 | 357.0 | 370.7 | 389.8 | 372.5 |
| F5 | 357.0 | 370.7 | 389.7 | 372.5 |
| F6 | 358.1 | 374.3 | 398.4 | 376.9 |
| F7 | 329.6 | 354.8 | 370.9 | 351.8 |
| F8 | 356.7 | 370.3 | 389.1 | 372.0 |
| F9 | 357.6 | 371.2 | 390.3 | 373.0 |
| F10 | 333.6 | 341.6 | 345.3 | 340.2 |
| F11 | 342.7 | 348.7 | 372.8 | 354.8 |
| F12 | 358.8 | 372.1 | 391.8 | 374.3 |
| F13 | 357.5 | 371.2 | 390.4 | 373.0 |
| F14 | 359.2 | 372.9 | 392.2 | 374.8 |
| Mg1 | 566.6 | 578.2 | 580.1 | 575.0 |
| Mg2 | 566.3 | 578.6 | 579.7 | 574.9 |
| Mg3 | 566.9 | 577.3 | 581.5 | 575.2 |
| Mg4 | 566.7 | 578.3 | 580.1 | 575.0 |
| Mg5 | 561.5 | 576.7 | 578.2 | 572.1 |
| Zn1 | 1731.0 | 1777.7 | 1878.5 | 1795.7 |
| Zn2 | 1284.1 | 1566.4 | 1567.6 | 1472.7 |
| Zn3 | 1686.7 | 1748.9 | 1885.7 | 1773.8 |
| Zn4 | 1271.2 | 1560.5 | 1565.5 | 1465.7 |

The coarser mesh makes the crystal repeat after at least 18.5 Å, with 48 k-points. On it r²SCAN-L's least direct gap is 2.99 eV. VASP's susceptibility, in 10⁻⁶ cm³ per mole of cells, and its tensors, in ppm, are:

```
Approximate magnetic susceptibility, vGv (10^-6 cm^3/mole)
     1       -163.270388          0.000000          0.053324
     2          0.000000       -159.881980         -0.000000
     3          0.800968          0.000000       -160.625822

CSA tensor (J. Mason, Solid State Nucl. Magn. Reson. 2, 285 (1993))
  for chemical shielding  (including the isotropic core contribution)
  BDIR labels direction of applied magnetic field (i.e. B0)
  For BDIR==1, B0 along x-axis, etc.
  Induced field listed along cartesian directions for each BDIR
 ------------------------------------------------------------------------------------------
                 EXCLUDING G=0 CONTRIBUTION              INCLUDING G=0 CONTRIBUTION
 ------------------------------------------------------------------------------------------
  ion  BDIR            X           Y           Z                X           Y           Z
          (   iso_shield        span        skew ) (   iso_shield        span        skew )
 ------------------------------------------------------------------------------------------
    1     1     324.7310     -0.0000    -16.8760         333.2106     -0.0000    -16.8687
          2      -0.0000    293.9091      0.0000          -0.0000    302.3078      0.0000
          3      -2.6606      0.0000    299.1529          -2.7083      0.0000    307.5185
          (     305.9310     34.1257      0.8863 ) (     314.3456     34.2072      0.8885 )
    2     1     324.9715     -0.0000     18.5696         333.4511     -0.0000     18.5768
          2      -0.0000    288.7497     -0.0000          -0.0000    297.1484     -0.0000
          3       6.0232     -0.0000    294.0190           5.9755     -0.0000    302.3846
          (     302.5801     40.5121      0.9517 ) (     310.9947     40.5681      0.9521 )
    3     1     324.1627     -0.0000      6.9276         332.6423     -0.0000      6.9348
          2      -0.0000    317.5761     -0.0000          -0.0000    325.9747     -0.0000
          3      13.9246     -0.0000    326.1780          13.8770     -0.0000    334.5435
          (     322.6389     20.9494      0.7250 ) (     331.0535     20.8985      0.7291 )
    4     1     322.0891     -0.0000      1.6713         330.5687     -0.0000      1.6786
          2      -0.0000    307.6955     -0.0000          -0.0000    316.0942     -0.0000
          3      -5.1694      0.0000    318.6048          -5.2170      0.0000    326.9704
          (     316.1298     15.1200     -0.3469 ) (     324.5444     15.1986     -0.3359 )
    5     1     360.8013     -0.0000     22.4329         369.2809     -0.0000     22.4401
          2      -0.0000    347.3115     -0.0000          -0.0000    355.7102     -0.0000
          3      22.4408     -0.0000    350.0812          22.3932     -0.0000    358.4468
          (     352.7313     46.1364      0.3524 ) (     361.1460     46.1238      0.3536 )
    6     1     367.2002     -0.0000     16.3061         375.6797     -0.0000     16.3134
          2      -0.0000    362.7304     -0.0000          -0.0000    371.1290     -0.0000
          3      16.2339     -0.0000    363.5350          16.1862     -0.0000    371.9006
          (     364.4885     32.7458      0.1611 ) (     372.9031     32.7186      0.1627 )
    7     1     367.1897     -0.0000     16.2469         375.6693     -0.0000     16.2541
          2      -0.0000    362.7493     -0.0000          -0.0000    371.1480     -0.0000
          3      16.1957     -0.0000    363.4393          16.1481     -0.0000    371.8049
          (     364.4594     32.6586      0.1571 ) (     372.8741     32.6318      0.1587 )
    8     1     369.4765     -0.0000     20.3116         377.9561     -0.0000     20.3189
          2      -0.0000    366.4193     -0.0000          -0.0000    374.8180     -0.0000
          3      19.9875     -0.0000    371.1420          19.9399     -0.0000    379.5076
          (     369.0126     40.3336      0.1929 ) (     377.4272     40.2887      0.1943 )
    9     1     344.8087     -0.0000    -21.1995         353.2883     -0.0000    -21.1922
          2      -0.0000    347.2190      0.0000          -0.0000    355.6177      0.0000
          3     -19.9107      0.0000    341.0129         -19.9583      0.0000    349.3785
          (     344.3469     41.2850     -0.2087 ) (     352.7615     41.3359     -0.2073 )
   10     1     367.5568     -0.0000    -16.1517         376.0364     -0.0000    -16.1444
          2      -0.0000    362.3446      0.0000          -0.0000    370.7433      0.0000
          3     -15.7766      0.0000    362.3059         -15.8242      0.0000    370.6715
          (     364.0691     32.3571      0.1599 ) (     372.4837     32.4157      0.1611 )
   11     1     367.5732     -0.0000    -16.3039         376.0528     -0.0000    -16.2967
          2      -0.0000    363.2459      0.0000          -0.0000    371.6446      0.0000
          3     -16.2446      0.0000    364.3458         -16.2922      0.0000    372.7114
          (     365.0549     32.7082      0.1659 ) (     373.4696     32.7598      0.1671 )
   12     1     337.0974     -0.0000      3.5933         345.5770     -0.0000      3.6006
          2      -0.0000    334.1336     -0.0000          -0.0000    342.5323     -0.0000
          3       0.0381      0.0000    327.0481          -0.0095      0.0000    335.4137
          (     332.7597     10.6852     -0.3857 ) (     341.1743     10.7790     -0.3779 )
   13     1     359.5954     -0.0000    -12.9606         368.0750     -0.0000    -12.9534
          2      -0.0000    340.7653      0.0000          -0.0000    349.1640      0.0000
          3      -9.8504      0.0000    340.2788          -9.8980      0.0000    348.6444
          (     346.8798     29.8910      0.6137 ) (     355.2945     29.9955      0.6131 )
   14     1     368.0236     -0.0000     16.2936         376.5032     -0.0000     16.3008
          2      -0.0000    364.1804     -0.0000          -0.0000    372.5791     -0.0000
          3      16.6557     -0.0000    366.8548          16.6081     -0.0000    375.2204
          (     366.3529     32.9700      0.1977 ) (     374.7676     32.9339      0.1994 )
   15     1     367.5349     -0.0000    -16.3742         376.0145     -0.0000    -16.3669
          2      -0.0000    363.2208      0.0000          -0.0000    371.6195      0.0000
          3     -16.3610      0.0000    364.3928         -16.4086      0.0000    372.7584
          (     365.0495     32.8856      0.1668 ) (     373.4641     32.9368      0.1680 )
   16     1     368.5666     -0.0000    -16.2263         377.0462     -0.0000    -16.2190
          2      -0.0000    364.9854      0.0000          -0.0000    373.3841      0.0000
          3     -16.7845      0.0000    366.8371         -16.8321      0.0000    375.2027
          (     366.7964     33.0560      0.1644 ) (     375.2110     33.1025      0.1656 )
   17     1     564.4341     -0.0000      5.7645         572.9137     -0.0000      5.7718
          2      -0.0000    572.7219     -0.0000          -0.0000    581.1206     -0.0000
          3       5.7884     -0.0000    565.2336           5.7408     -0.0000    573.5992
          (     567.4632     13.6784     -0.6933 ) (     575.8778     13.6307     -0.6922 )
   18     1     564.4120     -0.0000      6.1089         572.8916     -0.0000      6.1161
          2      -0.0000    572.2176     -0.0000          -0.0000    580.6163     -0.0000
          3       6.1776     -0.0000    565.2823           6.1300     -0.0000    573.6479
          (     567.3040     13.5291     -0.8209 ) (     575.7186     13.4813     -0.8202 )
   19     1     563.9608     -0.0000     -5.0972         572.4404     -0.0000     -5.0900
          2      -0.0000    574.0749      0.0000          -0.0000    582.4736      0.0000
          3      -5.2366      0.0000    564.9586          -5.2842      0.0000    573.3242
          (     567.6648     14.8061     -0.4024 ) (     576.0794     14.7971     -0.4073 )
   20     1     564.5902     -0.0000     -5.8118         573.0698     -0.0000     -5.8045
          2      -0.0000    572.6273      0.0000          -0.0000    581.0260      0.0000
          3      -5.8327      0.0000    565.1654          -5.8803      0.0000    573.5310
          (     567.4610     13.5788     -0.7172 ) (     575.8756     13.5726     -0.7232 )
   21     1     567.2778     -0.0000     -4.7975         575.7574     -0.0000     -4.7903
          2      -0.0000    570.6578      0.0000          -0.0000    579.0565      0.0000
          3      -4.9435      0.0000    555.6674          -4.9912      0.0000    564.0330
          (     564.5343     16.7630     -0.8082 ) (     572.9489     16.7957     -0.8182 )
   22     1    1834.7190      0.0000     62.1541        1843.1986      0.0000     62.1613
          2       0.0000   1769.6003     -0.0000           0.0000   1777.9990     -0.0000
          3      64.3679     -0.0000   1757.7150          64.3203     -0.0000   1766.0806
          (    1787.3448    148.1128      0.3594 ) (    1795.7594    148.1376      0.3597 )
   23     1    1343.3982      0.0000   -122.6773        1351.8778      0.0000   -122.6700
          2       0.0000   1558.3727      0.0000           0.0000   1566.7713      0.0000
          3    -119.2090      0.0000   1492.6228        -119.2566      0.0000   1500.9884
          (    1464.7979    284.2128     -0.9877 ) (    1473.2125    284.1874     -0.9876 )
   24     1    1854.9423      0.0000    -62.5900        1863.4219      0.0000    -62.5828
          2       0.0000   1740.7707      0.0000           0.0000   1749.1693      0.0000
          3     -63.8309      0.0000   1700.5591         -63.8785      0.0000   1708.9247
          (    1765.4240    199.5405      0.3707 ) (    1773.8386    199.6543      0.3707 )
   25     1    1329.1599      0.0000    123.5184        1337.6395      0.0000    123.5257
          2       0.0000   1557.5150     -0.0000           0.0000   1565.9137     -0.0000
          3     119.8760     -0.0000   1486.7156         119.8284     -0.0000   1495.0812
          (    1457.7968    294.5467     -0.9687 ) (    1466.2114    294.4749     -0.9685 )
```

The susceptibility's mean is -161.3. For a cell of 278.6 Å³ that is -0.961×10⁻⁶ by volume, so the sample's own field adds −(8π/3) × (-0.961) = 8.05 ppm. Atom 1's tensor without that term has the diagonal 324.73, 293.91, 299.15, whose mean is 305.93. With the term, and averaged over like atoms, O1 has 313.98 ppm. Like atoms differ by at most 0.00 ppm before they are averaged.

| Site | σ₁₁ | σ₂₂ | σ₃₃ | Isotropic |
| --- | --- | --- | --- | --- |
| O1 | 301.9 | 303.9 | 336.2 | 314.0 |
| O2 | 296.7 | 297.8 | 337.4 | 310.6 |
| F1 | 322.8 | 325.6 | 343.7 | 330.7 |
| F2 | 315.7 | 325.9 | 331.0 | 324.2 |
| F3 | 340.5 | 355.3 | 386.6 | 360.8 |
| F4 | 357.1 | 370.7 | 389.8 | 372.5 |
| F5 | 357.1 | 370.7 | 389.7 | 372.5 |
| F6 | 358.3 | 374.4 | 398.5 | 377.1 |
| F7 | 330.3 | 355.2 | 371.7 | 352.4 |
| F8 | 356.8 | 370.3 | 389.2 | 372.1 |
| F9 | 357.7 | 371.2 | 390.4 | 373.1 |
| F10 | 334.8 | 342.1 | 345.6 | 340.8 |
| F11 | 343.0 | 348.7 | 373.0 | 354.9 |
| F12 | 359.1 | 372.2 | 392.0 | 374.4 |
| F13 | 357.6 | 371.2 | 390.5 | 373.1 |
| F14 | 359.2 | 373.0 | 392.3 | 374.8 |
| Mg1 | 567.2 | 578.7 | 580.7 | 575.5 |
| Mg2 | 566.8 | 579.1 | 580.2 | 575.4 |
| Mg3 | 567.3 | 577.8 | 582.1 | 575.7 |
| Mg4 | 567.1 | 578.8 | 580.6 | 575.5 |
| Mg5 | 561.9 | 577.2 | 578.6 | 572.6 |
| Zn1 | 1730.2 | 1777.6 | 1878.4 | 1795.4 |
| Zn2 | 1284.0 | 1566.4 | 1568.2 | 1472.9 |
| Zn3 | 1686.0 | 1748.8 | 1885.7 | 1773.5 |
| Zn4 | 1271.1 | 1560.9 | 1565.5 | 1465.8 |

| Site | Atoms | Isotropic shielding (ppm) | Span (ppm) | Skew |
| --- | --- | --- | --- | --- |
| O1 | 1 | 308.5 ± 5.5 | 27.9 ± 6.4 | +0.82 |
| O2 | 1 | 305.1 ± 5.6 | 35.2 ± 5.5 | +0.79 |
| F1 | 1 | 328.3 ± 2.3 | 21.1 ± 0.2 | +0.54 |
| F2 | 1 | 322.0 ± 2.2 | 12.3 ± 3.0 | -0.49 |
| F3 | 1 | 360.6 ± 0.2 | 46.3 ± 0.2 | +0.35 |
| F4 | 1 | 372.5 ± <0.1 | 32.8 ± 0.1 | +0.17 |
| F5 | 1 | 372.5 ± <0.1 | 32.7 ± 0.1 | +0.16 |
| F6 | 1 | 376.9 ± 0.1 | 40.4 ± 0.1 | +0.19 |
| F7 | 1 | 351.8 ± 0.6 | 41.3 ± <0.1 | -0.22 |
| F8 | 1 | 372.0 ± 0.1 | 32.4 ± <0.1 | +0.16 |
| F9 | 1 | 373.0 ± 0.1 | 32.7 ± 0.1 | +0.17 |
| F10 | 1 | 340.2 ± 0.6 | 11.7 ± 0.9 | -0.37 |
| F11 | 1 | 354.8 ± 0.2 | 30.1 ± 0.1 | +0.60 |
| F12 | 1 | 374.3 ± 0.2 | 33.0 ± 0.1 | +0.20 |
| F13 | 1 | 373.0 ± 0.1 | 32.9 ± <0.1 | +0.17 |
| F14 | 1 | 374.8 ± 0.1 | 33.0 ± 0.1 | +0.17 |
| Mg1 | 1 | 575.0 ± 0.5 | 13.5 ± 0.1 | -0.71 |
| Mg2 | 1 | 574.9 ± 0.5 | 13.4 ± <0.1 | -0.84 |
| Mg3 | 1 | 575.2 ± 0.5 | 14.6 ± 0.2 | -0.42 |
| Mg4 | 1 | 575.0 ± 0.5 | 13.4 ± 0.1 | -0.73 |
| Mg5 | 1 | 572.1 ± 0.4 | 16.6 ± 0.1 | -0.83 |
| Zn1 | 1 | 1795.7 ± 0.3 | 147.5 ± 0.6 | +0.37 |
| Zn2 | 1 | 1472.7 ± 0.2 | 283.5 ± 0.7 | -0.99 |
| Zn3 | 1 | 1773.8 ± 0.3 | 199.1 ± 0.6 | +0.37 |
| Zn4 | 1 | 1465.7 ± 0.1 | 294.4 ± <0.1 | -0.97 |

### MgF2, a competing phase

Within 0.02 Å its space group is P42/mnm, and its cell of 6 atoms has these vectors in Å, which fix x, y and z: a₁ = (0.0000, 0.0000, 3.0290); a₂ = (4.5949, 0.0000, 0.0000); a₃ = (0.0000, 4.5949, 0.0000). Each atom's number in VASP's tables for this cell (a supercell has its own), its site and its fractional coordinates are:

```
  1 F1    0.00000 0.19724 0.19724
  2 F1    0.50000 0.30276 0.69724
  3 F1    0.00000 0.80276 0.80276
  4 F1    0.50000 0.69724 0.30276
  5 Mg1   0.50000 0.00000 0.00000
  6 Mg1   0.00000 0.50000 0.50000
```

| Site | Atoms in the cell | Neighbours (within 1.2 times either atom's nearest, as they are or scaled by covalent radii, with no atom but hydrogen between; a cation among anions lists only those) |
| --- | --- | --- |
| F1 | 4 | 3 Mg at 1.97–1.98 Å |
| Mg1 | 2 | 6 F at 1.97–1.98 Å |

The main mesh makes the crystal repeat after at least 24.2 Å, with 288 k-points. On it r²SCAN-L's least direct gap is 8.09 eV. VASP's susceptibility, in 10⁻⁶ cm³ per mole of cells, and its tensors, in ppm, are:

```
Approximate magnetic susceptibility, vGv (10^-6 cm^3/mole)
     1        -35.208096          0.000000          0.000000
     2          0.000000        -35.208096          0.000000
     3          0.000000          0.000000        -35.796695

CSA tensor (J. Mason, Solid State Nucl. Magn. Reson. 2, 285 (1993))
  for chemical shielding  (including the isotropic core contribution)
  BDIR labels direction of applied magnetic field (i.e. B0)
  For BDIR==1, B0 along x-axis, etc.
  Induced field listed along cartesian directions for each BDIR
 ------------------------------------------------------------------------------------------
                 EXCLUDING G=0 CONTRIBUTION              INCLUDING G=0 CONTRIBUTION
 ------------------------------------------------------------------------------------------
  ion  BDIR            X           Y           Z                X           Y           Z
          (   iso_shield        span        skew ) (   iso_shield        span        skew )
 ------------------------------------------------------------------------------------------
    1     1     365.8009     15.8467     -0.0000         372.8261     15.8467     -0.0000
          2      15.8467    365.8009      0.0000          15.8467    372.8261      0.0000
          3      -0.0000      0.0000    363.5954          -0.0000      0.0000    370.7826
          (     365.0657     31.6934      0.1392 ) (     372.1450     31.6934      0.1290 )
    2     1     365.8009    -15.8467      0.0000         372.8261    -15.8467      0.0000
          2     -15.8467    365.8009      0.0000         -15.8467    372.8261      0.0000
          3      -0.0000     -0.0000    363.5954          -0.0000     -0.0000    370.7826
          (     365.0657     31.6934      0.1392 ) (     372.1450     31.6934      0.1290 )
    3     1     365.8009     15.8467     -0.0000         372.8261     15.8467     -0.0000
          2      15.8467    365.8009      0.0000          15.8467    372.8261      0.0000
          3      -0.0000      0.0000    363.5954          -0.0000      0.0000    370.7826
          (     365.0657     31.6934      0.1392 ) (     372.1450     31.6934      0.1290 )
    4     1     365.8009    -15.8467      0.0000         372.8261    -15.8467      0.0000
          2     -15.8467    365.8009      0.0000         -15.8467    372.8261      0.0000
          3      -0.0000     -0.0000    363.5954          -0.0000     -0.0000    370.7826
          (     365.0657     31.6934      0.1392 ) (     372.1450     31.6934      0.1290 )
    5     1     562.7738     -4.2476      0.0000         569.7991     -4.2476      0.0000
          2      -4.2476    562.7738      0.0000          -4.2476    569.7991      0.0000
          3       0.0000      0.0000    571.9917           0.0000      0.0000    579.1788
          (     565.8465     13.4655     -0.2618 ) (     572.9257     13.6274     -0.2468 )
    6     1     562.7738      4.2476      0.0000         569.7991      4.2476      0.0000
          2       4.2476    562.7738      0.0000           4.2476    569.7991      0.0000
          3       0.0000      0.0000    571.9917           0.0000      0.0000    579.1788
          (     565.8465     13.4655     -0.2618 ) (     572.9257     13.6274     -0.2468 )
```

The susceptibility's mean is -35.4. For a cell of 63.9 Å³ that is -0.919×10⁻⁶ by volume, so the sample's own field adds −(8π/3) × (-0.919) = 7.70 ppm. Atom 1's tensor without that term has the diagonal 365.80, 365.80, 363.60, whose mean is 365.07. With the term, and averaged over like atoms, F1 has 372.77 ppm. Like atoms differ by at most 0.00 ppm before they are averaged.

| Site | σ₁₁ | σ₂₂ | σ₃₃ | Isotropic |
| --- | --- | --- | --- | --- |
| F1 | 357.6 | 371.4 | 389.3 | 372.8 |
| Mg1 | 566.2 | 574.7 | 579.8 | 573.5 |

The coarser mesh makes the crystal repeat after at least 18.2 Å, with 96 k-points. On it r²SCAN-L's least direct gap is 8.42 eV. VASP's susceptibility, in 10⁻⁶ cm³ per mole of cells, and its tensors, in ppm, are:

```
Approximate magnetic susceptibility, vGv (10^-6 cm^3/mole)
     1        -35.454264          0.000000          0.000000
     2          0.000000        -35.454264          0.000000
     3          0.000000          0.000000        -35.630851

CSA tensor (J. Mason, Solid State Nucl. Magn. Reson. 2, 285 (1993))
  for chemical shielding  (including the isotropic core contribution)
  BDIR labels direction of applied magnetic field (i.e. B0)
  For BDIR==1, B0 along x-axis, etc.
  Induced field listed along cartesian directions for each BDIR
 ------------------------------------------------------------------------------------------
                 EXCLUDING G=0 CONTRIBUTION              INCLUDING G=0 CONTRIBUTION
 ------------------------------------------------------------------------------------------
  ion  BDIR            X           Y           Z                X           Y           Z
          (   iso_shield        span        skew ) (   iso_shield        span        skew )
 ------------------------------------------------------------------------------------------
    1     1     365.8874     15.8425      0.0000         372.9949     15.8425      0.0000
          2      15.8425    365.8874     -0.0000          15.8425    372.9949     -0.0000
          3       0.0000      0.0000    363.6696           0.0000      0.0000    370.8514
          (     365.1481     31.6851      0.1400 ) (     372.2804     31.6851      0.1353 )
    2     1     365.8874    -15.8425     -0.0000         372.9949    -15.8425     -0.0000
          2     -15.8425    365.8874      0.0000         -15.8425    372.9949      0.0000
          3       0.0000      0.0000    363.6696           0.0000      0.0000    370.8514
          (     365.1481     31.6851      0.1400 ) (     372.2804     31.6851      0.1353 )
    3     1     365.8874     15.8425      0.0000         372.9949     15.8425      0.0000
          2      15.8425    365.8874     -0.0000          15.8425    372.9949     -0.0000
          3       0.0000      0.0000    363.6696           0.0000      0.0000    370.8514
          (     365.1481     31.6851      0.1400 ) (     372.2804     31.6851      0.1353 )
    4     1     365.8874    -15.8425     -0.0000         372.9949    -15.8425     -0.0000
          2     -15.8425    365.8874      0.0000         -15.8425    372.9949      0.0000
          3       0.0000      0.0000    363.6696           0.0000      0.0000    370.8514
          (     365.1481     31.6851      0.1400 ) (     372.2804     31.6851      0.1353 )
    5     1     562.7673     -4.2447      0.0000         569.8749     -4.2447      0.0000
          2      -4.2447    562.7673      0.0000          -4.2447    569.8749      0.0000
          3       0.0000      0.0000    571.9604           0.0000      0.0000    579.1423
          (     565.8317     13.4378     -0.2635 ) (     572.9640     13.5121     -0.2566 )
    6     1     562.7673      4.2447      0.0000         569.8749      4.2447      0.0000
          2       4.2447    562.7673      0.0000           4.2447    569.8749      0.0000
          3       0.0000      0.0000    571.9604           0.0000      0.0000    579.1423
          (     565.8317     13.4378     -0.2635 ) (     572.9640     13.5121     -0.2566 )
```

The susceptibility's mean is -35.5. For a cell of 63.9 Å³ that is -0.922×10⁻⁶ by volume, so the sample's own field adds −(8π/3) × (-0.922) = 7.73 ppm. Atom 1's tensor without that term has the diagonal 365.89, 365.89, 363.67, whose mean is 365.15. With the term, and averaged over like atoms, F1 has 372.87 ppm. Like atoms differ by at most 0.00 ppm before they are averaged.

| Site | σ₁₁ | σ₂₂ | σ₃₃ | Isotropic |
| --- | --- | --- | --- | --- |
| F1 | 357.8 | 371.4 | 389.4 | 372.9 |
| Mg1 | 566.2 | 574.7 | 579.7 | 573.6 |

| Site | Atoms | Isotropic shielding (ppm) | Span (ppm) | Skew |
| --- | --- | --- | --- | --- |
| F1 | 4 | 372.8 ± 0.1 | 31.7 ± <0.1 | +0.13 |
| Mg1 | 2 | 573.5 ± <0.1 | 13.6 ± 0.1 | -0.25 |

### ZnF2, a competing phase

Within 0.02 Å its space group is P42/mnm, and its cell of 6 atoms has these vectors in Å, which fix x, y and z: a₁ = (0.0000, 0.0000, 3.1253); a₂ = (4.6867, 0.0000, 0.0000); a₃ = (0.0000, 4.6867, 0.0000). Each atom's number in VASP's tables for this cell (a supercell has its own), its site and its fractional coordinates are:

```
  1 F1    0.00000 0.19696 0.19696
  2 F1    0.50000 0.30304 0.69696
  3 F1    0.00000 0.80304 0.80304
  4 F1    0.50000 0.69696 0.30304
  5 Zn1   0.50000 0.00000 0.00000
  6 Zn1   0.00000 0.50000 0.50000
```

| Site | Atoms in the cell | Neighbours (within 1.2 times either atom's nearest, as they are or scaled by covalent radii, with no atom but hydrogen between; a cation among anions lists only those) |
| --- | --- | --- |
| F1 | 4 | 3 Zn at 2.01–2.04 Å |
| Zn1 | 2 | 6 F at 2.01–2.04 Å |

The main mesh makes the crystal repeat after at least 31.3 Å, with 490 k-points. On it r²SCAN-L's least direct gap is 4.14 eV. VASP's susceptibility, in 10⁻⁶ cm³ per mole of cells, and its tensors, in ppm, are:

```
Approximate magnetic susceptibility, vGv (10^-6 cm^3/mole)
     1        -38.961336          0.000000          0.000000
     2          0.000000        -38.961336          0.000000
     3          0.000000          0.000000        -37.652039

CSA tensor (J. Mason, Solid State Nucl. Magn. Reson. 2, 285 (1993))
  for chemical shielding  (including the isotropic core contribution)
  BDIR labels direction of applied magnetic field (i.e. B0)
  For BDIR==1, B0 along x-axis, etc.
  Induced field listed along cartesian directions for each BDIR
 ------------------------------------------------------------------------------------------
                 EXCLUDING G=0 CONTRIBUTION              INCLUDING G=0 CONTRIBUTION
 ------------------------------------------------------------------------------------------
  ion  BDIR            X           Y           Z                X           Y           Z
          (   iso_shield        span        skew ) (   iso_shield        span        skew )
 ------------------------------------------------------------------------------------------
    1     1     354.2606     24.3088      0.0000         363.4357     24.3088      0.0000
          2      24.3088    354.2606      0.0000          24.3088    363.4357      0.0000
          3       0.0000      0.0000    358.6465           0.0000      0.0000    367.7311
          (     355.7226     48.6177     -0.1804 ) (     364.8675     48.6177     -0.1767 )
    2     1     354.2606    -24.3088      0.0000         363.4357    -24.3088      0.0000
          2     -24.3088    354.2606     -0.0000         -24.3088    363.4357     -0.0000
          3       0.0000      0.0000    358.6465           0.0000      0.0000    367.7311
          (     355.7226     48.6177     -0.1804 ) (     364.8675     48.6177     -0.1767 )
    3     1     354.2606     24.3088      0.0000         363.4357     24.3088      0.0000
          2      24.3088    354.2606      0.0000          24.3088    363.4357      0.0000
          3       0.0000      0.0000    358.6465           0.0000      0.0000    367.7311
          (     355.7226     48.6177     -0.1804 ) (     364.8675     48.6177     -0.1767 )
    4     1     354.2606    -24.3088      0.0000         363.4357    -24.3088      0.0000
          2     -24.3088    354.2606     -0.0000         -24.3088    363.4357     -0.0000
          3       0.0000      0.0000    358.6465           0.0000      0.0000    367.7311
          (     355.7226     48.6177     -0.1804 ) (     364.8675     48.6177     -0.1767 )
    5     1    1823.4376    -15.4571      0.0000        1832.6127    -15.4571      0.0000
          2     -15.4571   1823.4376      0.0000         -15.4571   1832.6127      0.0000
          3       0.0000      0.0000   1888.1397           0.0000      0.0000   1897.2242
          (    1845.0049     80.1592      0.2287 ) (    1854.1499     80.0686      0.2278 )
    6     1    1823.4376     15.4571      0.0000        1832.6127     15.4571      0.0000
          2      15.4571   1823.4376      0.0000          15.4571   1832.6127      0.0000
          3       0.0000      0.0000   1888.1397           0.0000      0.0000   1897.2242
          (    1845.0049     80.1592      0.2287 ) (    1854.1499     80.0686      0.2278 )
```

The susceptibility's mean is -38.5. For a cell of 68.6 Å³ that is -0.932×10⁻⁶ by volume, so the sample's own field adds −(8π/3) × (-0.932) = 7.81 ppm. Atom 1's tensor without that term has the diagonal 354.26, 354.26, 358.65, whose mean is 355.72. With the term, and averaged over like atoms, F1 has 363.53 ppm. Like atoms differ by at most 0.00 ppm before they are averaged.

| Site | σ₁₁ | σ₂₂ | σ₃₃ | Isotropic |
| --- | --- | --- | --- | --- |
| F1 | 337.8 | 366.3 | 386.5 | 363.5 |
| Zn1 | 1815.9 | 1846.8 | 1895.8 | 1852.8 |

The coarser mesh makes the crystal repeat after at least 21.9 Å, with 175 k-points. On it r²SCAN-L's least direct gap is 4.38 eV. VASP's susceptibility, in 10⁻⁶ cm³ per mole of cells, and its tensors, in ppm, are:

```
Approximate magnetic susceptibility, vGv (10^-6 cm^3/mole)
     1        -37.940290         -0.000000          0.000000
     2         -0.000000        -37.940290          0.000000
     3          0.000000          0.000000        -37.007971

CSA tensor (J. Mason, Solid State Nucl. Magn. Reson. 2, 285 (1993))
  for chemical shielding  (including the isotropic core contribution)
  BDIR labels direction of applied magnetic field (i.e. B0)
  For BDIR==1, B0 along x-axis, etc.
  Induced field listed along cartesian directions for each BDIR
 ------------------------------------------------------------------------------------------
                 EXCLUDING G=0 CONTRIBUTION              INCLUDING G=0 CONTRIBUTION
 ------------------------------------------------------------------------------------------
  ion  BDIR            X           Y           Z                X           Y           Z
          (   iso_shield        span        skew ) (   iso_shield        span        skew )
 ------------------------------------------------------------------------------------------
    1     1     354.3062     24.3402      0.0000         363.5075     24.3402      0.0000
          2      24.3402    354.3062      0.0000          24.3402    363.5075      0.0000
          3       0.0000      0.0000    358.6397           0.0000      0.0000    367.7038
          (     355.7507     48.6804     -0.1780 ) (     364.9063     48.6804     -0.1724 )
    2     1     354.3062    -24.3402     -0.0000         363.5075    -24.3402     -0.0000
          2     -24.3402    354.3062     -0.0000         -24.3402    363.5075     -0.0000
          3       0.0000      0.0000    358.6397           0.0000      0.0000    367.7038
          (     355.7507     48.6804     -0.1780 ) (     364.9063     48.6804     -0.1724 )
    3     1     354.3062     24.3402      0.0000         363.5075     24.3402      0.0000
          2      24.3402    354.3062      0.0000          24.3402    363.5075      0.0000
          3      -0.0000      0.0000    358.6397          -0.0000      0.0000    367.7038
          (     355.7507     48.6804     -0.1780 ) (     364.9063     48.6804     -0.1724 )
    4     1     354.3062    -24.3402     -0.0000         363.5075    -24.3402     -0.0000
          2     -24.3402    354.3062     -0.0000         -24.3402    363.5075     -0.0000
          3       0.0000     -0.0000    358.6397           0.0000     -0.0000    367.7038
          (     355.7507     48.6804     -0.1780 ) (     364.9063     48.6804     -0.1724 )
    5     1    1823.4573    -15.4631      0.0000        1832.6586    -15.4631      0.0000
          2     -15.4631   1823.4573      0.0000         -15.4631   1832.6586      0.0000
          3       0.0000      0.0000   1888.1128           0.0000      0.0000   1897.1769
          (    1845.0091     80.1186      0.2280 ) (    1854.1647     79.9814      0.2267 )
    6     1    1823.4573     15.4631      0.0000        1832.6586     15.4631      0.0000
          2      15.4631   1823.4573      0.0000          15.4631   1832.6586      0.0000
          3       0.0000      0.0000   1888.1128           0.0000      0.0000   1897.1769
          (    1845.0091     80.1186      0.2280 ) (    1854.1647     79.9814      0.2267 )
```

The susceptibility's mean is -37.6. For a cell of 68.6 Å³ that is -0.910×10⁻⁶ by volume, so the sample's own field adds −(8π/3) × (-0.910) = 7.63 ppm. Atom 1's tensor without that term has the diagonal 354.31, 354.31, 358.64, whose mean is 355.75. With the term, and averaged over like atoms, F1 has 363.38 ppm. Like atoms differ by at most 0.00 ppm before they are averaged.

| Site | σ₁₁ | σ₂₂ | σ₃₃ | Isotropic |
| --- | --- | --- | --- | --- |
| F1 | 337.7 | 366.1 | 386.3 | 363.4 |
| Zn1 | 1815.7 | 1846.6 | 1895.6 | 1852.6 |

| Site | Atoms | Isotropic shielding (ppm) | Span (ppm) | Skew |
| --- | --- | --- | --- | --- |
| F1 | 4 | 363.5 ± 0.2 | 48.6 ± 0.1 | -0.17 |
| Zn1 | 2 | 1852.8 ± 0.2 | 79.9 ± <0.1 | +0.23 |

### ZnO, a competing phase

Within 0.02 Å its space group is P63mc, and its cell of 4 atoms has these vectors in Å, which fix x, y and z: a₁ = (3.2314, 0.0000, 0.0000); a₂ = (-1.6157, 2.7984, 0.0000); a₃ = (0.0000, 0.0000, 5.1987). Each atom's number in VASP's tables for this cell (a supercell has its own), its site and its fractional coordinates are:

```
  1 O1    0.66667 0.33333 0.11982
  2 O1    0.33333 0.66667 0.61982
  3 Zn1   0.66667 0.33333 0.49987
  4 Zn1   0.33333 0.66667 0.99987
```

| Site | Atoms in the cell | Neighbours (within 1.2 times either atom's nearest, as they are or scaled by covalent radii, with no atom but hydrogen between; a cation among anions lists only those) |
| --- | --- | --- |
| O1 | 2 | 4 Zn at 1.97–1.98 Å |
| Zn1 | 2 | 4 O at 1.97–1.98 Å |

The main mesh makes the crystal repeat after at least 48.5 Å, with 2250 k-points. On it r²SCAN-L's least direct gap is 1.15 eV. VASP's susceptibility, in 10⁻⁶ cm³ per mole of cells, and its tensors, in ppm, are:

```
Approximate magnetic susceptibility, vGv (10^-6 cm^3/mole)
     1        -32.026974         -0.000000          0.000000
     2         -0.000000        -32.257426          0.000000
     3          0.000000          0.000000        -31.807880

CSA tensor (J. Mason, Solid State Nucl. Magn. Reson. 2, 285 (1993))
  for chemical shielding  (including the isotropic core contribution)
  BDIR labels direction of applied magnetic field (i.e. B0)
  For BDIR==1, B0 along x-axis, etc.
  Induced field listed along cartesian directions for each BDIR
 ------------------------------------------------------------------------------------------
                 EXCLUDING G=0 CONTRIBUTION              INCLUDING G=0 CONTRIBUTION
 ------------------------------------------------------------------------------------------
  ion  BDIR            X           Y           Z                X           Y           Z
          (   iso_shield        span        skew ) (   iso_shield        span        skew )
 ------------------------------------------------------------------------------------------
    1     1     257.2216     -0.0000     -0.0000         268.7928     -0.0000     -0.0000
          2      -0.0000    255.3238     -0.0005          -0.0000    267.0230     -0.0005
          3      -0.0000     -0.0344    270.8078          -0.0000     -0.0344    282.1750
          (     261.1177     15.4840      0.7549 ) (     272.6636     15.1520      0.7664 )
    2     1     257.2216     -0.0000      0.0000         268.7928     -0.0000      0.0000
          2      -0.0000    255.3238      0.0005          -0.0000    267.0230      0.0005
          3       0.0000      0.0344    270.8078           0.0000      0.0344    282.1750
          (     261.1177     15.4840      0.7549 ) (     272.6636     15.1520      0.7664 )
    3     1    1454.2570     -0.0000      0.0000        1465.8282     -0.0000      0.0000
          2      -0.0000   1455.0826      0.0500          -0.0000   1466.7818      0.0500
          3       0.0000      0.0098   1408.2246           0.0000      0.0098   1419.5918
          (    1439.1881     46.8579     -0.9648 ) (    1450.7339     47.1900     -0.9596 )
    4     1    1454.2570     -0.0000     -0.0000        1465.8282     -0.0000     -0.0000
          2      -0.0000   1455.0826     -0.0500          -0.0000   1466.7818     -0.0500
          3      -0.0000     -0.0098   1408.2246          -0.0000     -0.0098   1419.5918
          (    1439.1881     46.8579     -0.9648 ) (    1450.7339     47.1900     -0.9596 )
```

The susceptibility's mean is -32.0. For a cell of 47.0 Å³ that is -1.131×10⁻⁶ by volume, so the sample's own field adds −(8π/3) × (-1.131) = 9.48 ppm. Atom 1's tensor without that term has the diagonal 257.22, 255.32, 270.81, whose mean is 261.12. With the term, and averaged over like atoms, O1 has 270.60 ppm. Like atoms differ by at most 0.00 ppm before they are averaged.

| Site | σ₁₁ | σ₂₂ | σ₃₃ | Isotropic |
| --- | --- | --- | --- | --- |
| O1 | 265.8 | 265.8 | 280.2 | 270.6 |
| Zn1 | 1417.6 | 1464.2 | 1464.2 | 1448.7 |

The coarser mesh makes the crystal repeat after at least 35.5 Å, with 847 k-points. On it r²SCAN-L's least direct gap is 1.30 eV. VASP's susceptibility, in 10⁻⁶ cm³ per mole of cells, and its tensors, in ppm, are:

```
Approximate magnetic susceptibility, vGv (10^-6 cm^3/mole)
     1        -31.541004         -0.000000          0.000000
     2         -0.000000        -32.074674          0.000000
     3          0.000000          0.000000        -30.419928

CSA tensor (J. Mason, Solid State Nucl. Magn. Reson. 2, 285 (1993))
  for chemical shielding  (including the isotropic core contribution)
  BDIR labels direction of applied magnetic field (i.e. B0)
  For BDIR==1, B0 along x-axis, etc.
  Induced field listed along cartesian directions for each BDIR
 ------------------------------------------------------------------------------------------
                 EXCLUDING G=0 CONTRIBUTION              INCLUDING G=0 CONTRIBUTION
 ------------------------------------------------------------------------------------------
  ion  BDIR            X           Y           Z                X           Y           Z
          (   iso_shield        span        skew ) (   iso_shield        span        skew )
 ------------------------------------------------------------------------------------------
    1     1     263.7923     -0.0000      0.0000         275.0793     -0.0000      0.0000
          2      -0.0000    255.8857      0.0277          -0.0000    267.4946      0.0277
          3      -0.0000     -0.1656    273.5993          -0.0000     -0.1656    284.3133
          (     264.4258     17.7141      0.1073 ) (     275.6291     16.8192      0.0981 )
    2     1     263.7923     -0.0000     -0.0000         275.0793     -0.0000     -0.0000
          2      -0.0000    255.8857     -0.0277          -0.0000    267.4946     -0.0277
          3       0.0000      0.1656    273.5993           0.0000      0.1656    284.3133
          (     264.4258     17.7141      0.1073 ) (     275.6291     16.8192      0.0981 )
    3     1    1451.4748     -0.0000      0.0000        1462.7617     -0.0000      0.0000
          2      -0.0000   1454.8204      0.2246          -0.0000   1466.4293      0.2246
          3       0.0000      0.0345   1406.8009           0.0000      0.0345   1417.5149
          (    1437.6987     48.0202     -0.8606 ) (    1448.9020     48.9151     -0.8500 )
    4     1    1451.4748     -0.0000     -0.0000        1462.7617     -0.0000     -0.0000
          2      -0.0000   1454.8204     -0.2246          -0.0000   1466.4293     -0.2246
          3      -0.0000     -0.0345   1406.8009          -0.0000     -0.0345   1417.5149
          (    1437.6987     48.0202     -0.8606 ) (    1448.9020     48.9151     -0.8500 )
```

The susceptibility's mean is -31.3. For a cell of 47.0 Å³ that is -1.107×10⁻⁶ by volume, so the sample's own field adds −(8π/3) × (-1.107) = 9.28 ppm. Atom 1's tensor without that term has the diagonal 263.79, 255.89, 273.60, whose mean is 264.43. With the term, and averaged over like atoms, O1 has 273.70 ppm. Like atoms differ by at most 0.00 ppm before they are averaged.

| Site | σ₁₁ | σ₂₂ | σ₃₃ | Isotropic |
| --- | --- | --- | --- | --- |
| O1 | 269.3 | 269.3 | 282.6 | 273.7 |
| Zn1 | 1415.8 | 1462.6 | 1462.6 | 1447.0 |

| Site | Atoms | Isotropic shielding (ppm) | Span (ppm) | Skew |
| --- | --- | --- | --- | --- |
| O1 | 2 | 270.6 ± 3.1 | 14.4 ± 1.1 | +1.00 |
| Zn1 | 2 | 1448.7 ± 1.7 | 46.5 ± 0.2 | -1.00 |

### Shifts

O's mean shielding in ZnO is 270.6 ppm, so O1 has a shift of 270.6 − (308.5) = -37.9 ppm. The others follow in the same way.

| Element | Reference | Its mean shielding (ppm) |
| --- | --- | --- |
| O | ZnO | 270.6 |
| F | MgF2 | 372.8 |
| Mg | MgF2 | 573.5 |
| Zn | ZnF2 | 1852.8 |

| Phase | Site | Reference | Shift (ppm) |
| --- | --- | --- | --- |
| F1-1 | O1 | ZnO | -37.9 ± 2.4 |
| F1-1 | O2 | ZnO | -34.5 ± 2.5 |
| F1-1 | F1 | MgF2 | +44.4 ± 2.2 |
| F1-1 | F2 | MgF2 | +50.8 ± 2.1 |
| F1-1 | F3 | MgF2 | +12.2 ± 0.1 |
| F1-1 | F4 | MgF2 | +0.3 ± 0.1 |
| F1-1 | F5 | MgF2 | +0.3 ± 0.1 |
| F1-1 | F6 | MgF2 | -4.2 ± <0.1 |
| F1-1 | F7 | MgF2 | +21.0 ± 0.5 |
| F1-1 | F8 | MgF2 | +0.7 ± <0.1 |
| F1-1 | F9 | MgF2 | -0.3 ± <0.1 |
| F1-1 | F10 | MgF2 | +32.6 ± 0.5 |
| F1-1 | F11 | MgF2 | +18.0 ± 0.1 |
| F1-1 | F12 | MgF2 | -1.5 ± <0.1 |
| F1-1 | F13 | MgF2 | -0.3 ± <0.1 |
| F1-1 | F14 | MgF2 | -2.0 ± <0.1 |
| ZnF2 | F1 | MgF2 | +9.2 ± 0.3 |
| F1-1 | Mg1 | MgF2 | -1.4 ± 0.5 |
| F1-1 | Mg2 | MgF2 | -1.3 ± 0.5 |
| F1-1 | Mg3 | MgF2 | -1.7 ± 0.5 |
| F1-1 | Mg4 | MgF2 | -1.5 ± 0.5 |
| F1-1 | Mg5 | MgF2 | +1.4 ± 0.4 |
| F1-1 | Zn1 | ZnF2 | +57.1 ± 0.1 |
| F1-1 | Zn2 | ZnF2 | +380.1 ± 0.3 |
| F1-1 | Zn3 | ZnF2 | +79.0 ± 0.1 |
| F1-1 | Zn4 | ZnF2 | +387.1 ± 0.3 |
| ZnO | Zn1 | ZnF2 | +404.1 ± 1.5 |

### Pictures

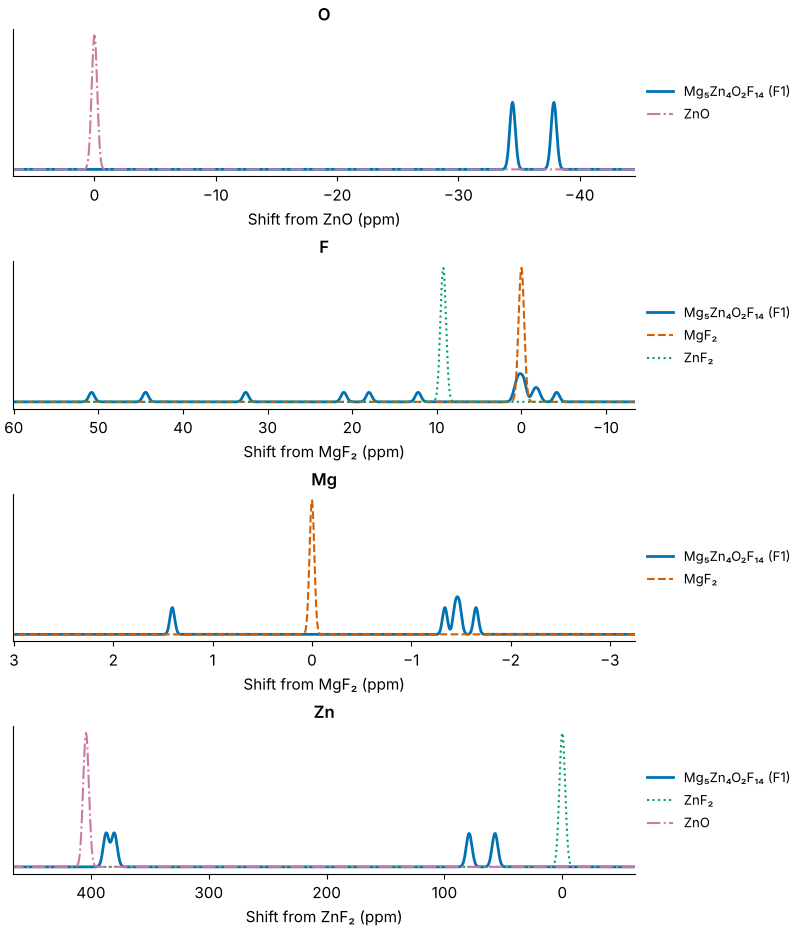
The isotropic NMR lines of Mg5Zn4O2F14 (F1) and of its competing phases, as fast spinning would leave them, in r²SCAN-L. Areas follow the numbers of atoms. The widths are only for drawing, and quadrupolar shifts and broadening are left out.

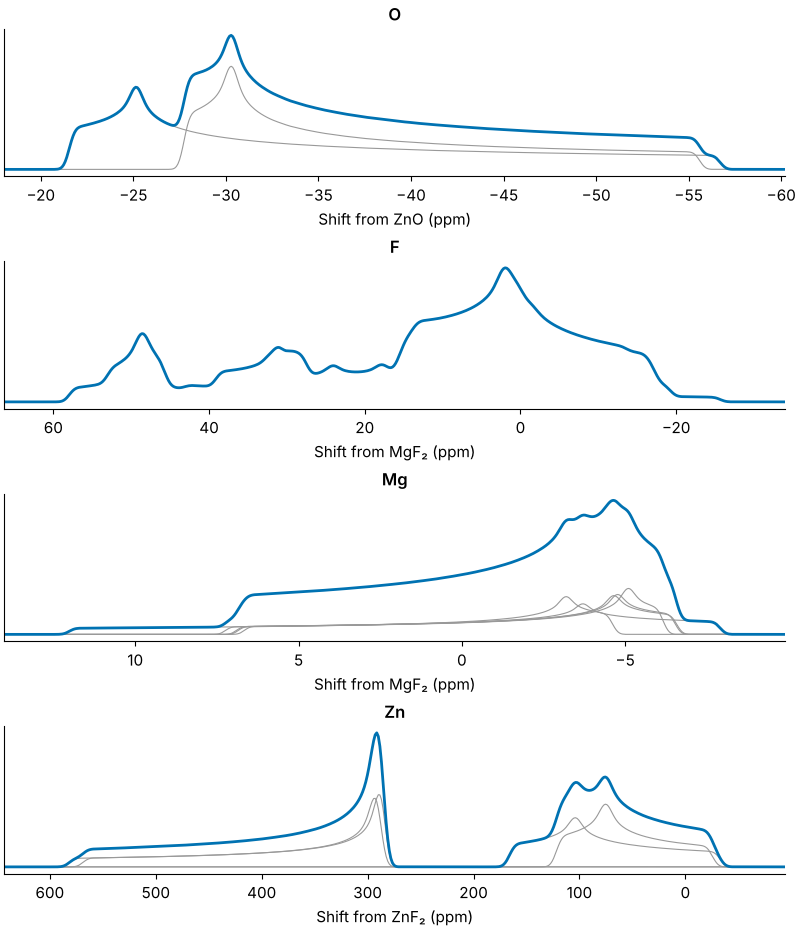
The lines of a powder of Mg5Zn4O2F14 (F1-1) at rest, from the shieldings' anisotropy alone. Thick lines are the sums, and thin ones single sites. Quadrupolar and dipolar broadening are left out.


Each is the whole time from the start to the converged result. Like runs can differ several times over from one machine to another.

```
```

## Core-level photoemission of Mg5Zn4O2F14, polymorph F1

A core electron's binding energy is the cost of taking it out, and has two parts. The first is the depth of its level in the ground state, which follows the electrostatic potential at the atom. The second is the energy that the other electrons gain as they screen the hole. The second's change between crystals can outweigh the first's, so both are calculated. What the hole adds to the depth is E(hole) − E(ground) + the level in that supercell + the images' correction, or in a metal less the Fermi level in place of that correction. Softer PAW files move the zero of all levels, so a supercell's level differs from that in the crystal's own cell.

The depths come from the crystal's own cell, in r²SCAN at a cutoff of 500 eV, on the structure that r²SCAN+rVV10 relaxed. They are repeated in LAK, a meta-GGA of another design, for an error bar. A level includes exchange and correlation, and feels the potential over its own shell, so its shifts differ from shell to shell, and from those of the electrostatic potential at the core. The holes are made one at a time in supercells, in the same functional at 450 eV with the atoms held, and with softer PAW files for the atoms that only screen. They are made on sites that are picked to differ in depth and in neighbours, and each other site takes the screening of the one that is most like it in both.

Every energy with a hole holds a constant of that atom's PAW file, so the sums below aren't binding energies, and only their differences between crystals or sites have meaning. Each crystal's energies are counted from its own valence top, or from its Fermi level if it has no gap. A spectrometer counts from the Fermi level, whose place in a gap depends on the sample, so a measurement would shift all of one insulator's lines together, and their spacings are the safer test. Spin–orbit partners, multiplets and satellites aren't calculated.

Ordering of polymorph F1: F1-1, Cm, 25 atoms, standing for orderings with 99% of the polymorph's weight at 300 K.

For reference, MgF2, ZnF2 and ZnO are relaxed in the same way and put through the same calculation. They made up the lowest mixture of competing phases at 0 K in the learned potential of the structure search. DFT may favour another mixture, so a sample that split could hold other phases, with other spectra.

### Mg5Zn4O2F14, polymorph F1, ordering F1-1

Within 0.02 Å its space group is Cm, and its cell of 25 atoms has these vectors in Å, which fix x, y and z: a₁ = (0.0000, 3.0910, 0.0000); a₂ = (-0.0148, 0.0000, 4.6588); a₃ = (19.3444, -1.5455, -0.0199). Each atom's number in VASP's tables for this cell (a supercell has its own), its site and its fractional coordinates are:

```
  1 O1    0.25713 0.93877 0.51426
  2 O2    0.71069 0.43685 0.42138
  3 F1    0.78626 0.47897 0.57252
  4 F2    0.18276 0.98087 0.36552
  5 F3    0.62578 0.95054 0.25156
  6 F4    0.51053 0.93908 0.02106
  7 F5    0.46576 0.53710 0.93152
  8 F6    0.39301 0.94268 0.78602
  9 F7    0.14300 0.45801 0.28600
 10 F8    0.06854 0.03795 0.13709
 11 F9    0.95208 0.03609 0.90415
 12 F10   0.82703 0.94963 0.65406
 13 F11   0.34888 0.53849 0.69776
 14 F12   0.58312 0.53643 0.16625
 15 F13   0.02422 0.44010 0.04844
 16 F14   0.90782 0.43874 0.81564
 17 Mg1   0.54657 0.23927 0.09314
 18 Mg2   0.42968 0.23683 0.85936
 19 Mg3   0.10489 0.74311 0.20979
 20 Mg4   0.98813 0.73805 0.97625
 21 Mg5   0.87174 0.73158 0.74349
 22 Zn1   0.66498 0.23722 0.32997
 23 Zn2   0.75026 0.17762 0.50052
 24 Zn3   0.30250 0.74517 0.60500
 25 Zn4   0.21791 0.67422 0.43583
```

(This table is printed above, under “NMR shieldings of Mg5Zn4O2F14, polymorph F1”.)

The ground state in r²SCAN, on a 8×5×2 mesh, where the highest filled level is at 1.5986 and the lowest empty one at 4.1912 eV. Its core levels, by atom, are:

```
       N       E                     dE             d eps       ncg     rms          rms(c)
DAV:   8    -0.191215647101E+03    0.46108E-05   -0.40471E-05 10492   0.221E-01
   1 F= -.19121565E+03 E0= -.19121565E+03  d E =-.192760E-14

the core state eigenenergies are
   1-  1s   -516.1706
   2-  1s   -516.1525
   3-  1s   -667.3502
   4-  1s   -667.4192
   5-  1s   -667.0499
   6-  1s   -666.9053
   7-  1s   -666.9040
   8-  1s   -666.9137
   9-  1s   -667.3460
  10-  1s   -666.9107
  11-  1s   -666.9166
  12-  1s   -666.8737
  13-  1s   -666.5997
  14-  1s   -666.9802
  15-  1s   -666.9228
  16-  1s   -666.9109
  17-  1s  -1273.4351  2s    -77.7018  2p    -43.8268
  18-  1s  -1273.4068  2s    -77.6763  2p    -43.8013
  19-  1s  -1273.5055  2s    -77.7699  2p    -43.8948
  20-  1s  -1273.4204  2s    -77.6872  2p    -43.8121
  21-  1s  -1273.3023  2s    -77.5872  2p    -43.7123
  22-  1s  -9580.5767  2s  -1170.6210  2p  -1017.5338  3s   -129.9037  3p    -83.3275
  23-  1s  -9580.8798  2s  -1171.0148  2p  -1017.9234  3s   -130.1179  3p    -83.5303
  24-  1s  -9580.4329  2s  -1170.4840  2p  -1017.3965  3s   -129.7548  3p    -83.1780
  25-  1s  -9580.8892  2s  -1171.0264  2p  -1017.9349  3s   -130.1280  3p    -83.5403
```

The ground state in LAK, on a 8×5×2 mesh, where the highest filled level is at 1.7338 and the lowest empty one at 4.4591 eV. Its core levels, by atom, are:

```
       N       E                     dE             d eps       ncg     rms          rms(c)
DAV:   9    -0.561970440830E+02   -0.42084E-05   -0.31486E-05 10212   0.735E-02
   1 F= -.56197044E+02 E0= -.56197044E+02  d E =-.580159E-33

the core state eigenenergies are
   1-  1s   -516.6277
   2-  1s   -516.6064
   3-  1s   -668.2121
   4-  1s   -668.2804
   5-  1s   -667.9553
   6-  1s   -667.8449
   7-  1s   -667.8455
   8-  1s   -667.8515
   9-  1s   -668.2324
  10-  1s   -667.8449
  11-  1s   -667.8581
  12-  1s   -667.7472
  13-  1s   -667.4977
  14-  1s   -667.9126
  15-  1s   -667.8616
  16-  1s   -667.8411
  17-  1s  -1275.1773  2s    -79.3553  2p    -45.0446
  18-  1s  -1275.1469  2s    -79.3271  2p    -45.0165
  19-  1s  -1275.2418  2s    -79.4186  2p    -45.1079
  20-  1s  -1275.1650  2s    -79.3428  2p    -45.0321
  21-  1s  -1275.0522  2s    -79.2469  2p    -44.9367
  22-  1s  -9592.3400  2s  -1176.2086  2p  -1023.8372  3s   -132.5165  3p    -85.5716
  23-  1s  -9592.5247  2s  -1176.4844  2p  -1024.1092  3s   -132.6904  3p    -85.7368
  24-  1s  -9592.1913  2s  -1176.0665  2p  -1023.6948  3s   -132.3692  3p    -85.4240
  25-  1s  -9592.5346  2s  -1176.4962  2p  -1024.1209  3s   -132.7004  3p    -85.7468
```

A level's depth is the highest filled level less its own energy:

| Site | Shell | Depth in r²SCAN (eV) | Depth in LAK (eV) |
| --- | --- | --- | --- |
| O1 | 1s | 517.769 | 518.361 |
| O2 | 1s | 517.751 | 518.340 |
| F1 | 1s | 668.949 | 669.946 |
| F2 | 1s | 669.018 | 670.014 |
| F3 | 1s | 668.649 | 669.689 |
| F4 | 1s | 668.504 | 669.579 |
| F5 | 1s | 668.503 | 669.579 |
| F6 | 1s | 668.512 | 669.585 |
| F7 | 1s | 668.945 | 669.966 |
| F8 | 1s | 668.509 | 669.579 |
| F9 | 1s | 668.515 | 669.592 |
| F10 | 1s | 668.472 | 669.481 |
| F11 | 1s | 668.198 | 669.231 |
| F12 | 1s | 668.579 | 669.646 |
| F13 | 1s | 668.521 | 669.595 |
| F14 | 1s | 668.510 | 669.575 |
| Mg1 | 2p | 45.425 | 46.778 |
| Mg2 | 2p | 45.400 | 46.750 |
| Mg3 | 2p | 45.493 | 46.842 |
| Mg4 | 2p | 45.411 | 46.766 |
| Mg5 | 2p | 45.311 | 46.671 |
| Zn1 | 2p | 1019.132 | 1025.571 |
| Zn2 | 2p | 1019.522 | 1025.843 |
| Zn3 | 2p | 1018.995 | 1025.429 |
| Zn4 | 2p | 1019.534 | 1025.855 |

Its holes are made in a supercell of 100 atoms, in which a hole's images lie at least 7.7 Å away. The electron leaves the cell, whose charge a uniform background cancels.

The charge's images are screened by the electrons' permittivity, which r²SCAN gives, for independent particles and at zero frequency, as:

```
  frequency dependent      REAL DIELECTRIC FUNCTION (independent particle, no local field effects) density-density
     E(ev)        X           Y           Z
  ------------------------------------------------
    0.000000    2.278018    2.351014    2.300597
```

Only the diagonal is shown and used.

With it, Ewald's sum for a point charge in this supercell gives 0.500 eV, which the images have taken off the hole's energy and is added back.

A hole in O2's 1s shell, on a 3×3×1 mesh. The settings with the hole are below, and then the last cycles without it and with it.

```
ENCUT = 450
LREAL = Auto
NBANDS = 351
ISMEAR = 0
SIGMA = 0.03
METAGGA = R2SCAN
ICORELEVEL = 2
CLNT = 1
CLN = 1
CLL = 0
CLZ = 1
NELECT = 672.0

       N       E                     dE             d eps       ncg     rms          rms(c)
DAV:   7    -0.763998159395E+03    0.14060E-03   -0.16124E-03  4260   0.254E-01    0.452E-02
DAV:   8    -0.763998095372E+03    0.64023E-04   -0.31537E-04  3150   0.113E-01
   1 F= -.76399810E+03 E0= -.76399810E+03  d E =-.734268E-22
the core state eigenenergies are
   1-  1s   -517.5147

       N       E                     dE             d eps       ncg     rms          rms(c)
DAV:  38    -0.891465296989E+03    0.29573E-03   -0.17502E-03  5100   0.139E-01    0.132E-01
DAV:  39    -0.891465253486E+03    0.43503E-04   -0.17721E-04  2400   0.348E-02
   1 F= -.89146525E+03 E0= -.89146525E+03  d E =-.594468E-20
```

VASP's list of core levels for the supercell without the hole has it at -517.5147 eV. So the hole adds (-891.465) − (-763.998) + (-517.515) + 0.500 = -644.482 eV to the level's depth.

A hole in F2's 1s shell, on a 3×3×1 mesh. The settings with the hole are below, and then the last cycles without it and with it.

```
ENCUT = 450
LREAL = Auto
NBANDS = 351
ISMEAR = 0
SIGMA = 0.03
METAGGA = R2SCAN
ICORELEVEL = 2
CLNT = 2
CLN = 1
CLL = 0
CLZ = 1
NELECT = 672.0

       N       E                     dE             d eps       ncg     rms          rms(c)
DAV:   7    -0.763982637014E+03    0.12878E-03   -0.16203E-03  4290   0.247E-01    0.468E-02
DAV:   8    -0.763982560458E+03    0.76555E-04   -0.29127E-04  2955   0.108E-01
   1 F= -.76398256E+03 E0= -.76398256E+03  d E =-.102276E-22
the core state eigenenergies are
   9-  1s   -668.9192

       N       E                     dE             d eps       ncg     rms          rms(c)
DAV:  29    -0.940645136443E+03   -0.58319E-05   -0.14280E-03  4665   0.169E-01    0.719E-02
DAV:  30    -0.940645084352E+03    0.52091E-04   -0.33645E-04  2610   0.115E-01
   1 F= -.94064508E+03 E0= -.94064508E+03  d E =-.123478E-21
```

VASP's list of core levels for the supercell without the hole has it at -668.9192 eV. So the hole adds (-940.645) − (-763.983) + (-668.919) + 0.500 = -845.082 eV to the level's depth.

A hole in F3's 1s shell, on a 3×3×1 mesh. The settings with the hole are below, and then the last cycles without it and with it.

```
ENCUT = 450
LREAL = Auto
NBANDS = 351
ISMEAR = 0
SIGMA = 0.03
METAGGA = R2SCAN
ICORELEVEL = 2
CLNT = 2
CLN = 1
CLL = 0
CLZ = 1
NELECT = 672.0

       N       E                     dE             d eps       ncg     rms          rms(c)
DAV:   7    -0.763982552590E+03    0.13922E-03   -0.16216E-03  4245   0.259E-01    0.473E-02
DAV:   8    -0.763982473007E+03    0.79582E-04   -0.37052E-04  3450   0.113E-01
   1 F= -.76398247E+03 E0= -.76398247E+03  d E =-.720768E-22
the core state eigenenergies are
   9-  1s   -668.5459

       N       E                     dE             d eps       ncg     rms          rms(c)
DAV:  22    -0.940346617073E+03    0.11853E-03   -0.17809E-03  5160   0.294E-01    0.726E-02
DAV:  23    -0.940346682527E+03   -0.65454E-04   -0.67458E-04  3990   0.180E-01
   1 F= -.94034668E+03 E0= -.94034668E+03  d E =-.417325E-11
```

VASP's list of core levels for the supercell without the hole has it at -668.5459 eV. So the hole adds (-940.347) − (-763.982) + (-668.546) + 0.500 = -844.410 eV to the level's depth.

A hole in F7's 1s shell, on a 3×3×1 mesh. The settings with the hole are below, and then the last cycles without it and with it.

```
ENCUT = 450
LREAL = Auto
NBANDS = 351
ISMEAR = 0
SIGMA = 0.03
METAGGA = R2SCAN
ICORELEVEL = 2
CLNT = 2
CLN = 1
CLL = 0
CLZ = 1
NELECT = 672.0

       N       E                     dE             d eps       ncg     rms          rms(c)
DAV:   7    -0.763983718592E+03    0.12570E-03   -0.16669E-03  4290   0.258E-01    0.495E-02
DAV:   8    -0.763983637787E+03    0.80805E-04   -0.38899E-04  3555   0.111E-01
   1 F= -.76398364E+03 E0= -.76398364E+03  d E =-.294107E-22
the core state eigenenergies are
   9-  1s   -668.8420

       N       E                     dE             d eps       ncg     rms          rms(c)
DAV:  24    -0.940437648646E+03    0.11284E-03   -0.36963E-04  2955   0.636E-02    0.111E-01
DAV:  25    -0.940437617104E+03    0.31541E-04   -0.66916E-05  2025   0.261E-02
   1 F= -.94043762E+03 E0= -.94043762E+03  d E =-.390985E-19
```

VASP's list of core levels for the supercell without the hole has it at -668.8420 eV. So the hole adds (-940.438) − (-763.984) + (-668.842) + 0.500 = -844.796 eV to the level's depth.

A hole in F10's 1s shell, on a 3×3×1 mesh. The settings with the hole are below, and then the last cycles without it and with it.

```
ENCUT = 450
LREAL = Auto
NBANDS = 351
ISMEAR = 0
SIGMA = 0.03
METAGGA = R2SCAN
ICORELEVEL = 2
CLNT = 2
CLN = 1
CLL = 0
CLZ = 1
NELECT = 672.0

       N       E                     dE             d eps       ncg     rms          rms(c)
DAV:   7    -0.763990580010E+03    0.10561E-03   -0.16745E-03  4275   0.251E-01    0.459E-02
DAV:   8    -0.763990504878E+03    0.75132E-04   -0.28182E-04  3030   0.113E-01
   1 F= -.76399050E+03 E0= -.76399050E+03  d E =-.643639E-22
the core state eigenenergies are
   9-  1s   -668.3720

       N       E                     dE             d eps       ncg     rms          rms(c)
DAV:  21    -0.940937953194E+03    0.32040E-03   -0.70414E-04  4500   0.169E-01    0.529E-02
DAV:  22    -0.940937954294E+03   -0.10993E-05   -0.80193E-04  4230   0.196E-01
   1 F= -.94093795E+03 E0= -.94093795E+03  d E =-.178641E-33
```

VASP's list of core levels for the supercell without the hole has it at -668.3720 eV. So the hole adds (-940.938) − (-763.991) + (-668.372) + 0.500 = -844.820 eV to the level's depth.

A hole in F11's 1s shell, on a 3×3×1 mesh. The settings with the hole are below, and then the last cycles without it and with it.

```
ENCUT = 450
LREAL = Auto
NBANDS = 351
ISMEAR = 0
SIGMA = 0.03
METAGGA = R2SCAN
ICORELEVEL = 2
CLNT = 2
CLN = 1
CLL = 0
CLZ = 1
NELECT = 672.0

       N       E                     dE             d eps       ncg     rms          rms(c)
DAV:   7    -0.763992046853E+03    0.99431E-04   -0.16829E-03  4305   0.249E-01    0.447E-02
DAV:   8    -0.763991976489E+03    0.70364E-04   -0.25620E-04  2910   0.111E-01
   1 F= -.76399198E+03 E0= -.76399198E+03  d E =-.453408E-22
the core state eigenenergies are
   9-  1s   -668.0964

       N       E                     dE             d eps       ncg     rms          rms(c)
DAV:  19    -0.940814735744E+03    0.18015E-03   -0.12511E-03  4320   0.181E-01    0.473E-02
DAV:  20    -0.940814694745E+03    0.40999E-04   -0.56060E-04  3495   0.932E-02
   1 F= -.94081469E+03 E0= -.94081469E+03  d E =-.824443E-28
```

VASP's list of core levels for the supercell without the hole has it at -668.0964 eV. So the hole adds (-940.815) − (-763.992) + (-668.096) + 0.500 = -844.419 eV to the level's depth.

A hole in F12's 1s shell, on a 3×3×1 mesh. The settings with the hole are below, and then the last cycles without it and with it.

```
ENCUT = 450
LREAL = Auto
NBANDS = 351
ISMEAR = 0
SIGMA = 0.03
METAGGA = R2SCAN
ICORELEVEL = 2
CLNT = 2
CLN = 1
CLL = 0
CLZ = 1
NELECT = 672.0

       N       E                     dE             d eps       ncg     rms          rms(c)
DAV:   7    -0.763982760399E+03    0.97165E-04   -0.17285E-03  4305   0.257E-01    0.469E-02
DAV:   8    -0.763982683757E+03    0.76643E-04   -0.27776E-04  3030   0.109E-01
   1 F= -.76398268E+03 E0= -.76398268E+03  d E =-.566277E-22
the core state eigenenergies are
   9-  1s   -668.4749

       N       E                     dE             d eps       ncg     rms          rms(c)
DAV:  21    -0.940072711894E+03   -0.11940E-03   -0.25099E-03  5100   0.188E-01    0.494E-02
DAV:  22    -0.940072691438E+03    0.20455E-04   -0.21808E-04  2355   0.601E-02
   1 F= -.94007269E+03 E0= -.94007269E+03  d E =-.175799E-22
```

VASP's list of core levels for the supercell without the hole has it at -668.4749 eV. So the hole adds (-940.073) − (-763.983) + (-668.475) + 0.500 = -844.065 eV to the level's depth.

A hole in Mg3's 2p shell, on a 3×3×1 mesh. The settings with the hole are below, and then the last cycles without it and with it.

```
ENCUT = 450
LREAL = Auto
NBANDS = 351
ISMEAR = 0
SIGMA = 0.03
METAGGA = R2SCAN
ICORELEVEL = 2
CLNT = 3
CLN = 2
CLL = 1
CLZ = 1
NELECT = 672.0

       N       E                     dE             d eps       ncg     rms          rms(c)
DAV:   7    -0.764029047546E+03   -0.12072E-04   -0.44388E-03  4760   0.243E-01    0.619E-02
DAV:   8    -0.764028974784E+03    0.72761E-04   -0.29220E-04  2752   0.117E-01
   1 F= -.76402897E+03 E0= -.76402897E+03  d E =-.924801E-13
the core state eigenenergies are
  65-  1s  -1274.7253  2s    -78.9920  2p    -45.1169

       N       E                     dE             d eps       ncg     rms          rms(c)
DAV:  24    -0.755264523993E+03    0.22416E-02   -0.27821E-02  4144   0.223E-01    0.891E-02
DAV:  25    -0.755264501468E+03    0.22525E-04   -0.14834E-04  2168   0.445E-02
   1 F= -.75526450E+03 E0= -.75526450E+03  d E =-.285214E-24
```

VASP's list of core levels for the supercell without the hole has it at -45.1169 eV. So the hole adds (-755.265) − (-764.029) + (-45.117) + 0.500 = -35.853 eV to the level's depth.

A hole in Mg5's 2p shell, on a 3×3×1 mesh. The settings with the hole are below, and then the last cycles without it and with it.

```
ENCUT = 450
LREAL = Auto
NBANDS = 351
ISMEAR = 0
SIGMA = 0.03
METAGGA = R2SCAN
ICORELEVEL = 2
CLNT = 3
CLN = 2
CLL = 1
CLZ = 1
NELECT = 672.0

       N       E                     dE             d eps       ncg     rms          rms(c)
DAV:   7    -0.764029022475E+03   -0.79524E-05   -0.43342E-03  4664   0.239E-01    0.601E-02
DAV:   8    -0.764028944622E+03    0.77853E-04   -0.25729E-04  2616   0.119E-01
   1 F= -.76402894E+03 E0= -.76402894E+03  d E =-.220276E-13
the core state eigenenergies are
  65-  1s  -1274.5280  2s    -78.8152  2p    -44.9402

       N       E                     dE             d eps       ncg     rms          rms(c)
DAV:  31    -0.755436947030E+03   -0.13263E-03   -0.40197E-04  2320   0.324E-02    0.125E-01
DAV:  32    -0.755436893596E+03    0.53434E-04   -0.35861E-05  2024   0.347E-02
   1 F= -.75543689E+03 E0= -.75543689E+03  d E =-.335972E-21
```

VASP's list of core levels for the supercell without the hole has it at -44.9402 eV. So the hole adds (-755.437) − (-764.029) + (-44.940) + 0.500 = -35.848 eV to the level's depth.

A hole in Zn1's 2p shell, on a 3×3×1 mesh. The settings with the hole are below, and then the last cycles without it and with it.

```
ENCUT = 450
LREAL = Auto
NBANDS = 351
ISMEAR = 0
SIGMA = 0.03
METAGGA = R2SCAN
ICORELEVEL = 2
CLNT = 4
CLN = 2
CLL = 1
CLZ = 1
NELECT = 672.0

       N       E                     dE             d eps       ncg     rms          rms(c)
DAV:   7    -0.764048063160E+03    0.20487E-03   -0.76532E-03  6304   0.354E-01    0.794E-02
DAV:   8    -0.764048023706E+03    0.39454E-04   -0.66659E-04  3832   0.153E-01
   1 F= -.76404802E+03 E0= -.76404802E+03  d E =-.563676E-17
the core state eigenenergies are
  85-  1s  -9581.8102  2s  -1171.8477  2p  -1018.7623  3s   -131.0946  3p    -84.5175

       N       E                     dE             d eps       ncg     rms          rms(c)
DAV:  17    -0.107768428849E+04   -0.56495E-03   -0.12368E-02  3752   0.387E-01    0.266E-01
DAV:  18    -0.107768425547E+04    0.33024E-04   -0.75469E-04  3360   0.984E-02
   1 F= -.10776843E+04 E0= -.10776843E+04  d E =-.397153E-29
```

VASP's list of core levels for the supercell without the hole has it at -1018.7623 eV. So the hole adds (-1077.684) − (-764.048) + (-1018.762) + 0.500 = -1331.899 eV to the level's depth.

A hole in Zn3's 2p shell, on a 3×3×1 mesh. The settings with the hole are below, and then the last cycles without it and with it.

```
ENCUT = 450
LREAL = Auto
NBANDS = 351
ISMEAR = 0
SIGMA = 0.03
METAGGA = R2SCAN
ICORELEVEL = 2
CLNT = 4
CLN = 2
CLL = 1
CLZ = 1
NELECT = 672.0

       N       E                     dE             d eps       ncg     rms          rms(c)
DAV:   9    -0.764048145802E+03    0.13924E-03   -0.18745E-04  2264   0.101E-01    0.422E-02
DAV:  10    -0.764048097505E+03    0.48297E-04   -0.38057E-04  2920   0.914E-02
   1 F= -.76404810E+03 E0= -.76404810E+03  d E =-.160385E-15
the core state eigenenergies are
  85-  1s  -9581.6689  2s  -1171.7131  2p  -1018.6274  3s   -130.9484  3p    -84.3708

       N       E                     dE             d eps       ncg     rms          rms(c)
DAV:  22    -0.107785458306E+04   -0.18005E-04   -0.80550E-03  3704   0.228E-01    0.166E-01
DAV:  23    -0.107785463729E+04   -0.54234E-04   -0.51474E-04  3216   0.738E-02
   1 F= -.10778546E+04 E0= -.10778546E+04  d E =-.333551E-13
```

VASP's list of core levels for the supercell without the hole has it at -1018.6274 eV. So the hole adds (-1077.855) − (-764.048) + (-1018.627) + 0.500 = -1331.934 eV to the level's depth.

A hole in Zn4's 2p shell, on a 3×3×1 mesh. The settings with the hole are below, and then the last cycles without it and with it.

```
ENCUT = 450
LREAL = Auto
NBANDS = 351
ISMEAR = 0
SIGMA = 0.03
METAGGA = R2SCAN
ICORELEVEL = 2
CLNT = 4
CLN = 2
CLL = 1
CLZ = 1
NELECT = 672.0

       N       E                     dE             d eps       ncg     rms          rms(c)
DAV:   7    -0.764041094065E+03    0.18583E-03   -0.62630E-03  6352   0.311E-01    0.648E-02
DAV:   8    -0.764041047904E+03    0.46161E-04   -0.42998E-04  3088   0.236E-01
   1 F= -.76404105E+03 E0= -.76404105E+03  d E =-.160623E-15
the core state eigenenergies are
  85-  1s  -9582.1229  2s  -1172.2536  2p  -1019.1638  3s   -131.3214  3p    -84.7330

       N       E                     dE             d eps       ncg     rms          rms(c)
DAV:  35    -0.107780094967E+04    0.11651E-03   -0.31913E-03  6336   0.260E-01    0.172E-01
DAV:  36    -0.107780094568E+04    0.39920E-05   -0.57457E-04  3216   0.107E-01
   1 F= -.10778009E+04 E0= -.10778009E+04  d E =-.851076E-18
```

VASP's list of core levels for the supercell without the hole has it at -1019.1638 eV. So the hole adds (-1077.801) − (-764.041) + (-1019.164) + 0.500 = -1332.424 eV to the level's depth.

| Site | Depth (eV) | Hole taken from | What it adds (eV) | Sum (eV) |
| --- | --- | --- | --- | --- |
| O1 | 517.769 | O2 | -644.482 | -126.713 |
| O2 | 517.751 | O2 | -644.482 | -126.731 |
| F1 | 668.949 | F2 | -845.082 | -176.133 |
| F2 | 669.018 | F2 | -845.082 | -176.064 |
| F3 | 668.649 | F3 | -844.410 | -175.762 |
| F4 | 668.504 | F12 | -844.065 | -175.561 |
| F5 | 668.503 | F12 | -844.065 | -175.562 |
| F6 | 668.512 | F12 | -844.065 | -175.553 |
| F7 | 668.945 | F7 | -844.796 | -175.852 |
| F8 | 668.509 | F12 | -844.065 | -175.556 |
| F9 | 668.515 | F12 | -844.065 | -175.550 |
| F10 | 668.472 | F10 | -844.820 | -176.347 |
| F11 | 668.198 | F11 | -844.419 | -176.221 |
| F12 | 668.579 | F12 | -844.065 | -175.486 |
| F13 | 668.521 | F12 | -844.065 | -175.544 |
| F14 | 668.510 | F12 | -844.065 | -175.556 |
| Mg1 | 45.425 | Mg3 | -35.853 | 9.573 |
| Mg2 | 45.400 | Mg5 | -35.848 | 9.552 |
| Mg3 | 45.493 | Mg3 | -35.853 | 9.641 |
| Mg4 | 45.411 | Mg3 | -35.853 | 9.558 |
| Mg5 | 45.311 | Mg5 | -35.848 | 9.463 |
| Zn1 | 1019.132 | Zn1 | -1331.899 | -312.766 |
| Zn2 | 1019.522 | Zn4 | -1332.424 | -312.902 |
| Zn3 | 1018.995 | Zn3 | -1331.934 | -312.939 |
| Zn4 | 1019.534 | Zn4 | -1332.424 | -312.890 |

### MgF2, a competing phase

Within 0.02 Å its space group is P42/mnm, and its cell of 6 atoms has these vectors in Å, which fix x, y and z: a₁ = (0.0000, 0.0000, 3.0290); a₂ = (4.5949, 0.0000, 0.0000); a₃ = (0.0000, 4.5949, 0.0000). Each atom's number in VASP's tables for this cell (a supercell has its own), its site and its fractional coordinates are:

```
  1 F1    0.00000 0.19724 0.19724
  2 F1    0.50000 0.30276 0.69724
  3 F1    0.00000 0.80276 0.80276
  4 F1    0.50000 0.69724 0.30276
  5 Mg1   0.50000 0.00000 0.00000
  6 Mg1   0.00000 0.50000 0.50000
```

| Site | Atoms in the cell | Neighbours (within 1.2 times either atom's nearest, as they are or scaled by covalent radii, with no atom but hydrogen between; a cation among anions lists only those) |
| --- | --- | --- |
| F1 | 4 | 3 Mg at 1.97–1.98 Å |
| Mg1 | 2 | 6 F at 1.97–1.98 Å |

The ground state in r²SCAN, on a 8×5×5 mesh, where the highest filled level is at -1.1610 and the lowest empty one at 6.9945 eV. Its core levels, by atom, are:

```
       N       E                     dE             d eps       ncg     rms          rms(c)
DAV:   7    -0.438985484860E+02   -0.35438E-07   -0.59590E-07  1384   0.170E-02
   1 F= -.43898548E+02 E0= -.43898548E+02  d E =-.663550E-15

the core state eigenenergies are
   1-  1s   -667.2566
   2-  1s   -667.2566
   3-  1s   -667.2566
   4-  1s   -667.2566
   5-  1s  -1273.6077  2s    -77.9177  2p    -44.0430
   6-  1s  -1273.6077  2s    -77.9177  2p    -44.0430
```

The ground state in LAK, on a 8×5×5 mesh, where the highest filled level is at -1.1509 and the lowest empty one at 6.8908 eV. Its core levels, by atom, are:

```
       N       E                     dE             d eps       ncg     rms          rms(c)
DAV:   8    -0.308488507240E+02   -0.13364E-07   -0.11253E-06  1312   0.892E-03
   1 F= -.30848851E+02 E0= -.30848851E+02  d E =-.746858E-29

the core state eigenenergies are
   1-  1s   -668.2293
   2-  1s   -668.2293
   3-  1s   -668.2293
   4-  1s   -668.2293
   5-  1s  -1275.3952  2s    -79.6105  2p    -45.3011
   6-  1s  -1275.3952  2s    -79.6105  2p    -45.3011
```

A level's depth is the highest filled level less its own energy:

| Site | Shell | Depth in r²SCAN (eV) | Depth in LAK (eV) |
| --- | --- | --- | --- |
| F1 | 1s | 666.096 | 667.078 |
| Mg1 | 2p | 42.882 | 44.150 |

Its holes are made in a supercell of 48 atoms, in which a hole's images lie at least 8.9 Å away. The electron leaves the cell, whose charge a uniform background cancels.

The charge's images are screened by the electrons' permittivity, which r²SCAN gives, for independent particles and at zero frequency, as:

```
  frequency dependent      REAL DIELECTRIC FUNCTION (independent particle, no local field effects) density-density
     E(ev)        X           Y           Z          XY          YZ          ZX
  --------------------------------------------------------------------------------------------------------------
    0.000000    1.876641    1.876641    1.914122   -0.000000    0.000000    0.000000
```

With it, Ewald's sum for a point charge in this supercell gives 1.376 eV, which the images have taken off the hole's energy and is added back.

A hole in F1's 1s shell, on a 3×3×3 mesh. The settings with the hole are below, and then the last cycles without it and with it.

```
ENCUT = 450
LREAL = Auto
NBANDS = 136
ISMEAR = 0
SIGMA = 0.03
METAGGA = R2SCAN
ICORELEVEL = 2
CLNT = 1
CLN = 1
CLL = 0
CLZ = 1
NELECT = 256.0

       N       E                     dE             d eps       ncg     rms          rms(c)
DAV:   6    -0.350858192529E+03   -0.58261E-04   -0.24595E-04  2152   0.787E-02    0.255E-02
DAV:   7    -0.350858223724E+03   -0.31195E-04   -0.43596E-05  1280   0.501E-02
   1 F= -.35085822E+03 E0= -.35085822E+03  d E =-.205717E-15
the core state eigenenergies are
   1-  1s   -668.1041

       N       E                     dE             d eps       ncg     rms          rms(c)
DAV:  12    -0.527900852551E+03    0.63223E-04   -0.38881E-04  2224   0.101E-01    0.546E-02
DAV:  13    -0.527900813081E+03    0.39470E-04   -0.24150E-04  2128   0.829E-02
   1 F= -.52790081E+03 E0= -.52790081E+03  d E =-.143369E-35
```

VASP's list of core levels for the supercell without the hole has it at -668.1041 eV. So the hole adds (-527.901) − (-350.858) + (-668.104) + 1.376 = -843.770 eV to the level's depth.

A hole in Mg1's 2p shell, on a 3×3×3 mesh. The settings with the hole are below, and then the last cycles without it and with it.

```
ENCUT = 450
LREAL = Auto
NBANDS = 136
ISMEAR = 0
SIGMA = 0.03
METAGGA = R2SCAN
ICORELEVEL = 2
CLNT = 2
CLN = 2
CLL = 1
CLZ = 1
NELECT = 256.0

       N       E                     dE             d eps       ncg     rms          rms(c)
DAV:   5    -0.350903149717E+03    0.23011E-02   -0.10068E-02  2296   0.316E-01    0.414E-02
DAV:   6    -0.350903191229E+03   -0.41512E-04   -0.35464E-04  2336   0.603E-02
   1 F= -.35090319E+03 E0= -.35090319E+03  d E =-.334934E-15
the core state eigenenergies are
  33-  1s  -1274.1859  2s    -78.4980  2p    -44.6232

       N       E                     dE             d eps       ncg     rms          rms(c)
DAV:  26    -0.343193796354E+03    0.22623E-03   -0.16683E-03  1880   0.764E-02    0.107E-02
DAV:  27    -0.343193796738E+03   -0.38437E-06   -0.12757E-04  1568   0.218E-02
   1 F= -.34319380E+03 E0= -.34319380E+03  d E =-.635378E-17
```

VASP's list of core levels for the supercell without the hole has it at -44.6232 eV. So the hole adds (-343.194) − (-350.903) + (-44.623) + 1.376 = -35.537 eV to the level's depth.

| Site | Depth (eV) | Hole taken from | What it adds (eV) | Sum (eV) |
| --- | --- | --- | --- | --- |
| F1 | 666.096 | F1 | -843.770 | -177.675 |
| Mg1 | 42.882 | Mg1 | -35.537 | 7.345 |

### ZnF2, a competing phase

Within 0.02 Å its space group is P42/mnm, and its cell of 6 atoms has these vectors in Å, which fix x, y and z: a₁ = (0.0000, 0.0000, 3.1253); a₂ = (4.6867, 0.0000, 0.0000); a₃ = (0.0000, 4.6867, 0.0000). Each atom's number in VASP's tables for this cell (a supercell has its own), its site and its fractional coordinates are:

```
  1 F1    0.00000 0.19696 0.19696
  2 F1    0.50000 0.30304 0.69696
  3 F1    0.00000 0.80304 0.80304
  4 F1    0.50000 0.69696 0.30304
  5 Zn1   0.50000 0.00000 0.00000
  6 Zn1   0.00000 0.50000 0.50000
```

| Site | Atoms in the cell | Neighbours (within 1.2 times either atom's nearest, as they are or scaled by covalent radii, with no atom but hydrogen between; a cation among anions lists only those) |
| --- | --- | --- |
| F1 | 4 | 3 Zn at 2.01–2.04 Å |
| Zn1 | 2 | 6 F at 2.01–2.04 Å |

The ground state in r²SCAN, on a 7×5×5 mesh, where the highest filled level is at 0.3368 and the lowest empty one at 4.6101 eV. Its core levels, by atom, are:

```
       N       E                     dE             d eps       ncg     rms          rms(c)
DAV:   8    -0.457406810565E+02   -0.36545E-06   -0.18230E-06  1592   0.501E-02
   1 F= -.45740681E+02 E0= -.45740681E+02  d E =-.106616E-39

the core state eigenenergies are
   1-  1s   -667.3115
   2-  1s   -667.3115
   3-  1s   -667.3115
   4-  1s   -667.3115
   5-  1s  -9580.4955  2s  -1170.5237  2p  -1017.4371  3s   -129.8433  3p    -83.2691
   6-  1s  -9580.4955  2s  -1170.5237  2p  -1017.4371  3s   -129.8433  3p    -83.2691
```

The ground state in LAK, on a 7×5×5 mesh, where the highest filled level is at 0.4148 and the lowest empty one at 4.7497 eV. Its core levels, by atom, are:

```
       N       E                     dE             d eps       ncg     rms          rms(c)
DAV:  12     0.731633758309E+01    0.41196E-06   -0.90323E-08  1232   0.110E-02
   1 F= 0.73163376E+01 E0= 0.73163376E+01  d E =-.310349E-36

the core state eigenenergies are
   1-  1s   -668.1640
   2-  1s   -668.1640
   3-  1s   -668.1640
   4-  1s   -668.1640
   5-  1s  -9592.2654  2s  -1176.1173  2p  -1023.7465  3s   -132.4428  3p    -85.4988
   6-  1s  -9592.2654  2s  -1176.1173  2p  -1023.7465  3s   -132.4428  3p    -85.4988
```

A level's depth is the highest filled level less its own energy:

| Site | Shell | Depth in r²SCAN (eV) | Depth in LAK (eV) |
| --- | --- | --- | --- |
| F1 | 1s | 667.648 | 668.579 |
| Zn1 | 2p | 1017.774 | 1024.161 |

Its holes are made in a supercell of 48 atoms, in which a hole's images lie at least 9.1 Å away. The electron leaves the cell, whose charge a uniform background cancels.

The charge's images are screened by the electrons' permittivity, which r²SCAN gives, for independent particles and at zero frequency, as:

```
  frequency dependent      REAL DIELECTRIC FUNCTION (independent particle, no local field effects) density-density
     E(ev)        X           Y           Z          XY          YZ          ZX
  --------------------------------------------------------------------------------------------------------------
    0.000000    2.313466    2.313466    2.399434   -0.000000    0.000000    0.000000
```

With it, Ewald's sum for a point charge in this supercell gives 1.084 eV, which the images have taken off the hole's energy and is added back.

A hole in F1's 1s shell, on a 3×3×3 mesh. The settings with the hole are below, and then the last cycles without it and with it.

```
ENCUT = 450
LREAL = Auto
NBANDS = 216
ISMEAR = 0
SIGMA = 0.03
METAGGA = R2SCAN
ICORELEVEL = 2
CLNT = 1
CLN = 1
CLL = 0
CLZ = 1
NELECT = 416.0

       N       E                     dE             d eps       ncg     rms          rms(c)
DAV:   9    -0.365380102018E+03   -0.57034E-04   -0.34242E-04  3840   0.115E-01    0.285E-02
DAV:  10    -0.365380108690E+03   -0.66720E-05   -0.92747E-05  2136   0.662E-02
   1 F= -.36538011E+03 E0= -.36538011E+03  d E =-.534057E-25
the core state eigenenergies are
   1-  1s   -669.4918

       N       E                     dE             d eps       ncg     rms          rms(c)
DAV:  16    -0.541891463276E+03    0.55850E-05   -0.56890E-04  4616   0.193E-01    0.538E-02
DAV:  17    -0.541891450709E+03    0.12567E-04   -0.10490E-04  2304   0.843E-02
   1 F= -.54189145E+03 E0= -.54189145E+03  d E =-.555547E-34
```

VASP's list of core levels for the supercell without the hole has it at -669.4918 eV. So the hole adds (-541.891) − (-365.380) + (-669.492) + 1.084 = -844.919 eV to the level's depth.

A hole in Zn1's 2p shell, on a 3×3×3 mesh. The settings with the hole are below, and then the last cycles without it and with it.

```
ENCUT = 450
LREAL = Auto
NBANDS = 216
ISMEAR = 0
SIGMA = 0.03
METAGGA = R2SCAN
ICORELEVEL = 2
CLNT = 2
CLN = 2
CLL = 1
CLZ = 1
NELECT = 416.0

       N       E                     dE             d eps       ncg     rms          rms(c)
DAV:   9    -0.365447449910E+03   -0.71467E-04   -0.32654E-05  1912   0.409E-02    0.863E-03
DAV:  10    -0.365447454582E+03   -0.46720E-05   -0.27821E-05  1920   0.382E-02
   1 F= -.36544745E+03 E0= -.36544745E+03  d E =-.254930E-25
the core state eigenenergies are
  33-  1s  -9582.3680  2s  -1172.3895  2p  -1019.3047  3s   -131.6734  3p    -85.0984

       N       E                     dE             d eps       ncg     rms          rms(c)
DAV:  14    -0.678922938111E+03    0.15763E-03   -0.49101E-04  4816   0.113E-01    0.324E-02
DAV:  15    -0.678922894534E+03    0.43577E-04   -0.32464E-04  4344   0.948E-02
   1 F= -.67892289E+03 E0= -.67892289E+03  d E =-.219963E-19
```

VASP's list of core levels for the supercell without the hole has it at -1019.3047 eV. So the hole adds (-678.923) − (-365.447) + (-1019.305) + 1.084 = -1331.696 eV to the level's depth.

| Site | Depth (eV) | Hole taken from | What it adds (eV) | Sum (eV) |
| --- | --- | --- | --- | --- |
| F1 | 667.648 | F1 | -844.919 | -177.271 |
| Zn1 | 1017.774 | Zn1 | -1331.696 | -313.922 |

### ZnO, a competing phase

Within 0.02 Å its space group is P63mc, and its cell of 4 atoms has these vectors in Å, which fix x, y and z: a₁ = (3.2314, 0.0000, 0.0000); a₂ = (-1.6157, 2.7984, 0.0000); a₃ = (0.0000, 0.0000, 5.1987). Each atom's number in VASP's tables for this cell (a supercell has its own), its site and its fractional coordinates are:

```
  1 O1    0.66667 0.33333 0.11982
  2 O1    0.33333 0.66667 0.61982
  3 Zn1   0.66667 0.33333 0.49987
  4 Zn1   0.33333 0.66667 0.99987
```

| Site | Atoms in the cell | Neighbours (within 1.2 times either atom's nearest, as they are or scaled by covalent radii, with no atom but hydrogen between; a cation among anions lists only those) |
| --- | --- | --- |
| O1 | 2 | 4 Zn at 1.97–1.98 Å |
| Zn1 | 2 | 4 O at 1.97–1.98 Å |

The ground state in r²SCAN, on a 8×8×5 mesh, where the highest filled level is at 3.4375 and the lowest empty one at 4.6798 eV. Its core levels, by atom, are:

```
       N       E                     dE             d eps       ncg     rms          rms(c)
DAV:   8    -0.363592493203E+02    0.78947E-06   -0.11222E-06  1808   0.155E-02
   1 F= -.36359249E+02 E0= -.36359249E+02  d E =-.160901E-32

the core state eigenenergies are
   1-  1s   -514.4363
   2-  1s   -514.4363
   3-  1s  -9579.0446  2s  -1169.1765  2p  -1016.0860  3s   -128.2550  3p    -81.6657
   4-  1s  -9579.0446  2s  -1169.1765  2p  -1016.0860  3s   -128.2550  3p    -81.6657
```

The ground state in LAK, on a 8×8×5 mesh, where the highest filled level is at 3.6940 and the lowest empty one at 5.1725 eV. Its core levels, by atom, are:

```
       N       E                     dE             d eps       ncg     rms          rms(c)
DAV:   9     0.128711125499E+02    0.54584E-06   -0.11761E-06  1672   0.153E-02
   1 F= 0.12871113E+02 E0= 0.12871113E+02  d E =-.370675E-11

the core state eigenenergies are
   1-  1s   -514.7537
   2-  1s   -514.7537
   3-  1s  -9590.5592  2s  -1174.5160  2p  -1022.1416  3s   -130.6998  3p    -83.7449
   4-  1s  -9590.5592  2s  -1174.5160  2p  -1022.1416  3s   -130.6998  3p    -83.7449
```

A level's depth is the highest filled level less its own energy:

| Site | Shell | Depth in r²SCAN (eV) | Depth in LAK (eV) |
| --- | --- | --- | --- |
| O1 | 1s | 517.874 | 518.448 |
| Zn1 | 2p | 1019.524 | 1025.836 |

Its holes are made in a supercell of 56 atoms, in which a hole's images lie at least 8.5 Å away. The electron leaves the cell, whose charge a uniform background cancels.

The charge's images are screened by the electrons' permittivity, which r²SCAN gives, for independent particles and at zero frequency, as:

```
  frequency dependent      REAL DIELECTRIC FUNCTION (independent particle, no local field effects) density-density
     E(ev)        X           Y           Z
  ------------------------------------------------
    0.000000    4.295033    4.295033    4.326171
```

Only the diagonal is shown and used.

With it, Ewald's sum for a point charge in this supercell gives 0.537 eV, which the images have taken off the hole's energy and is added back.

A hole in O1's 1s shell, on a 3×3×2 mesh. The settings with the hole are below, and then the last cycles without it and with it.

```
ENCUT = 450
LREAL = Auto
NBANDS = 261
ISMEAR = 0
SIGMA = 0.03
METAGGA = R2SCAN
ICORELEVEL = 2
CLNT = 1
CLN = 1
CLL = 0
CLZ = 1
NELECT = 504.0

       N       E                     dE             d eps       ncg     rms          rms(c)
DAV:   8    -0.508457950445E+03   -0.23885E-04   -0.65730E-04  6520   0.128E-01    0.278E-02
DAV:   9    -0.508457908977E+03    0.41468E-04   -0.10877E-04  2984   0.561E-02
   1 F= -.50845791E+03 E0= -.50845791E+03  d E =-.324294E-19
the core state eigenenergies are
   1-  1s   -517.0612

       N       E                     dE             d eps       ncg     rms          rms(c)
DAV:  16    -0.637089855599E+03    0.63217E-04   -0.90409E-04  7144   0.163E-01    0.383E-02
DAV:  17    -0.637089906059E+03   -0.50460E-04   -0.44602E-04  5544   0.126E-01
   1 F= -.63708991E+03 E0= -.63708991E+03  d E =-.475528E-12
```

VASP's list of core levels for the supercell without the hole has it at -517.0612 eV. So the hole adds (-637.090) − (-508.458) + (-517.061) + 0.537 = -645.156 eV to the level's depth.

A hole in Zn1's 2p shell, on a 3×3×2 mesh. The settings with the hole are below, and then the last cycles without it and with it.

```
ENCUT = 450
LREAL = Auto
NBANDS = 261
ISMEAR = 0
SIGMA = 0.03
METAGGA = R2SCAN
ICORELEVEL = 2
CLNT = 2
CLN = 2
CLL = 1
CLZ = 1
NELECT = 504.0

       N       E                     dE             d eps       ncg     rms          rms(c)
DAV:   9    -0.508495602644E+03    0.13026E-06   -0.95444E-04  7310   0.121E-01    0.286E-02
DAV:  10    -0.508495614408E+03   -0.11764E-04   -0.57163E-05  2848   0.890E-02
   1 F= -.50849561E+03 E0= -.50849561E+03  d E =-.124454E-14
the core state eigenenergies are
  29-  1s  -9581.5052  2s  -1171.6304  2p  -1018.5416  3s   -130.6757  3p    -84.0856

       N       E                     dE             d eps       ncg     rms          rms(c)
DAV:  18    -0.823534060808E+03   -0.13910E-03   -0.14478E-03  5816   0.117E-01    0.806E-02
DAV:  19    -0.823534037116E+03    0.23692E-04   -0.60546E-05  2856   0.674E-02
   1 F= -.82353404E+03 E0= -.82353404E+03  d E =-.125547E-10
```

VASP's list of core levels for the supercell without the hole has it at -1018.5416 eV. So the hole adds (-823.534) − (-508.496) + (-1018.542) + 0.537 = -1333.043 eV to the level's depth.

| Site | Depth (eV) | Hole taken from | What it adds (eV) | Sum (eV) |
| --- | --- | --- | --- | --- |
| O1 | 517.874 | O1 | -645.156 | -127.282 |
| Zn1 | 1019.524 | Zn1 | -1333.043 | -313.520 |

### Shifts

The mean of O's sums in ZnO, weighted by atoms, is -127.282 eV. So O1's line lies at -126.713 − (-127.282) = +0.57 eV from it. The column without the hole is the same difference of the depths alone, and the error bar is how much that changes in LAK.

| Element | Reference | Mean of its sums (eV) |
| --- | --- | --- |
| O | ZnO | -127.282 |
| F | MgF2 | -177.675 |
| Mg | MgF2 | 7.345 |
| Zn | ZnF2 | -313.922 |

| Line | Phase | Site | Atoms | Reference | Shift (eV) | That shell's level, without the hole (eV) | Own hole |
| --- | --- | --- | --- | --- | --- | --- | --- |
| O 1s | F1-1 | O1 | 1 | ZnO | +0.57 ± 0.02 | -0.10 | no |
| O 1s | F1-1 | O2 | 1 | ZnO | +0.55 ± 0.02 | -0.12 | yes |
| F 1s | F1-1 | F1 | 1 | MgF2 | +1.54 ± 0.01 | +2.85 | no |
| F 1s | F1-1 | F2 | 1 | MgF2 | +1.61 ± 0.01 | +2.92 | yes |
| F 1s | F1-1 | F3 | 1 | MgF2 | +1.91 ± 0.06 | +2.55 | yes |
| F 1s | F1-1 | F4 | 1 | MgF2 | +2.11 ± 0.09 | +2.41 | no |
| F 1s | F1-1 | F5 | 1 | MgF2 | +2.11 ± 0.09 | +2.41 | no |
| F 1s | F1-1 | F6 | 1 | MgF2 | +2.12 ± 0.09 | +2.42 | no |
| F 1s | F1-1 | F7 | 1 | MgF2 | +1.82 ± 0.04 | +2.85 | yes |
| F 1s | F1-1 | F8 | 1 | MgF2 | +2.12 ± 0.09 | +2.41 | no |
| F 1s | F1-1 | F9 | 1 | MgF2 | +2.12 ± 0.09 | +2.42 | no |
| F 1s | F1-1 | F10 | 1 | MgF2 | +1.33 ± 0.03 | +2.38 | yes |
| F 1s | F1-1 | F11 | 1 | MgF2 | +1.45 ± 0.05 | +2.10 | yes |
| F 1s | F1-1 | F12 | 1 | MgF2 | +2.19 ± 0.08 | +2.48 | yes |
| F 1s | F1-1 | F13 | 1 | MgF2 | +2.13 ± 0.09 | +2.43 | no |
| F 1s | F1-1 | F14 | 1 | MgF2 | +2.12 ± 0.08 | +2.41 | no |
| F 1s | ZnF2 | F1 | 4 | MgF2 | +0.40 ± 0.05 | +1.55 | yes |
| Mg 2p | F1-1 | Mg1 | 1 | MgF2 | +2.23 ± 0.08 | +2.54 | no |
| Mg 2p | F1-1 | Mg2 | 1 | MgF2 | +2.21 ± 0.08 | +2.52 | no |
| Mg 2p | F1-1 | Mg3 | 1 | MgF2 | +2.30 ± 0.08 | +2.61 | yes |
| Mg 2p | F1-1 | Mg4 | 1 | MgF2 | +2.21 ± 0.09 | +2.53 | no |
| Mg 2p | F1-1 | Mg5 | 1 | MgF2 | +2.12 ± 0.09 | +2.43 | yes |
| Zn 2p | F1-1 | Zn1 | 1 | ZnF2 | +1.16 ± 0.05 | +1.36 | yes |
| Zn 2p | F1-1 | Zn2 | 1 | ZnF2 | +1.02 ± 0.07 | +1.75 | no |
| Zn 2p | F1-1 | Zn3 | 1 | ZnF2 | +0.98 ± 0.05 | +1.22 | yes |
| Zn 2p | F1-1 | Zn4 | 1 | ZnF2 | +1.03 ± 0.07 | +1.76 | yes |
| Zn 2p | ZnO | Zn1 | 2 | ZnF2 | +0.40 ± 0.08 | +1.75 | yes |

The spacing of two elements' lines needs no valence top, and no correction for images while both holes stay compact, so its change from a competing phase is the surer mark. Its error bar is how much the same change, taken from the depths alone, differs in LAK.

| Lines | Phase | Competing phase | Difference of the mean sums (eV) | The same in the competing phase (eV) | Change (eV) |
| --- | --- | --- | --- | --- | --- |
| Zn 2p − O 1s | F1-1 | ZnO | -186.153 | -186.237 | +0.08 ± 0.05 |
| Mg 2p − F 1s | F1-1 | MgF2 | 185.325 | 185.019 | +0.31 ± 0.02 |
| Zn 2p − F 1s | F1-1 | ZnF2 | -137.107 | -136.651 | -0.46 ± 0.13 |

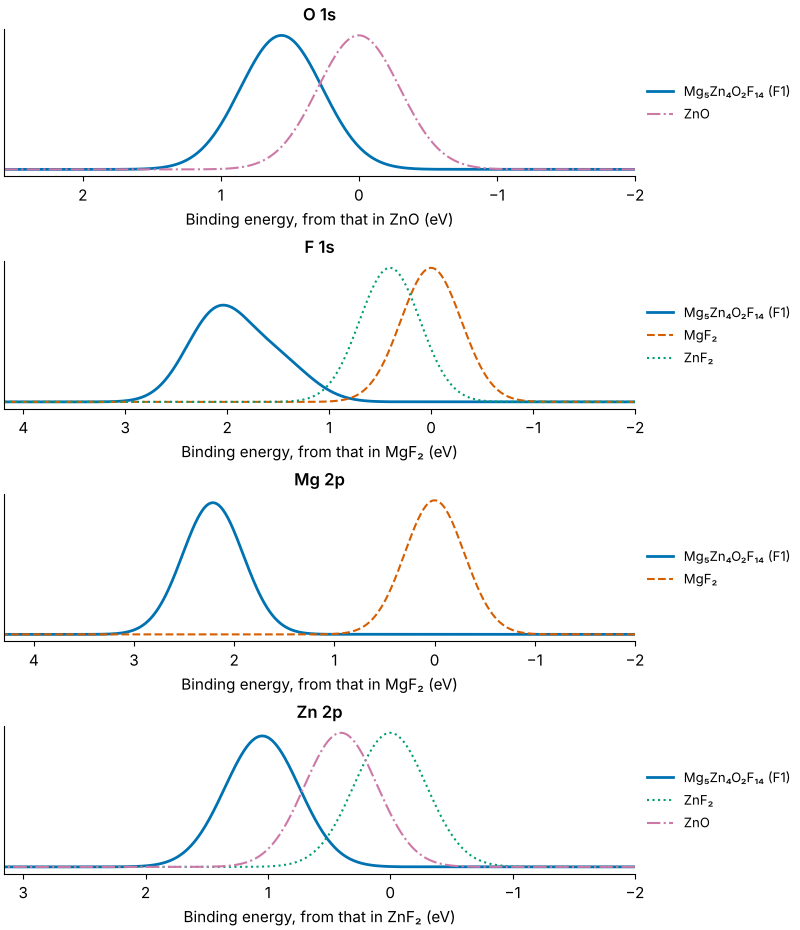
The core-level photoemission lines of Mg5Zn4O2F14 (F1) and of its competing phases, with a core hole, in r²SCAN. Each crystal's energies are counted from its own valence top, or Fermi level if it has no gap, so unless both are metals, an offset between two crystals' lines includes the difference between those zeros. Each panel's zero is the mean line of the phase that its axis names. Lines are drawn 0.7 eV wide, without spin–orbit partners or satellites.


Each is the whole time from the start to the converged result. Like runs can differ several times over from one machine to another.

```
```

## Valence photoemission of Mg5Zn4O2F14, polymorph F1

An X-ray ejects a valence electron from close to a nucleus, where its orbital is much as in the free atom. So the spectrum is the density of filled states, with each element's s, p, d and f parts weighted by that atomic shell's cross-section: I(E) = Σ (σ/s) × D(E), with s the share that is explained below. The weights fall at different rates as the photons harden, so two photon energies tell the orbitals apart.

The states are from r²SCAN, at a cutoff of 500 eV, on the structure that r²SCAN+rVV10 relaxed, and are repeated in LAK, a meta-GGA of another design, for an error bar. Their energies are Kohn–Sham levels, which put localised bands at too small a binding energy. Spin–orbit splitting, satellites, lifetimes and the angle of emission are left out. Spectra are broadened to 0.6 eV at half height.

A cross-section is for a whole electron, while D(E) counts only the part of each state that lies inside the atoms' spheres. So each cross-section is divided by the share of the free atom's orbital that lies inside the same sphere. That is rough where the share is small, as for a cation's empty outer shells.

Nothing bound by more than 34 eV is shown.

Ordering of polymorph F1: F1-1, Cm, 25 atoms, standing for orderings with 99% of the polymorph's weight at 300 K.

For reference, MgF2, ZnF2 and ZnO are relaxed in the same way and put through the same calculation. They made up the lowest mixture of competing phases at 0 K in the learned potential of the structure search. DFT may favour another mixture, so a sample that split could hold other phases, with other spectra.

The cross-sections are calculated for free atoms in their ground configurations, in the Hartree–Fock–Slater model, without relativity. For each electron of a shell l they are σ = (4π²αω/3)[l R(l − 1)² + (l + 1) R(l + 1)²]/(2l + 1), with R the radial dipole integral to the continuum. Each orbital is given the cross-section of the element's outermost shell of that kind. Where the filled s or p shell beneath is in the valence too, states within 6 eV of that deep band's peak are given the deep shell's cross-section instead. A d or f part with no such shell in the valence is mostly the neighbours' tails, and gets no weight.

| Shell | Level in the free atom (eV) | Barns per electron at 1.5 keV | Barns per electron at 6 keV | Radius set for the sphere (Å) | Share inside it |
| --- | --- | --- | --- | --- | --- |
| O 2s | -29.2 | 934 | 18.3 | 0.85 | 0.85 |
| O 2p | -14.2 | 63.5 | 0.31 | 0.85 | 0.778 |
| F 2s | -35.9 | 1400 | 29.8 | 0.85 | 0.908 |
| F 2p | -17.0 | 126 | 0.679 | 0.85 | 0.846 |
| Mg 3s | -6.9 | 190 | 5.1 | 1.41 | 0.42 |
| Mg 3p | -3.6 | 13.9 | 0.0991 | 1.41 | 0.15 |
| Zn 4s | -8.4 | 408 | 22.3 | 1.22 | 0.432 |
| Zn 4p | -3.8 | 107 | 2.31 | 1.22 | 0.129 |
| Zn 3d | -17.1 | 1080 | 5.15 | 1.22 | 0.985 |

### Mg5Zn4O2F14, polymorph F1, ordering F1-1

In r²SCAN, on a 9×6×2 mesh, the highest filled level is at 1.5943 eV. The settings and the last cycles are below, and then, as a sample of VASP's projections, those of the highest filled band at the first k-point. The atoms are 2 O, 14 F, 5 Mg, 4 Zn, in that order.

```
ENCUT = 500
ISMEAR = 0
SIGMA = 0.03
METAGGA = R2SCAN
LORBIT = 1
RWIGS = 0.85 0.85 1.41 1.22

       N       E                     dE             d eps       ncg     rms          rms(c)
DAV:   6    -0.191142627429E+03    0.94099E-04   -0.95218E-04 19280   0.598E-01    0.227E-02
DAV:   7    -0.191142638340E+03   -0.10911E-04   -0.38730E-05  9608   0.200E-01
   1 F= -.19114264E+03 E0= -.19114264E+03  d E =-.413461E-32

band    84 # energy    1.59428114 # occ.  2.00000000
ion      s     py     pz     px    dxy    dyz    dz2    dxz  x2-y2    tot
    1  0.000  0.258  0.000  0.000  0.000  0.000  0.000  0.000  0.000  0.258
    2  0.000  0.263  0.000  0.000  0.000  0.000  0.000  0.000  0.000  0.263
    3  0.000  0.005  0.000  0.000  0.000  0.000  0.000  0.000  0.000  0.005
    4  0.000  0.005  0.000  0.000  0.000  0.000  0.000  0.000  0.000  0.005
    5  0.000  0.000  0.000  0.000  0.000  0.000  0.000  0.000  0.000  0.000
    6  0.000  0.000  0.000  0.000  0.000  0.000  0.000  0.000  0.000  0.000
    7  0.000  0.000  0.000  0.000  0.000  0.000  0.000  0.000  0.000  0.000
    8  0.000  0.000  0.000  0.000  0.000  0.000  0.000  0.000  0.000  0.000
    9  0.000  0.000  0.000  0.000  0.000  0.000  0.000  0.000  0.000  0.000
   10  0.000  0.000  0.000  0.000  0.000  0.000  0.000  0.000  0.000  0.000
   11  0.000  0.000  0.000  0.000  0.000  0.000  0.000  0.000  0.000  0.000
   12  0.000  0.000  0.000  0.000  0.000  0.000  0.000  0.000  0.000  0.000
   13  0.000  0.000  0.000  0.000  0.000  0.000  0.000  0.000  0.000  0.000
   14  0.000  0.000  0.000  0.000  0.000  0.000  0.000  0.000  0.000  0.000
   15  0.000  0.000  0.000  0.000  0.000  0.000  0.000  0.000  0.000  0.000
   16  0.000  0.000  0.000  0.000  0.000  0.000  0.000  0.000  0.000  0.000
   17  0.000  0.000  0.000  0.000  0.000  0.000  0.000  0.000  0.000  0.000
   18  0.000  0.000  0.000  0.000  0.000  0.000  0.000  0.000  0.000  0.000
   19  0.000  0.000  0.000  0.000  0.000  0.000  0.000  0.000  0.000  0.000
   20  0.000  0.000  0.000  0.000  0.000  0.000  0.000  0.000  0.000  0.000
   21  0.000  0.000  0.000  0.000  0.000  0.000  0.000  0.000  0.000  0.000
   22  0.000  0.000  0.000  0.000  0.004  0.003  0.000  0.000  0.000  0.007
   23  0.000  0.014  0.000  0.000  0.019  0.119  0.000  0.000  0.000  0.152
   24  0.000  0.000  0.000  0.000  0.005  0.003  0.000  0.000  0.000  0.009
   25  0.000  0.014  0.000  0.000  0.020  0.123  0.000  0.000  0.000  0.158
tot    0.000  0.559  0.000  0.000  0.049  0.249  0.000  0.000  0.000  0.857
```

In LAK, on a 9×6×2 mesh, the highest filled level is at 1.7366 eV. The settings and the last cycles are below, and then, as a sample of VASP's projections, those of the highest filled band at the first k-point. The atoms are 2 O, 14 F, 5 Mg, 4 Zn, in that order.

```
ENCUT = 500
ISMEAR = 0
SIGMA = 0.03
METAGGA = LAK
LORBIT = 1
RWIGS = 0.85 0.85 1.41 1.22

       N       E                     dE             d eps       ncg     rms          rms(c)
DAV:   7    -0.561164119991E+02    0.12527E-04   -0.32238E-04 18144   0.641E-01    0.170E-02
DAV:   8    -0.561164322873E+02   -0.20288E-04   -0.64728E-05 11456   0.243E-01
   1 F= -.56116432E+02 E0= -.56116432E+02  d E =-.312463E-13

band    84 # energy    1.73656253 # occ.  2.00000000
ion      s     py     pz     px    dxy    dyz    dz2    dxz  x2-y2    tot
    1  0.000  0.256  0.000  0.000  0.000  0.000  0.000  0.000  0.000  0.256
    2  0.000  0.262  0.000  0.000  0.000  0.000  0.000  0.000  0.000  0.262
    3  0.000  0.004  0.000  0.000  0.000  0.000  0.000  0.000  0.000  0.004
    4  0.000  0.004  0.000  0.000  0.000  0.000  0.000  0.000  0.000  0.004
    5  0.000  0.000  0.000  0.000  0.000  0.000  0.000  0.000  0.000  0.000
    6  0.000  0.000  0.000  0.000  0.000  0.000  0.000  0.000  0.000  0.000
    7  0.000  0.000  0.000  0.000  0.000  0.000  0.000  0.000  0.000  0.000
    8  0.000  0.000  0.000  0.000  0.000  0.000  0.000  0.000  0.000  0.000
    9  0.000  0.000  0.000  0.000  0.000  0.000  0.000  0.000  0.000  0.000
   10  0.000  0.000  0.000  0.000  0.000  0.000  0.000  0.000  0.000  0.000
   11  0.000  0.000  0.000  0.000  0.000  0.000  0.000  0.000  0.000  0.000
   12  0.000  0.000  0.000  0.000  0.000  0.000  0.000  0.000  0.000  0.000
   13  0.000  0.000  0.000  0.000  0.000  0.000  0.000  0.000  0.000  0.000
   14  0.000  0.000  0.000  0.000  0.000  0.000  0.000  0.000  0.000  0.000
   15  0.000  0.000  0.000  0.000  0.000  0.000  0.000  0.000  0.000  0.000
   16  0.000  0.000  0.000  0.000  0.000  0.000  0.000  0.000  0.000  0.000
   17  0.000  0.000  0.000  0.000  0.000  0.000  0.000  0.000  0.000  0.000
   18  0.000  0.000  0.000  0.000  0.000  0.000  0.000  0.000  0.000  0.000
   19  0.000  0.000  0.000  0.000  0.000  0.000  0.000  0.000  0.000  0.000
   20  0.000  0.000  0.000  0.000  0.000  0.000  0.000  0.000  0.000  0.000
   21  0.000  0.000  0.000  0.000  0.000  0.000  0.000  0.000  0.000  0.000
   22  0.000  0.000  0.000  0.000  0.004  0.003  0.000  0.000  0.000  0.007
   23  0.000  0.014  0.000  0.000  0.020  0.120  0.000  0.000  0.000  0.153
   24  0.000  0.000  0.000  0.000  0.005  0.003  0.000  0.000  0.000  0.009
   25  0.000  0.014  0.000  0.000  0.020  0.125  0.000  0.000  0.000  0.159
tot    0.000  0.555  0.000  0.000  0.049  0.251  0.000  0.000  0.000  0.855
```

The filled states of r²SCAN, per eV and atom, summed from VASP's projections with a Gaussian of standard deviation 0.15 eV, and the two spectra in barns per eV and atom, are below. Rows with next to no filled states are left out.

| Binding energy (eV) | O s | O p | F s | F p | Mg s | Mg p | Mg d | Zn s | Zn p | Zn d | At 1.5 keV | At 6 keV |
| --- | --- | --- | --- | --- | --- | --- | --- | --- | --- | --- | --- | --- |
| -0.2 | 0.000 | 0.002 | 0.000 | 0.000 | 0.000 | 0.000 | 0.000 | 0.000 | 0.000 | 0.001 | 2.55 | 0.0159 |
| 0.0 | 0.000 | 0.007 | 0.000 | 0.000 | 0.000 | 0.000 | 0.000 | 0.000 | 0.000 | 0.004 | 6.75 | 0.0435 |
| 0.2 | 0.000 | 0.015 | 0.000 | 0.001 | 0.000 | 0.000 | 0.000 | 0.000 | 0.001 | 0.009 | 14.5 | 0.0967 |
| 0.4 | 0.000 | 0.024 | 0.000 | 0.002 | 0.000 | 0.000 | 0.000 | 0.000 | 0.002 | 0.016 | 29.6 | 0.204 |
| 0.6 | 0.000 | 0.043 | 0.000 | 0.008 | 0.000 | 0.000 | 0.000 | 0.001 | 0.003 | 0.033 | 59 | 0.415 |
| 0.8 | 0.000 | 0.091 | 0.000 | 0.028 | 0.000 | 0.000 | 0.000 | 0.003 | 0.007 | 0.081 | 96.8 | 0.691 |
| 1.0 | 0.000 | 0.112 | 0.001 | 0.042 | 0.000 | 0.000 | 0.000 | 0.004 | 0.009 | 0.107 | 118 | 0.853 |
| 1.2 | 0.000 | 0.084 | 0.000 | 0.031 | 0.000 | 0.000 | 0.000 | 0.003 | 0.008 | 0.079 | 116 | 0.839 |
| 1.4 | 0.000 | 0.074 | 0.000 | 0.029 | 0.000 | 0.000 | 0.000 | 0.002 | 0.009 | 0.069 | 117 | 0.832 |
| 1.6 | 0.001 | 0.080 | 0.000 | 0.059 | 0.000 | 0.000 | 0.000 | 0.003 | 0.011 | 0.100 | 138 | 0.952 |
| 1.8 | 0.001 | 0.065 | 0.000 | 0.102 | 0.000 | 0.000 | 0.000 | 0.004 | 0.009 | 0.130 | 163 | 1.1 |
| 2.0 | 0.001 | 0.043 | 0.001 | 0.126 | 0.000 | 0.000 | 0.001 | 0.004 | 0.007 | 0.137 | 175 | 1.17 |
| 2.2 | 0.001 | 0.035 | 0.001 | 0.143 | 0.000 | 0.001 | 0.001 | 0.004 | 0.006 | 0.131 | 174 | 1.15 |
| 2.4 | 0.001 | 0.030 | 0.001 | 0.188 | 0.000 | 0.001 | 0.001 | 0.004 | 0.006 | 0.105 | 173 | 1.15 |
| 2.6 | 0.001 | 0.027 | 0.001 | 0.363 | 0.000 | 0.002 | 0.004 | 0.004 | 0.005 | 0.096 | 200 | 1.31 |
| 2.8 | 0.001 | 0.025 | 0.001 | 0.725 | 0.001 | 0.006 | 0.010 | 0.004 | 0.006 | 0.124 | 260 | 1.65 |
| 3.0 | 0.001 | 0.023 | 0.001 | 1.016 | 0.002 | 0.010 | 0.016 | 0.005 | 0.006 | 0.166 | 324 | 2.02 |
| 3.2 | 0.001 | 0.023 | 0.001 | 0.945 | 0.002 | 0.012 | 0.020 | 0.006 | 0.007 | 0.197 | 371 | 2.28 |
| 3.4 | 0.001 | 0.023 | 0.001 | 0.805 | 0.002 | 0.015 | 0.027 | 0.005 | 0.009 | 0.238 | 407 | 2.46 |
| 3.6 | 0.001 | 0.017 | 0.001 | 0.877 | 0.003 | 0.024 | 0.043 | 0.004 | 0.008 | 0.270 | 452 | 2.67 |
| 3.8 | 0.001 | 0.013 | 0.001 | 0.836 | 0.005 | 0.031 | 0.042 | 0.005 | 0.007 | 0.323 | 517 | 3 |
| 4.0 | 0.001 | 0.013 | 0.002 | 0.684 | 0.006 | 0.034 | 0.029 | 0.006 | 0.007 | 0.433 | 609 | 3.47 |
| 4.2 | 0.001 | 0.012 | 0.002 | 0.589 | 0.007 | 0.037 | 0.020 | 0.006 | 0.006 | 0.553 | 719 | 4.01 |
| 4.4 | 0.001 | 0.011 | 0.002 | 0.529 | 0.009 | 0.035 | 0.016 | 0.006 | 0.005 | 0.723 | 790 | 4.35 |
| 4.6 | 0.001 | 0.013 | 0.002 | 0.497 | 0.011 | 0.029 | 0.014 | 0.006 | 0.005 | 0.665 | 745 | 4.14 |
| 4.8 | 0.000 | 0.016 | 0.003 | 0.474 | 0.012 | 0.026 | 0.014 | 0.006 | 0.006 | 0.440 | 607 | 3.52 |
| 5.0 | 0.000 | 0.023 | 0.003 | 0.445 | 0.014 | 0.027 | 0.014 | 0.006 | 0.007 | 0.299 | 489 | 3.01 |
| 5.2 | 0.000 | 0.035 | 0.003 | 0.459 | 0.019 | 0.031 | 0.013 | 0.006 | 0.009 | 0.300 | 452 | 2.89 |
| 5.4 | 0.000 | 0.052 | 0.002 | 0.420 | 0.024 | 0.028 | 0.011 | 0.006 | 0.010 | 0.346 | 465 | 3.02 |
| 5.6 | 0.000 | 0.062 | 0.002 | 0.398 | 0.034 | 0.024 | 0.010 | 0.007 | 0.009 | 0.354 | 482 | 3.21 |
| 5.8 | 0.000 | 0.073 | 0.002 | 0.382 | 0.037 | 0.021 | 0.008 | 0.010 | 0.009 | 0.365 | 481 | 3.35 |
| 6.0 | 0.000 | 0.082 | 0.001 | 0.311 | 0.028 | 0.013 | 0.005 | 0.015 | 0.010 | 0.360 | 444 | 3.3 |
| 6.2 | 0.000 | 0.066 | 0.001 | 0.240 | 0.017 | 0.006 | 0.003 | 0.021 | 0.008 | 0.272 | 357 | 2.95 |
| 6.4 | 0.000 | 0.035 | 0.001 | 0.183 | 0.008 | 0.003 | 0.002 | 0.023 | 0.006 | 0.153 | 245 | 2.35 |
| 6.6 | 0.000 | 0.013 | 0.001 | 0.127 | 0.003 | 0.001 | 0.001 | 0.019 | 0.004 | 0.076 | 146 | 1.63 |
| 6.8 | 0.000 | 0.003 | 0.000 | 0.069 | 0.001 | 0.001 | 0.000 | 0.010 | 0.002 | 0.034 | 76.6 | 0.974 |
| 7.0 | 0.000 | 0.001 | 0.000 | 0.033 | 0.001 | 0.000 | 0.000 | 0.005 | 0.001 | 0.014 | 35.2 | 0.486 |
| 7.2 | 0.000 | 0.000 | 0.000 | 0.007 | 0.000 | 0.000 | 0.000 | 0.001 | 0.000 | 0.003 | 13 | 0.189 |
| 7.4 | 0.000 | 0.000 | 0.000 | 0.000 | 0.000 | 0.000 | 0.000 | 0.000 | 0.000 | 0.000 | 3.41 | 0.051 |
| 18.0 | 0.004 | 0.000 | 0.000 | 0.000 | 0.000 | 0.000 | 0.000 | 0.000 | 0.000 | 0.000 | 34.5 | 0.673 |
| 18.2 | 0.060 | 0.000 | 0.000 | 0.000 | 0.000 | 0.000 | 0.000 | 0.001 | 0.003 | 0.003 | 101 | 1.98 |
| 18.4 | 0.199 | 0.000 | 0.000 | 0.000 | 0.000 | 0.000 | 0.000 | 0.004 | 0.008 | 0.008 | 172 | 3.4 |
| 18.6 | 0.192 | 0.000 | 0.000 | 0.000 | 0.000 | 0.000 | 0.000 | 0.006 | 0.007 | 0.007 | 179 | 3.57 |
| 18.8 | 0.090 | 0.000 | 0.000 | 0.000 | 0.000 | 0.000 | 0.000 | 0.005 | 0.002 | 0.003 | 118 | 2.39 |
| 19.0 | 0.020 | 0.000 | 0.000 | 0.000 | 0.000 | 0.000 | 0.000 | 0.001 | 0.000 | 0.001 | 50.9 | 1.04 |
| 19.2 | 0.001 | 0.000 | 0.000 | 0.000 | 0.000 | 0.000 | 0.000 | 0.000 | 0.000 | 0.000 | 14.1 | 0.292 |
| 22.6 | 0.000 | 0.000 | 0.001 | 0.000 | 0.000 | 0.000 | 0.000 | 0.000 | 0.000 | 0.000 | 25.4 | 0.538 |
| 22.8 | 0.000 | 0.000 | 0.021 | 0.000 | 0.000 | 0.000 | 0.000 | 0.000 | 0.000 | 0.000 | 114 | 2.42 |
| 23.0 | 0.000 | 0.000 | 0.147 | 0.000 | 0.000 | 0.002 | 0.003 | 0.000 | 0.000 | 0.001 | 352 | 7.46 |
| 23.2 | 0.000 | 0.000 | 0.413 | 0.000 | 0.001 | 0.006 | 0.009 | 0.000 | 0.001 | 0.001 | 789 | 16.7 |
| 23.4 | 0.000 | 0.000 | 0.990 | 0.000 | 0.002 | 0.019 | 0.023 | 0.000 | 0.001 | 0.001 | 1280 | 27.3 |
| 23.6 | 0.000 | 0.000 | 1.138 | 0.000 | 0.007 | 0.025 | 0.019 | 0.001 | 0.002 | 0.002 | 1520 | 32.3 |
| 23.8 | 0.000 | 0.000 | 0.980 | 0.000 | 0.012 | 0.017 | 0.007 | 0.002 | 0.003 | 0.003 | 1370 | 29 |
| 24.0 | 0.000 | 0.000 | 0.613 | 0.000 | 0.011 | 0.007 | 0.002 | 0.002 | 0.002 | 0.002 | 949 | 20.2 |
| 24.2 | 0.000 | 0.000 | 0.238 | 0.000 | 0.006 | 0.002 | 0.000 | 0.002 | 0.001 | 0.001 | 498 | 10.6 |
| 24.4 | 0.000 | 0.000 | 0.054 | 0.000 | 0.002 | 0.000 | 0.000 | 0.000 | 0.000 | 0.000 | 191 | 4.07 |
| 24.6 | 0.000 | 0.000 | 0.005 | 0.000 | 0.000 | 0.000 | 0.000 | 0.000 | 0.000 | 0.000 | 51.3 | 1.1 |

The peaks at 1.5 keV are below. A peak's place in LAK is the energy that has the same share of the electrons above it.

| Phase | Binding energy (eV) | In LAK (eV) | Height (b/eV per atom) | Made of |
| --- | --- | --- | --- | --- |
| F1-1 | 4.4 ± <0.1 | 4.4 | 790 | Zn d 87%, F p 10% |
| F1-1 | 18.5 ± 0.5 | 19.0 | 186 | O s 92% |
| F1-1 | 23.6 ± 0.7 | 24.3 | 1520 | F s 99% |

### MgF2, a competing phase

In r²SCAN, on a 9×6×6 mesh, the highest filled level is at -1.1626 eV. The settings and the last cycles are below, and then, as a sample of VASP's projections, those of the highest filled band at the first k-point. The atoms are 4 F, 2 Mg, in that order.

```
ENCUT = 500
ISMEAR = 0
SIGMA = 0.03
METAGGA = R2SCAN
LORBIT = 1
RWIGS = 0.85 1.41

       N       E                     dE             d eps       ncg     rms          rms(c)
DAV:   6    -0.438671958516E+02   -0.65058E-05   -0.18819E-05  2832   0.451E-02    0.516E-03
DAV:   7    -0.438671961331E+02   -0.28145E-06   -0.93220E-07  2232   0.193E-02
   1 F= -.43867196E+02 E0= -.43867196E+02  d E =-.160765E-19

band    16 # energy   -1.16260540 # occ.  2.00000000
ion      s     py     pz     px    dxy    dyz    dz2    dxz  x2-y2    tot
    1  0.000  0.103  0.000  0.103  0.000  0.000  0.000  0.000  0.000  0.205
    2  0.000  0.103  0.000  0.103  0.000  0.000  0.000  0.000  0.000  0.205
    3  0.000  0.103  0.000  0.103  0.000  0.000  0.000  0.000  0.000  0.205
    4  0.000  0.103  0.000  0.103  0.000  0.000  0.000  0.000  0.000  0.205
    5  0.000  0.000  0.000  0.000  0.000  0.000  0.000  0.000  0.000  0.000
    6  0.000  0.000  0.000  0.000  0.000  0.000  0.000  0.000  0.000  0.000
tot    0.000  0.411  0.000  0.411  0.000  0.000  0.000  0.000  0.000  0.821
```

In LAK, on a 9×6×6 mesh, the highest filled level is at -1.1523 eV. The settings and the last cycles are below, and then, as a sample of VASP's projections, those of the highest filled band at the first k-point. The atoms are 4 F, 2 Mg, in that order.

```
ENCUT = 500
ISMEAR = 0
SIGMA = 0.03
METAGGA = LAK
LORBIT = 1
RWIGS = 0.85 1.41

       N       E                     dE             d eps       ncg     rms          rms(c)
DAV:   6    -0.308142497513E+02   -0.63223E-05   -0.13945E-05  2448   0.565E-02    0.281E-03
DAV:   7    -0.308142459540E+02    0.37973E-05   -0.37289E-06  2192   0.309E-02
   1 F= -.30814246E+02 E0= -.30814246E+02  d E =-.152676E-34

band    16 # energy   -1.15233580 # occ.  2.00000000
ion      s     py     pz     px    dxy    dyz    dz2    dxz  x2-y2    tot
    1  0.000  0.103  0.000  0.103  0.000  0.000  0.000  0.000  0.000  0.205
    2  0.000  0.103  0.000  0.103  0.000  0.000  0.000  0.000  0.000  0.205
    3  0.000  0.103  0.000  0.103  0.000  0.000  0.000  0.000  0.000  0.205
    4  0.000  0.103  0.000  0.103  0.000  0.000  0.000  0.000  0.000  0.205
    5  0.000  0.000  0.000  0.000  0.000  0.000  0.000  0.000  0.000  0.000
    6  0.000  0.000  0.000  0.000  0.000  0.000  0.000  0.000  0.000  0.000
tot    0.000  0.410  0.000  0.410  0.000  0.000  0.000  0.000  0.000  0.821
```

The filled states of r²SCAN, per eV and atom, summed from VASP's projections with a Gaussian of standard deviation 0.15 eV, and the two spectra in barns per eV and atom, are below. Rows with next to no filled states are left out.

| Binding energy (eV) | F s | F p | Mg s | Mg p | Mg d | At 1.5 keV | At 6 keV |
| --- | --- | --- | --- | --- | --- | --- | --- |
| -0.2 | 0.000 | 0.008 | 0.000 | 0.000 | 0.000 | 6.76 | 0.0372 |
| 0.0 | 0.000 | 0.073 | 0.000 | 0.000 | 0.000 | 25.6 | 0.141 |
| 0.2 | 0.000 | 0.326 | 0.000 | 0.001 | 0.002 | 68 | 0.377 |
| 0.4 | 0.000 | 0.913 | 0.001 | 0.006 | 0.010 | 127 | 0.706 |
| 0.6 | 0.001 | 1.378 | 0.002 | 0.012 | 0.022 | 168 | 0.942 |
| 0.8 | 0.000 | 1.160 | 0.002 | 0.014 | 0.027 | 174 | 0.977 |
| 1.0 | 0.001 | 0.920 | 0.002 | 0.019 | 0.043 | 172 | 0.98 |
| 1.2 | 0.001 | 1.316 | 0.004 | 0.038 | 0.093 | 187 | 1.08 |
| 1.4 | 0.001 | 1.415 | 0.006 | 0.060 | 0.098 | 193 | 1.13 |
| 1.6 | 0.001 | 1.057 | 0.008 | 0.066 | 0.056 | 172 | 1.06 |
| 1.8 | 0.002 | 0.834 | 0.012 | 0.065 | 0.032 | 146 | 0.953 |
| 2.0 | 0.002 | 0.735 | 0.015 | 0.062 | 0.023 | 128 | 0.898 |
| 2.2 | 0.003 | 0.665 | 0.018 | 0.052 | 0.022 | 117 | 0.87 |
| 2.4 | 0.003 | 0.606 | 0.019 | 0.043 | 0.027 | 108 | 0.845 |
| 2.6 | 0.003 | 0.555 | 0.021 | 0.045 | 0.027 | 103 | 0.837 |
| 2.8 | 0.002 | 0.548 | 0.024 | 0.058 | 0.024 | 101 | 0.879 |
| 3.0 | 0.002 | 0.510 | 0.034 | 0.056 | 0.021 | 103 | 1 |
| 3.2 | 0.002 | 0.488 | 0.061 | 0.045 | 0.019 | 106 | 1.18 |
| 3.4 | 0.002 | 0.493 | 0.079 | 0.042 | 0.016 | 101 | 1.23 |
| 3.6 | 0.002 | 0.343 | 0.063 | 0.027 | 0.010 | 78.7 | 1.01 |
| 3.8 | 0.001 | 0.160 | 0.034 | 0.011 | 0.005 | 47.7 | 0.64 |
| 4.0 | 0.000 | 0.055 | 0.014 | 0.002 | 0.002 | 22.2 | 0.31 |
| 4.2 | 0.000 | 0.012 | 0.003 | 0.000 | 0.001 | 7.89 | 0.114 |
| 4.4 | 0.000 | 0.001 | 0.000 | 0.000 | 0.000 | 2.02 | 0.0301 |
| 20.6 | 0.014 | 0.000 | 0.000 | 0.000 | 0.001 | 279 | 5.92 |
| 20.8 | 0.324 | 0.000 | 0.001 | 0.006 | 0.011 | 915 | 19.4 |
| 21.0 | 1.469 | 0.000 | 0.003 | 0.033 | 0.046 | 1750 | 37.2 |
| 21.2 | 1.719 | 0.000 | 0.011 | 0.048 | 0.039 | 2080 | 44.1 |
| 21.4 | 1.092 | 0.000 | 0.021 | 0.033 | 0.014 | 1680 | 35.6 |
| 21.6 | 0.571 | 0.000 | 0.021 | 0.013 | 0.004 | 1020 | 21.7 |
| 21.8 | 0.237 | 0.000 | 0.013 | 0.004 | 0.001 | 497 | 10.6 |
| 22.0 | 0.056 | 0.000 | 0.004 | 0.001 | 0.000 | 188 | 4.01 |
| 22.2 | 0.004 | 0.000 | 0.000 | 0.000 | 0.000 | 51.4 | 1.1 |

The peaks at 1.5 keV are below. A peak's place in LAK is the energy that has the same share of the electrons above it.

| Phase | Binding energy (eV) | In LAK (eV) | Height (b/eV per atom) | Made of |
| --- | --- | --- | --- | --- |
| MgF2 | 1.3 ± <0.1 | 1.3 | 193 | F p 96% |
| MgF2 | 21.2 ± 0.6 | 21.8 | 2080 | F s 100% |

### ZnF2, a competing phase

In r²SCAN, on a 9×6×6 mesh, the highest filled level is at 0.3372 eV. The settings and the last cycles are below, and then, as a sample of VASP's projections, those of the highest filled band at the first k-point. The atoms are 4 F, 2 Zn, in that order.

```
ENCUT = 500
ISMEAR = 0
SIGMA = 0.03
METAGGA = R2SCAN
LORBIT = 1
RWIGS = 0.85 1.22

       N       E                     dE             d eps       ncg     rms          rms(c)
DAV:   6    -0.457402573200E+02   -0.23700E-04   -0.10414E-05  4080   0.252E-01    0.749E-03
DAV:   7    -0.457402582588E+02   -0.93884E-06   -0.18448E-06  3320   0.441E-02
   1 F= -.45740258E+02 E0= -.45740258E+02  d E =-.622577E-11

band    26 # energy    0.33716027 # occ.  1.99999998
ion      s     py     pz     px    dxy    dyz    dz2    dxz  x2-y2    tot
    1  0.000  0.052  0.000  0.052  0.000  0.000  0.000  0.000  0.000  0.104
    2  0.000  0.052  0.000  0.052  0.000  0.000  0.000  0.000  0.000  0.104
    3  0.000  0.052  0.000  0.052  0.000  0.000  0.000  0.000  0.000  0.104
    4  0.000  0.052  0.000  0.052  0.000  0.000  0.000  0.000  0.000  0.104
    5  0.001  0.000  0.000  0.000  0.087  0.000  0.171  0.000  0.000  0.259
    6  0.001  0.000  0.000  0.000  0.087  0.000  0.171  0.000  0.000  0.259
tot    0.003  0.207  0.000  0.207  0.174  0.000  0.342  0.000  0.000  0.933
```

In LAK, on a 9×6×6 mesh, the highest filled level is at 0.4149 eV. The settings and the last cycles are below, and then, as a sample of VASP's projections, those of the highest filled band at the first k-point. The atoms are 4 F, 2 Zn, in that order.

```
ENCUT = 500
ISMEAR = 0
SIGMA = 0.03
METAGGA = LAK
LORBIT = 1
RWIGS = 0.85 1.22

       N       E                     dE             d eps       ncg     rms          rms(c)
DAV:   9     0.731665835738E+01    0.14823E-04   -0.52969E-06  2704   0.515E-02    0.167E-03
DAV:  10     0.731665989070E+01    0.15333E-05   -0.16348E-06  2600   0.272E-02
   1 F= 0.73166599E+01 E0= 0.73166599E+01  d E =-.105931E-36

band    26 # energy    0.41489940 # occ.  2.00000000
ion      s     py     pz     px    dxy    dyz    dz2    dxz  x2-y2    tot
    1  0.000  0.051  0.000  0.051  0.000  0.000  0.000  0.000  0.000  0.103
    2  0.000  0.051  0.000  0.051  0.000  0.000  0.000  0.000  0.000  0.103
    3  0.000  0.051  0.000  0.051  0.000  0.000  0.000  0.000  0.000  0.103
    4  0.000  0.051  0.000  0.051  0.000  0.000  0.000  0.000  0.000  0.103
    5  0.001  0.000  0.000  0.000  0.088  0.000  0.172  0.000  0.000  0.261
    6  0.001  0.000  0.000  0.000  0.088  0.000  0.172  0.000  0.000  0.261
tot    0.002  0.206  0.000  0.206  0.176  0.000  0.344  0.000  0.000  0.934
```

The filled states of r²SCAN, per eV and atom, summed from VASP's projections with a Gaussian of standard deviation 0.15 eV, and the two spectra in barns per eV and atom, are below. Rows with next to no filled states are left out.

| Binding energy (eV) | F s | F p | Zn s | Zn p | Zn d | At 1.5 keV | At 6 keV |
| --- | --- | --- | --- | --- | --- | --- | --- |
| -0.4 | 0.000 | 0.000 | 0.000 | 0.000 | 0.000 | 18.1 | 0.0907 |
| -0.2 | 0.000 | 0.017 | 0.000 | 0.000 | 0.017 | 78.9 | 0.396 |
| 0.0 | 0.000 | 0.143 | 0.000 | 0.000 | 0.143 | 210 | 1.06 |
| 0.2 | 0.001 | 0.336 | 0.001 | 0.002 | 0.335 | 368 | 1.87 |
| 0.4 | 0.002 | 0.430 | 0.001 | 0.003 | 0.428 | 468 | 2.41 |
| 0.6 | 0.002 | 0.403 | 0.001 | 0.005 | 0.406 | 467 | 2.46 |
| 0.8 | 0.003 | 0.281 | 0.002 | 0.005 | 0.294 | 418 | 2.27 |
| 1.0 | 0.004 | 0.246 | 0.003 | 0.006 | 0.267 | 421 | 2.37 |
| 1.2 | 0.005 | 0.415 | 0.004 | 0.008 | 0.377 | 524 | 2.94 |
| 1.4 | 0.004 | 0.877 | 0.004 | 0.007 | 0.516 | 668 | 3.67 |
| 1.6 | 0.004 | 1.196 | 0.004 | 0.007 | 0.609 | 744 | 4.03 |
| 1.8 | 0.004 | 0.904 | 0.003 | 0.007 | 0.497 | 721 | 3.92 |
| 2.0 | 0.005 | 0.692 | 0.003 | 0.009 | 0.479 | 687 | 3.8 |
| 2.2 | 0.006 | 0.529 | 0.005 | 0.013 | 0.544 | 710 | 3.98 |
| 2.4 | 0.004 | 0.365 | 0.006 | 0.015 | 0.572 | 834 | 4.63 |
| 2.6 | 0.002 | 0.298 | 0.007 | 0.017 | 0.852 | 1120 | 6.06 |
| 2.8 | 0.002 | 0.325 | 0.011 | 0.019 | 1.496 | 1440 | 7.64 |
| 3.0 | 0.002 | 0.317 | 0.010 | 0.016 | 1.482 | 1510 | 7.97 |
| 3.2 | 0.001 | 0.358 | 0.006 | 0.015 | 1.104 | 1350 | 7.13 |
| 3.4 | 0.001 | 0.504 | 0.006 | 0.022 | 0.969 | 1130 | 6.14 |
| 3.6 | 0.002 | 0.566 | 0.008 | 0.027 | 0.717 | 927 | 5.3 |
| 3.8 | 0.003 | 0.579 | 0.012 | 0.027 | 0.546 | 754 | 4.61 |
| 4.0 | 0.003 | 0.503 | 0.014 | 0.022 | 0.459 | 633 | 4.1 |
| 4.2 | 0.002 | 0.451 | 0.016 | 0.018 | 0.398 | 567 | 3.79 |
| 4.4 | 0.002 | 0.437 | 0.017 | 0.017 | 0.370 | 577 | 3.81 |
| 4.6 | 0.001 | 0.489 | 0.012 | 0.016 | 0.496 | 670 | 4.24 |
| 4.8 | 0.001 | 0.682 | 0.015 | 0.020 | 0.728 | 731 | 4.65 |
| 5.0 | 0.001 | 0.547 | 0.021 | 0.018 | 0.497 | 634 | 4.49 |
| 5.2 | 0.001 | 0.398 | 0.034 | 0.014 | 0.252 | 462 | 4.11 |
| 5.4 | 0.002 | 0.408 | 0.049 | 0.015 | 0.194 | 336 | 3.83 |
| 5.6 | 0.002 | 0.326 | 0.046 | 0.011 | 0.134 | 248 | 3.32 |
| 5.8 | 0.001 | 0.205 | 0.033 | 0.005 | 0.088 | 166 | 2.42 |
| 6.0 | 0.001 | 0.098 | 0.018 | 0.002 | 0.040 | 92.4 | 1.44 |
| 6.2 | 0.000 | 0.035 | 0.008 | 0.000 | 0.011 | 40.5 | 0.691 |
| 6.4 | 0.000 | 0.008 | 0.002 | 0.000 | 0.002 | 13.5 | 0.254 |
| 6.6 | 0.000 | 0.001 | 0.000 | 0.000 | 0.000 | 3.29 | 0.0672 |
| 21.8 | 0.001 | 0.000 | 0.000 | 0.000 | 0.000 | 116 | 2.44 |
| 22.0 | 0.069 | 0.000 | 0.000 | 0.000 | 0.001 | 525 | 11.1 |
| 22.2 | 0.787 | 0.000 | 0.001 | 0.006 | 0.009 | 1360 | 28.7 |
| 22.4 | 1.875 | 0.000 | 0.003 | 0.016 | 0.019 | 2080 | 44.1 |
| 22.6 | 1.495 | 0.000 | 0.008 | 0.015 | 0.010 | 2030 | 43.1 |
| 22.8 | 0.811 | 0.000 | 0.011 | 0.007 | 0.003 | 1370 | 29.3 |
| 23.0 | 0.333 | 0.000 | 0.007 | 0.002 | 0.001 | 697 | 15 |
| 23.2 | 0.083 | 0.000 | 0.002 | 0.000 | 0.000 | 269 | 5.8 |
| 23.4 | 0.008 | 0.000 | 0.000 | 0.000 | 0.000 | 74.8 | 1.62 |

The peaks at 1.5 keV are below. A peak's place in LAK is the energy that has the same share of the electrons above it.

| Phase | Binding energy (eV) | In LAK (eV) | Height (b/eV per atom) | Made of |
| --- | --- | --- | --- | --- |
| ZnF2 | 2.9 ± <0.1 | 2.9 | 1520 | Zn d 95% |
| ZnF2 | 4.8 ± <0.1 | 4.8 | 731 | Zn d 84%, F p 12% |
| ZnF2 | 22.5 ± 0.6 | 23.1 | 2160 | F s 99% |

### ZnO, a competing phase

In r²SCAN, on a 10×10×5 mesh, the highest filled level is at 3.4372 eV. The settings and the last cycles are below, and then, as a sample of VASP's projections, those of the highest filled band at the first k-point. The atoms are 2 O, 2 Zn, in that order.

```
ENCUT = 500
ISMEAR = 0
SIGMA = 0.03
METAGGA = R2SCAN
LORBIT = 1
RWIGS = 0.85 1.22

       N       E                     dE             d eps       ncg     rms          rms(c)
DAV:   6    -0.363592197409E+02    0.42549E-05   -0.11018E-04  4040   0.557E-01    0.599E-03
DAV:   7    -0.363592161625E+02    0.35785E-05   -0.10805E-05  2416   0.281E-02
   1 F= -.36359216E+02 E0= -.36359216E+02  d E =-.231787E-20

band    18 # energy    3.43724874 # occ.  2.00000000
ion      s     py     pz     px    dxy    dyz    dz2    dxz  x2-y2    tot
    1  0.000  0.202  0.000  0.067  0.000  0.000  0.000  0.000  0.000  0.270
    2  0.000  0.202  0.000  0.067  0.000  0.000  0.000  0.000  0.000  0.270
    3  0.000  0.006  0.000  0.002  0.026  0.035  0.000  0.012  0.077  0.157
    4  0.000  0.006  0.000  0.002  0.026  0.035  0.000  0.012  0.077  0.157
tot    0.000  0.417  0.000  0.139  0.051  0.069  0.000  0.023  0.154  0.854
```

In LAK, on a 10×10×5 mesh, the highest filled level is at 3.6937 eV. The settings and the last cycles are below, and then, as a sample of VASP's projections, those of the highest filled band at the first k-point. The atoms are 2 O, 2 Zn, in that order.

```
ENCUT = 500
ISMEAR = 0
SIGMA = 0.03
METAGGA = LAK
LORBIT = 1
RWIGS = 0.85 1.22

       N       E                     dE             d eps       ncg     rms          rms(c)
DAV:   7     0.128711615557E+02   -0.65484E-05   -0.50105E-05  3632   0.119E-01    0.782E-03
DAV:   8     0.128711654201E+02    0.38644E-05   -0.15625E-06  1528   0.303E-02
   1 F= 0.12871165E+02 E0= 0.12871165E+02  d E =-.243162E-32

band    18 # energy    3.69367315 # occ.  2.00000000
ion      s     py     pz     px    dxy    dyz    dz2    dxz  x2-y2    tot
    1  0.000  0.201  0.000  0.067  0.000  0.000  0.000  0.000  0.000  0.268
    2  0.000  0.201  0.000  0.067  0.000  0.000  0.000  0.000  0.000  0.268
    3  0.000  0.006  0.000  0.002  0.026  0.035  0.000  0.012  0.078  0.159
    4  0.000  0.006  0.000  0.002  0.026  0.035  0.000  0.012  0.078  0.159
tot    0.000  0.414  0.000  0.138  0.052  0.070  0.000  0.023  0.155  0.853
```

The filled states of r²SCAN, per eV and atom, summed from VASP's projections with a Gaussian of standard deviation 0.15 eV, and the two spectra in barns per eV and atom, are below. Rows with next to no filled states are left out.

| Binding energy (eV) | O s | O p | O d | Zn s | Zn p | Zn d | At 1.5 keV | At 6 keV |
| --- | --- | --- | --- | --- | --- | --- | --- | --- |
| -0.2 | 0.000 | 0.006 | 0.000 | 0.000 | 0.000 | 0.003 | 15.6 | 0.0891 |
| 0.0 | 0.000 | 0.045 | 0.000 | 0.000 | 0.002 | 0.024 | 46.2 | 0.27 |
| 0.2 | 0.000 | 0.128 | 0.000 | 0.000 | 0.006 | 0.070 | 97.7 | 0.592 |
| 0.4 | 0.000 | 0.217 | 0.000 | 0.001 | 0.013 | 0.119 | 164 | 1.04 |
| 0.6 | 0.001 | 0.304 | 0.000 | 0.002 | 0.022 | 0.171 | 243 | 1.61 |
| 0.8 | 0.002 | 0.415 | 0.000 | 0.003 | 0.035 | 0.238 | 336 | 2.32 |
| 1.0 | 0.003 | 0.571 | 0.000 | 0.006 | 0.055 | 0.334 | 417 | 2.97 |
| 1.2 | 0.003 | 0.574 | 0.000 | 0.006 | 0.061 | 0.343 | 448 | 3.3 |
| 1.4 | 0.004 | 0.469 | 0.000 | 0.009 | 0.055 | 0.303 | 431 | 3.33 |
| 1.6 | 0.004 | 0.413 | 0.000 | 0.012 | 0.052 | 0.279 | 399 | 3.25 |
| 1.8 | 0.005 | 0.340 | 0.000 | 0.013 | 0.046 | 0.250 | 373 | 3.19 |
| 2.0 | 0.007 | 0.303 | 0.000 | 0.018 | 0.043 | 0.259 | 359 | 3.18 |
| 2.2 | 0.006 | 0.268 | 0.000 | 0.017 | 0.041 | 0.238 | 350 | 3.17 |
| 2.4 | 0.006 | 0.240 | 0.000 | 0.019 | 0.038 | 0.252 | 347 | 3.19 |
| 2.6 | 0.007 | 0.197 | 0.000 | 0.022 | 0.030 | 0.252 | 347 | 3.24 |
| 2.8 | 0.009 | 0.164 | 0.000 | 0.026 | 0.024 | 0.262 | 342 | 3.25 |
| 3.0 | 0.007 | 0.131 | 0.000 | 0.024 | 0.019 | 0.238 | 346 | 3.26 |
| 3.2 | 0.007 | 0.109 | 0.000 | 0.024 | 0.015 | 0.259 | 398 | 3.69 |
| 3.4 | 0.009 | 0.145 | 0.000 | 0.040 | 0.017 | 0.401 | 515 | 4.7 |
| 3.6 | 0.009 | 0.175 | 0.001 | 0.057 | 0.015 | 0.563 | 641 | 5.65 |
| 3.8 | 0.006 | 0.143 | 0.001 | 0.053 | 0.009 | 0.551 | 805 | 6.24 |
| 4.0 | 0.006 | 0.078 | 0.001 | 0.030 | 0.005 | 0.679 | 1280 | 7.91 |
| 4.2 | 0.010 | 0.046 | 0.001 | 0.017 | 0.004 | 1.952 | 2210 | 11.7 |
| 4.4 | 0.006 | 0.031 | 0.004 | 0.011 | 0.004 | 3.585 | 2900 | 14.6 |
| 4.6 | 0.002 | 0.017 | 0.004 | 0.005 | 0.002 | 2.791 | 2550 | 12.7 |
| 4.8 | 0.000 | 0.032 | 0.002 | 0.007 | 0.002 | 0.883 | 1630 | 8.45 |
| 5.0 | 0.000 | 0.144 | 0.001 | 0.021 | 0.010 | 0.620 | 1190 | 6.85 |
| 5.2 | 0.000 | 0.336 | 0.002 | 0.032 | 0.029 | 1.245 | 1430 | 8.52 |
| 5.4 | 0.000 | 0.492 | 0.002 | 0.030 | 0.045 | 1.738 | 1820 | 10.7 |
| 5.6 | 0.000 | 0.557 | 0.002 | 0.032 | 0.042 | 1.955 | 1940 | 11.7 |
| 5.8 | 0.000 | 0.476 | 0.001 | 0.049 | 0.031 | 1.465 | 1700 | 11.2 |
| 6.0 | 0.002 | 0.452 | 0.000 | 0.086 | 0.027 | 1.053 | 1300 | 9.84 |
| 6.2 | 0.002 | 0.355 | 0.000 | 0.085 | 0.017 | 0.732 | 845 | 7.28 |
| 6.4 | 0.001 | 0.100 | 0.000 | 0.026 | 0.004 | 0.196 | 411 | 3.81 |
| 6.6 | 0.000 | 0.007 | 0.000 | 0.002 | 0.000 | 0.013 | 129 | 1.25 |
| 17.8 | 0.002 | 0.000 | 0.000 | 0.000 | 0.000 | 0.000 | 81.6 | 1.58 |
| 18.0 | 0.086 | 0.000 | 0.000 | 0.001 | 0.003 | 0.004 | 330 | 6.39 |
| 18.2 | 0.678 | 0.000 | 0.000 | 0.006 | 0.026 | 0.027 | 768 | 15 |
| 18.4 | 1.285 | 0.000 | 0.000 | 0.021 | 0.046 | 0.047 | 1070 | 21 |
| 18.6 | 0.871 | 0.000 | 0.000 | 0.027 | 0.026 | 0.026 | 945 | 18.8 |
| 18.8 | 0.399 | 0.000 | 0.000 | 0.022 | 0.009 | 0.008 | 582 | 11.9 |
| 19.0 | 0.174 | 0.000 | 0.000 | 0.014 | 0.002 | 0.002 | 279 | 5.83 |
| 19.2 | 0.048 | 0.000 | 0.000 | 0.004 | 0.000 | 0.000 | 108 | 2.31 |
| 19.4 | 0.005 | 0.000 | 0.000 | 0.000 | 0.000 | 0.000 | 31 | 0.675 |

The peaks at 1.5 keV are below. A peak's place in LAK is the energy that has the same share of the electrons above it.

| Phase | Binding energy (eV) | In LAK (eV) | Height (b/eV per atom) | Made of |
| --- | --- | --- | --- | --- |
| ZnO | 4.4 ± <0.1 | 4.4 | 2900 | Zn d 99% |
| ZnO | 5.6 ± <0.1 | 5.6 | 1940 | Zn d 94% |
| ZnO | 18.4 ± 0.5 | 18.9 | 1070 | O s 93% |

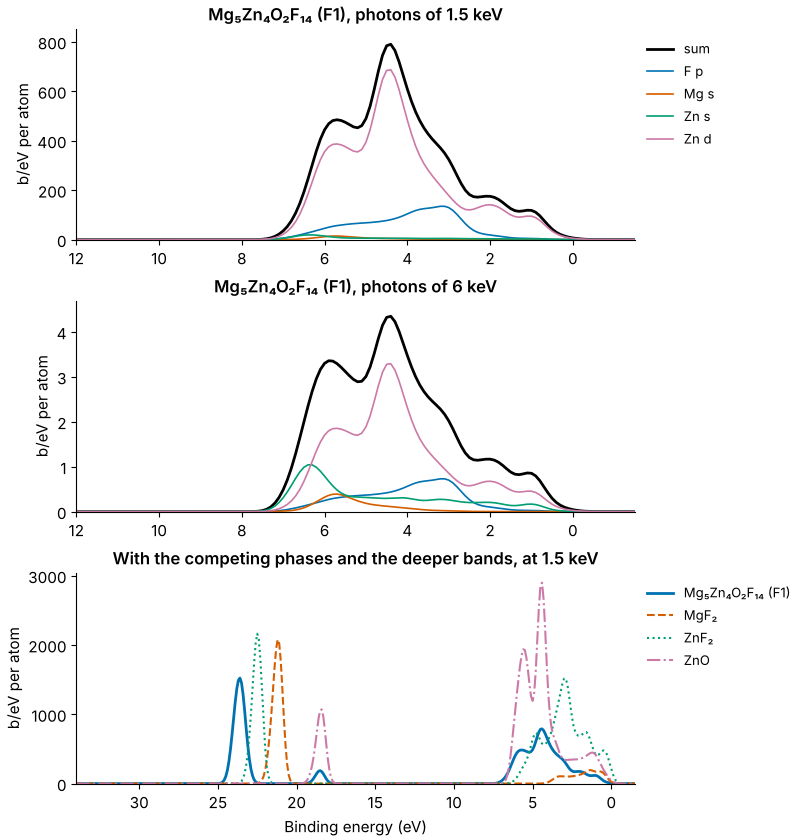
The valence photoemission of Mg5Zn4O2F14 (F1) in r²SCAN without spin–orbit coupling, by orbital at two photon energies, and beside its competing phases. Each crystal's energies are counted from its own valence top, or Fermi level if it has no gap, and lines are drawn 0.6 eV wide. The first two panels are scaled to the upper band, so a deeper peak may run off them.


Each is the whole time from the start to the converged result. Like runs can differ several times over from one machine to another.

```
```

## X-ray absorption at the K edges of Mg5Zn4O2F14, polymorph F1

At a K edge an X-ray lifts a 1s electron into the empty states that have p character at the same atom. The edge's place follows the atom's charge, and its shape the neighbours' arrangement, so it is a fingerprint of the site that needs no long-range order. An electron-loss spectrum at small angles has the same shape.

The hole pulls those states down, so it is put in. For each absorbing site a supercell is converged in r²SCAN at a cutoff of 450 eV, with the atoms held and one electron taken from that atom's 1s shell. With that density held, many more bands are found on a mesh at least as fine, and VASP sums the dipole transitions into the imaginary permittivity ε₂. It prints that multiplied by the factor CH_AMPLIFICATION, and the cross-section is σ = ωε₂V/c, with V the supercell's volume.

A transition's energy is the cost of making the hole, plus the empty level's own energy, which in a metal is counted from the Fermi level. That holds a constant of the absorber's PAW file, so only differences between crystals have meaning. The absorbing atom can have a fuller PAW file than the others, with its hole or without, so one supercell's energy and count of electrons can differ from one absorbing element to the next. The holes are made on sites that are picked to differ in the ground state's core levels and in neighbours, and each stands for the sites that are most like it in both. Quadrupole transitions, spin–orbit coupling, vibrations, multiplets and the hole's lifetime are left out.

Ordering of polymorph F1: F1-1, Cm, 25 atoms, standing for orderings with 99% of the polymorph's weight at 300 K.

For reference, MgF2, ZnF2 and ZnO are relaxed in the same way and put through the same calculation. They made up the lowest mixture of competing phases at 0 K in the learned potential of the structure search. DFT may favour another mixture, so a sample that split could hold other phases, with other spectra.

### Mg5Zn4O2F14, polymorph F1, ordering F1-1

Within 0.02 Å its space group is Cm, and its cell of 25 atoms has these vectors in Å, which fix x, y and z: a₁ = (0.0000, 3.0910, 0.0000); a₂ = (-0.0148, 0.0000, 4.6588); a₃ = (19.3444, -1.5455, -0.0199). Each atom's number in VASP's tables for this cell (a supercell has its own), its site and its fractional coordinates are:

(This output is printed above, under “Core-level photoemission of Mg5Zn4O2F14, polymorph F1”.)

(This table is printed above, under “NMR shieldings of Mg5Zn4O2F14, polymorph F1”.)

Its holes are made in a supercell of 100 atoms, in which a hole's images lie at least 7.7 Å away. The electron leaves the cell, whose charge a uniform background cancels.

With this electronic permittivity, from r²SCAN for independent particles, the images' energy is 0.500 eV.

```
  frequency dependent      REAL DIELECTRIC FUNCTION (independent particle, no local field effects) density-density
     E(ev)        X           Y           Z
  ------------------------------------------------
    0.000000    2.278018    2.351014    2.300597
```

Only the diagonal is shown and used.

A hole in O2's 1s shell, on a 3×3×1 mesh. The settings with the hole are below, and then the last cycles without it and with it.

(This output is printed above, under “Core-level photoemission of Mg5Zn4O2F14, polymorph F1”.)

The transitions use 960 bands on a 4×4×2 mesh, and are amplified 10000 times. These are VASP's rows round the strongest, with the energy in eV on its own scale and ε₂ along xx, yy and zz, cut of the off-diagonal columns, which aren't used:

```
    519.320680122023      1.546083286032      0.792456787573      0.550766164760
    519.342177674493      1.486884203187      1.108867700235      0.675594489117
    519.363675226963      1.115738750154      1.441429947833      0.848551479275
    519.385172779432      0.832104973490      1.678919245722      1.099502324929
    519.406670331902      1.062075815222      1.592091096482      1.311323725213
    519.428167884372      1.827878213980      1.191204879271      1.313198144052
    519.449665436842      2.611668014529      0.754917634915      1.063443244336
    519.471162989311      2.774480136268      0.474213771099      0.691310132942
    519.492660541781      2.269439682770      0.366047355460      0.370994776816
    519.514158094251      1.604960492960      0.422789344521      0.179106782445
    519.535655646721      1.175861850632      0.600469253482      0.085973511982
    519.557153199190      1.010348745846      0.734158231483      0.041568148589
    519.578650751660      0.930335571780      0.662340569073      0.030502011287
```

In the strongest row the mean of xx, yy and zz is 1.48, so before any further broadening σ = 519.4 eV × (1.48/10000) × 1114 Å³/(ħc = 1973.3 eV Å) = 4.33 Mb, as 1 Å² is 100 Mb. The table's scale differs from the bands' by a constant, and on theirs that row is at 4.75 eV.

With the PAW file's arbitrary constant, the hole changes the energy by (-891.465) − (-763.998) = -127.467 eV, and the lowest empty level is at 1.495 eV. So on the scale with that constant, which isn't the photon's energy, the transitions begin at -125.972 eV. This site stands for O1, O2.

A hole in F2's 1s shell, on a 3×3×1 mesh. The settings with the hole are below, and then the last cycles without it and with it.

(This output is printed above, under “Core-level photoemission of Mg5Zn4O2F14, polymorph F1”.)

The transitions use 960 bands on a 4×4×2 mesh, and are amplified 20000 times. These are VASP's rows round the strongest, with the energy in eV on its own scale and ε₂ along xx, yy and zz, cut of the off-diagonal columns, which aren't used:

```
    668.185899940358      0.424064255333      0.069982967182      0.231873017859
    668.209317066742      0.644002576101      0.135865564390      0.400966377374
    668.232734193127      0.748522975727      0.296557553601      0.570972337720
    668.256151319512      0.687555895513      0.612134389258      0.672011705416
    668.279568445897      0.565090234948      1.042444650523      0.686174021610
    668.302985572281      0.483932316730      1.423055640602      0.665772585146
    668.326402698666      0.451961588782      1.565023352218      0.638471315794
    668.349819825051      0.404515293113      1.334402796555      0.531133809325
    668.373236951435      0.329566598739      0.842094630639      0.328380849535
    668.396654077820      0.271678755491      0.407599969875      0.142294181697
    668.420071204205      0.218116058774      0.182880330033      0.045602941590
    668.443488330589      0.140805581359      0.103118845135      0.013947129809
    668.466905456974      0.078579741013      0.131834132081      0.011599062711
```

In the strongest row the mean of xx, yy and zz is 0.885, so before any further broadening σ = 668.3 eV × (0.885/20000) × 1114 Å³/(ħc = 1973.3 eV Å) = 1.67 Mb, as 1 Å² is 100 Mb. The table's scale differs from the bands' by a constant, and on theirs that row is at 4.94 eV.

With the PAW file's arbitrary constant, the hole changes the energy by (-940.645) − (-763.983) = -176.663 eV, and the lowest empty level is at 1.806 eV. So on the scale with that constant, which isn't the photon's energy, the transitions begin at -174.856 eV. This site stands for F1, F2.

A hole in F3's 1s shell, on a 3×3×1 mesh. The settings with the hole are below, and then the last cycles without it and with it.

(This output is printed above, under “Core-level photoemission of Mg5Zn4O2F14, polymorph F1”.)

The transitions use 960 bands on a 4×4×2 mesh, and are amplified 20000 times. These are VASP's rows round the strongest, with the energy in eV on its own scale and ε₂ along xx, yy and zz, cut of the off-diagonal columns, which aren't used:

```
    672.407716419512      0.220850142673      0.986393869727      0.329227846234
    672.431289471259      0.261765625084      1.011990782164      0.256447548035
    672.454862523006      0.324250453328      1.185285162254      0.217500119282
    672.478435574753      0.372563986701      1.514593234928      0.212216368673
    672.502008626501      0.398475480077      1.869424720200      0.219540101798
    672.525581678248      0.410958136629      2.074930949606      0.226024225113
    672.549154729995      0.395702625782      2.090611609277      0.244710384252
    672.572727781742      0.350377863311      1.888525402227      0.282921128074
    672.596300833490      0.318880627139      1.415941469548      0.332401511987
    672.619873885237      0.346587892697      0.847501069734      0.410971975691
    672.643446936984      0.429030677725      0.455492114834      0.540586698041
    672.667019988731      0.502476232622      0.300594397645      0.705902826498
    672.690593040478      0.495079323156      0.291290314044      0.883608800443
```

In the strongest row the mean of xx, yy and zz is 0.91, so before any further broadening σ = 672.5 eV × (0.91/20000) × 1114 Å³/(ħc = 1973.3 eV Å) = 1.73 Mb, as 1 Å² is 100 Mb. The table's scale differs from the bands' by a constant, and on theirs that row is at 9.17 eV.

With the PAW file's arbitrary constant, the hole changes the energy by (-940.347) − (-763.982) = -176.364 eV, and the lowest empty level is at 2.614 eV. So on the scale with that constant, which isn't the photon's energy, the transitions begin at -173.750 eV. This site stands for F3.

A hole in F7's 1s shell, on a 3×3×1 mesh. The settings with the hole are below, and then the last cycles without it and with it.

(This output is printed above, under “Core-level photoemission of Mg5Zn4O2F14, polymorph F1”.)

The transitions use 960 bands on a 4×4×2 mesh, and are amplified 20000 times. These are VASP's rows round the strongest, with the energy in eV on its own scale and ε₂ along xx, yy and zz, cut of the off-diagonal columns, which aren't used:

```
    668.647547897922      0.000198370980      0.293940401443      0.000560224410
    668.671039655768      0.001164777245      0.110279208017      0.003659348890
    668.694531413614      0.005474670656      0.175098365122      0.019423091053
    668.718023171460      0.017386499146      0.584945807298      0.069378897566
    668.741514929306      0.037006184123      1.391024820788      0.165394080144
    668.765006687152      0.053205040289      2.209599853005      0.264885895839
    668.788498444997      0.055315623312      2.459525028920      0.296428503534
    668.811990202843      0.053814961971      2.142547669280      0.260993286032
    668.835481960689      0.067084106948      1.655705068792      0.220483480844
    668.858973718535      0.087074323956      1.120024064901      0.190023134455
    668.882465476381      0.085473623369      0.579859114034      0.142772626298
    668.905957234227      0.056726649742      0.207610341505      0.081938496296
    668.929448992073      0.024816327084      0.053109385236      0.040681492145
```

In the strongest row the mean of xx, yy and zz is 0.937, so before any further broadening σ = 668.8 eV × (0.937/20000) × 1114 Å³/(ħc = 1973.3 eV Å) = 1.77 Mb, as 1 Å² is 100 Mb. The table's scale differs from the bands' by a constant, and on theirs that row is at 5.41 eV.

With the PAW file's arbitrary constant, the hole changes the energy by (-940.438) − (-763.984) = -176.454 eV, and the lowest empty level is at 2.281 eV. So on the scale with that constant, which isn't the photon's energy, the transitions begin at -174.173 eV. This site stands for F7.

A hole in F10's 1s shell, on a 3×3×1 mesh. The settings with the hole are below, and then the last cycles without it and with it.

(This output is printed above, under “Core-level photoemission of Mg5Zn4O2F14, polymorph F1”.)

The transitions use 960 bands on a 4×4×2 mesh, and are amplified 20000 times. These are VASP's rows round the strongest, with the energy in eV on its own scale and ε₂ along xx, yy and zz, cut of the off-diagonal columns, which aren't used:

```
    669.426559265329      0.111728763941      0.080157256202      0.386019998745
    669.449991408185      0.099794138067      0.211283526111      0.284092592907
    669.473423551041      0.106799248732      0.403054597135      0.211278215618
    669.496855693897      0.138062259996      0.638948738058      0.193655119239
    669.520287836753      0.186846566188      1.008263120698      0.197644142978
    669.543719979608      0.220397661010      1.480168788722      0.199462456954
    669.567152122464      0.195494662507      1.651667378475      0.179101363412
    669.590584265320      0.122603300794      1.254975266239      0.124713765744
    669.614016408176      0.061095114975      0.627529243764      0.063345292463
    669.637448551032      0.053638368065      0.208676580368      0.030728340012
    669.660880693888      0.102339622326      0.057555296378      0.030820764322
    669.684312836743      0.171163111503      0.033038625035      0.043087168314
    669.707744979599      0.201029038218      0.034773282555      0.046452954238
```

In the strongest row the mean of xx, yy and zz is 0.675, so before any further broadening σ = 669.6 eV × (0.675/20000) × 1114 Å³/(ħc = 1973.3 eV Å) = 1.28 Mb, as 1 Å² is 100 Mb. The table's scale differs from the bands' by a constant, and on theirs that row is at 6.18 eV.

With the PAW file's arbitrary constant, the hole changes the energy by (-940.938) − (-763.991) = -176.947 eV, and the lowest empty level is at 2.364 eV. So on the scale with that constant, which isn't the photon's energy, the transitions begin at -174.584 eV. This site stands for F10.

A hole in F11's 1s shell, on a 3×3×1 mesh. The settings with the hole are below, and then the last cycles without it and with it.

(This output is printed above, under “Core-level photoemission of Mg5Zn4O2F14, polymorph F1”.)

The transitions use 960 bands on a 4×4×2 mesh, and are amplified 20000 times. These are VASP's rows round the strongest, with the energy in eV on its own scale and ε₂ along xx, yy and zz, cut of the off-diagonal columns, which aren't used:

```
    672.845532630311      0.141253240563      0.360508802717      0.090794383328
    672.869051359025      0.147408415220      0.481338201971      0.114085470371
    672.892570087739      0.177579006795      0.618472461990      0.162075979623
    672.916088816454      0.225246141150      0.779723169094      0.236529962662
    672.939607545168      0.280808271844      1.016927561669      0.325758071106
    672.963126273883      0.317338265854      1.296917073990      0.393826166154
    672.986645002597      0.309692733535      1.470571047043      0.406373021360
    673.010163731312      0.271355099573      1.410282889562      0.378445837265
    673.033682460026      0.239074162718      1.136637923903      0.385916115821
    673.057201188740      0.246742457549      0.824497005975      0.482233442618
    673.080719917455      0.306137341344      0.642382479979      0.603600048022
    673.104238646169      0.381004588413      0.615083739244      0.640557214032
    673.127757374884      0.408163710565      0.695648074167      0.578335275487
```

In the strongest row the mean of xx, yy and zz is 0.729, so before any further broadening σ = 673.0 eV × (0.729/20000) × 1114 Å³/(ħc = 1973.3 eV Å) = 1.38 Mb, as 1 Å² is 100 Mb. The table's scale differs from the bands' by a constant, and on theirs that row is at 9.60 eV.

With the PAW file's arbitrary constant, the hole changes the energy by (-940.815) − (-763.992) = -176.823 eV, and the lowest empty level is at 2.764 eV. So on the scale with that constant, which isn't the photon's energy, the transitions begin at -174.059 eV. This site stands for F11.

A hole in F12's 1s shell, on a 3×3×1 mesh. The settings with the hole are below, and then the last cycles without it and with it.

(This output is printed above, under “Core-level photoemission of Mg5Zn4O2F14, polymorph F1”.)

The transitions use 960 bands on a 4×4×2 mesh, and are amplified 20000 times. These are VASP's rows round the strongest, with the energy in eV on its own scale and ε₂ along xx, yy and zz, cut of the off-diagonal columns, which aren't used:

```
    670.719383619933      0.346797338371      0.126811663539      0.243519267240
    670.743073238465      0.314020417410      0.267663169815      0.229930134843
    670.766762856998      0.235399980656      0.633380604633      0.195583172408
    670.790452475530      0.191504952858      1.185959158177      0.229512502008
    670.814142094063      0.219282543054      1.741731007345      0.346349028942
    670.837831712595      0.307477273624      2.176718286406      0.485108857205
    670.861521331128      0.412334899771      2.373311527868      0.581857424335
    670.885210949661      0.454277413402      2.187112109606      0.659470266510
    670.908900568193      0.392301043926      1.746810037956      0.796392573653
    670.932590186726      0.286061178076      1.402712120597      0.955100881204
    670.956279805258      0.231751985686      1.297546084233      1.002319403768
    670.979969423791      0.274892596837      1.239357020894      0.919960576000
    671.003659042323      0.370667107584      1.018596552469      0.786617865428
```

In the strongest row the mean of xx, yy and zz is 1.12, so before any further broadening σ = 670.9 eV × (1.12/20000) × 1114 Å³/(ħc = 1973.3 eV Å) = 2.13 Mb, as 1 Å² is 100 Mb. The table's scale differs from the bands' by a constant, and on theirs that row is at 7.48 eV.

With the PAW file's arbitrary constant, the hole changes the energy by (-940.073) − (-763.983) = -176.090 eV, and the lowest empty level is at 3.330 eV. So on the scale with that constant, which isn't the photon's energy, the transitions begin at -172.760 eV. This site stands for F4, F5, F6, F8, F9, F12, F13, F14.

A hole in Mg3's 1s shell, on a 3×3×1 mesh. The settings with the hole are below, and then the last cycles without it and with it.

```
ENCUT = 450
LREAL = Auto
NBANDS = 355
ISMEAR = 0
SIGMA = 0.03
NELECT = 680.0
METAGGA = R2SCAN
ICORELEVEL = 2
CLNT = 3
CLN = 1
CLL = 0
CLZ = 1

       N       E                     dE             d eps       ncg     rms          rms(c)
DAV:  10    -0.778128214039E+03    0.77337E-04   -0.30911E-03  5340   0.246E-01    0.683E-02
DAV:  11    -0.778128162860E+03    0.51179E-04   -0.19829E-04  2595   0.194E-01
   1 F= -.77812816E+03 E0= -.77812816E+03  d E =-.606349E-46
the core state eigenenergies are
  65-  1s  -1273.8028

       N       E                     dE             d eps       ncg     rms          rms(c)
DAV:  20    -0.110967603856E+04    0.44741E-04   -0.14113E-03  4755   0.324E-01    0.383E-02
DAV:  21    -0.110967606016E+04   -0.21607E-04   -0.41144E-04  3060   0.852E-02
   1 F= -.11096761E+04 E0= -.11096761E+04  d E =-.556251E-15
```

The transitions use 1020 bands on a 4×4×2 mesh, and are amplified 60000 times. These are VASP's rows round the strongest, with the energy in eV on its own scale and ε₂ along xx, yy and zz, cut of the off-diagonal columns, which aren't used:

```
   1284.679165990429      0.232564331707      0.596313954707      0.498843245854
   1284.712317970262      0.249324930466      0.637530832117      0.470154250797
   1284.745469950096      0.264086407042      0.732444480833      0.367512883376
   1284.778621929930      0.345881846983      0.878887769093      0.325284000298
   1284.811773909764      0.415042319129      0.989169318568      0.381668192814
   1284.844925889598      0.399426857848      1.293391856586      0.422958755493
   1284.878077869432      0.379811813110      1.697113130465      0.453181138852
   1284.911229849266      0.396746470029      1.552713603267      0.447521779945
   1284.944381829100      0.407856739072      0.985853361622      0.394184439900
   1284.977533808934      0.407297700770      0.586075220999      0.430336241627
   1285.010685788768      0.432146640502      0.425933697680      0.599164388333
   1285.043837768601      0.452950979169      0.365146192981      0.625550880065
   1285.076989748435      0.440785208963      0.356001730473      0.451832076056
```

In the strongest row the mean of xx, yy and zz is 0.843, so before any further broadening σ = 1284.9 eV × (0.843/60000) × 1114 Å³/(ħc = 1973.3 eV Å) = 1.02 Mb, as 1 Å² is 100 Mb. The table's scale differs from the bands' by a constant, and on theirs that row is at 12.24 eV.

With the PAW file's arbitrary constant, the hole changes the energy by (-1109.676) − (-778.128) = -331.548 eV, and the lowest empty level is at 2.977 eV. So on the scale with that constant, which isn't the photon's energy, the transitions begin at -328.570 eV. This site stands for Mg1, Mg3, Mg4.

A hole in Mg5's 1s shell, on a 3×3×1 mesh. The settings with the hole are below, and then the last cycles without it and with it.

```
ENCUT = 450
LREAL = Auto
NBANDS = 355
ISMEAR = 0
SIGMA = 0.03
NELECT = 680.0
METAGGA = R2SCAN
ICORELEVEL = 2
CLNT = 3
CLN = 1
CLL = 0
CLZ = 1

       N       E                     dE             d eps       ncg     rms          rms(c)
DAV:  11    -0.778126501906E+03    0.26981E-04   -0.15964E-03  3915   0.118E-01    0.355E-02
DAV:  12    -0.778126513770E+03   -0.11864E-04   -0.25700E-04  2460   0.676E-02
   1 F= -.77812651E+03 E0= -.77812651E+03  d E =-.105940E-58
the core state eigenenergies are
  65-  1s  -1273.6349

       N       E                     dE             d eps       ncg     rms          rms(c)
DAV:  21    -0.110984216489E+04   -0.34372E-04   -0.10534E-03  4140   0.118E-01    0.637E-02
DAV:  22    -0.110984214699E+04    0.17904E-04   -0.12776E-04  2220   0.111E-01
   1 F= -.11098421E+04 E0= -.11098421E+04  d E =-.669608E-14
```

The transitions use 1020 bands on a 4×4×2 mesh, and are amplified 60000 times. These are VASP's rows round the strongest, with the energy in eV on its own scale and ε₂ along xx, yy and zz, cut of the off-diagonal columns, which aren't used:

```
   1281.586115085179      0.379243397018      0.447055630285      0.628862179078
   1281.619256585996      0.603843643136      0.490560865060      0.455721287749
   1281.652398086812      0.655294242048      0.400189931194      0.320040363962
   1281.685539587629      0.386143294161      0.318288384170      0.200294562879
   1281.718681088446      0.232007412971      0.380037954478      0.194296066768
   1281.751822589263      0.469162155052      0.580150550379      0.405032672987
   1281.784964090079      0.935871978507      0.706441238266      0.620834642865
   1281.818105590896      1.108042901217      0.603090921732      0.543603626821
   1281.851247091713      0.884359687969      0.445908633643      0.297631088499
   1281.884388592530      0.758833377700      0.497872851905      0.174987958237
   1281.917530093346      0.678665978539      0.597600348028      0.169530110795
   1281.950671594163      0.451097717911      0.464763206225      0.137931234351
   1281.983813094980      0.320980147673      0.355242005051      0.108298337706
```

In the strongest row the mean of xx, yy and zz is 0.754, so before any further broadening σ = 1281.8 eV × (0.754/60000) × 1114 Å³/(ħc = 1973.3 eV Å) = 0.91 Mb, as 1 Å² is 100 Mb. The table's scale differs from the bands' by a constant, and on theirs that row is at 9.15 eV.

With the PAW file's arbitrary constant, the hole changes the energy by (-1109.842) − (-778.127) = -331.716 eV, and the lowest empty level is at 3.148 eV. So on the scale with that constant, which isn't the photon's energy, the transitions begin at -328.568 eV. This site stands for Mg2, Mg5.

A hole in Zn1's 1s shell, on a 3×3×1 mesh. The settings with the hole are below, and then the last cycles without it and with it.

```
ENCUT = 450
LREAL = Auto
NBANDS = 351
ISMEAR = 0
SIGMA = 0.03
METAGGA = R2SCAN
ICORELEVEL = 2
CLNT = 4
CLN = 1
CLL = 0
CLZ = 1
NELECT = 672.0

       N       E                     dE             d eps       ncg     rms          rms(c)
DAV:   7    -0.764048014106E+03    0.12042E-03   -0.18226E-03  4440   0.257E-01    0.494E-02
DAV:   8    -0.764047948879E+03    0.65227E-04   -0.22097E-04  2850   0.119E-01
   1 F= -.76404795E+03 E0= -.76404795E+03  d E =-.850266E-29
the core state eigenenergies are
  85-  1s  -9581.8117  2s  -1171.8490  2p  -1018.7636  3s   -131.0954  3p    -84.5183

       N       E                     dE             d eps       ncg     rms          rms(c)
DAV:  35    -0.860109151616E+03   -0.40778E-04   -0.23272E-03  5655   0.339E-01    0.121E-01
DAV:  36    -0.860109142792E+03    0.88243E-05   -0.86815E-04  3840   0.274E-01
   1 F= -.86010914E+03 E0= -.86010914E+03  d E =-.815446E-26
```

The transitions use 960 bands on a 4×4×2 mesh, and are amplified 4e+06 times. These are VASP's rows round the strongest, with the energy in eV on its own scale and ε₂ along xx, yy and zz, cut of the off-diagonal columns, which aren't used:

```
   9534.287919933911      1.531253429180      0.808456704085      0.825579954322
   9534.312287530423      1.780643476066      0.584453872963      0.765044045579
   9534.336655126936      1.830856275025      0.406847192993      0.640039645758
   9534.361022723448      1.590755088154      0.542301719500      0.462815504644
   9534.385390319962      1.150861138702      1.324927871494      0.272423042306
   9534.409757916474      0.872210574723      2.704222756365      0.158084556919
   9534.434125512986      0.988411441193      3.704590761856      0.151256224287
   9534.458493109500      1.253632451232      3.323572743940      0.197328555085
   9534.482860706012      1.313883962336      2.058301580402      0.246574259533
   9534.507228302524      1.167381712776      1.117784826991      0.308407355098
   9534.531595899036      0.969546006952      0.772322364914      0.385603676036
   9534.555963495550      0.757228383792      0.611540026703      0.426255366457
   9534.580331092062      0.578481653438      0.459898966646      0.409062095386
```

In the strongest row the mean of xx, yy and zz is 1.61, so before any further broadening σ = 9534.4 eV × (1.61/4e+06) × 1114 Å³/(ħc = 1973.3 eV Å) = 0.217 Mb, as 1 Å² is 100 Mb. The table's scale differs from the bands' by a constant, and on theirs that row is at 9.49 eV.

With the PAW file's arbitrary constant, the hole changes the energy by (-860.109) − (-764.048) = -96.061 eV, and the lowest empty level is at 1.850 eV. So on the scale with that constant, which isn't the photon's energy, the transitions begin at -94.211 eV. This site stands for Zn1.

A hole in Zn3's 1s shell, on a 3×3×1 mesh. The settings with the hole are below, and then the last cycles without it and with it.

```
ENCUT = 450
LREAL = Auto
NBANDS = 351
ISMEAR = 0
SIGMA = 0.03
METAGGA = R2SCAN
ICORELEVEL = 2
CLNT = 4
CLN = 1
CLL = 0
CLZ = 1
NELECT = 672.0

       N       E                     dE             d eps       ncg     rms          rms(c)
DAV:   7    -0.764048226253E+03    0.88291E-04   -0.20400E-03  4440   0.259E-01    0.453E-02
DAV:   8    -0.764048179051E+03    0.47202E-04   -0.15699E-04  2730   0.125E-01
   1 F= -.76404818E+03 E0= -.76404818E+03  d E =-.235363E-22
the core state eigenenergies are
  85-  1s  -9581.6692  2s  -1171.7135  2p  -1018.6278  3s   -130.9494  3p    -84.3718

       N       E                     dE             d eps       ncg     rms          rms(c)
DAV:  21    -0.860291734932E+03   -0.14505E-03   -0.41677E-03  4560   0.223E-01    0.567E-02
DAV:  22    -0.860291742608E+03   -0.76767E-05   -0.86294E-04  3525   0.139E-01
   1 F= -.86029174E+03 E0= -.86029174E+03  d E =-.221089E-14
```

The transitions use 960 bands on a 4×4×2 mesh, and are amplified 4e+06 times. These are VASP's rows round the strongest, with the energy in eV on its own scale and ε₂ along xx, yy and zz, cut of the off-diagonal columns, which aren't used:

```
   9534.330237864167      0.440303011659      0.270347988824      0.336679429993
   9534.354597892721      0.609449006763      0.574729598413      0.374192802208
   9534.378957921275      0.718788487454      1.025074201974      0.323590197087
   9534.403317949829      0.922961716526      1.636252806964      0.301655153605
   9534.427677978383      1.420246971722      2.401233771288      0.409098469677
   9534.452038006937      2.039406533673      3.027884080980      0.557336222832
   9534.476398035491      2.342400330717      3.052854292826      0.578562047676
   9534.500758064045      2.144173848064      2.426011634772      0.455928812259
   9534.525118092599      1.734252930307      1.648344460170      0.329656670541
   9534.549478121151      1.373251266350      1.100897184341      0.293569734197
   9534.573838149705      1.045007471022      0.724511764089      0.305682962100
   9534.598198178259      0.863716154961      0.437555027441      0.288447401211
   9534.622558206813      0.995635362202      0.283738791419      0.232936374577
```

In the strongest row the mean of xx, yy and zz is 1.99, so before any further broadening σ = 9534.5 eV × (1.99/4e+06) × 1114 Å³/(ħc = 1973.3 eV Å) = 0.268 Mb, as 1 Å² is 100 Mb. The table's scale differs from the bands' by a constant, and on theirs that row is at 9.53 eV.

With the PAW file's arbitrary constant, the hole changes the energy by (-860.292) − (-764.048) = -96.244 eV, and the lowest empty level is at 1.910 eV. So on the scale with that constant, which isn't the photon's energy, the transitions begin at -94.334 eV. This site stands for Zn3.

A hole in Zn4's 1s shell, on a 3×3×1 mesh. The settings with the hole are below, and then the last cycles without it and with it.

```
ENCUT = 450
LREAL = Auto
NBANDS = 351
ISMEAR = 0
SIGMA = 0.03
METAGGA = R2SCAN
ICORELEVEL = 2
CLNT = 4
CLN = 1
CLL = 0
CLZ = 1
NELECT = 672.0

       N       E                     dE             d eps       ncg     rms          rms(c)
DAV:   7    -0.764041047344E+03    0.14678E-03   -0.17065E-03  4380   0.262E-01    0.423E-02
DAV:   8    -0.764040989956E+03    0.57388E-04   -0.17754E-04  2640   0.123E-01
   1 F= -.76404099E+03 E0= -.76404099E+03  d E =-.196332E-23
the core state eigenenergies are
  85-  1s  -9582.1255  2s  -1172.2563  2p  -1019.1665  3s   -131.3246  3p    -84.7362

       N       E                     dE             d eps       ncg     rms          rms(c)
DAV:  23    -0.860357244056E+03    0.15337E-05   -0.23540E-03  4935   0.227E-01    0.143E-01
DAV:  24    -0.860357179189E+03    0.64868E-04   -0.60959E-04  3810   0.110E-01
   1 F= -.86035718E+03 E0= -.86035718E+03  d E =-.109436E-27
```

The transitions use 960 bands on a 4×4×2 mesh, and are amplified 4e+06 times. These are VASP's rows round the strongest, with the energy in eV on its own scale and ε₂ along xx, yy and zz, cut of the off-diagonal columns, which aren't used:

```
   9530.243104508547      0.130159108811      0.089188568895      0.109915844193
   9530.267466532054      0.394585608632      0.275400523148      0.331272924197
   9530.291828555559      0.761441132604      0.547102734654      0.635041973658
   9530.316190579064      1.001866833099      0.769468625687      0.827913443109
   9530.340552602569      1.092870654681      0.966445814254      0.889590861358
   9530.364914626076      1.225326554498      1.264119601735      0.978629750717
   9530.389276649581      1.261137584686      1.419580645659      0.988626286778
   9530.413638673086      0.949412428503      1.114880778195      0.726274646612
   9530.438000696591      0.490695989675      0.587375323991      0.361792002348
   9530.462362720098      0.224491120266      0.260528776881      0.155558956382
   9530.486724743603      0.228436072371      0.189055461668      0.121477888488
   9530.511086767108      0.411330756925      0.211347019727      0.157977719987
   9530.535448790613      0.636142398148      0.293995558623      0.228763597223
```

In the strongest row the mean of xx, yy and zz is 1.22, so before any further broadening σ = 9530.4 eV × (1.22/4e+06) × 1114 Å³/(ħc = 1973.3 eV Å) = 0.165 Mb, as 1 Å² is 100 Mb. The table's scale differs from the bands' by a constant, and on theirs that row is at 5.44 eV.

With the PAW file's arbitrary constant, the hole changes the energy by (-860.357) − (-764.041) = -96.316 eV, and the lowest empty level is at 1.442 eV. So on the scale with that constant, which isn't the photon's energy, the transitions begin at -94.874 eV. This site stands for Zn2, Zn4.

### MgF2, a competing phase

Within 0.02 Å its space group is P42/mnm, and its cell of 6 atoms has these vectors in Å, which fix x, y and z: a₁ = (0.0000, 0.0000, 3.0290); a₂ = (4.5949, 0.0000, 0.0000); a₃ = (0.0000, 4.5949, 0.0000). Each atom's number in VASP's tables for this cell (a supercell has its own), its site and its fractional coordinates are:

```
  1 F1    0.00000 0.19724 0.19724
  2 F1    0.50000 0.30276 0.69724
  3 F1    0.00000 0.80276 0.80276
  4 F1    0.50000 0.69724 0.30276
  5 Mg1   0.50000 0.00000 0.00000
  6 Mg1   0.00000 0.50000 0.50000
```

| Site | Atoms in the cell | Neighbours (within 1.2 times either atom's nearest, as they are or scaled by covalent radii, with no atom but hydrogen between; a cation among anions lists only those) |
| --- | --- | --- |
| F1 | 4 | 3 Mg at 1.97–1.98 Å |
| Mg1 | 2 | 6 F at 1.97–1.98 Å |

Its holes are made in a supercell of 48 atoms, in which a hole's images lie at least 8.9 Å away. The electron leaves the cell, whose charge a uniform background cancels.

With this electronic permittivity, from r²SCAN for independent particles, the images' energy is 1.376 eV.

(This output is printed above, under “Core-level photoemission of Mg5Zn4O2F14, polymorph F1”.)

A hole in F1's 1s shell, on a 3×3×3 mesh. The settings with the hole are below, and then the last cycles without it and with it.

(This output is printed above, under “Core-level photoemission of Mg5Zn4O2F14, polymorph F1”.)

The transitions use 432 bands on a 4×4×4 mesh, and are amplified 20000 times. These are VASP's rows round the strongest, with the energy in eV on its own scale and ε₂ along xx, yy and zz, cut of the off-diagonal columns, which aren't used:

```
    672.411950850424      1.494388746604      1.494388746604      1.811507696126
    672.435658708513      1.515693032986      1.515693032986      1.161251757117
    672.459366566603      1.663801887137      1.663801887137      1.244115068683
    672.483074424692      1.838106339014      1.838106339014      1.712848326415
    672.506782282782      1.991206852735      1.991206852735      2.334059844332
    672.530490140872      2.189604865847      2.189604865847      3.282723685327
    672.554197998961      2.251052446692      2.251052446692      4.309753345668
    672.577905857051      1.925605957693      1.925605957693      4.597853635924
    672.601613715140      1.433947495877      1.433947495877      3.905272717324
    672.625321573230      1.272441346429      1.272441346429      2.865291246703
    672.649029431319      1.491446733636      1.491446733636      2.049370553235
    672.672737289409      1.561669958452      1.561669958452      1.439430422971
    672.696445147498      1.165445070069      1.165445070069      0.855045298288
```

In the strongest row the mean of xx, yy and zz is 2.94, so before any further broadening σ = 672.6 eV × (2.94/20000) × 512 Å³/(ħc = 1973.3 eV Å) = 2.56 Mb, as 1 Å² is 100 Mb. The table's scale differs from the bands' by a constant, and on theirs that row is at 9.17 eV.

With the PAW file's arbitrary constant, the hole changes the energy by (-527.901) − (-350.858) = -177.043 eV, and the lowest empty level is at 6.034 eV. So on the scale with that constant, which isn't the photon's energy, the transitions begin at -171.008 eV. This site stands for F1.

A hole in Mg1's 1s shell, on a 3×3×3 mesh. The settings with the hole are below, and then the last cycles without it and with it.

```
ENCUT = 450
LREAL = Auto
NBANDS = 140
ISMEAR = 0
SIGMA = 0.03
NELECT = 264.0
METAGGA = R2SCAN
ICORELEVEL = 2
CLNT = 2
CLN = 1
CLL = 0
CLZ = 1

       N       E                     dE             d eps       ncg     rms          rms(c)
DAV:   7    -0.365000026907E+03    0.99180E-04   -0.19116E-04  1972   0.145E-01    0.180E-02
DAV:   8    -0.365000011948E+03    0.14959E-04   -0.19112E-04  1952   0.873E-02
   1 F= -.36500001E+03 E0= -.36500001E+03  d E =-.801070E-79
the core state eigenenergies are
  33-  1s  -1273.2962

       N       E                     dE             d eps       ncg     rms          rms(c)
DAV:  11    -0.697618086037E+03   -0.38857E-04   -0.71932E-04  2552   0.111E-01    0.806E-02
DAV:  12    -0.697618054303E+03    0.31734E-04   -0.31917E-05  1312   0.363E-02
   1 F= -.69761805E+03 E0= -.69761805E+03  d E =-.164015E-15
```

The transitions use 432 bands on a 4×4×4 mesh, and are amplified 60000 times. These are VASP's rows round the strongest, with the energy in eV on its own scale and ε₂ along xx, yy and zz, cut of the off-diagonal columns, which aren't used:

```
   1286.959599479982      0.931487654435      0.931487654435      1.194380674030
   1286.992449840249      1.382512237776      1.382512237776      1.449250254003
   1287.025300200517      1.441194621248      1.441194621248      1.876857839695
   1287.058150560784      1.362130204871      1.362130204871      2.058396970129
   1287.091000921051      1.630461256619      1.630461256619      2.028516544620
   1287.123851281318      1.992129462457      1.992129462457      2.376072291561
   1287.156701641585      1.857801577403      1.857801577403      2.726975126940
   1287.189552001852      1.469136561904      1.469136561904      2.255627852818
   1287.222402362120      1.321840300568      1.321840300568      1.719424484818
   1287.255252722387      1.107966049755      1.107966049755      1.577402465693
   1287.288103082654      1.077032943978      1.077032943978      1.673290475054
   1287.320953442921      1.482552992403      1.482552992403      1.793699680687
   1287.353803803189      1.633864424286      1.633864424286      1.493985738569
```

In the strongest row the mean of xx, yy and zz is 2.15, so before any further broadening σ = 1287.2 eV × (2.15/60000) × 512 Å³/(ħc = 1973.3 eV Å) = 1.19 Mb, as 1 Å² is 100 Mb. The table's scale differs from the bands' by a constant, and on theirs that row is at 14.52 eV.

With the PAW file's arbitrary constant, the hole changes the energy by (-697.618) − (-365.000) = -332.618 eV, and the lowest empty level is at 5.785 eV. So on the scale with that constant, which isn't the photon's energy, the transitions begin at -326.833 eV. This site stands for Mg1.

### ZnF2, a competing phase

Within 0.02 Å its space group is P42/mnm, and its cell of 6 atoms has these vectors in Å, which fix x, y and z: a₁ = (0.0000, 0.0000, 3.1253); a₂ = (4.6867, 0.0000, 0.0000); a₃ = (0.0000, 4.6867, 0.0000). Each atom's number in VASP's tables for this cell (a supercell has its own), its site and its fractional coordinates are:

```
  1 F1    0.00000 0.19696 0.19696
  2 F1    0.50000 0.30304 0.69696
  3 F1    0.00000 0.80304 0.80304
  4 F1    0.50000 0.69696 0.30304
  5 Zn1   0.50000 0.00000 0.00000
  6 Zn1   0.00000 0.50000 0.50000
```

| Site | Atoms in the cell | Neighbours (within 1.2 times either atom's nearest, as they are or scaled by covalent radii, with no atom but hydrogen between; a cation among anions lists only those) |
| --- | --- | --- |
| F1 | 4 | 3 Zn at 2.01–2.04 Å |
| Zn1 | 2 | 6 F at 2.01–2.04 Å |

Its holes are made in a supercell of 48 atoms, in which a hole's images lie at least 9.1 Å away. The electron leaves the cell, whose charge a uniform background cancels.

With this electronic permittivity, from r²SCAN for independent particles, the images' energy is 1.084 eV.

(This output is printed above, under “Core-level photoemission of Mg5Zn4O2F14, polymorph F1”.)

A hole in F1's 1s shell, on a 3×3×3 mesh. The settings with the hole are below, and then the last cycles without it and with it.

(This output is printed above, under “Core-level photoemission of Mg5Zn4O2F14, polymorph F1”.)

The transitions use 528 bands on a 4×4×4 mesh, and are amplified 20000 times. These are VASP's rows round the strongest, with the energy in eV on its own scale and ε₂ along xx, yy and zz, cut of the off-diagonal columns, which aren't used:

```
    668.684733560595      1.189370135903      1.189370135903      1.201430010245
    668.708252951133      1.056994951707      1.056994951707      0.978704156827
    668.731772341670      1.106376829632      1.106376829632      1.080075307001
    668.755291732208      1.400334372836      1.400334372836      1.509490321313
    668.778811122745      1.769758721220      1.769758721220      1.921473967843
    668.802330513282      2.117881056824      2.117881056824      1.995281076656
    668.825849903820      2.382482164978      2.382482164978      1.678978208009
    668.849369294357      2.285354278725      2.285354278725      1.173054253070
    668.872888684895      1.641776745190      1.641776745190      0.742034667819
    668.896408075432      0.835581143655      0.835581143655      0.607031153706
    668.919927465969      0.349727925569      0.349727925569      0.797221135789
    668.943446856507      0.220232065620      0.220232065620      1.088774907996
    668.966966247044      0.245519373321      0.245519373321      1.369360515025
```

In the strongest row the mean of xx, yy and zz is 2.15, so before any further broadening σ = 668.8 eV × (2.15/20000) × 549 Å³/(ħc = 1973.3 eV Å) = 2 Mb, as 1 Å² is 100 Mb. The table's scale differs from the bands' by a constant, and on theirs that row is at 5.44 eV.

With the PAW file's arbitrary constant, the hole changes the energy by (-541.891) − (-365.380) = -176.511 eV, and the lowest empty level is at 2.518 eV. So on the scale with that constant, which isn't the photon's energy, the transitions begin at -173.993 eV. This site stands for F1.

A hole in Zn1's 1s shell, on a 3×3×3 mesh. The settings with the hole are below, and then the last cycles without it and with it.

```
ENCUT = 450
LREAL = Auto
NBANDS = 216
ISMEAR = 0
SIGMA = 0.03
METAGGA = R2SCAN
ICORELEVEL = 2
CLNT = 2
CLN = 1
CLL = 0
CLZ = 1
NELECT = 416.0

       N       E                     dE             d eps       ncg     rms          rms(c)
DAV:   9    -0.365447449913E+03   -0.71468E-04   -0.32654E-05  1912   0.409E-02    0.863E-03
DAV:  10    -0.365447454584E+03   -0.46715E-05   -0.27821E-05  1920   0.382E-02
   1 F= -.36544745E+03 E0= -.36544745E+03  d E =-.254930E-25
the core state eigenenergies are
  33-  1s  -9582.3680  2s  -1172.3895  2p  -1019.3047  3s   -131.6734  3p    -85.0984

       N       E                     dE             d eps       ncg     rms          rms(c)
DAV:  15    -0.461320411948E+03    0.93922E-04   -0.68263E-04  5648   0.165E-01    0.575E-02
DAV:  16    -0.461320413281E+03   -0.13327E-05   -0.18084E-04  3288   0.913E-02
   1 F= -.46132041E+03 E0= -.46132041E+03  d E =-.319349E-24
```

The transitions use 528 bands on a 4×4×4 mesh, and are amplified 4e+06 times. These are VASP's rows round the strongest, with the energy in eV on its own scale and ε₂ along xx, yy and zz, cut of the off-diagonal columns, which aren't used:

```
   9534.372505545110      1.043826523245      1.043826523245      2.412007640868
   9534.396890729160      1.052925513589      1.052925513589      1.351090915181
   9534.421275913208      0.897248284158      0.897248284158      0.717415209360
   9534.445661097256      0.639761621576      0.639761621576      1.405835456100
   9534.470046281305      0.514861730098      0.514861730098      4.229683500876
   9534.494431465353      0.604422405774      0.604422405774      8.915592459252
   9534.518816649401      0.743688903359      0.743688903359     12.553947496754
   9534.543201833450      0.707852056403      0.707852056403     12.093674540858
   9534.567587017498      0.503957565737      0.503957565737      8.301401114594
   9534.591972201546      0.416710944757      0.416710944757      4.467214078640
   9534.616357385596      0.705687256457      0.705687256457      2.772269276420
   9534.640742569643      1.322308333120      1.322308333120      3.096607047388
   9534.665127753691      1.984790964085      1.984790964085      3.800364101911
```

In the strongest row the mean of xx, yy and zz is 4.68, so before any further broadening σ = 9534.5 eV × (4.68/4e+06) × 549 Å³/(ħc = 1973.3 eV Å) = 0.31 Mb, as 1 Å² is 100 Mb. The table's scale differs from the bands' by a constant, and on theirs that row is at 9.57 eV.

With the PAW file's arbitrary constant, the hole changes the energy by (-461.320) − (-365.447) = -95.873 eV, and the lowest empty level is at 2.211 eV. So on the scale with that constant, which isn't the photon's energy, the transitions begin at -93.662 eV. This site stands for Zn1.

### ZnO, a competing phase

Within 0.02 Å its space group is P63mc, and its cell of 4 atoms has these vectors in Å, which fix x, y and z: a₁ = (3.2314, 0.0000, 0.0000); a₂ = (-1.6157, 2.7984, 0.0000); a₃ = (0.0000, 0.0000, 5.1987). Each atom's number in VASP's tables for this cell (a supercell has its own), its site and its fractional coordinates are:

```
  1 O1    0.66667 0.33333 0.11982
  2 O1    0.33333 0.66667 0.61982
  3 Zn1   0.66667 0.33333 0.49987
  4 Zn1   0.33333 0.66667 0.99987
```

| Site | Atoms in the cell | Neighbours (within 1.2 times either atom's nearest, as they are or scaled by covalent radii, with no atom but hydrogen between; a cation among anions lists only those) |
| --- | --- | --- |
| O1 | 2 | 4 Zn at 1.97–1.98 Å |
| Zn1 | 2 | 4 O at 1.97–1.98 Å |

Its holes are made in a supercell of 56 atoms, in which a hole's images lie at least 8.5 Å away. The electron leaves the cell, whose charge a uniform background cancels.

With this electronic permittivity, from r²SCAN for independent particles, the images' energy is 0.537 eV.

```
  frequency dependent      REAL DIELECTRIC FUNCTION (independent particle, no local field effects) density-density
     E(ev)        X           Y           Z
  ------------------------------------------------
    0.000000    4.295033    4.295033    4.326171
```

Only the diagonal is shown and used.

A hole in O1's 1s shell, on a 3×3×2 mesh. The settings with the hole are below, and then the last cycles without it and with it.

(This output is printed above, under “Core-level photoemission of Mg5Zn4O2F14, polymorph F1”.)

The transitions use 624 bands on a 4×4×3 mesh, and are amplified 10000 times. These are VASP's rows round the strongest, with the energy in eV on its own scale and ε₂ along xx, yy and zz, cut of the off-diagonal columns, which aren't used:

```
    523.990161063715      1.310998438760      1.243612973796      0.325672784418
    524.011227844345      1.733768760180      1.614699674701      0.356118993080
    524.032294624974      2.227820940492      1.927662107637      0.405186922487
    524.053361405603      2.623507982320      2.064427153925      0.489180597874
    524.074428186233      2.773544490395      2.111717353860      0.632105605819
    524.095494966862      2.690999261682      2.251995612701      0.792482242391
    524.116561747492      2.489671459103      2.486443773173      0.890429657738
    524.137628528121      2.294035760198      2.659209314764      0.911154523711
    524.158695308751      2.175486275694      2.670415409083      0.893978040961
    524.179762089380      2.066838146731      2.477916620292      0.841803232258
    524.200828870010      1.845700740627      2.076439068287      0.751230464021
    524.221895650639      1.526098282728      1.596740675616      0.682161333398
    524.242962431268      1.224012639714      1.252265645630      0.692719122303
```

In the strongest row the mean of xx, yy and zz is 1.96, so before any further broadening σ = 524.1 eV × (1.96/10000) × 658 Å³/(ħc = 1973.3 eV Å) = 3.42 Mb, as 1 Å² is 100 Mb. The table's scale differs from the bands' by a constant, and on theirs that row is at 9.41 eV.

With the PAW file's arbitrary constant, the hole changes the energy by (-637.090) − (-508.458) = -128.632 eV, and the lowest empty level is at 2.114 eV. So on the scale with that constant, which isn't the photon's energy, the transitions begin at -126.518 eV. This site stands for O1.

A hole in Zn1's 1s shell, on a 3×3×2 mesh. The settings with the hole are below, and then the last cycles without it and with it.

```
ENCUT = 450
LREAL = Auto
NBANDS = 261
ISMEAR = 0
SIGMA = 0.03
METAGGA = R2SCAN
ICORELEVEL = 2
CLNT = 2
CLN = 1
CLL = 0
CLZ = 1
NELECT = 504.0

       N       E                     dE             d eps       ncg     rms          rms(c)
DAV:   9    -0.508495602645E+03    0.12890E-06   -0.95444E-04  7310   0.121E-01    0.286E-02
DAV:  10    -0.508495614408E+03   -0.11763E-04   -0.57163E-05  2848   0.890E-02
   1 F= -.50849561E+03 E0= -.50849561E+03  d E =-.124453E-14
the core state eigenenergies are
  29-  1s  -9581.5052  2s  -1171.6304  2p  -1018.5416  3s   -130.6757  3p    -84.0856

       N       E                     dE             d eps       ncg     rms          rms(c)
DAV:  21    -0.606090934940E+03    0.71421E-05   -0.13281E-03  7008   0.117E-01    0.627E-02
DAV:  22    -0.606090902875E+03    0.32064E-04   -0.10436E-04  3152   0.845E-02
   1 F= -.60609090E+03 E0= -.60609090E+03  d E =-.856335E-23
```

The transitions use 624 bands on a 4×4×3 mesh, and are amplified 4e+06 times. These are VASP's rows round the strongest, with the energy in eV on its own scale and ε₂ along xx, yy and zz, cut of the off-diagonal columns, which aren't used:

```
   9536.984739509811      0.984679959168      0.631776134159      0.710643979967
   9537.008895751869      1.078625424009      0.760342718792      0.696661182867
   9537.033051993925      1.109628345585      0.997300281159      0.654171292098
   9537.057208235983      1.209502404384      1.353807682884      0.673739050673
   9537.081364478041      1.457577769581      1.729352664994      0.719065771104
   9537.105520720099      1.781049879968      1.961993955598      0.681542504283
   9537.129676962157      1.981824820937      1.962222727082      0.565816912216
   9537.153833204215      1.888961647306      1.749000255898      0.470510431816
   9537.177989446272      1.519133044451      1.380804555811      0.445570673167
   9537.202145688330      1.081933576256      0.979076313760      0.451642085600
   9537.226301930388      0.771762551358      0.702878620255      0.417397189870
   9537.250458172446      0.672527431182      0.666817889228      0.340038555618
   9537.274614414502      0.857617166152      0.919426139735      0.298753084900
```

In the strongest row the mean of xx, yy and zz is 1.5, so before any further broadening σ = 9537.1 eV × (1.5/4e+06) × 658 Å³/(ħc = 1973.3 eV Å) = 0.12 Mb, as 1 Å² is 100 Mb. The table's scale differs from the bands' by a constant, and on theirs that row is at 12.19 eV.

With the PAW file's arbitrary constant, the hole changes the energy by (-606.091) − (-508.496) = -97.595 eV, and the lowest empty level is at 2.183 eV. So on the scale with that constant, which isn't the photon's energy, the transitions begin at -95.412 eV. This site stands for Zn1.

### The spectra

Each is the mean over directions and sites, broadened by a Gaussian of 0.7 eV and a Lorentzian of 0.4 eV. Energies are counted from where the reference's curve first reaches half its greatest height. Two crystals' maxima need not be the same features. So the reference's whole curve is moved, in steps of 0.01 eV up to 4 either way, and scaled, until it fits the other best by least squares, leaving out the last 4 eV. The misfit is the root mean square of what is left, as a share of the curve's own, and the shift is given only where that is under 15%. Transitions are kept up to 20 eV above the lowest empty level, or until bands run out, so an edge with weak low states ends soon after its main peak. A charged cell's images would raise a tightly bound final state by their energy and lower a free one by as much, so they aren't corrected for. The error bar is the largest of the difference between two crystals' image energies, the fit's own uncertainty, taken as half the range of shifts whose misfit is within a tenth of the best, and the spectra's step of 0.05 eV. In F1-1 these sites' edges stand in for their element's other sites: O2 (of 2 sites); F2, F3, F7, F10, F11 and F12 (of 14 sites); Mg3 and Mg5 (of 5 sites); Zn1, Zn3 and Zn4 (of 4 sites).

#### O

The curves' zero, the half height of ZnO's, lies at -123.11 eV on the scale with the file's constant. The cross-sections are in Mb per atom.

| Energy (eV) | Mg5Zn4O2F14 (F1) | ZnO |
| --- | --- | --- |
| -6.40 | 0 | 0 |
| -6.15 | 0.0018 | 0 |
| -5.90 | 0.00244 | 0.00191 |
| -5.65 | 0.00349 | 0.0026 |
| -5.40 | 0.00512 | 0.00345 |
| -5.15 | 0.00633 | 0.00428 |
| -4.90 | 0.00729 | 0.00528 |
| -4.65 | 0.00889 | 0.00661 |
| -4.40 | 0.011 | 0.00803 |
| -4.15 | 0.0131 | 0.00972 |
| -3.90 | 0.0159 | 0.0117 |
| -3.65 | 0.0198 | 0.0147 |
| -3.40 | 0.0261 | 0.0191 |
| -3.15 | 0.0371 | 0.026 |
| -2.90 | 0.0554 | 0.0361 |
| -2.65 | 0.08 | 0.0484 |
| -2.40 | 0.107 | 0.0648 |
| -2.15 | 0.134 | 0.0891 |
| -1.90 | 0.166 | 0.125 |
| -1.65 | 0.213 | 0.173 |
| -1.40 | 0.284 | 0.236 |
| -1.15 | 0.379 | 0.316 |
| -0.90 | 0.495 | 0.411 |
| -0.65 | 0.633 | 0.505 |
| -0.40 | 0.794 | 0.593 |
| -0.15 | 1.01 | 0.693 |
| +0.10 | 1.27 | 0.807 |
| +0.35 | 1.4 | 0.897 |
| +0.60 | 1.29 | 0.942 |
| +0.85 | 1.12 | 0.971 |
| +1.10 | 1.08 | 1.01 |
| +1.35 | 1.11 | 1.06 |
| +1.60 | 1.06 | 1.09 |
| +1.85 | 0.974 | 1.11 |
| +2.10 | 0.944 | 1.14 |
| +2.35 | 0.954 | 1.15 |
| +2.60 | 0.962 | 1.16 |
| +2.85 | 0.95 | 1.2 |
| +3.10 | 0.927 | 1.26 |
| +3.35 | 0.921 | 1.35 |
| +3.60 | 0.93 | 1.46 |
| +3.85 | 0.9 | 1.49 |
| +4.10 | 0.807 | 1.34 |
| +4.35 | 0.713 | 1.04 |
| +4.60 | 0.695 | 0.76 |
| +4.85 | 0.744 | 0.551 |
| +5.10 | 0.786 | 0.42 |
| +5.35 | 0.779 | 0.352 |
| +5.60 | 0.747 | 0.335 |
| +5.85 | 0.717 | 0.361 |
| +6.10 | 0.679 | 0.427 |
| +6.35 | 0.628 | 0.511 |
| +6.60 | 0.576 | 0.56 |
| +6.85 | 0.532 | 0.54 |
| +7.10 | 0.495 | 0.479 |
| +7.35 | 0.468 | 0.43 |
| +7.60 | 0.453 | 0.416 |
| +7.85 | 0.454 | 0.435 |
| +8.10 | 0.465 | 0.469 |
| +8.35 | 0.476 | 0.495 |
| +8.60 | 0.487 | 0.492 |
| +8.85 | 0.506 | 0.47 |
| +9.10 | 0.539 | 0.453 |
| +9.35 | 0.572 | 0.445 |
| +9.60 | 0.583 | 0.446 |
| +9.85 | 0.559 | 0.453 |
| +10.10 | 0.516 | 0.452 |
| +10.35 | 0.478 | 0.426 |
| +10.60 | 0.453 | 0.375 |
| +10.85 | 0.429 | 0.317 |
| +11.10 | 0.399 | 0.277 |
| +11.35 | 0.361 | 0.264 |
| +11.60 | 0.311 | 0.274 |
| +11.85 | 0.26 | 0.293 |
| +12.10 | 0.223 | 0.302 |
| +12.35 | 0.202 | 0.289 |
| +12.60 | 0.188 | 0.258 |
| +12.85 | 0.178 | 0.226 |
| +13.10 | 0.173 | 0.206 |
| +13.35 | 0.173 | 0.201 |
| +13.60 | 0.178 | 0.206 |
| +13.85 | 0.186 | 0.21 |
| +14.10 | 0.193 | 0.209 |
| +14.35 | 0.196 | 0.202 |
| +14.60 | 0.201 | 0.195 |
| +14.85 | 0.213 | 0.187 |
| +15.10 | 0.23 | 0.178 |
| +15.35 | 0.246 | 0.179 |
| +15.60 | 0.254 |  |
| +15.85 | 0.264 |  |

#### F

The curves' zero, the half height of MgF2's, lies at -168.74 eV on the scale with the file's constant. The cross-sections are in Mb per atom.

| Energy (eV) | Mg5Zn4O2F14 (F1) | MgF2 | ZnF2 |
| --- | --- | --- | --- |
| -9.10 | 0 | 0 | 0 |
| -8.85 | 0 | 0 | 0 |
| -8.60 | 0 | 0 | 0.000829 |
| -8.35 | 0 | 0 | 0.00127 |
| -8.10 | 0.000969 | 0 | 0.0019 |
| -7.85 | 0.00121 | 0 | 0.00243 |
| -7.60 | 0.00148 | 0 | 0.00292 |
| -7.35 | 0.00184 | 0 | 0.00366 |
| -7.10 | 0.00232 | 0 | 0.00438 |
| -6.85 | 0.00292 | 0 | 0.00518 |
| -6.60 | 0.00388 | 0 | 0.00613 |
| -6.35 | 0.00535 | 0 | 0.00715 |
| -6.10 | 0.00759 | 0 | 0.00844 |
| -5.85 | 0.0109 | 0 | 0.0101 |
| -5.60 | 0.0153 | 0 | 0.0124 |
| -5.35 | 0.0207 | 0.00119 | 0.0158 |
| -5.10 | 0.0276 | 0.00204 | 0.021 |
| -4.85 | 0.0358 | 0.00278 | 0.0283 |
| -4.60 | 0.0454 | 0.00331 | 0.0386 |
| -4.35 | 0.0572 | 0.00402 | 0.0532 |
| -4.10 | 0.0727 | 0.00518 | 0.0791 |
| -3.85 | 0.0918 | 0.00617 | 0.128 |
| -3.60 | 0.113 | 0.00747 | 0.205 |
| -3.35 | 0.137 | 0.00897 | 0.3 |
| -3.10 | 0.161 | 0.0107 | 0.4 |
| -2.85 | 0.182 | 0.0129 | 0.505 |
| -2.60 | 0.2 | 0.0156 | 0.609 |
| -2.35 | 0.216 | 0.0192 | 0.67 |
| -2.10 | 0.235 | 0.0243 | 0.659 |
| -1.85 | 0.261 | 0.0305 | 0.619 |
| -1.60 | 0.299 | 0.0387 | 0.595 |
| -1.35 | 0.346 | 0.0524 | 0.571 |
| -1.10 | 0.399 | 0.0803 | 0.526 |
| -0.85 | 0.458 | 0.136 | 0.465 |
| -0.60 | 0.514 | 0.225 | 0.405 |
| -0.35 | 0.573 | 0.33 | 0.366 |
| -0.10 | 0.649 | 0.435 | 0.349 |
| +0.15 | 0.719 | 0.552 | 0.349 |
| +0.40 | 0.745 | 0.702 | 0.378 |
| +0.65 | 0.744 | 0.846 | 0.439 |
| +0.90 | 0.752 | 0.888 | 0.503 |
| +1.15 | 0.778 | 0.84 | 0.536 |
| +1.40 | 0.8 | 0.839 | 0.548 |
| +1.65 | 0.794 | 0.904 | 0.585 |
| +1.90 | 0.761 | 0.944 | 0.635 |
| +2.15 | 0.725 | 0.943 | 0.647 |
| +2.40 | 0.7 | 0.926 | 0.61 |
| +2.65 | 0.686 | 0.884 | 0.552 |
| +2.90 | 0.678 | 0.816 | 0.504 |
| +3.15 | 0.669 | 0.745 | 0.493 |
| +3.40 | 0.65 | 0.703 | 0.536 |
| +3.65 | 0.633 | 0.704 | 0.622 |
| +3.90 | 0.63 | 0.721 | 0.696 |
| +4.15 | 0.636 | 0.733 | 0.707 |
| +4.40 | 0.627 | 0.747 | 0.658 |
| +4.65 | 0.592 | 0.768 | 0.585 |
| +4.90 | 0.547 | 0.774 | 0.518 |
| +5.15 | 0.502 | 0.745 | 0.459 |
| +5.40 | 0.457 | 0.698 | 0.404 |
| +5.65 | 0.412 | 0.648 | 0.354 |
| +5.90 | 0.372 | 0.587 | 0.313 |
| +6.15 | 0.34 | 0.52 | 0.285 |
| +6.40 | 0.319 | 0.461 | 0.264 |
| +6.65 | 0.303 | 0.404 | 0.246 |
| +6.90 | 0.287 | 0.347 | 0.224 |
| +7.15 | 0.27 | 0.302 | 0.198 |
| +7.40 | 0.25 | 0.268 | 0.175 |
| +7.65 | 0.231 | 0.239 | 0.161 |
| +7.90 | 0.214 | 0.221 | 0.154 |
| +8.15 | 0.2 | 0.223 | 0.145 |
| +8.40 | 0.191 | 0.237 | 0.133 |
| +8.65 | 0.183 | 0.25 | 0.12 |
| +8.90 | 0.175 | 0.253 | 0.114 |
| +9.15 | 0.166 | 0.24 | 0.117 |
| +9.40 | 0.159 | 0.216 | 0.125 |
| +9.65 | 0.156 | 0.192 | 0.133 |
| +9.90 | 0.161 | 0.172 | 0.135 |
| +10.15 | 0.175 | 0.156 | 0.128 |
| +10.40 | 0.193 | 0.144 | 0.116 |
| +10.65 | 0.209 | 0.14 | 0.106 |
| +10.90 | 0.217 | 0.143 | 0.101 |
| +11.15 | 0.213 | 0.154 | 0.106 |
| +11.40 | 0.2 | 0.172 | 0.122 |
| +11.65 | 0.183 | 0.195 | 0.141 |
| +11.90 | 0.166 | 0.218 | 0.152 |
| +12.15 | 0.153 | 0.227 | 0.156 |
| +12.40 | 0.148 | 0.217 | 0.162 |
| +12.65 | 0.149 | 0.199 | 0.173 |
| +12.90 |  | 0.19 | 0.18 |
| +13.15 |  | 0.184 | 0.179 |
| +13.40 |  | 0.175 | 0.179 |
| +13.65 |  | 0.167 | 0.187 |
| +13.90 |  | 0.165 |  |
| +14.15 |  | 0.17 |  |
| +14.40 |  | 0.18 |  |
| +14.65 |  | 0.193 |  |
| +14.90 |  | 0.213 |  |
| +15.15 |  | 0.248 |  |
| +15.40 |  | 0.303 |  |
| +15.65 |  | 0.368 |  |
| +15.90 |  | 0.424 |  |
| +16.15 |  | 0.461 |  |
| +16.40 |  | 0.474 |  |

#### Mg

The curves' zero, the half height of MgF2's, lies at -323.99 eV on the scale with the file's constant. The cross-sections are in Mb per atom.

| Energy (eV) | Mg5Zn4O2F14 (F1) | MgF2 |
| --- | --- | --- |
| -7.60 | 0 | 0 |
| -7.35 | 0 | 0 |
| -7.10 | 0 | 0 |
| -6.85 | 0 | 0 |
| -6.60 | 0 | 0 |
| -6.35 | 0.000563 | 0 |
| -6.10 | 0.0008 | 0 |
| -5.85 | 0.00106 | 0 |
| -5.60 | 0.00143 | 0.000573 |
| -5.35 | 0.00186 | 0.000906 |
| -5.10 | 0.00242 | 0.00117 |
| -4.85 | 0.00308 | 0.00152 |
| -4.60 | 0.00397 | 0.00196 |
| -4.35 | 0.00509 | 0.00242 |
| -4.10 | 0.00646 | 0.00298 |
| -3.85 | 0.00832 | 0.00354 |
| -3.60 | 0.0109 | 0.00423 |
| -3.35 | 0.014 | 0.00508 |
| -3.10 | 0.017 | 0.00603 |
| -2.85 | 0.0202 | 0.00728 |
| -2.60 | 0.0251 | 0.00876 |
| -2.35 | 0.0338 | 0.0106 |
| -2.10 | 0.0486 | 0.0131 |
| -1.85 | 0.0699 | 0.0168 |
| -1.60 | 0.0958 | 0.0238 |
| -1.35 | 0.125 | 0.0374 |
| -1.10 | 0.156 | 0.0615 |
| -0.85 | 0.193 | 0.0943 |
| -0.60 | 0.238 | 0.133 |
| -0.35 | 0.292 | 0.182 |
| -0.10 | 0.347 | 0.253 |
| +0.15 | 0.398 | 0.337 |
| +0.40 | 0.442 | 0.401 |
| +0.65 | 0.47 | 0.424 |
| +0.90 | 0.478 | 0.437 |
| +1.15 | 0.475 | 0.466 |
| +1.40 | 0.469 | 0.485 |
| +1.65 | 0.465 | 0.476 |
| +1.90 | 0.461 | 0.456 |
| +2.15 | 0.449 | 0.443 |
| +2.40 | 0.417 | 0.431 |
| +2.65 | 0.374 | 0.412 |
| +2.90 | 0.339 | 0.391 |
| +3.15 | 0.322 | 0.376 |
| +3.40 | 0.323 | 0.365 |
| +3.65 | 0.341 | 0.351 |
| +3.90 | 0.375 | 0.337 |
| +4.15 | 0.418 | 0.326 |
| +4.40 | 0.456 | 0.317 |
| +4.65 | 0.475 | 0.31 |
| +4.90 | 0.467 | 0.321 |
| +5.15 | 0.443 | 0.365 |
| +5.40 | 0.42 | 0.442 |
| +5.65 | 0.401 | 0.523 |
| +5.90 | 0.377 | 0.553 |
| +6.15 | 0.354 | 0.515 |
| +6.40 | 0.338 | 0.456 |
| +6.65 | 0.327 | 0.422 |
| +6.90 | 0.315 | 0.415 |
| +7.15 | 0.3 | 0.413 |
| +7.40 | 0.283 | 0.396 |
| +7.65 | 0.266 | 0.355 |
| +7.90 | 0.247 | 0.305 |
| +8.15 | 0.228 | 0.259 |
| +8.40 | 0.211 | 0.218 |
| +8.65 | 0.198 | 0.18 |
| +8.90 | 0.189 | 0.155 |
| +9.15 | 0.184 | 0.144 |
| +9.40 | 0.178 | 0.144 |
| +9.65 | 0.166 | 0.147 |
| +9.90 | 0.15 | 0.148 |
| +10.15 | 0.136 | 0.142 |
| +10.40 | 0.125 | 0.133 |
| +10.65 | 0.12 | 0.128 |
| +10.90 | 0.121 | 0.128 |
| +11.15 | 0.125 | 0.131 |
| +11.40 | 0.131 | 0.138 |
| +11.65 | 0.136 | 0.15 |
| +11.90 | 0.14 | 0.156 |
| +12.15 | 0.144 | 0.156 |
| +12.40 | 0.146 | 0.16 |
| +12.65 | 0.145 | 0.165 |
| +12.90 | 0.141 | 0.162 |
| +13.15 | 0.135 | 0.151 |
| +13.40 | 0.13 | 0.139 |
| +13.65 | 0.127 | 0.131 |
| +13.90 | 0.126 | 0.128 |
| +14.15 | 0.124 | 0.126 |
| +14.40 |  | 0.121 |
| +14.65 |  | 0.12 |
| +14.90 |  | 0.128 |
| +15.15 |  | 0.139 |
| +15.40 |  | 0.142 |
| +15.65 |  | 0.133 |
| +15.90 |  | 0.119 |

#### Zn

The curves' zero, the half height of ZnF2's, lies at -88.77 eV on the scale with the file's constant. The cross-sections are in Mb per atom.

| Energy (eV) | Mg5Zn4O2F14 (F1) | ZnF2 | ZnO |
| --- | --- | --- | --- |
| -9.65 | 0 | 0 | 0 |
| -9.40 | 0 | 0 | 0 |
| -9.15 | 0 | 0 | 0 |
| -8.90 | 0 | 0 | 0 |
| -8.65 | 0 | 0 | 0 |
| -8.40 | 0 | 0 | 0 |
| -8.15 | 0.0000856 | 0 | 0.0000799 |
| -7.90 | 0.000115 | 0 | 0.000114 |
| -7.65 | 0.00015 | 0 | 0.00015 |
| -7.40 | 0.00018 | 0 | 0.000189 |
| -7.15 | 0.000229 | 0 | 0.000232 |
| -6.90 | 0.000288 | 0 | 0.000286 |
| -6.65 | 0.000355 | 0 | 0.00035 |
| -6.40 | 0.00044 | 0 | 0.000435 |
| -6.15 | 0.000557 | 0 | 0.000548 |
| -5.90 | 0.000713 | 0.000138 | 0.000694 |
| -5.65 | 0.000914 | 0.000195 | 0.000883 |
| -5.40 | 0.00115 | 0.000259 | 0.00115 |
| -5.15 | 0.00142 | 0.000357 | 0.00152 |
| -4.90 | 0.00183 | 0.000475 | 0.00207 |
| -4.65 | 0.00251 | 0.000602 | 0.00286 |
| -4.40 | 0.00361 | 0.000728 | 0.00394 |
| -4.15 | 0.00505 | 0.000885 | 0.00531 |
| -3.90 | 0.00675 | 0.00109 | 0.00696 |
| -3.65 | 0.00884 | 0.00144 | 0.00898 |
| -3.40 | 0.0122 | 0.00207 | 0.0118 |
| -3.15 | 0.0179 | 0.00307 | 0.0157 |
| -2.90 | 0.0252 | 0.00427 | 0.0205 |
| -2.65 | 0.031 | 0.0054 | 0.0259 |
| -2.40 | 0.0342 | 0.00657 | 0.0318 |
| -2.15 | 0.0364 | 0.0081 | 0.0375 |
| -1.90 | 0.0383 | 0.0104 | 0.0413 |
| -1.65 | 0.0407 | 0.0138 | 0.0423 |
| -1.40 | 0.0446 | 0.018 | 0.0415 |
| -1.15 | 0.0484 | 0.0225 | 0.0401 |
| -0.90 | 0.05 | 0.0274 | 0.0389 |
| -0.65 | 0.0503 | 0.0334 | 0.0383 |
| -0.40 | 0.0516 | 0.041 | 0.0388 |
| -0.15 | 0.0538 | 0.0515 | 0.0402 |
| +0.10 | 0.0552 | 0.0657 | 0.0417 |
| +0.35 | 0.0546 | 0.0813 | 0.0427 |
| +0.60 | 0.0532 | 0.0949 | 0.0435 |
| +0.85 | 0.0548 | 0.102 | 0.0444 |
| +1.10 | 0.0612 | 0.101 | 0.0442 |
| +1.35 | 0.0704 | 0.0962 | 0.0431 |
| +1.60 | 0.078 | 0.0952 | 0.0428 |
| +1.85 | 0.081 | 0.0997 | 0.045 |
| +2.10 | 0.0786 | 0.108 | 0.0497 |
| +2.35 | 0.073 | 0.116 | 0.0547 |
| +2.60 | 0.0683 | 0.115 | 0.0586 |
| +2.85 | 0.0663 | 0.0985 | 0.0621 |
| +3.10 | 0.0657 | 0.0749 | 0.0665 |
| +3.35 | 0.0647 | 0.0572 | 0.0714 |
| +3.60 | 0.0637 | 0.0514 | 0.0742 |
| +3.85 | 0.0637 | 0.0562 | 0.0737 |
| +4.10 | 0.065 | 0.0681 | 0.0722 |
| +4.35 | 0.0662 | 0.0817 | 0.0722 |
| +4.60 | 0.0666 | 0.0898 | 0.0725 |
| +4.85 | 0.066 | 0.0885 | 0.0719 |
| +5.10 | 0.0645 | 0.0807 | 0.0699 |
| +5.35 | 0.0628 | 0.0708 | 0.0656 |
| +5.60 | 0.0619 | 0.0614 | 0.0585 |
| +5.85 | 0.0616 | 0.0544 | 0.049 |
| +6.10 | 0.0607 | 0.0514 | 0.0402 |
| +6.35 | 0.0582 | 0.0515 | 0.0356 |
| +6.60 | 0.0538 | 0.0511 | 0.0353 |
| +6.85 | 0.0481 | 0.0478 | 0.0365 |
| +7.10 | 0.042 | 0.0423 | 0.0369 |
| +7.35 | 0.0366 | 0.0372 | 0.0364 |
| +7.60 | 0.0325 | 0.0341 | 0.036 |
| +7.85 | 0.0292 | 0.0327 | 0.0369 |
| +8.10 | 0.0264 | 0.0317 | 0.0383 |
| +8.35 | 0.0238 | 0.0304 | 0.0384 |
| +8.60 | 0.0218 | 0.0284 | 0.036 |
| +8.85 | 0.0207 | 0.0262 | 0.0314 |
| +9.10 | 0.0204 | 0.0247 | 0.026 |
| +9.35 | 0.0204 | 0.0247 | 0.0215 |
| +9.60 | 0.0201 | 0.0259 | 0.0186 |
| +9.85 | 0.0195 | 0.0274 | 0.0177 |
| +10.10 | 0.0188 | 0.0285 | 0.0185 |
| +10.35 | 0.0183 | 0.029 | 0.0199 |
| +10.60 | 0.0185 | 0.0288 | 0.021 |
| +10.85 | 0.0192 | 0.0269 | 0.0214 |
| +11.10 | 0.0199 | 0.0239 | 0.0213 |
| +11.35 | 0.0208 | 0.0216 | 0.021 |
| +11.60 | 0.0223 | 0.0214 | 0.0206 |
| +11.85 | 0.0241 | 0.0225 | 0.02 |
| +12.10 | 0.0251 | 0.0227 | 0.02 |
| +12.35 | 0.0255 | 0.021 |  |
| +12.60 | 0.0258 | 0.0191 |  |
| +12.85 |  | 0.0188 |  |
| +13.10 |  | 0.0197 |  |
| +13.35 |  | 0.021 |  |
| +13.60 |  | 0.0223 |  |
| +13.85 |  | 0.024 |  |

| Element | Phase | Reference | Up to five most prominent maxima, in eV (height in Mb) | Misfit to the reference (%) | Shift that aligns them (eV) |
| --- | --- | --- | --- | --- | --- |
| O | Mg5Zn4O2F14 (F1) | ZnO | +0.3 (1.4), +5.2 (0.789), +9.5 (0.584) | 29.0 | shapes differ |
| O | ZnO | ZnO | +3.8 (1.5), +6.6 (0.561), +8.4 (0.498) | the reference |  |
| F | Mg5Zn4O2F14 (F1) | MgF2 | +1.5 (0.802), +10.9 (0.217) | 16.0 | shapes differ |
| F | MgF2 | MgF2 | +0.8 (0.89), +2.0 (0.946), +4.8 (0.775), +8.8 (0.253), +12.1 (0.227) | the reference |  |
| F | ZnF2 | MgF2 | -2.2 (0.674), +2.1 (0.649), +4.0 (0.711), +9.8 (0.135) | 39.5 | shapes differ |
| Mg | Mg5Zn4O2F14 (F1) | MgF2 | +0.9 (0.478), +4.7 (0.476), +12.4 (0.146) | 15.2 | shapes differ |
| Mg | MgF2 | MgF2 | +1.4 (0.485), +5.9 (0.553), +12.7 (0.165), +15.3 (0.143) | the reference |  |
| Zn | Mg5Zn4O2F14 (F1) | ZnF2 | +1.8 (0.081), +4.6 (0.0666) | 30.3 | shapes differ |
| Zn | ZnF2 | ZnF2 | +1.0 (0.102), +2.4 (0.117), +4.7 (0.0903), +10.4 (0.0291) | the reference |  |
| Zn | ZnO | ZnF2 | -1.6 (0.0423), +3.6 (0.0743), +8.2 (0.0386) | 41.1 | shapes differ |

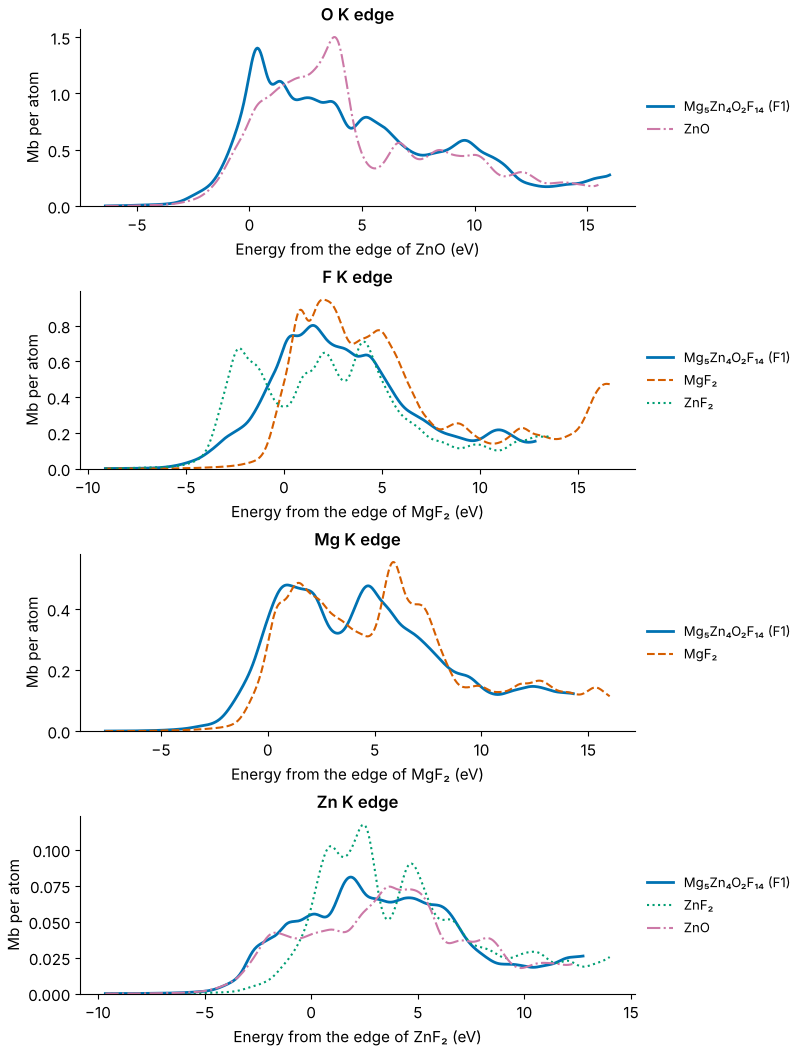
The K edges of a powder of Mg5Zn4O2F14 (F1) and of its competing phases, with a whole core hole, in r²SCAN. Lines are broadened by a Gaussian of 0.7 eV and a Lorentzian of 0.4 eV. The hole's lifetime isn't included, and would blur a heavy element's edge much more.

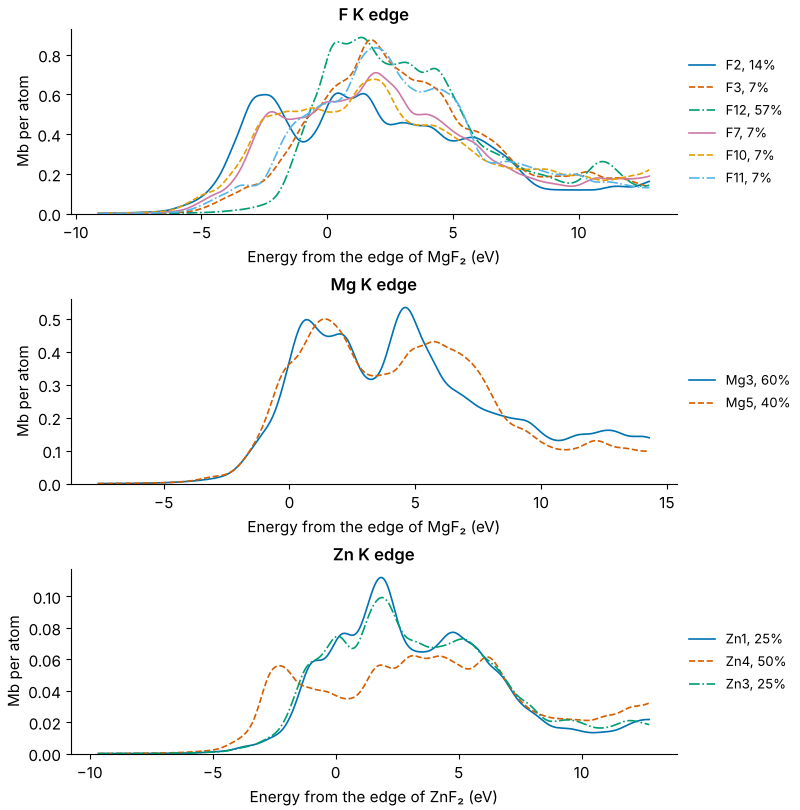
The K edges of single sites of Mg5Zn4O2F14 (F1-1), each with the share of the element's atoms that it stands for.


Each is the whole time from the start to the converged result. Like runs can differ several times over from one machine to another.

```
```

## Surface energies, cleavage and equilibrium shape of Mg₅Zn₄O₂F₁₄, polymorph F1

### Set-up

The slabs are cut from F1-1, the ordering of polymorph F1 that stands for the most weight at 300 K, 99%. Miller indices refer to the conventional Cm cell with a = 38.689, b = 3.091 and c = 4.659 Å, α = 90.0°, β = 90.2° and γ = 90.0°.

A face's energy γ is what it costs to make a unit of its area, found from a slab with two faces: γ = (E_slab − N e_crystal)/2A, where the slab has N atoms and A is the area of one side. It sets which faces a crystal shows, where it cleaves, and how much small particles or thin films pay for their surface.

The many faces and cuts are ranked first in PET-MAD, an open machine-learned potential trained on r²SCAN, with the D3 dispersion correction added. The faces tried are the lattice's densest planes and those whose planes of atoms lie furthest apart. Each is cut between every two planes of atoms, through a plane whose atoms can be shared between the two sides, and along the path that breaks the weakest bonds, which needn't be flat. Every slab has the crystal's own composition. The lowest cuts are relaxed with their middle held, first in their own symmetry and then after a random shake of 0.1 Å.

### The ranking in PET-MAD

| Face | Spacing of lattice planes (Å) | Widest empty space between planes of atoms (Å) | Faces of its kind, with their opposites |
| --- | --- | --- | --- |
| (100) | 19.34 | 1.25 | 2 |
| (001) | 4.66 | 0.92 | 2 |
| (2 0 −1) | 4.53 | 0.53 | 2 |
| (201) | 4.53 | 0.52 | 2 |
| (4 0 −1) | 4.20 | 0.60 | 2 |
| (401) | 4.19 | 0.56 | 2 |
| (6 0 −1) | 3.78 | 0.32 | 2 |
| (601) | 3.77 | 0.45 | 2 |
| (8 0 −1) | 3.36 | 0.78 | 2 |
| (801) | 3.35 | 0.63 | 2 |
| (010) | 1.54 | 1.54 | 2 |
| (25 1 0) | 1.38 | 0.83 | 4 |

For the cuts that were relaxed the program returned the following, with energies in J/m². Each relaxation has at most 90 steps, and a shake is kept only if it gains over 0.02 J/m² and 4%. A result is rejected if an atom moves over 3 Å, atoms come too close, the slab swells by 2.4 Å or its surface energy falls below −0.03 J/m², which may also drop a real reconstruction. Broken bonds are counted for one surface cell, whose area is given. A bond's cutoff is put in the widest gap among that pair's distances in the crystal, between 1.15 and 1.4 times the shortest, which gives 2.49 Å for Mg–F, 2.52 Å for Zn–F and 2.45 Å for Zn–O.

| Face | Atoms | Area (Å²) | Like sides | Broken bonds | Largest move (Å) | As cut | Relaxed | Shaken |
| --- | --- | --- | --- | --- | --- | --- | --- | --- |
| (100) | 25 | 14.4 | no | 1 Mg–F, 1 Zn–F | 0.30 | 0.845 | 0.668 | 0.668 |
| (100) | 25 | 14.4 | no | 1 Zn–F, 1 Mg–F | 0.38 | 1.070 | 0.843 | 0.843 |
| (6 0 −1) | 75 | 73.6 | no | 4 Mg–F, 2 Zn–F, 3 Zn–O | 2.82 | 1.748 | 1.174 | 0.982 |
| (100) | 25 | 14.4 | no | 2 Mg–F | 0.33 | 1.218 | 1.000 | 1.000 |
| (100) | 25 | 14.4 | no | 2 Mg–F | 0.28 | 1.217 | 1.002 | 1.002 |
| (401) | 150 | 133.0 | no | 10 Mg–F, 8 Zn–F, 2 Zn–O | 1.97 | 1.800 | 1.089 | 1.089 |
| (601) | 150 | 147.8 | no | 6 Zn–F, 11 Mg–F, 4 Zn–O | 2.03 | 2.099 | 1.110 | 1.110 |
| (801) | 75 | 83.2 | no | 2 Zn–F, 2 Zn–O, 4 Mg–F | 0.47 | 1.396 | 1.157 | 1.157 |
| (8 0 −1) | 75 | 82.9 | no | 5 Mg–F, 1 Zn–F, 2 Zn–O | 0.55 | 1.388 | 1.158 | 1.158 |
| (25 1 0) | 175 | 201.3 | no | 19 Mg–F, 13 Zn–F, 2 Zn–O | 0.58 | 1.421 | 1.165 | 1.165 |
| (010) | 150 | 180.2 | yes | 20 Mg–F, 8 Zn–F, 4 Zn–O | 0.32 | 1.494 | 1.190 | 1.190 |
| (4 0 −1) | 150 | 132.5 | no | 4 Zn–F, 12 Mg–F, 4 Zn–O | 2.99 | 2.171 | 1.501 (cut to 15 steps, as more were rejected) | 1.200 |
| (001) | 150 | 119.6 | no | 4 Zn–F, 9 Mg–F, 4 Zn–O | 3.00 | 1.713 | 1.312 (cut to 40 steps, as more were rejected) | 1.201 |
| (2 0 −1) | 150 | 122.9 | no | 10 Mg–F, 8 Zn–F, 2 Zn–O | 1.68 | 2.090 | 1.204 (cut to 40 steps, as more were rejected) | rejected |
| (25 1 0) | 175 | 201.3 | no | 7 Zn–F, 7 Zn–O, 20 Mg–F | 1.68 | 1.793 | 1.211 | 1.211 |
| (601) | 75 | 73.9 | no | 4 Mg–F, 3 Zn–F, 1 Zn–O | 0.60 | 1.482 | 1.221 | 1.221 |
| (601) | 150 | 147.8 | no | 13 Mg–F, 5 Zn–F, 3 Zn–O | 2.01 | 1.912 | 1.234 | 1.234 |
| (6 0 −1) | 75 | 73.6 | no | 5 Mg–F, 2 Zn–F, 1 Zn–O | 0.78 | 1.497 | 1.240 | 1.240 |
| (8 0 −1) | 150 | 165.7 | no | 7 Zn–F, 10 Mg–F, 3 Zn–O | 1.78 | 1.707 | 1.247 | 1.217 |
| (25 1 0) | 175 | 201.3 | no | 6 Zn–O, 8 Zn–F, 20 Mg–F | 0.85 | 1.734 | 1.251 | 1.251 |
| (8 0 −1) | 150 | 165.7 | no | 7 Zn–F, 3 Zn–O, 12 Mg–F | 1.77 | 1.609 | 1.254 | 1.254 |
| (6 0 −1) | 75 | 73.6 | no | 2 Zn–F, 2 Zn–O, 4 Mg–F | 0.55 | 1.501 | 1.260 | 1.260 |
| (401) | 75 | 66.5 | no | 4 Mg–F, 3 Zn–F, 1 Zn–O | 0.89 | 1.575 | 1.285 | 1.285 |
| (4 0 −1) | 150 | 132.5 | no | 12 Mg–F, 2 Zn–F, 4 Zn–O | 1.67 | 1.841 | 1.294 | 1.294 |
| (601) | 75 | 73.9 | no | 2 Zn–O, 2 Zn–F, 4 Mg–F | 0.70 | 1.542 | 1.305 | 1.305 |
| (801) | 150 | 166.4 | no | 9 Mg–F, 8 Zn–O, 6 Zn–F | 1.66 | 1.963 | 1.307 | 1.307 |
| (4 0 −1) | 75 | 66.3 | no | 4 Mg–F, 3 Zn–F, 1 Zn–O | 0.67 | 1.598 | 1.321 | 1.321 |
| (25 1 0) | 175 | 201.3 | no | 17 Mg–F, 11 Zn–F, 6 Zn–O | 0.80 | 1.644 | 1.344 | 1.344 |
| (401) | 150 | 133.0 | no | 11 Mg–F, 5 Zn–F, 3 Zn–O | 2.70 | 2.169 | 1.347 | 1.340 |
| (401) | 75 | 66.5 | no | 2 Zn–O, 4 Mg–F, 2 Zn–F | 0.90 | 1.650 | 1.347 | 1.347 |
| (4 0 −1) | 75 | 66.3 | no | 5 Mg–F, 2 Zn–F, 1 Zn–O | 0.55 | 1.607 | 1.350 | 1.350 |
| (8 0 −1) | 150 | 165.7 | no | 11 Mg–F, 2 Zn–F, 4 Zn–O | 0.60 | 1.689 | 1.354 | 1.354 |
| (201) | 150 | 123.1 | no | 12 Mg–F, 2 Zn–F, 4 Zn–O | 1.23 | 1.913 | 1.358 | 1.358 |
| (201) | 75 | 61.6 | no | 4 Mg–F, 3 Zn–F, 1 Zn–O | 1.52 | 1.688 | 1.363 | 1.361 |
| (801) | 75 | 83.2 | no | 4 Zn–O, 3 Zn–F, 4 Mg–F | 1.75 | 1.877 | 1.541 | 1.374 |
| (201) | 150 | 123.1 | no | 14 Mg–F, 2 Zn–F, 4 Zn–O | 2.47 | 2.311 | 1.379 | 1.379 |
| (6 0 −1) | 150 | 147.2 | no | 14 Mg–F, 4 Zn–O, 4 Zn–F | 2.48 | 2.056 | 1.392 | 1.392 |
| (2 0 −1) | 75 | 61.4 | no | 4 Mg–F, 3 Zn–F, 1 Zn–O | 0.69 | 1.691 | 1.395 | 1.395 |
| (201) | 75 | 61.6 | no | 3 Zn–F, 4 Mg–F, 1 Zn–O | 0.86 | 1.706 | 1.411 | 1.411 |
| (001) | 75 | 59.8 | no | 2 Zn–F, 4 Mg–F, 2 Zn–O | 0.43 | 1.609 | 1.411 | 1.412 |
| (001) | 75 | 59.8 | no | 3 Zn–F, 4 Mg–F, 1 Zn–O | 0.71 | 1.739 | 1.438 | 1.438 |
| (2 0 −1) | 75 | 61.4 | no | 5 Mg–F, 2 Zn–F, 1 Zn–O | 0.82 | 1.704 | 1.438 | 1.438 |
| (001) | 75 | 59.8 | no | 1 Zn–F, 5 Mg–F, 2 Zn–O | 0.43 | 1.695 | 1.449 | 1.449 |
| (4 0 −1) | 150 | 132.5 | no | 4 Zn–F, 12 Mg–F, 4 Zn–O | 1.47 | 2.171 | 1.477 (cut to 15 steps, as more were rejected) | rejected |
| (801) | 150 | 166.4 | no | 9 Mg–F, 8 Zn–O, 6 Zn–F | 2.08 | 2.073 | 1.585 | 1.496 |
| (4 0 −1) | 75 | 66.3 | no | 3 Zn–O, 1 Zn–F, 4 Mg–F | 0.96 | 1.741 | 1.500 | 1.500 |
| (2 0 −1) | 150 | 122.9 | no | 14 Mg–F, 4 Zn–O, 2 Zn–F | 2.52 | 2.307 | 1.502 | 1.502 |
| (201) | 75 | 61.6 | no | 2 Zn–O, 4 Mg–F, 2 Zn–F | 0.43 | 1.773 | 1.503 | 1.503 |
| (2 0 −1) | 75 | 61.4 | no | 3 Zn–O, 4 Mg–F, 1 Zn–F | 0.49 | 1.829 | 1.528 | 1.528 |
| (2 0 −1) | 150 | 122.9 | no | 12 Mg–F, 4 Zn–O, 2 Zn–F | 1.34 | 1.961 | 1.542 | 1.542 |
| (401) | 75 | 66.5 | no | 4 Zn–F, 5 Mg–F, 1 Zn–O | 0.90 | 2.210 | 1.569 | 1.544 |
| (001) | 75 | 59.8 | no | 3 Zn–O, 1 Zn–F, 4 Mg–F | 0.45 | 1.878 | 1.609 | 1.609 |
| (601) | 75 | 73.9 | no | 5 Mg–F, 3 Zn–F, 1 Zn–O | 1.13 | 2.099 | 1.778 | 1.778 |
| (6 0 −1) | 75 | 73.6 | no | 4 Mg–F, 4 Zn–F, 1 Zn–O | 0.59 | 2.066 | 1.786 | 1.786 |

A face's best cut is its lowest, though a tie within 5% goes to one with like sides, and then to the one with fewest atoms.

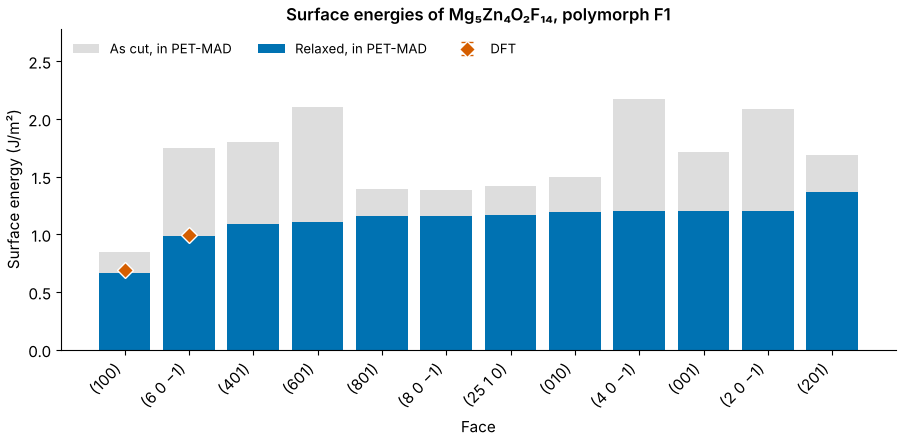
The energy of each face's best cut, before and after relaxing in PET-MAD, and in DFT for the faces that were run there, with their numerical errors where those are larger than the markers.

### The equilibrium shape

By Wulff's construction, the shape of least surface energy for its volume has each face at a distance from the centre in proportion to its γ. A face whose plane lies outside the others' doesn't appear. Where a slab's sides differ, both get their mean energy.

| Face | γ (J/m²) | Share of the area |
| --- | --- | --- |
| (100) | 0.668 | 37% |
| (6 0 −1) | 0.982 | 19% |
| (401) | 1.089 | 17% |
| (601) | 1.110 | none |
| (801) | 1.157 | none |
| (8 0 −1) | 1.158 | none |
| (25 1 0) | 1.165 | none |
| (010) | 1.190 | 26% |
| (4 0 −1) | 1.200 | none |
| (001) | 1.201 | 1% |
| (2 0 −1) | 1.204 | none |
| (201) | 1.363 | none |

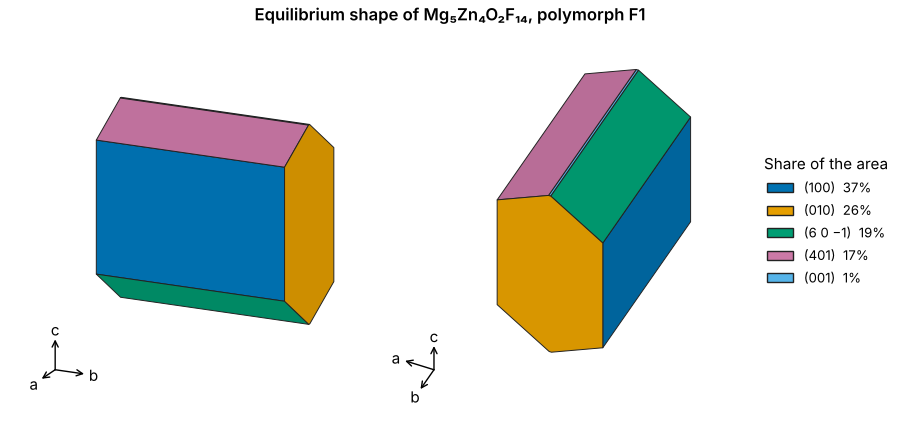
The equilibrium shape by Wulff's construction from PET-MAD's surface energies, seen from two directions. Faces that symmetry makes equal share a colour with their opposites, and the arrows are the cell's edges.

The mean over the area is Σ share × γ = 0.938 J/m², and the faces' spread about it is 24% of that. With the distances in units of γ, the shape has an area of 20.49 and a volume of 6.408, so its shape factor A/V^(2/3) is 5.94, against (36π)^(1/3) = 4.84 for a sphere. The crystal has 11.14 Å³ an atom, so a particle whose volume is that of a cube of side L has a surface energy per atom of 58.55 meV/Å² × 5.94 × 11.14 Å³/L, which is 78 meV for 5 nm, 19 meV for 20 nm and 4 meV for 100 nm.

### Slabs in DFT

The faces (100) and (6 0 −1) are calculated in r²SCAN+rVV10, in VASP with a 600 eV cutoff. Each run starts from PET-MAD's slab. After each DFT point, the next geometry is the least of PET-MAD's energy with its slope corrected to DFT's forces, within 0.2 Å.

#### The (100) face

The slab has 25 atoms in 1 repeat of the crystal, and as cut is 18.5 Å thick between its outermost atoms, with 14.3 Å of vacuum. Its surface cell is 3.091 by 4.659 Å at 90.0°, with an area of 14.40 Å², and its k-mesh is 6×4×1. The cut breaks 1 Mg–F bond and 1 Zn–F bond in each surface cell. Its two sides differ, so a dipole correction is applied, and the energy is the mean of the two. The 9 atoms nearest the middle are held.

The crystal itself is calculated first, in a cell with the same surface vectors and a 6×4×1 mesh, so that errors of the mesh cancel. VASP printed:

```
  FREE ENERGIE OF THE ION-ELECTRON SYSTEM (eV)
  ---------------------------------------------------
  free  energy   TOTEN  =      -184.93726707 eV

  energy  without entropy=     -184.93726707  energy(sigma->0) =     -184.93726707

 POSITION                                       TOTAL-FORCE (eV/Angst)
 -----------------------------------------------------------------------------------
      3.09100      4.33183      0.89150        -0.000000      0.004050     -0.020076
      3.09100      1.91980     18.43919         0.000000      0.004877      0.025549
      1.54550      2.18496      2.01854        -0.000000      0.004445     -0.019541
      1.54550      4.45882     17.35856         0.000000      0.006096      0.018595
      3.09100      4.32678     15.15401         0.000000      0.001631      0.039577
      3.09100      4.29213     10.69523         0.000000     -0.005240      0.013703
      3.09100      2.42661      8.96303        -0.000000      0.001207     -0.016390
      3.09100      4.32797      6.14863        -0.000000     -0.003965     -0.023171
      1.54550      2.02939     15.82026         0.000000     -0.000650      0.018029
      1.54550      0.08446     12.93969         0.000000     -0.004815      0.030998
      1.54550      0.09473      8.43369        -0.000000     -0.000127     -0.002823
      1.54550      4.37108      3.59581        -0.000000     -0.003814     -0.022529
      3.09100      2.45209      4.44123        -0.000000      0.002681     -0.029871
      3.09100      2.40442     13.50379         0.000000      0.005538      0.020773
      1.54550      1.96521     11.22480         0.000000     -0.003165      0.000682
      1.54550      1.97777      6.72159        -0.000000      0.000204     -0.025686
      3.09100      1.02596     12.08947        -0.000000     -0.000051     -0.010533
      3.09100      1.03356      7.56721         0.000000      0.002399      0.007002
      1.54550      3.36378     14.34600        -0.000000     -0.001337     -0.014142
      1.54550      3.35916      9.82843         0.000000      0.000641      0.002296
      1.54550      3.34794      5.32575         0.000000      0.005088      0.015640
      3.09100      0.99715     16.67085        -0.000000      0.011321     -0.014178
      1.54550      0.78685      0.62567         0.000000      0.004237      0.017060
      3.09100      3.42252      2.64680        -0.000000     -0.022641     -0.000258
      1.54550      3.02449     18.71859        -0.000000     -0.008606     -0.010707
 -----------------------------------------------------------------------------------
    total drift:                               -0.028316     -0.001745      0.021065
```

Its 25 atoms have −184.9373 eV, or −7.39749 eV each, and its largest force is 0.040 eV/Å. Those leftover forces are taken off the slab's, and the work that they do is added back to its energy, so that only the face moves the atoms.

The slab's point 1:

```
       N       E                     dE             d eps       ncg     rms          rms(c)
DAV:   1    -0.183729540795E+03   -0.18373E+03   -0.36752E+00  4616   0.390E+01    0.173E+00
DAV:   2    -0.183717164038E+03    0.12377E-01   -0.53778E-01  4688   0.115E+01    0.119E+00
DAV:   3    -0.183690942792E+03    0.26221E-01   -0.98819E-02  4008   0.107E+01    0.511E-01
DAV:   4    -0.183691039298E+03   -0.96506E-04   -0.21925E-02  5096   0.169E+00    0.377E-01
DAV:   5    -0.183688110206E+03    0.29291E-02   -0.73627E-03  4176   0.230E+00    0.114E-01
DAV:   6    -0.183687417940E+03    0.69227E-03   -0.37926E-03  5112   0.194E+00    0.609E-02
DAV:   7    -0.183687329493E+03    0.88446E-04   -0.10762E-03  5184   0.130E+00    0.377E-02
DAV:   8    -0.183687192390E+03    0.13710E-03   -0.49629E-04  4976   0.394E-01    0.246E-02
DAV:   9    -0.183686892007E+03    0.30038E-03   -0.17252E-04  5024   0.122E+00    0.212E-02
DAV:  10    -0.183686678322E+03    0.21368E-03   -0.18160E-04  4184   0.167E+00    0.223E-02
DAV:  11    -0.183686732490E+03   -0.54168E-04   -0.66713E-04  5040   0.395E-01    0.199E-02
DAV:  12    -0.183686770691E+03   -0.38201E-04   -0.98533E-05  4408   0.215E-01    0.123E-02
DAV:  13    -0.183686829120E+03   -0.58428E-04   -0.93787E-06  2232   0.328E-01    0.585E-03
DAV:  14    -0.183686937497E+03   -0.10838E-03   -0.12067E-04  4152   0.151E-01    0.106E-02
DAV:  15    -0.183686952301E+03   -0.14804E-04   -0.51246E-05  3720   0.637E-02    0.124E-02
DAV:  16    -0.183686962095E+03   -0.97934E-05   -0.26967E-06  2336   0.207E-02    0.115E-02
DAV:  17    -0.183687020190E+03   -0.58095E-04   -0.36152E-06  2112   0.173E-01    0.377E-03
DAV:  18    -0.183687064698E+03   -0.44509E-04   -0.17740E-05  2928   0.208E-01    0.873E-03
DAV:  19    -0.183687080953E+03   -0.16255E-04   -0.30204E-05  3544   0.395E-02    0.111E-02
DAV:  20    -0.183687082884E+03   -0.19310E-05   -0.22275E-06  2208   0.168E-02
   1 F= -.18368708E+03 E0= -.18368708E+03  d E =-.206996E-17

  FREE ENERGIE OF THE ION-ELECTRON SYSTEM (eV)
  ---------------------------------------------------
  free  energy   TOTEN  =      -183.68708288 eV

  energy  without entropy=     -183.68708288  energy(sigma->0) =     -183.68708288

 dipolmoment           0.000000      0.000000     -0.038558 electrons x Angstroem

 POSITION                                       TOTAL-FORCE (eV/Angst)
 -----------------------------------------------------------------------------------
      0.00000      1.91916     21.15820         0.000000      0.009738      0.099722
      1.54550      4.24830     22.94284         0.000000      0.021265      0.039298
      0.00000      2.72559      7.02716         0.000000     -0.002185      0.109994
      0.00000      4.36281      8.84305        -0.000000      0.045638      0.096248
      1.54550      1.96731      9.41344        -0.000000     -0.023833      0.062248
      1.54550      0.09989     11.15781        -0.000000     -0.004583      0.073315
      0.00000      2.43759     11.67019        -0.000000     -0.000790      0.064049
      0.00000      4.29213     13.41400        -0.000000      0.005065      0.056443
      1.54550      1.96521     13.94357        -0.000000     -0.014937      0.000929
      1.54550      0.08446     15.65846        -0.000000      0.000612     -0.001889
      0.00000      2.40442     16.22256        -0.000000      0.004227     -0.018988
      0.00000      4.32678     17.87278         0.000000     -0.008510     -0.019879
      1.54550      2.02939     18.53903        -0.000000      0.007254     -0.008662
      1.54550      4.45755     20.06440         0.000000     -0.020043      0.057463
      0.00000      2.05307     24.14920         0.000000     -0.002998      0.025142
      0.00000      4.05709     25.68575        -0.000000      0.013627     -0.067004
      1.54550      3.29590      7.99647         0.000000     -0.015832     -0.104373
      0.00000      1.02865     10.29425         0.000000     -0.003630     -0.207125
      1.54550      3.36080     12.55448         0.000000      0.011688     -0.142402
      0.00000      1.02596     14.80824         0.000000     -0.005555     -0.004741
      1.54550      3.36378     17.06477         0.000000      0.006903     -0.003228
      0.00000      0.99715     19.38962         0.000000     -0.001324     -0.029731
      1.54550      3.02679     21.43224         0.000000     -0.005397     -0.061353
      0.00000      0.71485     22.70045         0.000000     -0.013961     -0.048718
      1.54550      3.39470     24.73569         0.000000     -0.002442      0.033243
 -----------------------------------------------------------------------------------
    total drift:                               -0.031480     -0.003775      0.015024
```

The slab's point 2, which is its lowest:

```
       N       E                     dE             d eps       ncg     rms          rms(c)
DAV:   1    -0.183057814564E+03   -0.18306E+03   -0.12924E+02  3240   0.632E+01    0.171E+00
DAV:   2    -0.183653642750E+03   -0.59583E+00   -0.65624E+00  3652   0.212E+01    0.644E-01
DAV:   3    -0.183700829695E+03   -0.47187E-01   -0.48061E-01  4212   0.541E+00    0.662E-01
DAV:   4    -0.183697648470E+03    0.31812E-02   -0.13543E-02  4180   0.903E-01    0.581E-01
DAV:   5    -0.183691489746E+03    0.61587E-02   -0.23370E-02  4448   0.234E+00    0.180E-01
DAV:   6    -0.183692316079E+03   -0.82633E-03   -0.77908E-03  4688   0.128E+00    0.216E-01
DAV:   7    -0.183691667023E+03    0.64906E-03   -0.20636E-03  5096   0.770E-01    0.970E-02
DAV:   8    -0.183691662183E+03    0.48395E-05   -0.72598E-04  4768   0.406E-01    0.725E-02
DAV:   9    -0.183691570562E+03    0.91621E-04   -0.54652E-05  3776   0.155E-01    0.519E-02
DAV:  10    -0.183691387691E+03    0.18287E-03   -0.20114E-04  4400   0.369E-01    0.141E-02
DAV:  11    -0.183691284892E+03    0.10280E-03   -0.12439E-04  3600   0.496E-01    0.335E-02
DAV:  12    -0.183691223740E+03    0.61152E-04   -0.15156E-04  4080   0.444E-01    0.249E-02
DAV:  13    -0.183691221718E+03    0.20219E-05   -0.15668E-04  4592   0.185E-01    0.224E-02
DAV:  14    -0.183691226931E+03   -0.52127E-05   -0.47088E-05  3472   0.917E-02
   1 F= -.18369123E+03 E0= -.18369123E+03  d E =-.132904E-26

  FREE ENERGIE OF THE ION-ELECTRON SYSTEM (eV)
  ---------------------------------------------------
  free  energy   TOTEN  =      -183.69122693 eV

  energy  without entropy=     -183.69122693  energy(sigma->0) =     -183.69122693

 dipolmoment           0.000000      0.000000     -0.010715 electrons x Angstroem

 POSITION                                       TOTAL-FORCE (eV/Angst)
 -----------------------------------------------------------------------------------
      0.00000      1.91756     21.16811        -0.000000      0.006404      0.011321
      1.54550      4.24736     22.95094         0.000000      0.003761     -0.028170
      0.00000      2.68692      7.09198        -0.000000      0.017072     -0.039440
      0.00000      4.37787      8.85790        -0.000000     -0.010098     -0.026013
      1.54550      1.98386      9.45435        -0.000000     -0.010632     -0.038132
      1.54550      0.09918     11.16501         0.000000     -0.004249     -0.004493
      0.00000      2.42770     11.69012         0.000000      0.010111     -0.027106
      0.00000      4.29213     13.41400         0.000000      0.006897      0.043156
      1.54550      1.96521     13.94357         0.000000     -0.012188      0.013701
      1.54550      0.08446     15.65846        -0.000000     -0.000277      0.005466
      0.00000      2.40442     16.22256         0.000000      0.006251     -0.008764
      0.00000      4.32678     17.87278         0.000000     -0.007188     -0.005312
      1.54550      2.02939     18.53903        -0.000000      0.001312      0.007209
      1.54550      4.45699     20.07065        -0.000000      0.014195      0.008856
      0.00000      2.04680     24.17211         0.000000      0.004056     -0.033596
      0.00000      4.08254     25.67256         0.000000     -0.017680     -0.008832
      1.54550      3.29514      8.02692        -0.000000      0.000616      0.013560
      0.00000      1.03368     10.30062        -0.000000      0.004137      0.012704
      1.54550      3.36024     12.55040        -0.000000     -0.001132      0.022932
      0.00000      1.02596     14.80824        -0.000000     -0.000175     -0.008992
      1.54550      3.36378     17.06477        -0.000000      0.006783     -0.008482
      0.00000      0.99715     19.38962        -0.000000      0.008519      0.054036
      1.54550      3.02751     21.43510        -0.000000     -0.008827      0.008824
      0.00000      0.71355     22.70757        -0.000000      0.005066      0.028152
      1.54550      3.39479     24.74380        -0.000000     -0.022731      0.007415
 -----------------------------------------------------------------------------------
    total drift:                               -0.031259     -0.013223     -0.017265
```

For each point the relaxation's driver returned the following. Its force is the largest on a free atom, after the crystal's are taken off.

| Point | Energy (eV) | Work added back (eV) | Largest force (eV/Å) | Surface energy (J/m²) | Expected further fall (J/m²) | Electronic cycles |
| --- | --- | --- | --- | --- | --- | --- |
| 1 | −183.6871 | 0.0020 | 0.214 | 0.6966 | 0.0042 | 20 |
| 2 | −183.6912 | −0.0008 | 0.022 | 0.6927 | 0.0005 | 14 |

At the lowest point, γ = (E_slab + W − N e_crystal)/2A = (−183.6912 + (−0.0008) − 25 × (−7.39749))/(2 × 14.40) = 0.04324 eV/Å², or 0.693 J/m². PET-MAD gave 0.668. The largest force on a held atom is 0.05 eV/Å. The relaxation ends here, since the forces on free atoms are under 0.04 eV/Å.

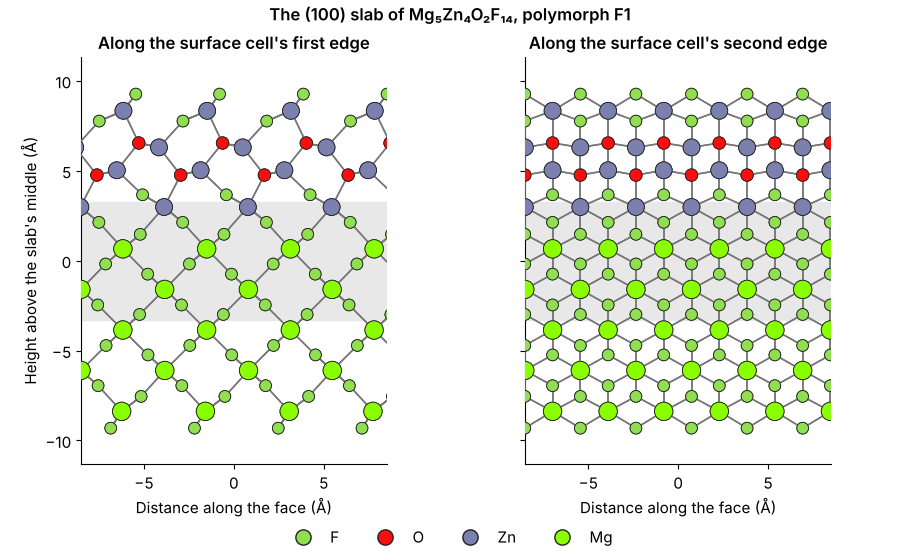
The (100) slab at its lowest point in DFT, seen edge on from two directions, with vacuum above and below. The grey band spans the atoms that were held where the crystal has them.

To test the thickness, the same cut is relaxed in PET-MAD with more repeats and a deeper skin of free atoms, in the cut's own symmetry. It returned:

| Atoms | Thickness (Å) | Energy (eV) | Crystal's energy per atom (eV) | γ (J/m²) |
| --- | --- | --- | --- | --- |
| 25 | 18.50 | −135.9918 | −5.487685 | 0.6677 |
| 50 | 37.84 | −273.1843 | −5.487685 | 0.6675 |
| 75 | 57.19 | −410.3768 | −5.487685 | 0.6673 |

To test the mesh, the first point is run again on 8×5×1, with the crystal on 8×5×2. The crystal's energy and then the slab's:

```
  FREE ENERGIE OF THE ION-ELECTRON SYSTEM (eV)
  ---------------------------------------------------
  free  energy   TOTEN  =      -184.93788913 eV

  energy  without entropy=     -184.93788913  energy(sigma->0) =     -184.93788913

  FREE ENERGIE OF THE ION-ELECTRON SYSTEM (eV)
  ---------------------------------------------------
  free  energy   TOTEN  =      -183.68772173 eV

  energy  without entropy=     -183.68772173  energy(sigma->0) =     -183.68772173
```

With 0.0020 eV of work added back, they give 0.6966 J/m² against 0.6966, a change of 0.0000.

Once relaxed it has F outermost. The atom that moved most is F 3, by 0.24 Å. The atoms are numbered in the order of VASP's output. In the table x and y lie in the face and z is the height above the slab's middle, all in Å. The move is from the atom's place in the crystal, and a positive outward move is away from the middle. Neighbours are counted out to the bonds' cutoffs.

| Atom | x | y | z | Move | Outward | Neighbours in the crystal, as cut and relaxed |
| --- | --- | --- | --- | --- | --- | --- |
| O 1 | 0.000 | 1.918 | 4.759 | 0.010 | +0.010 | 4, 4, 4 |
| O 2 | 1.546 | 4.247 | 6.542 | 0.005 | −0.004 | 4, 4, 4 |
| F 3 | 0.000 | 2.687 | −9.317 | 0.244 | +0.068 | 3, 2, 2 |
| F 4 | 0.000 | 4.378 | −7.552 | 0.051 | +0.010 | 3, 3, 3 |
| F 5 | 1.546 | 1.984 | −6.955 | 0.015 | −0.014 | 3, 3, 3 |
| F 6 | 1.546 | 0.099 | −5.244 | 0.013 | −0.013 | 3, 3, 3 |
| F 7 | 0.000 | 2.428 | −4.719 | 0.008 | −0.008 | 3, 3, 3 |
| F 8 | 0.000 | 4.292 | −2.995 | held |  | 3, 3, 3 |
| F 9 | 1.546 | 1.965 | −2.466 | held |  | 3, 3, 3 |
| F 10 | 1.546 | 0.084 | −0.751 | held |  | 3, 3, 3 |
| F 11 | 0.000 | 2.404 | −0.187 | held |  | 3, 3, 3 |
| F 12 | 0.000 | 4.327 | 1.463 | held |  | 3, 3, 3 |
| F 13 | 1.546 | 2.029 | 2.130 | held |  | 3, 3, 3 |
| F 14 | 1.546 | 4.457 | 3.661 | 0.007 | −0.007 | 3, 3, 3 |
| F 15 | 0.000 | 2.047 | 7.763 | 0.107 | +0.091 | 3, 3, 3 |
| F 16 | 0.000 | 4.083 | 9.263 | 0.208 | +0.014 | 3, 2, 2 |
| Mg 17 | 1.546 | 3.295 | −8.383 | 0.056 | +0.018 | 6, 5, 5 |
| Mg 18 | 0.000 | 1.034 | −6.109 | 0.015 | −0.015 | 6, 6, 6 |
| Mg 19 | 1.546 | 3.360 | −3.859 | 0.003 | −0.003 | 6, 6, 6 |
| Mg 20 | 0.000 | 1.026 | −1.601 | held |  | 6, 6, 6 |
| Mg 21 | 1.546 | 3.364 | 0.655 | held |  | 6, 6, 6 |
| Zn 22 | 0.000 | 0.997 | 2.980 | held |  | 6, 6, 6 |
| Zn 23 | 1.546 | 3.028 | 5.026 | 0.004 | −0.002 | 4, 4, 4 |
| Zn 24 | 0.000 | 0.714 | 6.298 | 0.020 | +0.019 | 4, 4, 4 |
| Zn 25 | 1.546 | 3.395 | 8.334 | 0.063 | +0.034 | 6, 5, 5 |

These are the cut slab's bonds that have an atom within 2 Å of the outermost ones, with the same pairs of atoms after relaxing.

| Bond | Count | Mean and range as cut (Å) | Relaxed (Å) |
| --- | --- | --- | --- |
| Mg–F | 6 | 1.987 (1.96 to 2.01) | 1.971 (1.91 to 2.06) |
| Zn–F | 5 | 2.044 (1.97 to 2.08) | 2.020 (1.93 to 2.13) |
| Zn–O | 1 | 1.977 (1.98) | 1.985 (1.99) |

The surface stress f is the face's pull on the crystal along it. VASP printed these stresses for the slab's lowest point and then for the crystal, where a negative one is tension. x and y are those of the coordinates above, in which the surface cell's edges are (3.091, 0.000) and (0.000, 4.659) Å.

```
  Direction    XX          YY          ZZ          XY          YZ          ZX
  in kB     -12.48938    -1.67000    -1.31407     0.00000    -0.19974     0.00000

  Direction    XX          YY          ZZ          XY          YZ          ZX
  in kB      -3.86813    -4.31034    -3.94528    -0.00000    -0.00843    -0.00000
```

With the slab's cell of 472.6 Å³, and the 278.6 Å³ that its atoms fill in the crystal, f = −0.01 (σ_slab V_slab − σ_crystal V_crystal)/2A in N/m. So f_xx = −0.01 × (−12.489 × 472.6 − (−3.868) × 278.6)/(2 × 14.40) = 1.68 N/m, and likewise f_yy = −0.14 and f_xy = 0.00. Its principal values are −0.14 and 1.68 N/m. A positive value means that the face would shrink, and each is the mean of the slab's two sides.

At point 1, one step from the lowest, the slab's stress was:

```
  Direction    XX          YY          ZZ          XY          YZ          ZX
  in kB     -14.10969    -2.61397    -3.47368     0.00000     0.30981     0.00000
```

That step changes a principal value by at most 0.27 N/m.

At the starting geometry the slab's stress and the crystal's on the finer mesh were:

```
  Direction    XX          YY          ZZ          XY          YZ          ZX
  in kB     -13.19393    -1.68240    -2.54303     0.00000     0.30744     0.00000

  Direction    XX          YY          ZZ          XY          YZ          ZX
  in kB      -3.88456    -4.30320    -3.93739    -0.00000    -0.01109    -0.00000
```

There f_xx, f_yy and f_xy are 1.94, 0.01 and 0.00 N/m on the usual mesh, and 1.79, −0.14 and 0.00 on the finer. The largest change of a principal value is 0.15 N/m.

The error bar of this face's principal stresses, in N/m, is 0.266 for the last step and 0.152 for the mesh, which combine as √(0.266² + 0.152²) = 0.306. It leaves out the thickness and the held atoms.

By Tersoff and Hamann's rule, an STM's current follows the density of the states between the Fermi level and the bias, at the tip. The tip is set to follow the density that those states have on average 2.5 Å above the outermost atom, or 8 times their largest near 5 Å if that is more. From VASP's partial densities the program returned:

| States | Window on the slab's zero (eV) | Levels in it | Density followed (e/Å³) | Lowest and highest tip (Å) | Corrugation (Å) |
| --- | --- | --- | --- | --- | --- |
| empty | 0.21 to 0.72 | 1 | 3.37e−06 | 2.38 and 2.65 | 0.27 |

The tip is kept between −2.0 and 5 Å. An image that rests on few levels depends on the k-mesh. A crystal with a gap would have to be doped, or be a thin film on a conductor, to be imaged.

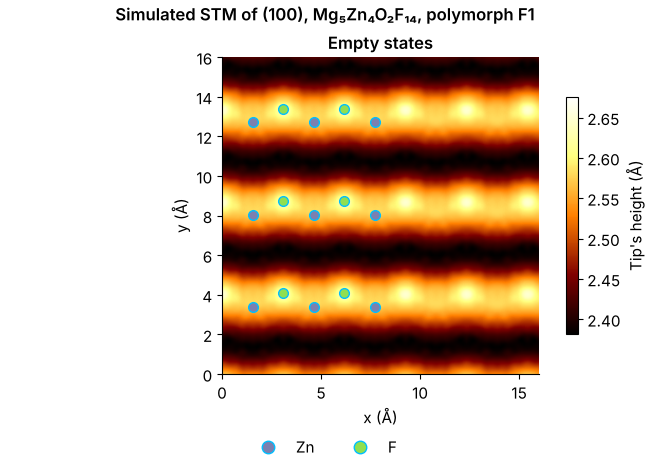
The (100) slab's upper side in a simulated constant-current STM, from its empty states within 0.5 eV of the gap. Heights are from the outermost atom, and the atoms within 1.2 Å of that are marked in the left half.

#### The (6 0 −1) face

The slab has 75 atoms in 3 repeats of the crystal, and as cut is 11.2 Å thick between its outermost atoms, with 14.3 Å of vacuum. Its surface cell is 3.091 by 23.868 Å at 86.3°, with an area of 73.62 Å², and its k-mesh is 6×1×1. The cut breaks 4 Mg–F bonds, 2 Zn–F bonds and 3 Zn–O bonds in each surface cell. For speed the projectors are applied in real space, here and in the crystal's run. In PET-MAD the shake rearranged it, from 1.174 to 0.982 J/m², and DFT starts from that. Its two sides differ, so a dipole correction is applied, and the energy is the mean of the two. The 27 atoms nearest the middle are held.

The crystal itself is calculated first, in a cell with the same surface vectors and a 6×1×5 mesh, so that errors of the mesh cancel. VASP printed:

```
  FREE ENERGIE OF THE ION-ELECTRON SYSTEM (eV)
  ---------------------------------------------------
  free  energy   TOTEN  =      -184.93916401 eV

  energy  without entropy=     -184.93916401  energy(sigma->0) =     -184.93916401

 POSITION                                       TOTAL-FORCE (eV/Angst)
 -----------------------------------------------------------------------------------
      1.54550      7.77493      3.22811        -0.000000      0.012465      0.014715
      3.09100     10.59389      2.38320         0.000000     -0.024430     -0.009649
      3.09100      8.11206      0.82695        -0.000000      0.015009      0.014240
      1.54550     12.70827      1.29195         0.000000     -0.017619     -0.007341
      3.09100     14.57580      2.47086         0.000000     -0.032614     -0.023717
      3.09100     20.93534      1.26016         0.000000     -0.004566     -0.013264
      1.54550     -0.38710      0.75559        -0.000000      0.012029      0.010774
      1.54550      3.50743      0.15795        -0.000000      0.024935      0.009544
      1.54550     15.37499      0.21626         0.000000     -0.017021     -0.010912
      1.54550     18.84922      0.31717         0.000000     -0.022560     -0.021314
      3.09100     -1.31474      2.95433        -0.000000      0.000339      0.005101
      3.09100      5.55564      1.68228        -0.000000      0.026015      0.011191
      1.54550      3.27056      3.41432        -0.000000      0.023294      0.020166
      3.09100     17.03759      1.87230         0.000000     -0.023663     -0.007976
      1.54550     19.14478      2.84515        -0.000000      0.003428     -0.004739
      3.09100      1.69521      1.69871        -0.000000      0.021793      0.014925
      3.09100     18.99048      1.57785        -0.000000      0.010231      0.004544
      1.54550      1.55927      0.43851         0.000000     -0.005298     -0.001444
      1.54550     15.79387      2.16013        -0.000000      0.011194      0.006809
      1.54550     22.18363      1.00811         0.000000     -0.001408     -0.001093
      3.09100      2.02953      3.62588         0.000000     -0.014832     -0.004260
      3.09100     12.56838      2.66549        -0.000000      0.004137      0.010084
      3.09100     10.05899      0.50403         0.000000     -0.005341     -0.009687
      1.54550      6.87980      1.46554         0.000000      0.002760     -0.009365
      1.54550      9.72248      3.11739        -0.000000      0.001723      0.002671
 -----------------------------------------------------------------------------------
    total drift:                               -0.018485     -0.026261     -0.006324
```

Its 25 atoms have −184.9392 eV, or −7.39757 eV each, and its largest force is 0.040 eV/Å. Those leftover forces are taken off the slab's, and the work that they do is added back to its energy, so that only the face moves the atoms.

The slab's point 1:

```
       N       E                     dE             d eps       ncg     rms          rms(c)
DAV:   1    -0.545843636504E+03   -0.54584E+03   -0.11418E+01  4840   0.309E+01    0.316E+00
DAV:   2    -0.545774687109E+03    0.68949E-01   -0.14630E+00  4896   0.110E+01    0.221E+00
DAV:   3    -0.545667438780E+03    0.10725E+00   -0.33558E-01  4360   0.773E+00    0.952E-01
DAV:   4    -0.545666153708E+03    0.12851E-02   -0.57012E-02  4976   0.135E+00    0.762E-01
DAV:   5    -0.545658418578E+03    0.77351E-02   -0.16903E-02  4792   0.165E+00    0.235E-01
DAV:   6    -0.545656135494E+03    0.22831E-02   -0.88915E-03  5008   0.100E+00    0.120E-01
DAV:   7    -0.545655526403E+03    0.60909E-03   -0.26847E-03  5128   0.667E-01    0.794E-02
DAV:   8    -0.545655207362E+03    0.31904E-03   -0.13267E-03  4328   0.330E-01    0.438E-02
DAV:   9    -0.545654566574E+03    0.64079E-03   -0.17880E-04  3384   0.626E-01    0.272E-02
DAV:  10    -0.545653526337E+03    0.10402E-02   -0.82356E-04  4568   0.153E+00    0.486E-02
DAV:  11    -0.545653667242E+03   -0.14091E-03   -0.15670E-03  4968   0.212E-01    0.318E-02
DAV:  12    -0.545653681986E+03   -0.14744E-04   -0.60618E-05  2824   0.955E-02
   1 F= -.54565368E+03 E0= -.54565368E+03  d E =-.118245E-31

  FREE ENERGIE OF THE ION-ELECTRON SYSTEM (eV)
  ---------------------------------------------------
  free  energy   TOTEN  =      -545.65368199 eV

  energy  without entropy=     -545.65368199  energy(sigma->0) =     -545.65368199

 dipolmoment           0.000000      0.000000     -0.017744 electrons x Angstroem

 POSITION                                       TOTAL-FORCE (eV/Angst)
 -----------------------------------------------------------------------------------
      1.55343      7.90600      7.42596        -0.010497      0.007058     -0.022420
      3.09158      7.84556     10.33373        -0.003544     -0.064982     -0.035771
      1.54550      5.05694     11.21761         0.006900      0.034781     -0.105121
      3.09100      5.15791     14.15653         0.129674     -0.189220     -0.245372
      1.55853      2.33520     15.07005        -0.004520     -0.002472      0.024285
      3.17404      2.75569     18.00737         0.012188     -0.015855      0.056599
      1.54657     22.54985      7.20918        -0.001532     -0.027676      0.123972
      1.54520      3.04257      7.64494        -0.004710      0.008717      0.100241
      1.54347      0.70792      8.37194         0.006939      0.032910      0.015865
      3.09094     10.77761      6.78621        -0.007302     -0.092869      0.007292
      1.54112     16.04157      8.32914         0.007379      0.006804      0.169021
      3.08988     20.51922      8.54767         0.001876      0.075015      0.066675
      3.08912      5.37213      8.67100         0.003975     -0.011734      0.009381
      3.08932     18.17394      9.16913        -0.000223      0.055666      0.055544
      1.54435     10.18123      9.26965         0.001063     -0.058647     -0.046166
      3.09060      2.94222      9.78991        -0.003940      0.003040     -0.015016
      1.54589     22.60346      9.72838        -0.001373      0.026120      0.050982
      3.09118     14.16864      9.74203        -0.004239      0.024422      0.073604
      3.09069     11.85122     10.48348         0.001563      0.008611     -0.007686
      1.54550     16.42679     10.83465        -0.005586     -0.175362     -0.015067
      1.54550     19.78492     10.94383        -0.000388      0.005619      0.076699
      1.54550      0.55257     11.40382         0.000381     -0.017497     -0.084271
      3.09100     21.88910     11.93127         0.000307     -0.113763      0.193174
      1.54550      9.93901     11.98959        -0.000660      0.021438     -0.181159
      1.54550     13.41324     12.09049        -0.000361      0.106105      0.331193
      3.09100     17.99457     12.52892        -0.000423      0.253792     -0.038141
      3.09100      2.67608     12.60027         0.009065     -0.245470      0.139269
      3.09100     15.49936     13.03348         0.000439     -0.264898      0.038409
      1.54550      7.27229     13.06528         0.021870     -0.046693     -0.096795
      3.09100      0.11966     13.45561         0.004877     -0.089164      0.113597
      1.54550     20.07689     13.47204        -0.001762     -0.006180     -0.176151
      3.09100     11.60161     13.64562        -0.001192      0.288863      0.023651
      3.09100      9.13982     14.24418        -0.021151      0.223929     -0.006521
      1.54550     13.70880     14.61848        -0.006178     -0.081974     -0.046040
      1.54550     17.06693     14.72766        -0.006422     -0.021529      0.022165
      3.09225     21.66271     15.07928        -0.012516     -0.019053     -0.002007
      3.08887     19.22138     15.74470         0.006803      0.046149     -0.031901
      1.51643      7.32253     15.72987         0.006942     -0.020693      0.042402
      1.54074     10.72871     15.88255        -0.002090     -0.017708     -0.058491
      3.08515     15.22124     16.41934         0.005326     -0.033977     -0.045234
      3.08571      0.03859     16.71883         0.004979      0.070345      0.012952
      3.08340     12.83733     17.01786         0.006403     -0.065988     -0.053155
      1.98411      5.05109     16.72131         0.020309      0.061172      0.048588
      1.54460     21.37017     17.18182        -0.000875     -0.005298     -0.014141
      1.54197     17.35501     17.24134         0.001192      0.045997     -0.165856
      3.07184      7.82178     17.89842        -0.004073     -0.164023     -0.043725
      1.18581      5.48755     19.07263        -0.038716      0.012696     -0.051945
      1.53573     10.68942     18.34723         0.006763      0.023093     -0.137648
      3.08950      1.90057      8.17951         0.002403     -0.037655     -0.055808
      3.09228     22.52283      8.34720        -0.004347      0.001096     -0.156477
      1.54404     19.38697      9.07699         0.001139     -0.079147     -0.095378
      3.08699     16.17824      9.45225         0.003418     -0.026698     -0.214241
      1.54569     13.02632     10.22616        -0.002762      0.036010     -0.012425
      1.54550     23.12919     11.61538        -0.000188     -0.200473     -0.265777
      3.09100     19.94095     12.21184         0.000351     -0.080956      0.163485
      1.54550     16.74765     12.78144        -0.001777      0.022627     -0.012496
      3.09100     13.55450     13.35118         0.000835      0.014686     -0.164200
      1.54550     10.35789     13.93345         0.000715     -0.302043     -0.007669
      1.54425     20.36013     15.37437         0.001124     -0.059386      0.049752
      3.08775     17.24419     16.11336         0.002069     -0.061474      0.180265
      1.53903     14.00608     16.50478        -0.000239      0.006109      0.087089
      3.08201     10.79066     17.24754         0.001854      0.096411      0.133143
      1.53141      6.77633     17.67121        -0.021706      0.109025      0.038525
      1.54369      9.75003      7.24837         0.007667      0.059991      0.028789
      3.09878      7.40106      8.35038        -0.001645      0.044017      0.037745
      1.54354      4.28340      9.41289         0.014908     -0.060438     -0.027281
      3.09033      9.79121     10.59837        -0.011222      0.048550      0.033988
      1.54550      7.00449     11.10689         0.004062      0.277100     -0.167997
      3.09100      4.62301     12.27736        -0.003693      0.121535      0.101793
      1.54550      1.44382     13.23887         0.011826      0.494998      0.490929
      3.09100      7.13240     14.43882        -0.138355      0.032573     -0.120336
      1.53795      4.30811     14.93311        -0.007012     -0.011209     -0.036410
      3.10154      2.11954     16.25454        -0.007749     -0.046226     -0.008597
      3.08781     22.61958     16.78159        -0.009713      0.032275     -0.039443
      1.64153      3.75959     18.39363         0.035094     -0.020914     -0.030727
 -----------------------------------------------------------------------------------
    total drift:                                0.000953     -0.001290      0.002331
```

The slab's point 2, which is its lowest:

```
       N       E                     dE             d eps       ncg     rms          rms(c)
DAV:   1    -0.540902458281E+03   -0.54090E+03   -0.54940E+02  3184   0.918E+01    0.309E+00
DAV:   2    -0.545602078852E+03   -0.46996E+01   -0.48884E+01  4124   0.408E+01    0.161E+00
DAV:   3    -0.545711087343E+03   -0.10901E+00   -0.14940E+00  4144   0.101E+01    0.127E+00
DAV:   4    -0.545706319960E+03    0.47674E-02   -0.99749E-02  4160   0.211E+00    0.116E+00
DAV:   5    -0.545675304182E+03    0.31016E-01   -0.66301E-02  4848   0.444E+00    0.439E-01
DAV:   6    -0.545679337087E+03   -0.40329E-02   -0.62145E-02  5032   0.248E+00    0.461E-01
DAV:   7    -0.545677991722E+03    0.13454E-02   -0.11290E-02  5144   0.109E+00    0.323E-01
DAV:   8    -0.545677727316E+03    0.26441E-03   -0.37684E-03  5040   0.507E-01    0.183E-01
DAV:   9    -0.545677433532E+03    0.29378E-03   -0.13293E-03  4416   0.423E-01    0.126E-01
DAV:  10    -0.545677501173E+03   -0.67641E-04   -0.48833E-04  4728   0.208E-01    0.534E-02
DAV:  11    -0.545677627844E+03   -0.12667E-03   -0.33626E-04  4280   0.166E-01    0.224E-02
DAV:  12    -0.545677726831E+03   -0.98987E-04   -0.13808E-04  3624   0.109E-01    0.156E-02
DAV:  13    -0.545678032860E+03   -0.30603E-03   -0.42083E-05  2248   0.191E-01    0.224E-02
DAV:  14    -0.545678315951E+03   -0.28309E-03   -0.89206E-05  2736   0.233E-01    0.328E-02
DAV:  15    -0.545678536578E+03   -0.22063E-03   -0.20700E-04  3352   0.198E-01    0.147E-02
DAV:  16    -0.545678715453E+03   -0.17888E-03   -0.21029E-04  3288   0.170E-01    0.977E-03
DAV:  17    -0.545678758823E+03   -0.43370E-04   -0.13335E-04  3280   0.620E-02    0.101E-02
DAV:  18    -0.545678777492E+03   -0.18669E-04   -0.10031E-05  2128   0.299E-02
   1 F= -.54567878E+03 E0= -.54567878E+03  d E =-.276785E-15

  FREE ENERGIE OF THE ION-ELECTRON SYSTEM (eV)
  ---------------------------------------------------
  free  energy   TOTEN  =      -545.67877749 eV

  energy  without entropy=     -545.67877749  energy(sigma->0) =     -545.67877749

 dipolmoment           0.000000      0.000000     -0.019074 electrons x Angstroem

 POSITION                                       TOTAL-FORCE (eV/Angst)
 -----------------------------------------------------------------------------------
      1.54614      7.87586      7.42715        -0.002446     -0.009024     -0.001188
      3.09078      7.84243     10.33585         0.000991     -0.015357     -0.017269
      1.54550      5.05694     11.21761         0.012476     -0.016242     -0.107618
      3.09100      5.15791     14.15653         0.151277     -0.187038     -0.244392
      1.56238      2.33571     15.07004        -0.002296      0.010210      0.018721
      3.20716      2.73007     18.01364         0.016973     -0.015517      0.008580
      1.54726     22.50111      7.21167         0.000352      0.006517      0.000238
      1.54911      3.03600      7.65479        -0.000551      0.027902      0.017140
      1.54824      0.69425      8.32469        -0.000015      0.013646      0.010107
      3.08697     10.72971      6.76994        -0.000024      0.015967     -0.007363
      1.54440     16.05793      8.34221         0.000362     -0.020726     -0.032003
      3.09138     20.52992      8.57768        -0.000807     -0.010159      0.007094
      3.09574      5.34819      8.68263        -0.000577      0.023955      0.006387
      3.09076     18.18467      9.18472         0.001719     -0.006141     -0.021542
      1.54223     10.15403      9.26661         0.000770     -0.004606     -0.012397
      3.09473      2.90890      9.78705         0.002233      0.019360      0.014572
      1.54656     22.62622      9.72532        -0.000028      0.013352      0.011898
      3.09003     14.19830      9.77067         0.000281     -0.018197     -0.005822
      3.08965     11.86528     10.45705         0.000070     -0.030048     -0.025261
      1.54550     16.42679     10.83465        -0.001884     -0.143894      0.005302
      1.54550     19.78492     10.94383         0.001007      0.004135      0.097218
      1.54550      0.55257     11.40382         0.000544     -0.006677     -0.071519
      3.09100     21.88910     11.93127         0.000636     -0.117263      0.178358
      1.54550      9.93901     11.98959        -0.008089      0.056081     -0.202639
      1.54550     13.41324     12.09049        -0.001864      0.088961      0.370506
      3.09100     17.99457     12.52892        -0.000643      0.239462     -0.036773
      3.09100      2.67608     12.60027         0.011455     -0.240312      0.136051
      3.09100     15.49936     13.03348         0.000279     -0.283790      0.046115
      1.54550      7.27229     13.06528         0.026698     -0.035571     -0.077147
      3.09100      0.11966     13.45561         0.006246     -0.095567      0.130610
      1.54550     20.07689     13.47204        -0.007205     -0.053785     -0.220164
      3.09100     11.60161     13.64562        -0.000659      0.303365      0.002137
      3.09100      9.13982     14.24418        -0.024949      0.237512      0.004312
      1.54550     13.70880     14.61848        -0.001871     -0.089321     -0.045804
      1.54550     17.06693     14.72766        -0.003319     -0.060897     -0.003053
      3.08610     21.63971     15.05874        -0.001491      0.020621      0.011843
      3.08769     19.20591     15.73944        -0.001456      0.020503      0.007816
      1.50765      7.31638     15.73706         0.000020     -0.014386     -0.012469
      1.54232     10.74604     15.87352         0.000043     -0.013815     -0.025380
      3.08929     15.21343     16.40445        -0.000909      0.006764      0.015033
      3.07675      0.04193     16.69402         0.001855      0.011095      0.004951
      3.08818     12.83878     17.01040        -0.000355     -0.000025     -0.012632
      2.03737      5.05065     16.72509         0.010792      0.003080     -0.002425
      1.53767     21.37062     17.15656        -0.002994      0.020930      0.009780
      1.54416     17.34930     17.22617        -0.001520      0.012290      0.021476
      3.03974      7.77310     17.91236        -0.002469      0.007621      0.002995
      1.08992      5.44242     19.03608        -0.008669     -0.001927     -0.005681
      1.53961     10.71474     18.32945        -0.000838      0.007793     -0.002051
      3.09412      1.88898      8.16331        -0.000431     -0.001295     -0.004174
      3.09279     22.51681      8.33511        -0.000712     -0.000947      0.007081
      1.54553     19.38899      9.07716        -0.000036      0.008593      0.014825
      3.08987     16.19101      9.44668         0.002612      0.008872      0.021573
      1.54440     13.04838     10.22667         0.000068      0.015231      0.009064
      1.54550     23.12919     11.61538        -0.000111     -0.192613     -0.275069
      3.09100     19.94095     12.21184         0.000040     -0.059816      0.170223
      1.54550     16.74765     12.78144        -0.001780      0.049629     -0.027290
      3.09100     13.55450     13.35118         0.000930      0.027731     -0.163818
      1.54550     10.35789     13.93345         0.001282     -0.317146     -0.029106
      1.54145     20.33879     15.37566         0.000678     -0.004684     -0.003118
      3.08973     17.23236     16.11676        -0.000790      0.005427     -0.013997
      1.54324     14.00661     16.50461        -0.000296     -0.003606     -0.006356
      3.08532     10.82081     17.24345         0.000835     -0.001408     -0.008797
      1.49813      6.75030     17.67123        -0.002073     -0.030367     -0.012329
      1.54086      9.71915      7.24834        -0.001111     -0.023408      0.014295
      3.09137      7.38535      8.36084        -0.000193     -0.024276      0.014981
      1.55105      4.25704      9.42227        -0.001563      0.018640      0.003468
      3.08726      9.79458     10.59761        -0.001033     -0.006948      0.018955
      1.54550      7.00449     11.10689        -0.006138      0.237880     -0.166480
      3.09100      4.62301     12.27736        -0.002245      0.124882      0.115131
      1.54550      1.44382     13.23887         0.013374      0.503866      0.480544
      3.09100      7.13240     14.43882        -0.173300      0.005601     -0.089210
      1.53853      4.30947     14.93608        -0.003407      0.001964     -0.000638
      3.10421      2.11362     16.25452        -0.008807     -0.003651     -0.012245
      3.07868     22.62430     16.73924         0.013514     -0.002023      0.010668
      1.68130      3.74131     18.38527         0.001541     -0.016964     -0.014827
 -----------------------------------------------------------------------------------
    total drift:                                0.011711      0.002009      0.040220
```

For each point the relaxation's driver returned the following. Its force is the largest on a free atom, after the crystal's are taken off.

| Point | Energy (eV) | Work added back (eV) | Largest force (eV/Å) | Surface energy (J/m²) | Expected further fall (J/m²) | Electronic cycles |
| --- | --- | --- | --- | --- | --- | --- |
| 1 | −545.6537 | −0.0099 | 0.221 | 0.9961 | 0.0030 | 12 |
| 2 | −545.6788 | −0.0128 | 0.030 | 0.9930 | 0.0001 | 18 |

At the lowest point, γ = (E_slab + W − N e_crystal)/2A = (−545.6788 + (−0.0128) − 75 × (−7.39757))/(2 × 73.62) = 0.06198 eV/Å², or 0.993 J/m². PET-MAD gave 0.982. The largest force on a held atom is 0.70 eV/Å. The relaxation ends here, since the forces on free atoms are under 0.04 eV/Å.

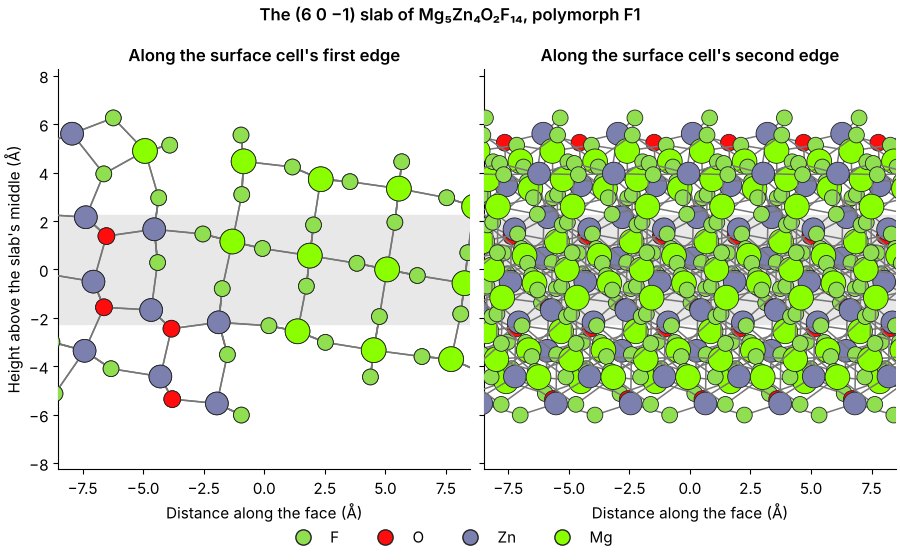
The (6 0 −1) slab at its lowest point in DFT, seen edge on from two directions, with vacuum above and below. The grey band spans the atoms that were held where the crystal has them.

To test the thickness, the same cut is relaxed in PET-MAD with more repeats and a deeper skin of free atoms, in the cut's own symmetry. That is not the rearranged structure, so this test isn't counted in the error bar. It returned:

| Atoms | Thickness (Å) | Energy (eV) | Crystal's energy per atom (eV) | γ (J/m²) |
| --- | --- | --- | --- | --- |
| 75 | 11.24 | −400.7935 | −5.487810 | 1.1743 |
| 100 | 15.03 | −537.9964 | −5.487810 | 1.1735 |

Once relaxed it has F outermost on top and F and Zn below. The atom that moved most is F 10, by 2.86 Å. The atoms are numbered in the order of VASP's output. In the table x and y lie in the face and z is the height above the slab's middle, all in Å. The move is from the atom's place in the crystal, and a positive outward move is away from the middle. Neighbours are counted out to the bonds' cutoffs.

| Atom | x | y | z | Move | Outward | Neighbours in the crystal, as cut and relaxed |
| --- | --- | --- | --- | --- | --- | --- |
| O 1 | 1.546 | 7.876 | −5.354 | 0.101 | +0.007 | 4, 3, 3 |
| O 2 | 3.091 | 7.842 | −2.445 | 0.050 | +0.037 | 4, 4, 4 |
| O 3 | 1.546 | 5.057 | −1.564 | held |  | 4, 4, 4 |
| O 4 | 3.091 | 5.158 | 1.375 | held |  | 4, 4, 4 |
| O 5 | 1.562 | 2.336 | 2.289 | 0.071 | +0.069 | 4, 4, 4 |
| O 6 | 3.207 | 2.730 | 5.232 | 0.321 | +0.073 | 4, 2, 3 |
| F 7 | 1.547 | 22.501 | −5.569 | 0.052 | −0.052 | 3, 2, 2 |
| F 8 | 1.549 | 3.036 | −5.126 | 0.237 | −0.035 | 3, 3, 3 |
| F 9 | 1.548 | 0.694 | −4.456 | 0.201 | −0.177 | 3, 3, 3 |
| F 10 | −0.004 | 10.730 | −6.011 | 2.860 | +1.436 | 3, 1, 2 |
| F 11 | 1.544 | 16.058 | −4.439 | 0.081 | −0.036 | 3, 2, 2 |
| F 12 | 3.091 | 20.530 | −4.203 | 0.248 | +0.167 | 3, 3, 3 |
| F 13 | 3.096 | 5.348 | −4.099 | 0.142 | +0.134 | 3, 3, 3 |
| F 14 | 3.091 | 18.185 | −3.596 | 0.073 | +0.065 | 3, 3, 3 |
| F 15 | 1.542 | 10.154 | −3.515 | 0.164 | +0.015 | 3, 3, 3 |
| F 16 | 3.095 | 2.909 | −2.994 | 0.136 | −0.115 | 3, 3, 3 |
| F 17 | 1.547 | 22.626 | −3.056 | 0.173 | −0.037 | 3, 3, 3 |
| F 18 | 3.090 | 14.198 | −3.010 | 0.152 | +0.091 | 3, 3, 3 |
| F 19 | 3.090 | 11.865 | −2.324 | 0.008 | +0.003 | 3, 3, 3 |
| F 20 | 1.546 | 16.427 | −1.947 | held |  | 3, 3, 3 |
| F 21 | 1.546 | 19.785 | −1.837 | held |  | 3, 3, 3 |
| F 22 | 1.546 | 0.553 | −1.377 | held |  | 3, 3, 3 |
| F 23 | 3.091 | 21.889 | −0.850 | held |  | 3, 3, 3 |
| F 24 | 1.546 | 9.939 | −0.792 | held |  | 3, 3, 3 |
| F 25 | 1.546 | 13.413 | −0.691 | held |  | 3, 3, 3 |
| F 26 | 3.091 | 17.995 | −0.252 | held |  | 3, 3, 3 |
| F 27 | 3.091 | 2.676 | −0.181 | held |  | 3, 3, 3 |
| F 28 | 3.091 | 15.499 | 0.252 | held |  | 3, 3, 3 |
| F 29 | 1.546 | 7.272 | 0.284 | held |  | 3, 3, 3 |
| F 30 | 3.091 | 0.120 | 0.674 | held |  | 3, 3, 3 |
| F 31 | 1.546 | 20.077 | 0.691 | held |  | 3, 3, 3 |
| F 32 | 3.091 | 11.602 | 0.864 | held |  | 3, 3, 3 |
| F 33 | 3.091 | 9.140 | 1.463 | held |  | 3, 3, 3 |
| F 34 | 1.546 | 13.709 | 1.837 | held |  | 3, 3, 3 |
| F 35 | 1.546 | 17.067 | 1.947 | held |  | 3, 3, 3 |
| F 36 | 3.086 | 21.640 | 2.278 | 0.130 | −0.129 | 3, 3, 3 |
| F 37 | 3.088 | 19.206 | 2.958 | 0.043 | +0.024 | 3, 3, 3 |
| F 38 | 1.508 | 7.316 | 2.956 | 0.109 | −0.036 | 3, 3, 3 |
| F 39 | 1.542 | 10.746 | 3.092 | 0.051 | −0.001 | 3, 3, 3 |
| F 40 | 3.089 | 15.213 | 3.623 | 0.111 | +0.092 | 3, 3, 3 |
| F 41 | 1.531 | 23.860 | 3.913 | 0.321 | +0.310 | 3, 3, 3 |
| F 42 | 3.088 | 12.839 | 4.229 | 0.201 | +0.193 | 3, 3, 3 |
| F 43 | 2.037 | 5.051 | 3.944 | 0.710 | −0.124 | 3, 3, 3 |
| F 44 | 1.538 | 21.371 | 4.375 | 0.173 | −0.083 | 3, 3, 3 |
| F 45 | 1.544 | 17.349 | 4.445 | 0.031 | −0.030 | 3, 2, 2 |
| F 46 | 3.040 | 7.773 | 5.131 | 1.212 | +0.483 | 3, 3, 2 |
| F 47 | 4.181 | 5.442 | 6.255 | 1.779 | +1.008 | 3, 3, 2 |
| F 48 | 1.540 | 10.715 | 5.548 | 0.286 | −0.073 | 3, 2, 2 |
| Mg 49 | 3.094 | 1.889 | −4.618 | 0.360 | −0.332 | 6, 5, 5 |
| Mg 50 | 3.093 | 22.517 | −4.446 | 0.170 | +0.093 | 6, 6, 6 |
| Mg 51 | 1.546 | 19.389 | −3.704 | 0.110 | −0.080 | 6, 5, 5 |
| Mg 52 | 3.090 | 16.191 | −3.334 | 0.146 | +0.121 | 6, 6, 6 |
| Mg 53 | 1.544 | 13.048 | −2.554 | 0.082 | −0.077 | 6, 6, 5 |
| Mg 54 | 1.546 | 23.129 | −1.166 | held |  | 6, 6, 6 |
| Mg 55 | 3.091 | 19.941 | −0.569 | held |  | 6, 6, 6 |
| Mg 56 | 1.546 | 16.748 | 0.000 | held |  | 6, 6, 6 |
| Mg 57 | 3.091 | 13.555 | 0.570 | held |  | 6, 6, 6 |
| Mg 58 | 1.546 | 10.358 | 1.152 | held |  | 6, 6, 6 |
| Mg 59 | 1.541 | 20.339 | 2.595 | 0.076 | −0.024 | 6, 6, 6 |
| Mg 60 | 3.090 | 17.232 | 3.336 | 0.121 | +0.121 | 6, 6, 6 |
| Mg 61 | 1.543 | 14.007 | 3.723 | 0.065 | −0.061 | 6, 5, 5 |
| Mg 62 | 3.085 | 10.821 | 4.462 | 0.110 | +0.108 | 6, 6, 5 |
| Mg 63 | 1.498 | 6.750 | 4.890 | 0.892 | −0.046 | 6, 5, 5 |
| Zn 64 | 1.541 | 9.719 | −5.533 | 0.075 | +0.075 | 4, 2, 4 |
| Zn 65 | 3.091 | 7.385 | −4.420 | 0.140 | +0.133 | 4, 4, 4 |
| Zn 66 | 1.551 | 4.257 | −3.359 | 0.101 | +0.033 | 6, 6, 6 |
| Zn 67 | 3.087 | 9.795 | −2.184 | 0.080 | +0.057 | 6, 6, 6 |
| Zn 68 | 1.546 | 7.004 | −1.674 | held |  | 4, 4, 4 |
| Zn 69 | 3.091 | 4.623 | −0.504 | held |  | 4, 4, 4 |
| Zn 70 | 1.546 | 1.444 | 0.458 | held |  | 6, 6, 6 |
| Zn 71 | 3.091 | 7.132 | 1.658 | held |  | 6, 6, 6 |
| Zn 72 | 1.539 | 4.309 | 2.155 | 0.051 | +0.045 | 4, 4, 4 |
| Zn 73 | 3.104 | 2.114 | 3.473 | 0.285 | +0.193 | 4, 4, 4 |
| Zn 74 | 3.079 | 22.624 | 3.958 | 0.295 | −0.283 | 6, 5, 5 |
| Zn 75 | 4.772 | 3.741 | 5.604 | 1.818 | +0.163 | 6, 4, 4 |

These are the cut slab's bonds that have an atom within 2 Å of the outermost ones, with the same pairs of atoms after relaxing.

| Bond | Count | Mean and range as cut (Å) | Relaxed (Å) |
| --- | --- | --- | --- |
| Mg–F | 30 | 1.996 (1.97 to 2.01) | 2.131 (1.87 to 4.44) |
| Zn–F | 10 | 2.040 (1.97 to 2.08) | 2.192 (1.91 to 3.46) |
| Zn–O | 6 | 1.950 (1.92 to 1.99) | 1.898 (1.85 to 2.03) |

No surface stress is taken from this slab, since a held atom is under more than 0.5 eV/Å or has lost a neighbour.

By Tersoff and Hamann's rule, an STM's current follows the density of the states between the Fermi level and the bias, at the tip. The tip is set to follow the density that those states have on average 2.5 Å above the outermost atom, or 8 times their largest near 5 Å if that is more. From VASP's partial densities the program returned:

| States | Window on the slab's zero (eV) | Levels in it | Density followed (e/Å³) | Lowest and highest tip (Å) | Corrugation (Å) |
| --- | --- | --- | --- | --- | --- |
| empty | −0.57 to −0.06 | 1 | 2.76e−06 | −0.71 and 3.25 | at least 3.96 |

The tip is kept between −2.0 and 5 Å. An image that rests on few levels depends on the k-mesh. A crystal with a gap would have to be doped, or be a thin film on a conductor, to be imaged.

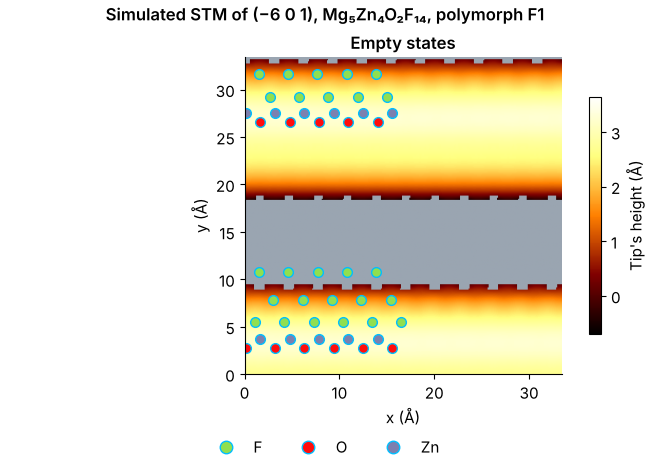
The (6 0 −1) slab's upper side, which is (−6 0 1), in a simulated constant-current STM, from its empty states within 0.5 eV of the gap. Heights are from the outermost atom, and the atoms within 1.2 Å of that are marked in the left half. In the grey areas the tip came within 1.5 Å of an atom, or within 0.15 Å of its lowest allowed height, before it reached that current, and gaps of under about 1 Å between such areas are grey too.

### What the slabs give

| Face | DFT (J/m²) | PET-MAD (J/m²) | Ratio | 2γ in DFT (meV/Å²) |
| --- | --- | --- | --- | --- |
| (100) | 0.693 | 0.668 | 1.04 | 86.5 |
| (6 0 −1) | 0.993 | 0.982 | 1.01 | 124.0 |

The errors of (100) in J/m² are 0.001 for further relaxation, 0.000 for the thickness and 0.000 for the mesh, which combine as √(0.001² + 0.000² + 0.000²) = 0.001 (rounded up to 0.01). The errors of (6 0 −1) in J/m² are 0.000 for further relaxation and 0.000 for the mesh, which combine as √(0.000² + 0.000²) = 0.000 (rounded up to 0.01). The mesh's was found on (100), and is taken for every face. The error bars cover further relaxation and the mesh, and on (100) alone the thickness. They don't cover the functional's own error.

The least work that parts the crystal along (100) is that of making two faces, 2γ = 1.385 J/m². A real crack takes more.

### Result

Of the 2 faces calculated in r²SCAN+rVV10, the lowest is (100) at 0.69 ± 0.01 J/m², with F outermost. Its cut breaks 1 Mg–F bond and 1 Zn–F bond in each surface cell. Making two such faces takes 2γ = 1.39 J/m², or 86 meV/Å². Next comes (6 0 −1) at 0.99 ± 0.01 J/m². PET-MAD gives 0.67 and 0.98 for these. The error bars cover further relaxation and the mesh, and on (100) alone the thickness. They don't cover the functional's own error. In PET-MAD the 12 faces run from 0.67 to 1.36 J/m².

By PET-MAD's energies the equilibrium crystal has the most area on (100) (37% of its area), (010) (26%) and (6 0 −1) (19%), with a mean of 0.94 J/m².

### Limits

The faces are clean, in vacuum and at 0 K, and have the crystal's own composition. A rearrangement that one shake missed, a reconstruction in a larger cell, another termination or adsorbed molecules could lower them. The two sides of (100) differ, so its energy is their mean. The two sides of (6 0 −1) differ, so its energy is their mean. In PET-MAD an atom moves over 2 Å on (601), (4 0 −1) and (001), which may be a reaction. DFT didn't check that, and the ranking depends on it.

Further known sources of error: the slab's atoms that were held still.

## Band edges against the vacuum of Mg₅Zn₄O₂F₁₄, polymorph F1

### Set-up

The slabs are cut from F1-1, the ordering of polymorph F1 that stands for the most weight at 300 K, 99%. The slabs are those of the surface energies, with the same indices.

A crystal's levels have no zero of their own, so a slab ties them to the vacuum. A thin slab's own levels are moved by its faces and by confinement, so the crystal's edges are carried into it instead, by the potential at the cores of the atoms in its middle. The ionisation energy runs from the valence top to the vacuum, and the electron affinity from the conduction bottom. Both depend on the face, through its dipole.

### The crystal

In r²SCAN+rVV10 on a 8×5×2 mesh, VASP printed the potential at each atom's core, and the levels at the k-points of the two edges:

```
 average (electrostatic) potential at core
       1-121.3676       2-121.3474       3-119.8004       4-119.8919       5-119.5775
       6-119.4664       7-119.4643       8-119.4591       9-119.8203      10-119.4718
      11-119.4729      12-119.3305      13-119.1086      14-119.5290      15-119.4803
      16-119.4755      17 -40.2559      18 -40.2316      19 -40.3174      20 -40.2432
      21 -40.1438      22 -69.8006      23 -69.9283      24 -69.6479      25 -69.9374

 k-point     1 :       0.0000    0.0000    0.0000
  band No.  band energies     occupation 
     82       0.4015      2.00000
     83       0.9439      2.00000
     84       1.5946      2.00000
     85       4.1386      0.00000
     86       6.5141      0.00000
     87       7.2055      0.00000
```

The highest filled level is 1.595 eV and the lowest empty one 4.139, on the crystal's own zero. The band structure of this state, which has more k-points and is given with its DFT results, found its top 0.002 eV above the mesh's, so at 1.597 eV, and a gap of 2.542.

### The (100) face

The slab has 25 atoms in 1 repeat of the crystal, and as cut is 18.5 Å thick. No thicker one was run in DFT.

This is VASP's electrostatic energy of an electron, averaged over planes, on the slab's own zero. Each pair is a height above the slab's middle in Å and the energy in eV.

```
−15.91 5.626; −15.41 5.626; −14.91 5.625; −14.41 5.624; −13.91 5.622; −13.41 5.619; −12.91 5.616; −12.41 5.611; −11.91 5.605; −11.41 5.594; −10.91 5.562; −10.41 5.389; −9.91 4.227; −9.41 −2.117; −8.91 −1.651; −8.41 −1.612; −7.91 −2.931; −7.41 −4.712; −6.91 −4.643; −6.41 −1.841; −5.91 −1.725; −5.41 −4.360; −4.91 −5.628; −4.41 −3.289; −3.91 −1.781; −3.41 −2.417; −2.91 −5.288; −2.41 −4.804; −1.91 −1.752; −1.41 −1.752; −0.91 −4.423; −0.41 −5.187; 0.09 −3.625; 0.59 −1.847; 1.09 −2.946; 1.59 −4.182; 2.09 −4.438; 2.59 −3.666; 3.09 −4.291; 3.59 −6.345; 4.09 −1.024; 4.59 −7.572; 5.09 −7.856; 5.59 −4.555; 6.09 −6.356; 6.59 −9.349; 7.09 −0.722; 7.59 −4.601; 8.09 −6.010; 8.59 −3.037; 9.09 −3.218; 9.59 1.210; 10.09 5.031; 10.59 5.472; 11.09 5.531; 11.59 5.539; 12.09 5.541; 12.59 5.541; 13.09 5.541; 13.59 5.542; 14.09 5.542; 14.59 5.542; 15.09 5.543; 15.59 5.543; 16.09 5.543
```

The vacuum level, read 1.5 Å from the cell's edge, is 5.625 eV below the slab and 5.542 above it. It changes by 0.002 eV over the next 0.7 Å inward.

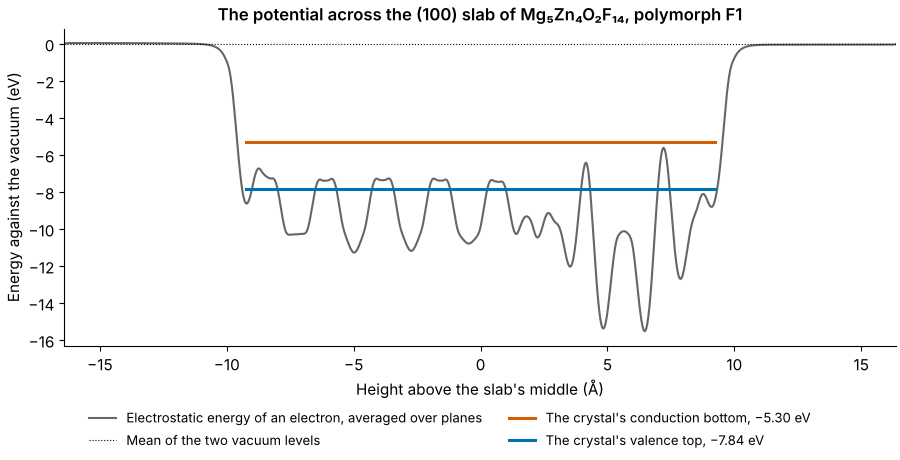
The potential across the (100) slab in r²SCAN+rVV10, with the crystal's band edges placed on it.

VASP printed the potential at each atom's core, and the levels at the k-points of the slab's highest filled one and its lowest empty one:

```
 average (electrostatic) potential at core
       1-125.1838       2-125.1663       3-121.8912       4-123.1630       5-123.3788
       6-123.3353       7-123.3357       8-123.3237       9-123.3383      10-123.3303
      11-123.3874      12-123.4260      13-123.6834      14-123.7322      15-123.5482
      16-122.6905      17 -44.0392      18 -44.0460      19 -44.0889      20 -44.1165
      21 -44.1747      22 -73.6590      23 -73.7579      24 -73.7497      25 -73.5773

 k-point     1 :       0.0000    0.0000    0.0000
  band No.  band energies     occupation 
     82      -3.3380      2.00000
     83      -2.9091      2.00000
     84      -2.2299      2.00000
     85       0.2230      0.00000
     86       2.3381      0.00000
     87       3.1617      0.00000
```

The potential at each atom's core, in eV, is compared with that at the same site of the crystal. The atoms marked as inner give the shift between the two zeros, and the others show how far the face's influence reaches.

| Atom | Height (Å) | In the slab | In the crystal | Shift | Inner |
| --- | --- | --- | --- | --- | --- |
| F 3 | −9.32 | −121.891 | −119.109 | −2.783 |  |
| Mg 17 | −8.38 | −44.039 | −40.144 | −3.895 |  |
| F 4 | −7.55 | −123.163 | −119.459 | −3.704 |  |
| F 5 | −6.96 | −123.379 | −119.475 | −3.903 |  |
| Mg 18 | −6.11 | −44.046 | −40.232 | −3.814 |  |
| F 6 | −5.24 | −123.335 | −119.473 | −3.862 |  |
| F 7 | −4.72 | −123.336 | −119.464 | −3.871 |  |
| Mg 19 | −3.86 | −44.089 | −40.243 | −3.846 |  |
| F 8 | −3.00 | −123.324 | −119.466 | −3.857 | yes |
| F 9 | −2.47 | −123.338 | −119.480 | −3.858 | yes |
| Mg 20 | −1.60 | −44.117 | −40.256 | −3.861 | yes |
| F 10 | −0.75 | −123.330 | −119.472 | −3.858 | yes |
| F 11 | −0.19 | −123.387 | −119.529 | −3.858 | yes |
| Mg 21 | 0.66 | −44.175 | −40.317 | −3.857 | yes |
| F 12 | 1.46 | −123.426 | −119.578 | −3.849 | yes |
| F 13 | 2.13 | −123.683 | −119.820 | −3.863 | yes |
| Zn 22 | 2.98 | −73.659 | −69.801 | −3.858 | yes |
| F 14 | 3.66 | −123.732 | −119.892 | −3.840 |  |
| O 1 | 4.76 | −125.184 | −121.347 | −3.836 |  |
| Zn 23 | 5.03 | −73.758 | −69.937 | −3.821 |  |
| Zn 24 | 6.30 | −73.750 | −69.928 | −3.821 |  |
| O 2 | 6.54 | −125.166 | −121.368 | −3.799 |  |
| F 15 | 7.76 | −123.548 | −119.800 | −3.748 |  |
| Zn 25 | 8.33 | −73.577 | −69.648 | −3.929 |  |
| F 16 | 9.26 | −122.691 | −119.331 | −3.360 |  |

The 9 inner atoms' mean shift is −3.858 eV, with a scatter of 0.004 about a slope that, if it went on, would drop 0.00 eV from the middle to a side.

So the crystal's valence top lies at 1.597 + (−3.858) = −2.261 eV on the slab's zero. The ionisation energy is 5.583 − (−2.261) = 7.845 eV, as the mean of 7.89 below and 7.80 above. The electron affinity is that less the gap, 7.845 − 2.542 = 5.303 eV.

To test the mesh, the slab's starting geometry is run on 6×4×1 and on 8×5×1. The cores' potentials and the planar averages, on each in turn:

```
 average (electrostatic) potential at core
       1-125.3265       2-125.3455       3-121.6357       4-122.9808       5-123.2357
       6-123.3162       7-123.3389       8-123.4193       9-123.4469      10-123.4269
      11-123.4821      12-123.5163      13-123.7730      14-123.8471      15-123.7478
      16-122.8538      17 -43.8527      18 -44.0082      19 -44.1595      20 -44.2187
      21 -44.2675      22 -73.7517      23 -73.9039      24 -73.9142      25 -73.7589

−14.91 5.928; −13.41 5.927; −11.91 5.929; −10.41 5.691; −8.91 −0.939; −7.41 −4.746; −5.91 −1.658; −4.41 −3.039; −2.91 −5.415; −1.41 −1.866; 0.09 −3.734; 1.59 −4.286; 3.09 −4.438; 4.59 −7.846; 6.09 −6.649; 7.59 −5.072; 9.09 −3.217; 10.59 5.336; 12.09 5.422; 13.59 5.435; 15.09 5.441

 average (electrostatic) potential at core
       1-125.3170       2-125.3355       3-121.6507       4-122.9946       5-123.2497
       6-123.3301       7-123.3521       8-123.4326       9-123.4608      10-123.4369
      11-123.4916      12-123.5144      13-123.7677      14-123.8362      15-123.7357
      16-122.8416      17 -43.8656      18 -44.0170      19 -44.1661      20 -44.2239
      21 -44.2686      22 -73.7457      23 -73.8959      24 -73.9059      25 -73.7475

−14.91 5.900; −13.41 5.900; −11.91 5.904; −10.41 5.671; −8.91 −0.953; −7.41 −4.757; −5.91 −1.666; −4.41 −3.047; −2.91 −5.422; −1.41 −1.871; 0.09 −3.737; 1.59 −4.284; 3.09 −4.432; 4.59 −7.837; 6.09 −6.640; 7.59 −5.062; 9.09 −3.207; 10.59 5.352; 12.09 5.448; 13.59 5.467; 15.09 5.476
```

The vacuum level less the inner cores' mean is 5.684 − (−100.367) = 106.051 eV on the first, and 5.688 − (−100.371) = 106.059 on the second.

At each point of the relaxation the driver returned the mean vacuum level and the held cores' mean potential, in eV.

| Point | Vacuum | Cores | Difference |
| --- | --- | --- | --- |
| 1 | 5.684 | −100.367 | 106.051 |
| 2 | 5.584 | −100.271 | 105.855 |

For both energies the error in eV is 0.004 for the inner cores' scatter, 0.001 for the field inside, 0.196 for the last step of the relaxation and 0.008 for the mesh, which combine as √(0.004² + 0.001² + 0.196² + 0.008²) = 0.196. The slab's highest filled level lies 0.03 eV above the crystal's valence top. Within the atoms' spheres it is 62% O p, 33% Zn d and 4% Zn p, with 2% on the 28% of the atoms that lie within 2.5 Å of the outermost. The slab's lowest empty level lies 0.06 eV below the crystal's conduction bottom. Within the atoms' spheres it is 54% Zn s, 19% O s and 12% F p, with 23% on the 28% of the atoms that lie within 2.5 Å of the outermost.

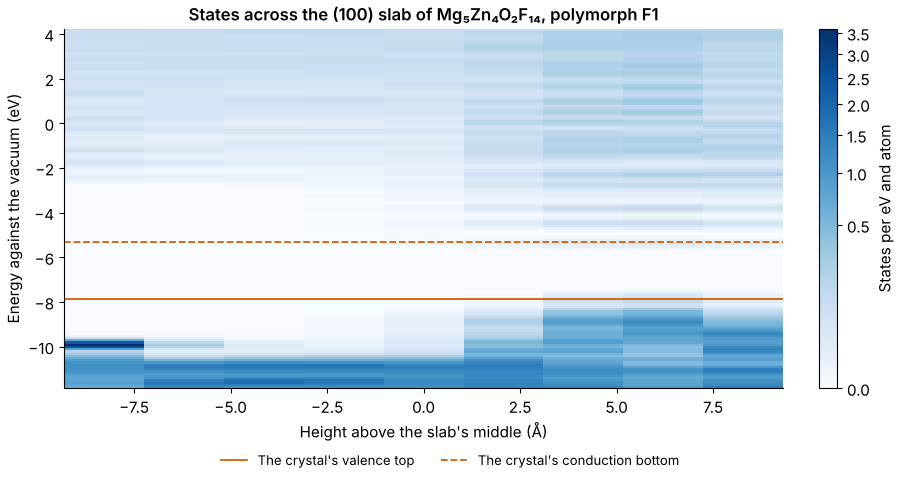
The density of states in slices across the (100) slab in r²SCAN+rVV10, counting only what lies within the atoms' spheres, with each atom shared between its two nearest slices. It comes from a 6×4×1 mesh with each level broadened by a Gaussian of 0.1 eV, so edges are blurred and a wide band can show false dips. The colour scale is stretched at its low end, so that faint states show.

These are the states per eV and atom near the edges, by slices of height in Å. Energies are in eV from the crystal's valence top.

| Energy | −9.3 to −7.2 | −7.2 to −5.2 | −5.2 to −3.1 | −3.1 to −1.0 | −1.0 to 1.0 | 1.0 to 3.1 | 3.1 to 5.2 | 5.2 to 7.2 | 7.2 to 9.3 |
| --- | --- | --- | --- | --- | --- | --- | --- | --- | --- |
| −2.37 | 0.194 | 0.014 | 0.011 | 0.019 | 0.059 | 0.704 | 0.787 | 0.469 | 1.314 |
| −2.17 | 2.551 | 0.189 | 0.020 | 0.007 | 0.028 | 0.443 | 0.562 | 0.405 | 1.248 |
| −1.97 | 2.335 | 0.161 | 0.013 | 0.004 | 0.025 | 0.525 | 0.871 | 0.731 | 0.861 |
| −1.77 | 0.091 | 0.006 | 0.000 | 0.001 | 0.022 | 0.251 | 0.650 | 0.764 | 0.941 |
| −1.57 | 0.000 | 0.000 | 0.000 | 0.001 | 0.012 | 0.157 | 0.642 | 1.007 | 1.302 |
| −1.37 | 0.000 | 0.000 | 0.000 | 0.000 | 0.005 | 0.097 | 0.514 | 0.854 | 0.829 |
| −1.17 | 0.000 | 0.000 | 0.000 | 0.000 | 0.011 | 0.176 | 0.740 | 1.038 | 0.549 |
| −0.97 | 0.000 | 0.000 | 0.000 | 0.000 | 0.012 | 0.225 | 0.889 | 1.113 | 0.419 |
| −0.77 | 0.000 | 0.000 | 0.000 | 0.000 | 0.003 | 0.090 | 0.494 | 0.678 | 0.253 |
| −0.57 | 0.000 | 0.000 | 0.000 | 0.000 | 0.000 | 0.026 | 0.354 | 0.542 | 0.111 |
| −0.37 | 0.000 | 0.000 | 0.000 | 0.000 | 0.000 | 0.003 | 0.051 | 0.090 | 0.017 |
| −0.17 | 0.000 | 0.000 | 0.000 | 0.000 | 0.000 | 0.002 | 0.081 | 0.137 | 0.018 |
| 0.03 | 0.000 | 0.000 | 0.000 | 0.000 | 0.000 | 0.001 | 0.054 | 0.089 | 0.011 |
| 0.23 | 0.000 | 0.000 | 0.000 | 0.000 | 0.000 | 0.000 | 0.005 | 0.009 | 0.001 |
| 0.43 | 0.000 | 0.000 | 0.000 | 0.000 | 0.000 | 0.000 | 0.000 | 0.000 | 0.000 |
| 0.63 | 0.000 | 0.000 | 0.000 | 0.000 | 0.000 | 0.000 | 0.000 | 0.000 | 0.000 |
| 0.83 | 0.000 | 0.000 | 0.000 | 0.000 | 0.000 | 0.000 | 0.000 | 0.000 | 0.000 |
| 1.23 | 0.000 | 0.000 | 0.000 | 0.000 | 0.000 | 0.000 | 0.000 | 0.000 | 0.000 |
| 1.43 | 0.000 | 0.000 | 0.000 | 0.000 | 0.000 | 0.000 | 0.000 | 0.000 | 0.000 |
| 1.63 | 0.000 | 0.000 | 0.000 | 0.000 | 0.000 | 0.000 | 0.000 | 0.000 | 0.000 |
| 1.83 | 0.000 | 0.000 | 0.000 | 0.000 | 0.000 | 0.000 | 0.000 | 0.000 | 0.000 |
| 2.03 | 0.000 | 0.000 | 0.000 | 0.000 | 0.000 | 0.000 | 0.000 | 0.000 | 0.000 |
| 2.23 | 0.000 | 0.000 | 0.000 | 0.000 | 0.000 | 0.000 | 0.001 | 0.001 | 0.000 |
| 2.43 | 0.000 | 0.000 | 0.000 | 0.000 | 0.000 | 0.006 | 0.016 | 0.022 | 0.013 |
| 2.63 | 0.000 | 0.000 | 0.000 | 0.000 | 0.000 | 0.002 | 0.006 | 0.008 | 0.005 |
| 2.83 | 0.000 | 0.000 | 0.000 | 0.000 | 0.000 | 0.000 | 0.000 | 0.000 | 0.000 |
| 3.03 | 0.000 | 0.000 | 0.000 | 0.000 | 0.000 | 0.000 | 0.001 | 0.001 | 0.000 |
| 3.23 | 0.000 | 0.000 | 0.000 | 0.000 | 0.001 | 0.011 | 0.036 | 0.050 | 0.027 |
| 3.43 | 0.000 | 0.000 | 0.000 | 0.000 | 0.001 | 0.019 | 0.063 | 0.087 | 0.047 |
| 3.63 | 0.000 | 0.000 | 0.000 | 0.000 | 0.000 | 0.001 | 0.003 | 0.004 | 0.002 |
| 3.83 | 0.000 | 0.000 | 0.000 | 0.000 | 0.000 | 0.002 | 0.008 | 0.011 | 0.006 |
| 4.03 | 0.000 | 0.000 | 0.000 | 0.000 | 0.002 | 0.024 | 0.082 | 0.117 | 0.062 |
| 4.23 | 0.000 | 0.000 | 0.000 | 0.000 | 0.000 | 0.004 | 0.016 | 0.023 | 0.012 |
| 4.43 | 0.000 | 0.000 | 0.000 | 0.000 | 0.000 | 0.003 | 0.003 | 0.003 | 0.006 |
| 4.63 | 0.000 | 0.000 | 0.000 | 0.000 | 0.003 | 0.010 | 0.014 | 0.012 | 0.022 |
| 4.83 | 0.000 | 0.000 | 0.000 | 0.000 | 0.001 | 0.010 | 0.023 | 0.026 | 0.030 |
| 5.03 | 0.000 | 0.000 | 0.000 | 0.001 | 0.006 | 0.045 | 0.099 | 0.124 | 0.119 |

### The (6 0 −1) face

The slab has 75 atoms in 3 repeats of the crystal, and as cut is 11.2 Å thick. No thicker one was run in DFT.

This is VASP's electrostatic energy of an electron, averaged over planes, on the slab's own zero. Each pair is a height above the slab's middle in Å and the energy in eV.

```
−12.28 4.038; −11.78 4.038; −11.28 4.038; −10.78 4.038; −10.28 4.038; −9.78 4.037; −9.28 4.037; −8.78 4.036; −8.28 4.035; −7.78 4.029; −7.28 4.001; −6.78 3.818; −6.28 2.442; −5.78 −0.201; −5.28 −2.356; −4.78 −3.142; −4.28 −6.177; −3.78 −5.330; −3.28 −5.753; −2.78 −4.780; −2.28 −4.353; −1.78 −4.831; −1.28 −3.817; −0.78 −5.372; −0.28 −5.435; 0.22 −5.758; 0.72 −5.651; 1.22 −3.959; 1.72 −4.721; 2.22 −4.792; 2.72 −4.157; 3.22 −5.473; 3.72 −6.418; 4.22 −6.574; 4.72 −2.765; 5.22 −2.454; 5.72 0.086; 6.22 1.681; 6.72 3.409; 7.22 3.910; 7.72 3.976; 8.22 3.987; 8.72 3.989; 9.22 3.990; 9.72 3.990; 10.22 3.990; 10.72 3.990; 11.22 3.990; 11.72 3.990; 12.22 3.990
```

The vacuum level, read 1.5 Å from the cell's edge, is 4.038 eV below the slab and 3.990 above it. It changes by 0.000 eV over the next 0.7 Å inward.

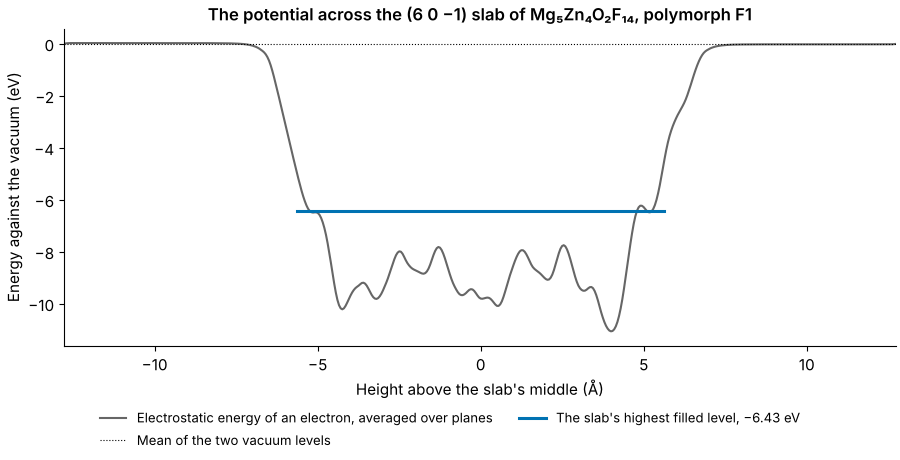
The potential across the (6 0 −1) slab in r²SCAN+rVV10, with the slab's own highest filled level.

VASP printed the potential at each atom's core, and the levels at the k-points of the slab's highest filled one and its lowest empty one:

```
 average (electrostatic) potential at core
       1-124.8094       2-125.8115       3-126.1702       4-125.9955       5-126.1622
       6-124.9967       7-122.7787       8-124.5262       9-124.9594      10-124.0922
      11-122.5705      12-124.9407      13-124.7502      14-124.8240      15-124.3348
      16-124.6781      17-124.0913      18-124.8043      19-124.7589      20-123.9125
      21-125.0706      22-124.3505      23-124.5999      24-124.4053      25-124.9951
      26-124.4325      27-124.7754      28-124.5086      29-124.5066      30-124.6380
      31-124.8250      32-124.6315      33-124.2653      34-125.2267      35-123.9408
      36-125.0012      37-124.7408      38-124.3616      39-124.3303      40-124.9272
      41-125.9269      42-125.1333      43-124.3662      44-125.3322      45-122.6099
      46-123.4826      47-123.3905      48-123.0152      49 -46.0995      50 -44.6509
      51 -46.1687      52 -44.5141      53 -46.0459      54 -45.2596      55 -45.5710
      56 -45.0593      57 -45.7039      58 -45.1642      59 -45.7125      60 -44.5641
      61 -46.3856      62 -45.3173      63 -44.7085      64 -74.3729      65 -73.9058
      66 -74.8323      67 -74.5519      68 -74.5034      69 -74.7047      70 -74.7934
      71 -74.3979      72 -74.7637      73 -74.7336      74 -76.0944      75 -74.0696

 k-point     1 :       0.0000    0.0000    0.0000
  band No.  band energies     occupation 
    250      -2.9973      2.00000
    251      -2.5609      2.00000
    252      -2.4190      2.00000
    253      -0.5627      0.00000
    254      -0.0580      0.00000
    255       0.5332      0.00000
```

The potential at each atom's core, in eV, is compared with that at the same site of the crystal. The atoms marked as inner give the shift between the two zeros, and the others show how far the face's influence reaches.

| Atom | Height (Å) | In the slab | In the crystal | Shift | Inner |
| --- | --- | --- | --- | --- | --- |
| F 10 | −6.01 | −124.092 | −119.820 | −4.272 |  |
| F 7 | −5.57 | −122.779 | −119.473 | −3.306 |  |
| Zn 64 | −5.53 | −74.373 | −69.937 | −4.436 |  |
| O 1 | −5.35 | −124.809 | −121.368 | −3.442 |  |
| F 8 | −5.13 | −124.526 | −119.109 | −5.418 |  |
| Mg 49 | −4.62 | −46.099 | −40.144 | −5.956 |  |
| F 9 | −4.46 | −124.959 | −119.459 | −5.500 |  |
| Mg 50 | −4.45 | −44.651 | −40.232 | −4.419 |  |
| F 11 | −4.44 | −122.570 | −119.472 | −3.099 |  |
| Zn 65 | −4.42 | −73.906 | −69.928 | −3.978 |  |
| F 12 | −4.20 | −124.941 | −119.464 | −5.476 |  |
| F 13 | −4.10 | −124.750 | −119.800 | −4.950 |  |
| Mg 51 | −3.70 | −46.169 | −40.243 | −5.925 |  |
| F 14 | −3.60 | −124.824 | −119.466 | −5.358 |  |
| F 15 | −3.51 | −124.335 | −119.892 | −4.443 |  |
| Zn 66 | −3.36 | −74.832 | −69.648 | −5.184 |  |
| Mg 52 | −3.33 | −44.514 | −40.256 | −4.258 |  |
| F 17 | −3.06 | −124.091 | −119.475 | −4.616 |  |
| F 18 | −3.01 | −124.804 | −119.529 | −5.275 |  |
| F 16 | −2.99 | −124.678 | −119.331 | −5.348 |  |
| Mg 53 | −2.55 | −46.046 | −40.317 | −5.729 |  |
| O 2 | −2.45 | −125.811 | −121.347 | −4.464 |  |
| F 19 | −2.32 | −124.759 | −119.578 | −5.181 |  |
| Zn 67 | −2.18 | −74.552 | −69.801 | −4.751 |  |
| F 20 | −1.95 | −123.912 | −119.480 | −4.432 | yes |
| F 21 | −1.84 | −125.071 | −119.473 | −5.598 | yes |
| Zn 68 | −1.67 | −74.503 | −69.937 | −4.566 | yes |
| O 3 | −1.56 | −126.170 | −121.368 | −4.803 | yes |
| F 22 | −1.38 | −124.350 | −119.109 | −5.242 | yes |
| Mg 54 | −1.17 | −45.260 | −40.144 | −5.116 | yes |
| F 23 | −0.85 | −124.600 | −119.459 | −5.141 | yes |
| F 24 | −0.79 | −124.405 | −119.820 | −4.585 | yes |
| F 25 | −0.69 | −124.995 | −119.472 | −5.523 | yes |
| Mg 55 | −0.57 | −45.571 | −40.232 | −5.339 | yes |
| Zn 69 | −0.50 | −74.705 | −69.928 | −4.776 | yes |
| F 26 | −0.25 | −124.433 | −119.464 | −4.968 | yes |
| F 27 | −0.18 | −124.775 | −119.800 | −4.975 | yes |
| Mg 56 | 0.00 | −45.059 | −40.243 | −4.816 | yes |
| F 28 | 0.25 | −124.509 | −119.466 | −5.042 | yes |
| F 29 | 0.28 | −124.507 | −119.892 | −4.615 | yes |
| Zn 70 | 0.46 | −74.793 | −69.648 | −5.145 | yes |
| Mg 57 | 0.57 | −45.704 | −40.256 | −5.448 | yes |
| F 30 | 0.67 | −124.638 | −119.331 | −5.308 | yes |
| F 31 | 0.69 | −124.825 | −119.475 | −5.350 | yes |
| F 32 | 0.86 | −124.632 | −119.529 | −5.103 | yes |
| Mg 58 | 1.15 | −45.164 | −40.317 | −4.847 | yes |
| O 4 | 1.38 | −125.996 | −121.347 | −4.648 | yes |
| F 33 | 1.46 | −124.265 | −119.578 | −4.688 | yes |
| Zn 71 | 1.66 | −74.398 | −69.801 | −4.597 | yes |
| F 34 | 1.84 | −125.227 | −119.480 | −5.746 | yes |
| F 35 | 1.95 | −123.941 | −119.473 | −4.468 | yes |
| Zn 72 | 2.15 | −74.764 | −69.937 | −4.826 |  |
| F 36 | 2.28 | −125.001 | −119.109 | −5.893 |  |
| O 5 | 2.29 | −126.162 | −121.368 | −4.795 |  |
| Mg 59 | 2.59 | −45.712 | −40.144 | −5.569 |  |
| F 38 | 2.96 | −124.362 | −119.820 | −4.541 |  |
| F 37 | 2.96 | −124.741 | −119.459 | −5.282 |  |
| F 39 | 3.09 | −124.330 | −119.472 | −4.858 |  |
| Mg 60 | 3.34 | −44.564 | −40.232 | −4.333 |  |
| Zn 73 | 3.47 | −74.734 | −69.928 | −4.805 |  |
| F 40 | 3.62 | −124.927 | −119.464 | −5.463 |  |
| Mg 61 | 3.72 | −46.386 | −40.243 | −6.142 |  |
| F 41 | 3.91 | −125.927 | −119.800 | −6.127 |  |
| F 43 | 3.94 | −124.366 | −119.892 | −4.474 |  |
| Zn 74 | 3.96 | −76.094 | −69.648 | −6.446 |  |
| F 42 | 4.23 | −125.133 | −119.466 | −5.667 |  |
| F 44 | 4.38 | −125.332 | −119.331 | −6.002 |  |
| F 45 | 4.45 | −122.610 | −119.475 | −3.134 |  |
| Mg 62 | 4.46 | −45.317 | −40.256 | −5.061 |  |
| Mg 63 | 4.89 | −44.709 | −40.317 | −4.391 |  |
| F 46 | 5.13 | −123.483 | −119.529 | −3.954 |  |
| O 6 | 5.23 | −124.997 | −121.347 | −3.649 |  |
| F 48 | 5.55 | −123.015 | −119.480 | −3.535 |  |
| Zn 75 | 5.60 | −74.070 | −69.801 | −4.269 |  |
| F 47 | 6.25 | −123.391 | −119.578 | −3.813 |  |

The 27 inner atoms' mean shift is −4.996 eV, with a scatter of 0.359 about a slope that, if it went on, would drop 0.05 eV from the middle to a side.

No band edges are taken from this face, since the inner cores' shifts scatter by 0.36 eV, so its middle isn't like the crystal. Its own highest filled level lies 6.46 and 6.41 eV under the vacuum below and above.

### The hybrid's correction

A semilocal functional usually puts a crystal's filled levels too high and its gap too narrow. The effect of the hybrid HSE06 is found on a thin slab of 25 atoms cut on (100) and relaxed in PET-MAD, and on the crystal. Each is run in both functionals at one geometry, cutoff (500 eV) and mesh, so that those errors cancel. The slab gives the move of the valence top against the vacuum, and the crystal the change of the gap.

The thin slab in r²SCAN+rVV10, with its cycles, its levels at the two edges and its planar average:

```
       N       E                     dE             d eps       ncg     rms          rms(c)
DAV:   1    -0.183806666873E+03   -0.18381E+03   -0.34350E+00  4380   0.322E+01    0.170E+00
DAV:   2    -0.183794329313E+03    0.12338E-01   -0.49207E-01  4620   0.820E+00    0.115E+00
DAV:   3    -0.183767515302E+03    0.26814E-01   -0.10277E-01  4185   0.802E+00    0.490E-01
DAV:   4    -0.183767311183E+03    0.20412E-03   -0.13673E-02  4665   0.939E-01    0.389E-01
DAV:   5    -0.183763955313E+03    0.33559E-02   -0.57644E-03  4755   0.209E+00    0.928E-02
DAV:   6    -0.183763583324E+03    0.37199E-03   -0.32985E-03  4830   0.140E+00    0.557E-02
DAV:   7    -0.183763413390E+03    0.16993E-03   -0.36757E-04  5175   0.837E-01    0.310E-02
DAV:   8    -0.183763127648E+03    0.28574E-03   -0.17639E-04  5220   0.494E-01    0.252E-02
DAV:   9    -0.183762705367E+03    0.42228E-03   -0.33664E-04  5130   0.206E+00    0.187E-02
DAV:  10    -0.183762659729E+03    0.45637E-04   -0.59267E-04  5385   0.656E-01    0.218E-02
DAV:  11    -0.183762708366E+03   -0.48637E-04   -0.24176E-04  4950   0.226E-01    0.168E-02
DAV:  12    -0.183762750895E+03   -0.42529E-04   -0.96928E-06  2445   0.266E-01    0.812E-03
DAV:  13    -0.183762836636E+03   -0.85741E-04   -0.69580E-05  4110   0.198E-01    0.922E-03
DAV:  14    -0.183762847728E+03   -0.11091E-04   -0.68811E-05  4410   0.102E-01    0.865E-03
DAV:  15    -0.183762866535E+03   -0.18807E-04   -0.18187E-06  2445   0.398E-02    0.695E-03
DAV:  16    -0.183762916487E+03   -0.49952E-04   -0.62867E-06  2370   0.193E-01    0.351E-03
DAV:  17    -0.183762981240E+03   -0.64753E-04   -0.16213E-05  3165   0.118E-01    0.686E-03
DAV:  18    -0.183763004222E+03   -0.22981E-04   -0.11226E-05  2865   0.413E-02    0.608E-03
DAV:  19    -0.183762985973E+03    0.18248E-04   -0.29938E-06  2475   0.358E-02    0.506E-03
DAV:  20    -0.183762961645E+03    0.24328E-04   -0.26449E-06  2415   0.462E-02    0.205E-03
DAV:  21    -0.183762970164E+03   -0.85189E-05   -0.56807E-06  2760   0.203E-02    0.172E-03
DAV:  22    -0.183762966360E+03    0.38036E-05   -0.29898E-06  2340   0.186E-02
   1 F= -.18376297E+03 E0= -.18376297E+03  d E =-.187645E-23

 k-point     1 :       0.0000    0.0000    0.0000
  band No.  band energies     occupation 
     82      -3.5014      2.00000
     83      -3.0655      2.00000
     84      -2.3907      2.00000
     85       0.0662      0.00000
     86       2.1991      0.00000
     87       3.2130      0.00000

−15.91 5.960; −15.41 5.960; −14.91 5.960; −14.41 5.959; −13.91 5.959; −13.41 5.958; −12.91 5.958; −12.41 5.957; −11.91 5.956; −11.41 5.951; −10.91 5.920; −10.41 5.710; −9.91 4.138; −9.41 −2.200; −8.91 −0.927; −8.41 −1.422; −7.91 −2.796; −7.41 −4.738; −6.91 −4.296; −6.41 −1.543; −5.91 −1.655; −5.41 −4.383; −4.91 −5.697; −4.41 −3.037; −3.91 −1.830; −3.41 −2.535; −2.91 −5.415; −2.41 −4.925; −1.91 −1.870; −1.41 −1.867; −0.91 −4.535; −0.41 −5.296; 0.09 −3.734; 0.59 −1.956; 1.09 −3.053; 1.59 −4.289; 2.09 −4.547; 2.59 −3.778; 3.09 −4.441; 3.59 −6.504; 4.09 −1.142; 4.59 −7.850; 5.09 −7.906; 5.59 −4.768; 6.09 −6.653; 6.59 −9.474; 7.09 −0.879; 7.59 −5.076; 8.09 −5.979; 8.59 −3.173; 9.09 −3.222; 9.59 0.885; 10.09 4.863; 10.59 5.324; 11.09 5.387; 11.59 5.396; 12.09 5.398; 12.59 5.399; 13.09 5.400; 13.59 5.400; 14.09 5.401; 14.59 5.401; 15.09 5.401; 15.59 5.402; 16.09 5.402
```

The crystal in r²SCAN+rVV10:

```
       N       E                     dE             d eps       ncg     rms          rms(c)
DAV:   1    -0.185063499288E+03   -0.18506E+03   -0.36568E+00  5070   0.265E+01    0.177E+00
DAV:   2    -0.184999568154E+03    0.63931E-01   -0.47529E-01  5220   0.188E+01    0.601E-01
DAV:   3    -0.184999527474E+03    0.40681E-04   -0.36686E-02  5670   0.214E+00    0.355E-01
DAV:   4    -0.184997778571E+03    0.17489E-02   -0.30369E-03  6420   0.178E+00    0.882E-02
DAV:   5    -0.184997644699E+03    0.13387E-03   -0.13723E-03  6270   0.587E-01    0.283E-02
DAV:   6    -0.184997580559E+03    0.64140E-04   -0.81022E-05  5220   0.289E-01    0.111E-02
DAV:   7    -0.184997538421E+03    0.42137E-04   -0.25302E-05  3645   0.248E-01    0.642E-03
DAV:   8    -0.184997518802E+03    0.19619E-04   -0.14684E-05  3525   0.387E-01    0.319E-03
DAV:   9    -0.184997524440E+03   -0.56382E-05   -0.10266E-04  4950   0.159E-01    0.404E-03
DAV:  10    -0.184997528178E+03   -0.37374E-05   -0.32818E-05  3405   0.315E-02
   1 F= -.18499753E+03 E0= -.18499753E+03  d E =-.411622E-30

 k-point     1 :       0.0000    0.0000    0.0000
  band No.  band energies     occupation 
     82       0.4013      2.00000
     83       0.9444      2.00000
     84       1.5953      2.00000
     85       4.1374      0.00000
     86       6.5136      0.00000
     87       7.2055      0.00000
```

The thin slab in HSE06, with its cycles, its levels at the two edges and its planar average:

```
       N       E                     dE             d eps       ncg     rms          rms(c)
DAV:   1    -0.147899561807E+03   -0.14790E+03   -0.49406E+00  4356   0.690E+01    0.229E+00
DAV:   2    -0.147916740319E+03   -0.17179E-01   -0.82326E-01  4248   0.124E+01    0.164E+00
DAV:   3    -0.147862822167E+03    0.53918E-01   -0.61062E-01  3684   0.200E+01    0.818E-01
DAV:   4    -0.147857808348E+03    0.50138E-02   -0.14836E-01  3564   0.125E+01    0.631E-01
DAV:   5    -0.147861901602E+03   -0.40933E-02   -0.34538E-02  4056   0.357E+00    0.528E-01
DAV:   6    -0.147851391574E+03    0.10510E-01   -0.41362E-02  3624   0.589E+00    0.573E-02
DAV:   7    -0.147852563934E+03   -0.11724E-02   -0.65393E-03  4428   0.807E-01    0.895E-02
DAV:   8    -0.147852531730E+03    0.32204E-04   -0.24642E-04  4092   0.221E-01    0.576E-02
DAV:   9    -0.147852485055E+03    0.46675E-04   -0.32471E-04  4032   0.250E-01    0.115E-02
DAV:  10    -0.147852523533E+03   -0.38477E-04   -0.14747E-04  4428   0.183E-01    0.307E-02
DAV:  11    -0.147852505063E+03    0.18470E-04   -0.14360E-04  4212   0.155E-01    0.110E-02
DAV:  12    -0.147852515237E+03   -0.10174E-04   -0.51693E-06  2400   0.799E-02    0.961E-03
DAV:  13    -0.147852516932E+03   -0.16951E-05   -0.15311E-05  3444   0.426E-02
   1 F= -.14785252E+03 E0= -.14785252E+03  d E =-.120539E-14

 k-point     1 :       0.0000    0.0000    0.0000
  band No.  band energies     occupation 
     82      -4.5850      2.00000
     83      -4.1040      2.00000
     84      -3.3803      2.00000
     85       0.4881      0.00000
     86       2.6193      0.00000
     87       3.5198      0.00000

−15.91 5.975; −15.41 5.975; −14.91 5.975; −14.41 5.975; −13.91 5.974; −13.41 5.974; −12.91 5.973; −12.41 5.972; −11.91 5.970; −11.41 5.964; −10.91 5.933; −10.41 5.722; −9.91 4.154; −9.41 −2.178; −8.91 −0.926; −8.41 −1.416; −7.91 −2.783; −7.41 −4.719; −6.91 −4.289; −6.41 −1.549; −5.91 −1.658; −5.41 −4.370; −4.91 −5.678; −4.41 −3.031; −3.91 −1.832; −3.41 −2.532; −2.91 −5.397; −2.41 −4.911; −1.91 −1.871; −1.41 −1.877; −0.91 −4.510; −0.41 −5.284; 0.09 −3.726; 0.59 −1.963; 1.09 −3.064; 1.59 −4.303; 2.09 −4.568; 2.59 −3.814; 3.09 −4.490; 3.59 −6.536; 4.09 −1.197; 4.59 −7.879; 5.09 −7.939; 5.59 −4.824; 6.09 −6.692; 6.59 −9.489; 7.09 −0.941; 7.59 −5.129; 8.09 −6.004; 8.59 −3.185; 9.09 −3.245; 9.59 0.877; 10.09 4.866; 10.59 5.336; 11.09 5.402; 11.59 5.414; 12.09 5.417; 12.59 5.419; 13.09 5.421; 13.59 5.422; 14.09 5.422; 14.59 5.423; 15.09 5.423; 15.59 5.423; 16.09 5.423
```

The crystal in HSE06:

```
       N       E                     dE             d eps       ncg     rms          rms(c)
DAV:   1    -0.148624637184E+03   -0.14862E+03   -0.45494E+00  5010   0.732E+01    0.226E+00
DAV:   2    -0.148647752445E+03   -0.23115E-01   -0.86289E-01  5100   0.132E+01    0.162E+00
DAV:   3    -0.148596528616E+03    0.51224E-01   -0.54052E-01  4360   0.208E+01    0.761E-01
DAV:   4    -0.148593379326E+03    0.31493E-02   -0.13686E-01  4110   0.130E+01    0.625E-01
DAV:   5    -0.148595831741E+03   -0.24524E-02   -0.23800E-02  4960   0.291E+00    0.469E-01
DAV:   6    -0.148587375163E+03    0.84566E-02   -0.39290E-02  4120   0.629E+00    0.378E-02
DAV:   7    -0.148588367514E+03   -0.99235E-03   -0.46841E-03  5220   0.515E-01    0.747E-02
DAV:   8    -0.148588297187E+03    0.70327E-04   -0.23595E-04  4580   0.352E-01    0.420E-02
DAV:   9    -0.148588274763E+03    0.22424E-04   -0.28729E-04  5210   0.236E-01    0.143E-02
DAV:  10    -0.148588292171E+03   -0.17408E-04   -0.51961E-05  5060   0.113E-01    0.288E-02
DAV:  11    -0.148588275798E+03    0.16373E-04   -0.18393E-04  5450   0.225E-01    0.167E-02
DAV:  12    -0.148588271727E+03    0.40709E-05   -0.52767E-06  2810   0.574E-02    0.761E-03
DAV:  13    -0.148588275983E+03   -0.42560E-05   -0.53644E-05  5290   0.680E-02    0.141E-02
DAV:  14    -0.148588270496E+03    0.54871E-05   -0.79768E-06  2790   0.927E-02    0.525E-03
DAV:  15    -0.148588271970E+03   -0.14745E-05   -0.20352E-05  3590   0.459E-02
   1 F= -.14858827E+03 E0= -.14858827E+03  d E =-.231605E-17

 k-point     1 :       0.0000    0.0000    0.0000
  band No.  band energies     occupation 
     82      -0.6034      2.00000
     83      -0.0949      2.00000
     84       0.6145      2.00000
     85       4.5815      0.00000
     86       6.9857      0.00000
     87       7.6059      0.00000
```

| eV | r²SCAN+rVV10 | HSE06 |
| --- | --- | --- |
| Slab (6×4×1): vacuum level | 5.681 | 5.699 |
| Slab: highest filled level | −2.391 | −3.380 |
| Slab: their difference | 8.072 | 9.079 |
| Crystal (6×4×1): highest filled level | 1.595 | 0.615 |
| Crystal: lowest empty level | 4.137 | 4.582 |
| Crystal: gap on that mesh | 2.542 | 3.967 |

HSE06 changes the ionisation energy by 9.079 − 8.072 = +1.007 eV, and the gap by +1.425 eV, to 3.97. The electron affinity therefore changes by −0.418 eV. These changes are applied to every face, which assumes that the thin slab's levels respond as the crystal's do. As a test, the thin slab's own gap goes from 2.457 to 3.868 eV, a change that differs from the crystal's by 0.014 eV. That is taken as the error of the shift, though it tests the gap and not the valence top alone.

### The alignment

| Face | Ionisation energy, r²SCAN+rVV10 (eV) | Electron affinity (eV) | Ionisation energy, shifted by HSE06 (eV) | Electron affinity (eV) |
| --- | --- | --- | --- | --- |
| (100) | 7.84 | 5.30 | 8.85 | 4.88 |

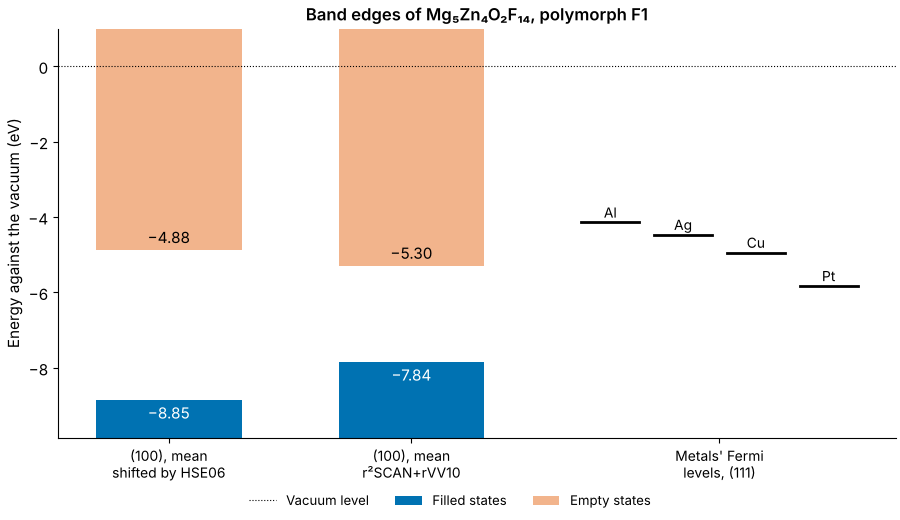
The band edges against the vacuum, face by face, beside the Fermi levels of metals as calculated in r²SCAN+rVV10. A mean is that of a slab's two unlike sides.

In r²SCAN+rVV10 the (100) slab has no state as much as 0.15 eV inside the crystal's gap, on its k-mesh.

By the Schottky–Mott rule a metal of work function Φ has a barrier of Φ less the affinity for electrons, and of the ionisation energy less Φ for holes. A negative barrier means that carriers spill in. Real interfaces have states of their own, which draw the barriers toward a common value. The metals' work functions come from (111) slabs, calculated in r²SCAN+rVV10 by the same method. For each, the Fermi level and the planar average were:

```
Al, 9 layers, 20×20×1 mesh

 E-fermi :   4.0038     XC(G=0):  -7.6679     alpha+bet : -9.9940

−14.64 8.146; −13.14 8.146; −11.64 8.032; −10.14 3.371; −8.64 −3.695; −7.14 −11.490; −5.64 3.044; −4.14 −6.661; −2.64 −9.401; −1.14 3.188; 0.36 −9.142; 1.86 −6.858; 3.36 3.047; 4.86 −11.383; 6.36 −4.547; 7.86 2.814; 9.36 −13.411; 10.86 7.278; 12.36 8.130; 13.86 8.147; 15.36 8.145
```

So Al has 8.146 − (4.004) = 4.14 eV.

```
Ag, 9 layers, 20×20×1 mesh

 E-fermi :   3.0705     XC(G=0):  -8.9833     alpha+bet : -6.3007

−15.12 7.538; −13.62 7.537; −12.12 7.489; −10.62 5.384; −9.12 −10.134; −7.62 −4.396; −6.12 2.654; −4.62 −13.264; −3.12 0.235; −1.62 −0.237; −0.12 −13.071; 1.38 2.918; 2.88 −5.026; 4.38 −9.917; 5.88 3.656; 7.38 −9.875; 8.88 −4.741; 10.38 3.585; 11.88 7.450; 13.38 7.536; 14.88 7.538
```

So Ag has 7.538 − (3.070) = 4.47 eV.

```
Cu, 10 layers, 22×22×1 mesh

 E-fermi :   1.7365     XC(G=0):  -9.4817     alpha+bet : -7.3724

−14.81 6.679; −13.31 6.674; −11.81 6.627; −10.31 4.255; −8.81 −5.879; −7.31 −8.695; −5.81 −1.137; −4.31 0.255; −2.81 −7.567; −1.31 −7.301; 0.19 0.661; 1.69 −1.623; 3.19 −9.003; 4.69 −5.147; 6.19 1.355; 7.69 −3.765; 9.19 −9.046; 10.69 5.743; 12.19 6.656; 13.69 6.675; 15.19 6.680
```

So Cu has 6.679 − (1.736) = 4.94 eV.

```
Pt, 9 layers, 20×20×1 mesh

 E-fermi :   4.3449     XC(G=0): -10.1580     alpha+bet : -9.2344

−14.69 10.172; −13.19 10.170; −11.69 10.127; −10.19 6.765; −8.69 −10.223; −7.19 −10.721; −5.69 3.965; −4.19 −12.144; −2.69 −10.215; −1.19 3.995; 0.31 −12.902; 1.81 −9.117; 3.31 3.831; 4.81 −13.684; 6.31 −8.427; 7.81 4.113; 9.31 −14.334; 10.81 9.616; 12.31 10.164; 13.81 10.171; 15.31 10.172
```

So Pt has 10.172 − (4.345) = 5.83 eV.

The barriers are those on (100), as the mean of its two sides, in the HSE06-shifted levels, whose ionisation energy is 8.85 eV and affinity 4.88 eV.

| Metal | Φ on (111) (eV) | Barrier for electrons (eV) | Barrier for holes (eV) |
| --- | --- | --- | --- |
| Al | 4.14 | −0.74 | 4.71 |
| Ag | 4.47 | −0.42 | 4.38 |
| Cu | 4.94 | 0.06 | 3.91 |
| Pt | 5.83 | 0.94 | 3.02 |



### Result

On (100), the lowest of the faces that give band edges in DFT, the ionisation energy is 8.85 ± 0.20 eV and the electron affinity 4.88 ± 0.20 eV in the HSE06-shifted levels, with a gap of 3.97 eV. These are the means of its two unlike sides. The error in eV is 0.004 for the inner cores' scatter, 0.001 for the field inside, 0.196 for the last step of the relaxation, 0.008 for the mesh and 0.014 for the hybrid's shift, which combine as √(0.004² + 0.001² + 0.196² + 0.008² + 0.014²) = 0.197, and leaves out the functional's own. In r²SCAN+rVV10 they are 7.84 and 5.30 eV, which shows how much the functional matters.

By the Schottky–Mott rule, which ignores the interface's own states, the barrier for electrons from Al is none, and that for holes from Pt is 3.02 eV. Water's redox levels weren't simulated, so nothing is claimed about splitting it.

### Limits

The faces are clean and in vacuum. Water, adsorbates or another termination add dipoles, which would move these levels. Spin–orbit coupling is left out, and would move an edge that lies on a heavy element. (6 0 −1) gives no band edges, since the inner cores' shifts scatter by 0.36 eV, so its middle isn't like the crystal.
